# Simulated properties of Ce2Zn3Te4F6, polymorph S1 (part 1 of 2)

The nominal charges in Ce2Zn3Te4F6 are Ce +4, Zn +2, Te -2 and F -1. A structure search gave the polymorphs and their orderings their names. “The learned potential” is the interatomic potential of that search. PET-MAD and PET-OMat are open learned potentials, and are named wherever they're used. Our DFT code, like VASP, is a plane-wave DFT code. These logs supplement a report on the compound, whose other calculations supply the inputs that aren't derived here.

S1, an ordered state, as partly relaxed in r²SCAN+rVV10 with no U, in fractional coordinates:
P21; a 13.080, b 7.289, c 14.857, α 90.0, β 113.3, γ 90.0
Ce 2a 0.041 0.588 0.327
Ce 2a 0.020 0.091 0.195
Ce 2a 0.992 0.091 0.937
Ce 2a 0.983 0.591 0.556
Zn 2a 0.319 0.466 0.281
Zn 2a 0.305 0.456 0.562
Zn 2a 0.399 0.970 0.191
Zn 2a 0.400 0.997 0.473
Zn 2a 0.611 0.605 0.226
Zn 2a 0.427 0.403 0.018
Te 2a 0.691 0.895 0.171
Te 2a 0.608 0.125 0.546
Te 2a 0.646 0.375 0.099
Te 2a 0.611 0.114 0.843
Te 2a 0.401 0.621 0.732
Te 2a 0.293 0.120 0.018
Te 2a 0.297 0.114 0.292
Te 2a 0.707 0.605 0.420
F 2a 0.046 0.909 0.821
F 2a 0.908 0.109 0.282
F 2a 0.919 0.401 0.916
F 2a 0.947 0.406 0.409
F 2a 0.951 0.774 0.409
F 2a 0.960 0.773 0.180
F 2a 0.079 0.281 0.084
F 2a 0.155 0.571 0.231
F 2a 0.897 0.780 0.646
F 2a 0.144 0.569 0.505
F 2a 0.890 0.087 0.034
F 2a 0.900 0.402 0.649
Ce has 8 or 9 Te/F at 2.26–3.37 Å; Zn has 4 Te/F at 2.10–2.77 Å; Te–Te contacts of 2.76–2.81 Å.
By those neighbours, the Ce polyhedra share edges and faces with one another and form sheets; the Zn polyhedra share corners and edges with one another and form sheets. All the bonds between cations and anions together form a three-dimensional network.

A calculation below may use another cell or other axes, or relax the structure again.

## Magnetism of Ce2Zn3Te4F6, polymorph S1

The report has this polymorph's magnetic study, which fixed its Hubbard U as follows.

Our DFT code, linear response in r²SCAN+U, polymorph S1, in a first state, with U in = Ce 4.0 eV, cell repeated 1×1×1
Crystal: 60 atoms, lattice volume = 1301.022 Å³
Ce (atom 52 and its equivalents): n₀ = 1.1311, χ₀ = -0.0271 eV⁻¹, χ = -0.0246 eV⁻¹, U = 3.612 eV
Ce (atom 53 and its equivalents): n₀ = 1.1289, χ₀ = -0.0277 eV⁻¹, χ = -0.0252 eV⁻¹, U = 3.571 eV
Ce (atom 54 and its equivalents): n₀ = 1.1288, χ₀ = -0.0271 eV⁻¹, χ = -0.0247 eV⁻¹, U = 3.600 eV
Ce (atom 55 and its equivalents): n₀ = 1.1298, χ₀ = -0.0277 eV⁻¹, χ = -0.0252 eV⁻¹, U = 3.597 eV

Our DFT code, linear response in r²SCAN+U, polymorph S1, in the lowest state of that study, with U in = Ce 3.59 eV, cell repeated 1×1×1
Crystal: 60 atoms, lattice volume = 1301.022 Å³
Ce (atom 52 and its equivalents): n₀ = 1.1361, χ₀ = -0.0287 eV⁻¹, χ = -0.0260 eV⁻¹, U = 3.703 eV
Ce (atom 53 and its equivalents): n₀ = 1.1340, χ₀ = -0.0295 eV⁻¹, χ = -0.0266 eV⁻¹, U = 3.663 eV
Ce (atom 54 and its equivalents): n₀ = 1.1340, χ₀ = -0.0288 eV⁻¹, χ = -0.0261 eV⁻¹, U = 3.683 eV
Ce (atom 55 and its equivalents): n₀ = 1.1349, χ₀ = -0.0295 eV⁻¹, χ = -0.0266 eV⁻¹, U = 3.692 eV
Ce (atom 56 and its equivalents): n₀ = 1.1340, χ₀ = -0.0295 eV⁻¹, χ = -0.0266 eV⁻¹, U = 3.662 eV
Ce (atom 57 and its equivalents): n₀ = 1.1361, χ₀ = -0.0287 eV⁻¹, χ = -0.0260 eV⁻¹, U = 3.703 eV
Ce (atom 58 and its equivalents): n₀ = 1.1349, χ₀ = -0.0295 eV⁻¹, χ = -0.0266 eV⁻¹, U = 3.694 eV
Ce (atom 59 and its equivalents): n₀ = 1.1340, χ₀ = -0.0288 eV⁻¹, χ = -0.0261 eV⁻¹, U = 3.683 eV

U by element, polymorph S1. The U used comes from the state before the last search, as the mean over that element's sites, and the last column is how far it moves when recalculated in that search's lowest state
element  U used (eV)  from             change (eV)
Ce       3.59         linear response  0.1

## Charges and bonding of Ce2Zn3Te4F6 in polymorph S1

It is one ordered structure, in space group P21.

Bader's analysis divides space at the surfaces across which the electron density has no gradient, so that each nucleus has a basin. The basins were found in the density of all electrons, rebuilt from the projector-augmented waves, with the weights of Yu and Trinkle in critic2. The smooth valence density was then added up in them, since a grid can't resolve the cusps at the nuclei.

The cell has 60 atoms, and these vectors in Å, which fix the axes x, y and z and all fractional coordinates: a₁ = (0.0000, -7.2894, 0.0000); a₂ = (-13.0802, 0.0000, 0.0080); a₃ = (5.8692, 0.0000, -13.6488). The density is that of r²SCAN+rVV10 in VASP at 600 eV, on a 3×2×2 mesh of k-points, and is tabulated on a grid of 128×240×250 points. A Hubbard U − J of 5.2 eV on the f shell of Ce is added, as calculated in VASP for this composition, from linear response, and the structure is kept as it was relaxed, without a U and with the relaxation's own spins. The spins are in the lowest collinear order that was found for a cell of 60 atoms, with opposed sublattices.

```
       N       E                     dE             d eps       ncg     rms          rms(c)
DAV:   1    -0.962289429875E+03   -0.96229E+03   -0.56490E-03 10905   0.367E-01    0.282E-02
DAV:   2    -0.962289508807E+03   -0.78932E-04   -0.70548E-04 11040   0.103E-01    0.334E-02
DAV:   3    -0.962289507405E+03    0.14020E-05   -0.42521E-05  9570   0.339E-02    0.346E-02
DAV:   4    -0.962289519513E+03   -0.12108E-04   -0.13563E-05  8715   0.255E-02    0.330E-02
DAV:   5    -0.962289570618E+03   -0.51105E-04   -0.11492E-05  8880   0.503E-02
   1 F= -.96228957E+03 E0= -.96228957E+03  d E =-.345843E-23  mag=     0.0000
```

This is critic2's table, with the atoms in order of atomic number. Volumes are in bohr³, each of 0.14818 Å³. The last column has the valence electrons in each basin, and the columns cp, ncp and mult, which label the sites, aren't used. Nor are Pop and Lap, the sums of the whole density and its Laplacian, which the cusps spoil.

```
* Integrated atomic properties
# Integrable properties 1 to 4
# Id   cp   ncp   Name  Z   mult     Volume            Pop             Lap          electrons
  1    1    1      F    9   --   9.85458618E+01  9.78661878E+00  4.73350003E-03  7.80957092E+00
  2    2    2      F    9   --   1.01502811E+02  9.78059518E+00  7.25006960E+00  7.78750825E+00
  3    3    3      F    9   --   9.74936675E+01  9.79893860E+00 -1.28300291E-01  7.81378953E+00
  4    4    4      F    9   --   1.00484604E+02  9.84377743E+00  8.18898173E-02  7.80837791E+00
  5    5    5      F    9   --   9.47463157E+01  9.86148105E+00 -3.10189551E-02  7.81216792E+00
  6    6    6      F    9   --   9.44253217E+01  9.82488343E+00 -6.61567295E-01  7.81405506E+00
  7    7    4      F    9   --   1.00486784E+02  9.84379206E+00  8.24089586E-02  7.80839700E+00
  8    8    1      F    9   --   9.85472461E+01  9.78663489E+00  1.04647908E-02  7.80957798E+00
  9    9    7      F    9   --   9.23347374E+01  9.96123924E+00 -4.54383549E-01  7.81440932E+00
  10   10   8      F    9   --   9.97170501E+01  9.83158821E+00  2.81394509E+00  7.81568069E+00
  11   11   9      F    9   --   8.91018043E+01  9.80367952E+00 -1.14303269E-01  7.81896393E+00
  12   12   3      F    9   --   9.74894795E+01  9.79898491E+00 -1.24634921E-01  7.81383611E+00
  13   13   9      F    9   --   8.90979237E+01  9.80372133E+00 -1.03511508E-01  7.81900189E+00
  14   14   7      F    9   --   9.23378794E+01  9.96118433E+00 -4.64416157E-01  7.81435919E+00
  15   15   10     F    9   --   1.02552279E+02  9.80241320E+00  4.11051844E-01  7.81328309E+00
  16   16   11     F    9   --   1.13866497E+02  9.77878530E+00  1.76189272E+00  7.79212775E+00
  17   17   8      F    9   --   9.97212274E+01  9.83158064E+00  2.79718333E+00  7.81567062E+00
  18   18   12     F    9   --   9.57937537E+01  9.80016317E+00  3.82058887E-01  7.81807902E+00
  19   19   11     F    9   --   1.13867020E+02  9.77867872E+00  1.75793665E+00  7.79202526E+00
  20   20   6      F    9   --   9.44199128E+01  9.82486991E+00 -6.76078664E-01  7.81404468E+00
  21   21   5      F    9   --   9.47510024E+01  9.86144968E+00 -3.00751785E-02  7.81213889E+00
  22   22   2      F    9   --   1.01501192E+02  9.78059983E+00  7.26547236E+00  7.78751541E+00
  23   23   12     F    9   --   9.58008279E+01  9.80012659E+00  3.84044075E-01  7.81804310E+00
  24   24   10     F    9   --   1.02552755E+02  9.80243909E+00  4.43637143E-01  7.81331472E+00
  25   25   13     Zn   30  --   1.10767174E+02  2.81560410E+01 -6.17716580E-02  1.12675970E+01
  26   26   14     Zn   30  --   1.08141017E+02  2.81335446E+01  2.07501398E-01  1.12769788E+01
  27   27   15     Zn   30  --   1.11860489E+02  3.01702267E+01 -1.11485157E-01  1.14350477E+01
  28   28   16     Zn   30  --   1.14612698E+02  2.91765850E+01 -4.34602090E-01  1.13947974E+01
  29   29   17     Zn   30  --   1.09117522E+02  2.82153986E+01 -1.37685461E-01  1.14188678E+01
  30   30   14     Zn   30  --   1.08137312E+02  2.81335066E+01  2.07432395E-01  1.12769305E+01
  31   31   15     Zn   30  --   1.11860751E+02  3.01701992E+01 -1.11546766E-01  1.14350422E+01
  32   32   18     Zn   30  --   1.12902742E+02  2.81610027E+01  3.40204437E-02  1.14071240E+01
  33   33   17     Zn   30  --   1.09117338E+02  2.82153839E+01 -1.37719127E-01  1.14188646E+01
  34   34   18     Zn   30  --   1.12902843E+02  2.81609951E+01  3.39424363E-02  1.14071214E+01
  35   35   16     Zn   30  --   1.14613049E+02  2.91765780E+01 -4.34641463E-01  1.13948087E+01
  36   36   13     Zn   30  --   1.10769737E+02  2.81560849E+01 -6.19178286E-02  1.12676431E+01
  37   37   19     Te   52  --   2.42562884E+02  5.06356509E+01  4.29478619E-01  6.19447544E+00
  38   38   20     Te   52  --   2.70016727E+02  5.12650543E+01 -9.48542479E-02  6.62320365E+00
  39   39   21     Te   52  --   2.53772306E+02  5.10834211E+01  1.48954829E-02  6.22164162E+00
  40   40   22     Te   52  --   2.69019778E+02  5.09316662E+01  5.03728862E-01  6.59477819E+00
  41   41   23     Te   52  --   2.49687144E+02  5.06864577E+01  1.14690622E-02  6.30213106E+00
  42   42   24     Te   52  --   2.55146718E+02  5.06612167E+01  3.51489750E-01  6.35413466E+00
  43   43   25     Te   52  --   2.59973138E+02  5.09815286E+01 -4.09023619E-02  6.60827424E+00
  44   44   20     Te   52  --   2.70015636E+02  5.12650539E+01 -9.67273631E-02  6.62319404E+00
  45   45   25     Te   52  --   2.59957855E+02  5.09815302E+01 -3.80557720E-02  6.60828370E+00
  46   46   24     Te   52  --   2.55147645E+02  5.06612239E+01  3.52661213E-01  6.35414617E+00
  47   47   26     Te   52  --   2.74198499E+02  5.10499657E+01  4.85323945E-02  6.62025115E+00
  48   48   23     Te   52  --   2.49685470E+02  5.06864550E+01  1.13067021E-02  6.30212067E+00
  49   49   22     Te   52  --   2.69020993E+02  5.09316774E+01  5.01988670E-01  6.59479688E+00
  50   50   26     Te   52  --   2.74197786E+02  5.10499664E+01  4.88355048E-02  6.62027137E+00
  51   51   21     Te   52  --   2.53773782E+02  5.10833947E+01  1.42900169E-02  6.22163798E+00
  52   52   19     Te   52  --   2.42552975E+02  5.06355377E+01  4.37933501E-01  6.19439349E+00
  53   53   27     Ce   58  --   1.19875671E+02  5.62860138E+01 -3.11847011E+00  9.60574177E+00
  54   54   28     Ce   58  --   1.15758127E+02  5.46081979E+01 -6.42951640E+00  9.66416261E+00
  55   55   29     Ce   58  --   1.16734996E+02  5.37690603E+01 -1.52183372E+00  9.63339488E+00
  56   56   30     Ce   58  --   1.15149653E+02  5.44295045E+01 -9.85804968E-01  9.65937077E+00
  57   57   28     Ce   58  --   1.15772562E+02  5.46083630E+01 -6.39590869E+00  9.66430283E+00
  58   58   27     Ce   58  --   1.19878650E+02  5.62860183E+01 -3.09394910E+00  9.60575443E+00
  59   59   30     Ce   58  --   1.15149724E+02  5.44295166E+01 -1.01684386E+00  9.65937151E+00
  60   60   29     Ce   58  --   1.16734701E+02  5.37690553E+01 -1.54376929E+00  9.63340499E+00
------------------------------------------------------------------------------------------------
  Sum                            8.77972405E+03  1.83254930E+03 -7.11726234E-11  5.04000000E+02
```

critic2 took 16.2 s, reading the grids included, with 16 threads (AMD EPYC).

The basins hold 504.000 of the cell's 504 valence electrons, and fill 1301.02 of its 1301.02 Å³. An atom's charge is the valence count that the calculation gives it, less the electrons N in its basin. Its radius is that of a sphere of the basin's volume.

The moments are sums of VASP's spin density in soft-edged spheres round the atoms, as large as can be without overlapping (radii Ce 1.03 Å). They miss the spin between the spheres, so they can lie below VASP's projected moments.

| Site | Atoms | Fractional position | Valence | N | Charge (e) | Volume (Å³) | Radius (Å) | Moment in a sphere (μB) |
| --- | --- | --- | --- | --- | --- | --- | --- | --- |
| Ce1 | 2 | 0.912 0.959 0.673 | 12 | 9.606 | +2.394 | 17.76 | 1.62 | +0.94, -0.94 |
| Ce2 | 2 | 0.409 0.980 0.805 | 12 | 9.664 | +2.336 | 17.15 | 1.60 | -0.94, +0.94 |
| Ce3 | 2 | 0.409 0.008 0.063 | 12 | 9.633 | +2.367 | 17.30 | 1.60 | +0.94, -0.94 |
| Ce4 | 2 | 0.909 0.017 0.444 | 12 | 9.659 | +2.341 | 17.06 | 1.60 | -0.94, +0.94 |
| Zn1 | 2 | 0.034 0.681 0.719 | 12 | 11.268 | +0.732 | 16.41 | 1.58 | 0.00, 0.00 |
| Zn2 | 2 | 0.044 0.695 0.438 | 12 | 11.277 | +0.723 | 16.02 | 1.56 | 0.00, 0.00 |
| Zn3 | 2 | 0.530 0.601 0.809 | 12 | 11.435 | +0.565 | 16.58 | 1.58 | 0.00, 0.00 |
| Zn4 | 2 | 0.503 0.600 0.527 | 12 | 11.395 | +0.605 | 16.98 | 1.59 | 0.00, 0.00 |
| Zn5 | 2 | 0.895 0.389 0.774 | 12 | 11.419 | +0.581 | 16.17 | 1.57 | 0.00, 0.00 |
| Zn6 | 2 | 0.097 0.573 0.982 | 12 | 11.407 | +0.593 | 16.73 | 1.59 | 0.00, 0.00 |
| Te1 | 2 | 0.605 0.309 0.829 | 6 | 6.194 | -0.194 | 35.94 | 2.05 | 0.00, 0.00 |
| Te2 | 2 | 0.375 0.392 0.454 | 6 | 6.623 | -0.623 | 40.01 | 2.12 | 0.00, 0.00 |
| Te3 | 2 | 0.125 0.354 0.901 | 6 | 6.222 | -0.222 | 37.61 | 2.08 | 0.00, 0.00 |
| Te4 | 2 | 0.386 0.389 0.157 | 6 | 6.595 | -0.595 | 39.86 | 2.12 | 0.00, 0.00 |
| Te5 | 2 | 0.879 0.599 0.268 | 6 | 6.302 | -0.302 | 37.00 | 2.07 | 0.00, 0.00 |
| Te6 | 2 | 0.380 0.707 0.982 | 6 | 6.354 | -0.354 | 37.81 | 2.08 | 0.00, 0.00 |
| Te7 | 2 | 0.386 0.703 0.708 | 6 | 6.608 | -0.608 | 38.52 | 2.10 | 0.00, 0.00 |
| Te8 | 2 | 0.895 0.293 0.580 | 6 | 6.620 | -0.620 | 40.63 | 2.13 | 0.00, 0.00 |
| F1 | 2 | 0.591 0.954 0.179 | 7 | 7.810 | -0.810 | 14.60 | 1.52 | 0.00, 0.00 |
| F2 | 2 | 0.391 0.092 0.718 | 7 | 7.787 | -0.787 | 15.04 | 1.53 | 0.00, 0.00 |
| F3 | 2 | 0.099 0.081 0.084 | 7 | 7.814 | -0.814 | 14.45 | 1.51 | 0.00, 0.00 |
| F4 | 2 | 0.094 0.053 0.591 | 7 | 7.808 | -0.808 | 14.89 | 1.53 | 0.00, 0.00 |
| F5 | 2 | 0.726 0.049 0.591 | 7 | 7.812 | -0.812 | 14.04 | 1.50 | 0.00, 0.00 |
| F6 | 2 | 0.727 0.040 0.820 | 7 | 7.814 | -0.814 | 13.99 | 1.49 | 0.00, 0.00 |
| F7 | 2 | 0.219 0.921 0.916 | 7 | 7.814 | -0.814 | 13.68 | 1.48 | 0.00, 0.00 |
| F8 | 2 | 0.929 0.845 0.769 | 7 | 7.816 | -0.816 | 14.78 | 1.52 | 0.00, 0.00 |
| F9 | 2 | 0.720 0.103 0.354 | 7 | 7.819 | -0.819 | 13.20 | 1.47 | 0.00, 0.00 |
| F10 | 2 | 0.931 0.856 0.495 | 7 | 7.813 | -0.813 | 15.20 | 1.54 | 0.00, 0.00 |
| F11 | 2 | 0.413 0.110 0.966 | 7 | 7.792 | -0.792 | 16.87 | 1.59 | 0.00, 0.00 |
| F12 | 2 | 0.098 0.100 0.351 | 7 | 7.818 | -0.818 | 14.20 | 1.50 | 0.00, 0.00 |

For an error bar the charges were found again in r²SCAN+U with lighter settings: 500 eV, a 2×1×1 mesh, a grid of 108×180×216 points and no rVV10.

```
* Integrated atomic properties
# Integrable properties 1 to 4
# Id   cp   ncp   Name  Z   mult     Volume            Pop             Lap          electrons
  1    1    1      F    9   --   9.86755767E+01  9.80897621E+00 -7.87020178E-02  7.81115617E+00
  2    2    2      F    9   --   1.00788338E+02  9.73918476E+00 -8.41103973E-01  7.78645269E+00
  3    3    3      F    9   --   9.76978813E+01  9.76496999E+00  1.04787184E-01  7.81599769E+00
  4    4    4      F    9   --   1.00303935E+02  9.78617222E+00  6.20611911E-02  7.80945195E+00
  5    5    5      F    9   --   9.49679514E+01  9.77993837E+00 -2.73184970E-01  7.81372609E+00
  6    6    6      F    9   --   9.46351201E+01  9.81550982E+00 -8.79419032E-02  7.81614435E+00
  7    7    4      F    9   --   1.00303935E+02  9.78617222E+00  6.20611888E-02  7.80945195E+00
  8    8    1      F    9   --   9.86755767E+01  9.80897621E+00 -7.87020180E-02  7.81115617E+00
  9    9    7      F    9   --   9.24276574E+01  9.83133899E+00  4.13867213E-01  7.81529154E+00
  10   10   8      F    9   --   9.88830151E+01  9.86372144E+00  1.16266236E+00  7.81303997E+00
  11   11   9      F    9   --   8.91816653E+01  9.76213881E+00  1.41953016E-04  7.81947865E+00
  12   12   3      F    9   --   9.76978813E+01  9.76496999E+00  1.04787185E-01  7.81599769E+00
  13   13   9      F    9   --   8.91816653E+01  9.76213881E+00  1.41953494E-04  7.81947865E+00
  14   14   7      F    9   --   9.24276574E+01  9.83133899E+00  4.13867213E-01  7.81529154E+00
  15   15   10     F    9   --   1.01823570E+02  9.80670758E+00  8.32300006E+00  7.81068388E+00
  16   16   11     F    9   --   1.13594677E+02  9.76342660E+00 -5.54835398E+00  7.79229892E+00
  17   17   8      F    9   --   9.88830151E+01  9.86372144E+00  1.16266236E+00  7.81303997E+00
  18   18   12     F    9   --   9.58494854E+01  9.81591361E+00 -3.60945391E-01  7.81965949E+00
  19   19   11     F    9   --   1.13594677E+02  9.76342660E+00 -5.54835398E+00  7.79229892E+00
  20   20   6      F    9   --   9.46351201E+01  9.81550982E+00 -8.79419031E-02  7.81614435E+00
  21   21   5      F    9   --   9.49679514E+01  9.77993837E+00 -2.73184968E-01  7.81372609E+00
  22   22   2      F    9   --   1.00788338E+02  9.73918476E+00 -8.41103972E-01  7.78645269E+00
  23   23   12     F    9   --   9.58494854E+01  9.81591361E+00 -3.60945391E-01  7.81965949E+00
  24   24   10     F    9   --   1.01823570E+02  9.80670758E+00  8.32300006E+00  7.81068388E+00
  25   25   13     Zn   30  --   1.11414394E+02  2.78908379E+01  3.17690898E-01  1.12717942E+01
  26   26   14     Zn   30  --   1.08708121E+02  2.82095588E+01 -2.41064734E-01  1.12802521E+01
  27   27   15     Zn   30  --   1.11974466E+02  2.82289685E+01 -3.70280767E-01  1.14352795E+01
  28   28   16     Zn   30  --   1.14394533E+02  3.06365776E+01  8.44468757E-01  1.13933352E+01
  29   29   17     Zn   30  --   1.09537420E+02  2.95895441E+01  3.55719944E-01  1.14157045E+01
  30   30   14     Zn   30  --   1.08708121E+02  2.82095588E+01 -2.41064733E-01  1.12802521E+01
  31   31   15     Zn   30  --   1.11974466E+02  2.82289685E+01 -3.70280767E-01  1.14352795E+01
  32   32   18     Zn   30  --   1.12668275E+02  2.87131848E+01 -1.54936986E+00  1.14013559E+01
  33   33   17     Zn   30  --   1.09537420E+02  2.95895441E+01  3.55719944E-01  1.14157045E+01
  34   34   18     Zn   30  --   1.12668275E+02  2.87131848E+01 -1.54936985E+00  1.14013559E+01
  35   35   16     Zn   30  --   1.14394533E+02  3.06365776E+01  8.44468757E-01  1.13933352E+01
  36   36   13     Zn   30  --   1.11414394E+02  2.78908379E+01  3.17690898E-01  1.12717942E+01
  37   37   19     Te   52  --   2.42236935E+02  5.02766783E+01 -8.25083801E-01  6.19604684E+00
  38   38   20     Te   52  --   2.69483886E+02  5.04788938E+01 -1.23848219E+00  6.62004188E+00
  39   39   21     Te   52  --   2.53742312E+02  5.02416684E+01  3.56518847E-01  6.22501315E+00
  40   40   22     Te   52  --   2.68677689E+02  5.19404687E+01  1.32855167E+00  6.59625361E+00
  41   41   23     Te   52  --   2.49960230E+02  5.62851329E+01  6.84824776E-02  6.30247526E+00
  42   42   24     Te   52  --   2.55020229E+02  5.93598157E+01  1.70878012E+00  6.35702961E+00
  43   43   25     Te   52  --   2.59606065E+02  5.07087480E+01  6.17868971E-01  6.60317125E+00
  44   44   20     Te   52  --   2.69483886E+02  5.04788938E+01 -1.23848219E+00  6.62004188E+00
  45   45   25     Te   52  --   2.59606065E+02  5.07087480E+01  6.17868972E-01  6.60317125E+00
  46   46   24     Te   52  --   2.55020229E+02  5.93598157E+01  1.70878012E+00  6.35702961E+00
  47   47   26     Te   52  --   2.73907782E+02  5.06906241E+01 -2.28090680E-01  6.62039777E+00
  48   48   23     Te   52  --   2.49960230E+02  5.62851329E+01  6.84824771E-02  6.30247526E+00
  49   49   22     Te   52  --   2.68677689E+02  5.19404687E+01  1.32855167E+00  6.59625361E+00
  50   50   26     Te   52  --   2.73907782E+02  5.06906241E+01 -2.28090680E-01  6.62039777E+00
  51   51   21     Te   52  --   2.53742312E+02  5.02416684E+01  3.56518849E-01  6.22501315E+00
  52   52   19     Te   52  --   2.42236935E+02  5.02766783E+01 -8.25083803E-01  6.19604684E+00
  53   53   27     Ce   58  --   1.20647197E+02  5.24297182E+01 -2.28169061E+00  9.60439302E+00
  54   54   28     Ce   58  --   1.16245435E+02  5.39742079E+01  7.17498494E-01  9.66375657E+00
  55   55   29     Ce   58  --   1.17308532E+02  5.32672150E+01  4.49583462E+00  9.63304742E+00
  56   56   30     Ce   58  --   1.15499650E+02  5.97320134E+01 -6.95363988E+00  9.65727190E+00
  57   57   28     Ce   58  --   1.16245435E+02  5.39742079E+01  7.17498493E-01  9.66375657E+00
  58   58   27     Ce   58  --   1.20647197E+02  5.24297182E+01 -2.28169061E+00  9.60439302E+00
  59   59   30     Ce   58  --   1.15499650E+02  5.97320134E+01 -6.95363988E+00  9.65727190E+00
  60   60   29     Ce   58  --   1.17308532E+02  5.32672150E+01  4.49583462E+00  9.63304742E+00
------------------------------------------------------------------------------------------------
  Sum                            8.77972405E+03  1.86038371E+03 -1.94777527E-11  5.04000002E+02
```

critic2 took 8.5 s, reading the grids included, with 16 threads (AMD EPYC).

Then they were found with those settings in the hybrid HSE06, with no U.

```
       N       E                     dE             d eps       ncg     rms          rms(c)
DAV:   1    -0.362865632295E+03   -0.36287E+03   -0.92570E+00  4110   0.331E+01    0.841E+00
DAV:   2    -0.363132697786E+03   -0.26707E+00   -0.25115E+00  3660   0.610E+00    0.579E+00
DAV:   3    -0.363144757091E+03   -0.12059E-01   -0.27927E-01  4350   0.265E+00    0.433E+00
DAV:   4    -0.363145834917E+03   -0.10778E-02   -0.32001E-02  4050   0.105E+00    0.321E+00
DAV:   5    -0.363144627797E+03    0.12071E-02   -0.34572E-03  2010   0.393E-01    0.239E+00
DAV:   6    -0.363143966479E+03    0.66132E-03   -0.28616E-03  1980   0.191E-01    0.180E+00
DAV:   7    -0.363143855577E+03    0.11090E-03   -0.20960E-03  1980   0.198E-01    0.136E+00
DAV:   8    -0.363143892188E+03   -0.36611E-04   -0.15528E-03  1920   0.197E-01    0.103E+00
DAV:   9    -0.363144005494E+03   -0.11331E-03   -0.11849E-03  1860   0.185E-01    0.784E-01
DAV:  10    -0.363144136539E+03   -0.13104E-03   -0.10285E-03  1860   0.167E-01    0.595E-01
DAV:  11    -0.363144274215E+03   -0.13768E-03   -0.85761E-04  1860   0.163E-01    0.452E-01
DAV:  12    -0.363144409465E+03   -0.13525E-03   -0.68874E-04  1860   0.138E-01    0.344E-01
DAV:  13    -0.363144541733E+03   -0.13227E-03   -0.56861E-04  1770   0.130E-01    0.263E-01
DAV:  14    -0.363144671482E+03   -0.12975E-03   -0.47357E-04  1710   0.112E-01
   1 F= -.36314467E+03 E0= -.36314467E+03  d E =-.976845E-28  mag=     0.0000
```

```
* Integrated atomic properties
# Integrable properties 1 to 4
# Id   cp   ncp   Name  Z   mult     Volume            Pop             Lap          electrons
  1    1    1      F    9   --   9.88223599E+01  9.81511148E+00  1.58421742E-02  7.81705107E+00
  2    2    2      F    9   --   1.00956255E+02  9.74546861E+00 -1.14300348E+00  7.79257283E+00
  3    3    3      F    9   --   9.78910582E+01  9.77127469E+00  1.20599396E-01  7.82206306E+00
  4    4    4      F    9   --   1.00483769E+02  9.79248008E+00  9.18029779E-02  7.81547398E+00
  5    5    5      F    9   --   9.50292654E+01  9.78619435E+00 -3.62181626E-01  7.81966444E+00
  6    6    6      F    9   --   9.47388264E+01  9.82149132E+00 -1.28417854E-01  7.82186922E+00
  7    7    4      F    9   --   1.00483772E+02  9.79248016E+00  9.18011439E-02  7.81547390E+00
  8    8    1      F    9   --   9.88223652E+01  9.81511134E+00  1.58420932E-02  7.81705114E+00
  9    9    7      F    9   --   9.26013935E+01  9.83791200E+00  4.46118204E-01  7.82160570E+00
  10   10   8      F    9   --   9.91382335E+01  9.87158503E+00  1.14463160E+00  7.82085708E+00
  11   11   9      F    9   --   8.93324899E+01  9.76881416E+00  2.20242102E-02  7.82585370E+00
  12   12   3      F    9   --   9.78910577E+01  9.77127465E+00  1.20599699E-01  7.82206306E+00
  13   13   9      F    9   --   8.93324938E+01  9.76881411E+00  2.20247998E-02  7.82585376E+00
  14   14   7      F    9   --   9.26013901E+01  9.83791194E+00  4.46117667E-01  7.82160564E+00
  15   15   10     F    9   --   1.01833489E+02  9.81439747E+00  7.60154644E+00  7.81826653E+00
  16   16   11     F    9   --   1.13863489E+02  9.76996400E+00 -5.11040148E+00  7.79878465E+00
  17   17   8      F    9   --   9.91382331E+01  9.87158522E+00  1.14462896E+00  7.82085716E+00
  18   18   12     F    9   --   9.59706731E+01  9.82221226E+00 -3.37322852E-01  7.82568698E+00
  19   19   11     F    9   --   1.13863487E+02  9.76996404E+00 -5.11040415E+00  7.79878463E+00
  20   20   6      F    9   --   9.47388183E+01  9.82149135E+00 -1.28416166E-01  7.82186905E+00
  21   21   5      F    9   --   9.50292639E+01  9.78619444E+00 -3.62185338E-01  7.81966440E+00
  22   22   2      F    9   --   1.00956251E+02  9.74546876E+00 -1.14301824E+00  7.79257280E+00
  23   23   12     F    9   --   9.59706730E+01  9.82221199E+00 -3.37322398E-01  7.82568704E+00
  24   24   10     F    9   --   1.01833487E+02  9.81439741E+00  7.60155004E+00  7.81826646E+00
  25   25   13     Zn   30  --   1.09508387E+02  2.78544421E+01  3.06326509E-01  1.12357876E+01
  26   26   14     Zn   30  --   1.06772669E+02  2.81719246E+01 -2.63312595E-01  1.12429684E+01
  27   27   15     Zn   30  --   1.10227963E+02  2.81926000E+01 -4.17392985E-01  1.13992086E+01
  28   28   16     Zn   30  --   1.12790267E+02  3.06024109E+01  1.35585307E+00  1.13598333E+01
  29   29   17     Zn   30  --   1.07887635E+02  2.95532563E+01  6.50264528E-01  1.13792391E+01
  30   30   14     Zn   30  --   1.06772671E+02  2.81719248E+01 -2.63312447E-01  1.12429685E+01
  31   31   15     Zn   30  --   1.10227964E+02  2.81926003E+01 -4.17392252E-01  1.13992087E+01
  32   32   18     Zn   30  --   1.10633190E+02  2.86722327E+01 -1.27549534E+00  1.13606183E+01
  33   33   17     Zn   30  --   1.07887626E+02  2.95532559E+01  6.50265753E-01  1.13792390E+01
  34   34   18     Zn   30  --   1.10633215E+02  2.86722351E+01 -1.27549983E+00  1.13606187E+01
  35   35   16     Zn   30  --   1.12790261E+02  3.06024105E+01  1.35585182E+00  1.13598332E+01
  36   36   13     Zn   30  --   1.09508332E+02  2.78544380E+01  3.06325475E-01  1.12357867E+01
  37   37   19     Te   52  --   2.43115066E+02  5.02935238E+01 -9.98242849E-01  6.21298397E+00
  38   38   20     Te   52  --   2.71397753E+02  5.05126860E+01 -1.34880475E+00  6.65408168E+00
  39   39   21     Te   52  --   2.54814003E+02  5.02579729E+01  2.97416727E-01  6.24145436E+00
  40   40   22     Te   52  --   2.70625200E+02  5.19758283E+01  1.47739438E+00  6.63174427E+00
  41   41   23     Te   52  --   2.51044604E+02  5.63098898E+01 -1.26182393E-01  6.32730858E+00
  42   42   24     Te   52  --   2.55797066E+02  5.93768502E+01  1.55229884E+00  6.37383934E+00
  43   43   25     Te   52  --   2.61210459E+02  5.07399453E+01  5.32679622E-01  6.63442036E+00
  44   44   20     Te   52  --   2.71397741E+02  5.05126858E+01 -1.34880467E+00  6.65408146E+00
  45   45   25     Te   52  --   2.61210479E+02  5.07399459E+01  5.32677764E-01  6.63442066E+00
  46   46   24     Te   52  --   2.55797056E+02  5.93768500E+01  1.55229586E+00  6.37383914E+00
  47   47   26     Te   52  --   2.75596071E+02  5.07217395E+01 -4.80762233E-01  6.65171477E+00
  48   48   23     Te   52  --   2.51044603E+02  5.63098897E+01 -1.26182689E-01  6.32730859E+00
  49   49   22     Te   52  --   2.70625188E+02  5.19758280E+01  1.47739227E+00  6.63174418E+00
  50   50   26     Te   52  --   2.75596075E+02  5.07217396E+01 -4.80763168E-01  6.65171475E+00
  51   51   21     Te   52  --   2.54814002E+02  5.02579731E+01  2.97415169E-01  6.24145431E+00
  52   52   19     Te   52  --   2.43115072E+02  5.02935238E+01 -9.98240427E-01  6.21298401E+00
  53   53   27     Ce   58  --   1.20034725E+02  5.24130828E+01 -2.14176768E+00  9.58790674E+00
  54   54   28     Ce   58  --   1.15653935E+02  5.39579602E+01  1.11506951E+00  9.64754291E+00
  55   55   29     Ce   58  --   1.16699215E+02  5.32504925E+01  3.89188570E+00  9.61642627E+00
  56   56   30     Ce   58  --   1.14954466E+02  5.97171400E+01 -6.48689242E+00  9.64238774E+00
  57   57   28     Ce   58  --   1.15653934E+02  5.39579618E+01  1.11507648E+00  9.64754275E+00
  58   58   27     Ce   58  --   1.20034727E+02  5.24130821E+01 -2.14176357E+00  9.58790654E+00
  59   59   30     Ce   58  --   1.14954464E+02  5.97171400E+01 -6.48690217E+00  9.64238781E+00
  60   60   29     Ce   58  --   1.16699212E+02  5.32504925E+01  3.89188824E+00  9.61642633E+00
  61    --   --    ??   --  --   4.38078481E-01  7.83332032E-04 -1.55952578E-03  7.86261536E-04
  62    --   --    ??   --  --   4.38078743E-01  7.83332448E-04 -1.55952644E-03  7.86261735E-04
------------------------------------------------------------------------------------------------
  Sum                            8.77972405E+03  1.86038333E+03 -7.91417344E-11  5.04000002E+02
```

The error bar is the root of the sum of the squares of the two changes in each element's mean. It covers the settings and the choice between these two functionals, and not the choice of how to divide space.

| Element | First run (e) | Lighter settings (e) | HSE06 (e) | ± |
| --- | --- | --- | --- | --- |
| Ce | +2.359 | +2.360 | +2.376 | 0.016 |
| Zn | +0.633 | +0.634 | +0.670 | 0.037 |
| Te | -0.440 | -0.440 | -0.466 | 0.026 |
| F | -0.810 | -0.810 | -0.817 | 0.006 |

Hirshfeld's rule divides space otherwise. It shares the density at each point among the atoms in proportion to their free, neutral densities, and usually gives smaller charges. Here it was applied to the smooth valence density of the first run.

```
* Integrated atomic properties
# Integrable properties 1 to 4
# Id   cp   ncp   Name  Z   mult     Volume            Pop             Lap          electrons
  1    1    1      F    9   --   6.13669814E+01  9.21453753E+00 -2.48878119E+00  7.23663542E+00
  2    2    2      F    9   --   6.48554740E+01  9.25186716E+00 -2.32886494E+00  7.25696413E+00
  3    3    3      F    9   --   6.16728784E+01  9.22612886E+00 -2.48395865E+00  7.24014334E+00
  4    4    4      F    9   --   6.18934093E+01  9.27484204E+00 -2.48672628E+00  7.23854097E+00
  5    5    5      F    9   --   5.98296713E+01  9.28586058E+00 -2.51891825E+00  7.23559706E+00
  6    6    6      F    9   --   5.96755293E+01  9.24668377E+00 -2.52641666E+00  7.23490112E+00
  7    7    4      F    9   --   6.18934093E+01  9.27488743E+00 -2.48653411E+00  7.23859073E+00
  8    8    1      F    9   --   6.13669814E+01  9.21464986E+00 -2.48838227E+00  7.23673985E+00
  9    9    7      F    9   --   5.96848273E+01  9.38572906E+00 -2.51746617E+00  7.23798323E+00
  10   10   8      F    9   --   6.13497525E+01  9.25095671E+00 -2.43250739E+00  7.23385887E+00
  11   11   9      F    9   --   5.85735964E+01  9.22811001E+00 -2.50688278E+00  7.24242714E+00
  12   12   3      F    9   --   6.16728784E+01  9.22620577E+00 -2.48373893E+00  7.24022035E+00
  13   13   9      F    9   --   5.85735964E+01  9.22811527E+00 -2.50694510E+00  7.24242914E+00
  14   14   7      F    9   --   5.96848273E+01  9.38562757E+00 -2.51776922E+00  7.23788529E+00
  15   15   10     F    9   --   6.22691844E+01  9.22223370E+00 -2.41768387E+00  7.23196303E+00
  16   16   11     F    9   --   7.07126736E+01  9.25599671E+00 -2.24408131E+00  7.26802893E+00
  17   17   8      F    9   --   6.13497525E+01  9.25092823E+00 -2.43263413E+00  7.23382536E+00
  18   18   12     F    9   --   6.07323661E+01  9.22653697E+00 -2.48529026E+00  7.24360132E+00
  19   19   11     F    9   --   7.07126736E+01  9.25577393E+00 -2.24470953E+00  7.26781132E+00
  20   20   6      F    9   --   5.96755293E+01  9.24664174E+00 -2.52653485E+00  7.23486195E+00
  21   21   5      F    9   --   5.98296713E+01  9.28582753E+00 -2.51899864E+00  7.23556554E+00
  22   22   2      F    9   --   6.48554740E+01  9.25189687E+00 -2.32874883E+00  7.25699613E+00
  23   23   12     F    9   --   6.07323661E+01  9.22640754E+00 -2.48574850E+00  7.24347270E+00
  24   24   10     F    9   --   6.22691844E+01  9.22228076E+00 -2.41754902E+00  7.23201811E+00
  25   25   13     Zn   30  --   1.42530598E+02  2.86394166E+01  3.14313573E-01  1.17183707E+01
  26   26   14     Zn   30  --   1.38651163E+02  2.86106755E+01  3.17221772E-01  1.17215892E+01
  27   27   15     Zn   30  --   1.37725171E+02  3.05839958E+01 -3.00801514E-01  1.18051696E+01
  28   28   16     Zn   30  --   1.44072862E+02  2.96040309E+01 -2.13494387E-01  1.17826665E+01
  29   29   17     Zn   30  --   1.35937587E+02  2.86509595E+01 -2.22840219E-01  1.18141472E+01
  30   30   14     Zn   30  --   1.38651163E+02  2.86106907E+01  3.17322392E-01  1.17215830E+01
  31   31   15     Zn   30  --   1.37725171E+02  3.05839629E+01 -3.00807846E-01  1.18051618E+01
  32   32   18     Zn   30  --   1.39154357E+02  2.85839581E+01 -1.81101656E-01  1.17917896E+01
  33   33   17     Zn   30  --   1.35937587E+02  2.86509341E+01 -2.22851690E-01  1.18141392E+01
  34   34   18     Zn   30  --   1.39154357E+02  2.85839497E+01 -1.81099613E-01  1.17917854E+01
  35   35   16     Zn   30  --   1.44072862E+02  2.96040162E+01 -2.13501633E-01  1.17826716E+01
  36   36   13     Zn   30  --   1.42530598E+02  2.86394226E+01  3.14263870E-01  1.17183853E+01
  37   37   19     Te   52  --   2.23991932E+02  5.04310477E+01  2.45437992E-01  6.01495313E+00
  38   38   20     Te   52  --   2.31822881E+02  5.07677470E+01  1.58084508E-01  6.16799195E+00
  39   39   21     Te   52  --   2.33506644E+02  5.08770468E+01  1.15592357E-01  6.03605800E+00
  40   40   22     Te   52  --   2.33765450E+02  5.04715209E+01  2.05850953E-01  6.17488486E+00
  41   41   23     Te   52  --   2.31325828E+02  5.04166806E+01  1.00116828E-01  6.05567395E+00
  42   42   24     Te   52  --   2.27564909E+02  5.02979320E+01 -2.48624172E-02  6.01882217E+00
  43   43   25     Te   52  --   2.23712502E+02  5.04803423E+01  1.31860992E-01  6.15525570E+00
  44   44   20     Te   52  --   2.31822881E+02  5.07677517E+01  1.58092841E-01  6.16798744E+00
  45   45   25     Te   52  --   2.23712502E+02  5.04803084E+01  1.31906844E-01  6.15522671E+00
  46   46   24     Te   52  --   2.27564909E+02  5.02979367E+01 -2.48669043E-02  6.01883021E+00
  47   47   26     Te   52  --   2.34310371E+02  5.05392785E+01  4.87516237E-02  6.15482224E+00
  48   48   23     Te   52  --   2.31325828E+02  5.04166927E+01  1.00123559E-01  6.05568099E+00
  49   49   22     Te   52  --   2.33765450E+02  5.04715232E+01  2.05831563E-01  6.17489642E+00
  50   50   26     Te   52  --   2.34310371E+02  5.05392722E+01  4.87551029E-02  6.15483031E+00
  51   51   21     Te   52  --   2.33506644E+02  5.08770174E+01  1.15591107E-01  6.03604960E+00
  52   52   19     Te   52  --   2.23991932E+02  5.04309757E+01  2.45510280E-01  6.01491010E+00
  53   53   27     Ce   58  --   2.50498447E+02  5.80614341E+01  7.27055681E+00  1.13783533E+01
  54   54   28     Ce   58  --   2.37256513E+02  5.64007402E+01  7.09350341E+00  1.14441625E+01
  55   55   29     Ce   58  --   2.43386520E+02  5.55605763E+01  7.21216288E+00  1.14179808E+01
  56   56   30     Ce   58  --   2.38031942E+02  5.62278393E+01  7.16726699E+00  1.14466559E+01
  57   57   28     Ce   58  --   2.37256513E+02  5.64011106E+01  7.09409698E+00  1.14445101E+01
  58   58   27     Ce   58  --   2.50498447E+02  5.80613806E+01  7.27048887E+00  1.13783123E+01
  59   59   30     Ce   58  --   2.38031942E+02  5.62278624E+01  7.16730501E+00  1.14466662E+01
  60   60   29     Ce   58  --   2.43386520E+02  5.55605456E+01  7.21208964E+00  1.14179644E+01
------------------------------------------------------------------------------------------------
  Sum                            8.77972405E+03  1.83254930E+03  3.31796812E-11  5.04000000E+02
```

critic2 took 26.6 s, reading the grids included, with 16 threads (AMD EPYC).

| Element | Valence | Mean N | Hirshfeld charge (e) | Bader charge (e) |
| --- | --- | --- | --- | --- |
| Ce | 12 | 11.422 | +0.578 | +2.359 |
| Zn | 12 | 11.772 | +0.228 | +0.633 |
| Te | 6 | 6.097 | -0.097 | -0.440 |
| F | 7 | 7.242 | -0.242 | -0.810 |

The nominal charges are oxidation states that were assumed with the composition, and not calculated, so they need not be this structure's. Against them the mean Bader charges are Ce +2.36 for +4 (59%), Zn +0.63 for +2 (32%), Te -0.44 for -2 (22%) and F -0.81 for -1 (81%).

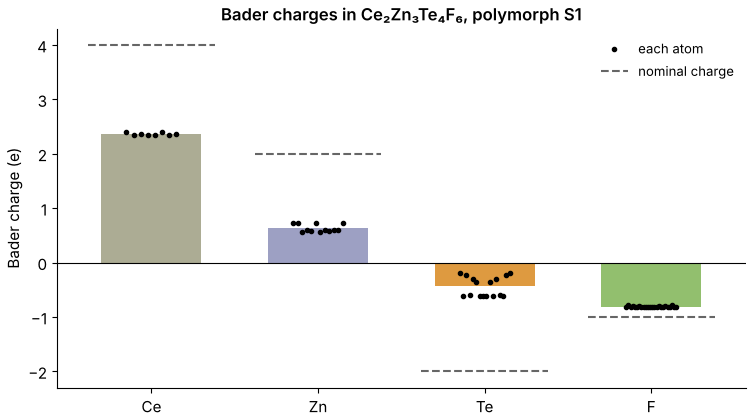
The Bader charge of each atom (dots) and each element's mean (bars), with the assumed nominal charges (dashed).

Neighbours are pairs with no third atom in the sphere that they span, and within 1.2 times either atom's nearest distance, with each distance scaled by the two covalent radii. A contact with under a fifth of the density of the densest one between the same elements is left out, as is one whose line dips twice. Along each pair's straight line the density of all electrons was interpolated, and its least value found. That lies close to the bond critical point of an unbent bond. It is low where closed shells touch, and higher where electrons are shared. Its place divides the distance into two radii.

| Pair | Distance (Å) | In the cell | Least density (e/Å³) | First radius (Å) | Second radius (Å) |
| --- | --- | --- | --- | --- | --- |
| Te1–Te5 | 2.763 | 2 | 0.458 | 1.38 | 1.38 |
| Te3–Te6 | 2.809 | 2 | 0.428 | 1.38 | 1.43 |
| Zn2–Te8 | 2.585 | 2 | 0.419 | 1.14 | 1.45 |
| Zn3–Te7 | 2.586 | 2 | 0.412 | 1.14 | 1.45 |
| Zn1–Te7 | 2.595 | 2 | 0.409 | 1.14 | 1.45 |
| Zn1–Te4 | 2.597 | 2 | 0.403 | 1.14 | 1.45 |
| Zn6–Te1 | 2.614 | 2 | 0.395 | 1.15 | 1.46 |
| Zn2–Te2 | 2.618 | 2 | 0.390 | 1.15 | 1.47 |
| Zn4–Te7 | 2.623 | 2 | 0.387 | 1.13 | 1.50 |
| Zn2–Te5 | 2.624 | 2 | 0.386 | 1.13 | 1.50 |
| Zn4–Te8 | 2.625 | 2 | 0.384 | 1.16 | 1.47 |
| Zn3–Te6 | 2.628 | 2 | 0.381 | 1.13 | 1.50 |
| Zn1–Te2 | 2.632 | 2 | 0.378 | 1.13 | 1.50 |
| Zn3–Te4 | 2.633 | 2 | 0.374 | 1.16 | 1.47 |
| Zn5–Te1 | 2.634 | 2 | 0.388 | 1.13 | 1.50 |
| Zn6–Te3 | 2.642 | 2 | 0.385 | 1.14 | 1.51 |
| Zn3–Te5 | 2.647 | 2 | 0.374 | 1.14 | 1.51 |
| Zn5–Te8 | 2.650 | 2 | 0.367 | 1.14 | 1.51 |
| Zn4–Te2 | 2.665 | 2 | 0.357 | 1.15 | 1.52 |
| Zn5–Te4 | 2.665 | 2 | 0.358 | 1.15 | 1.52 |
| Zn5–Te3 | 2.696 | 2 | 0.345 | 1.16 | 1.54 |
| Zn6–Te6 | 2.703 | 2 | 0.339 | 1.16 | 1.54 |
| Zn4–Te2 | 2.724 | 2 | 0.318 | 1.17 | 1.55 |
| Zn6–Te4 | 2.772 | 2 | 0.287 | 1.19 | 1.58 |
| Zn2–F10 | 2.102 | 2 | 0.374 | 1.03 | 1.07 |
| Zn1–F8 | 2.120 | 2 | 0.357 | 1.04 | 1.08 |
| Ce4–F2 | 2.263 | 2 | 0.493 | 1.24 | 1.02 |
| Ce2–F2 | 2.307 | 2 | 0.442 | 1.27 | 1.04 |
| Ce3–F11 | 2.309 | 2 | 0.445 | 1.27 | 1.04 |
| Ce2–F11 | 2.328 | 2 | 0.421 | 1.28 | 1.05 |
| Ce1–F9 | 2.364 | 2 | 0.387 | 1.30 | 1.06 |
| Ce1–F12 | 2.398 | 2 | 0.359 | 1.32 | 1.08 |
| Ce3–F7 | 2.416 | 2 | 0.341 | 1.33 | 1.09 |
| Ce1–F5 | 2.423 | 2 | 0.334 | 1.33 | 1.09 |
| Ce3–F3 | 2.425 | 2 | 0.332 | 1.33 | 1.09 |
| Ce1–F1 | 2.427 | 2 | 0.332 | 1.33 | 1.09 |
| Ce1–F6 | 2.428 | 2 | 0.330 | 1.34 | 1.09 |
| Ce2–F6 | 2.430 | 2 | 0.322 | 1.34 | 1.09 |
| Ce1–F8 | 2.437 | 2 | 0.324 | 1.34 | 1.10 |
| Ce1–F4 | 2.443 | 2 | 0.321 | 1.34 | 1.10 |
| Ce4–F4 | 2.443 | 2 | 0.320 | 1.34 | 1.10 |
| Ce3–F3 | 2.444 | 2 | 0.319 | 1.34 | 1.10 |
| Ce1–F10 | 2.448 | 2 | 0.315 | 1.35 | 1.10 |
| Ce4–F5 | 2.448 | 2 | 0.312 | 1.35 | 1.10 |
| Ce4–F5 | 2.449 | 2 | 0.312 | 1.35 | 1.10 |
| Ce2–F1 | 2.450 | 2 | 0.313 | 1.35 | 1.10 |
| Ce3–F7 | 2.450 | 2 | 0.314 | 1.35 | 1.10 |
| Ce4–F4 | 2.455 | 2 | 0.310 | 1.35 | 1.10 |
| Ce3–F6 | 2.460 | 2 | 0.305 | 1.35 | 1.11 |
| Ce4–F12 | 2.481 | 2 | 0.291 | 1.36 | 1.12 |
| Ce3–F8 | 2.483 | 2 | 0.285 | 1.37 | 1.12 |
| Ce3–F1 | 2.485 | 2 | 0.288 | 1.37 | 1.12 |
| Ce4–F9 | 2.486 | 2 | 0.287 | 1.37 | 1.12 |
| Ce2–F7 | 2.495 | 2 | 0.280 | 1.37 | 1.12 |
| Ce4–F10 | 2.509 | 2 | 0.267 | 1.38 | 1.13 |
| Ce2–F3 | 2.517 | 2 | 0.268 | 1.38 | 1.13 |
| Ce2–F12 | 2.535 | 2 | 0.255 | 1.39 | 1.14 |
| Ce2–F9 | 2.566 | 2 | 0.237 | 1.39 | 1.18 |
| Ce2–Te7 | 3.332 | 2 | 0.170 | 1.57 | 1.77 |
| Ce4–Te8 | 3.370 | 2 | 0.159 | 1.58 | 1.79 |
| Ce3–Te6 | 3.642 | 2 | 0.092 | 1.68 | 1.97 |

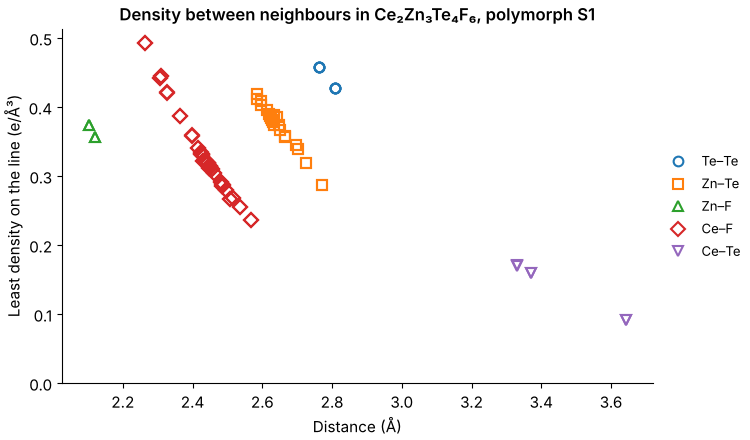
The least electron density on the straight line between each pair of neighbours, against their distance.

This is the density in e/Å³ along the densest contact of each pair of elements, against the share of the way from the first atom to the second.

| Share | Te–Te, 2.76 Å | Zn–Te, 2.59 Å | Zn–F, 2.10 Å | Ce–F, 2.26 Å | Ce–Te, 3.33 Å |
| --- | --- | --- | --- | --- | --- |
| 0.15 | 22.9 | 21.1 | 37.4 | 45.5 | 9.94 |
| 0.20 | 8.06 | 6.69 | 15.9 | 15.2 | 3.19 |
| 0.25 | 2.68 | 2.27 | 6.24 | 5.35 | 1.66 |
| 0.30 | 1.16 | 0.965 | 2.55 | 2.84 | 0.839 |
| 0.35 | 0.709 | 0.561 | 1.16 | 1.84 | 0.417 |
| 0.40 | 0.543 | 0.44 | 0.616 | 1.2 | 0.232 |
| 0.45 | 0.474 | 0.42 | 0.415 | 0.782 | 0.174 |
| 0.50 | 0.458 | 0.454 | 0.375 | 0.559 | 0.182 |
| 0.55 | 0.481 | 0.529 | 0.443 | 0.493 | 0.232 |
| 0.60 | 0.555 | 0.661 | 0.635 | 0.577 | 0.323 |
| 0.65 | 0.725 | 0.919 | 1.02 | 0.853 | 0.468 |
| 0.70 | 1.18 | 1.59 | 1.75 | 1.44 | 0.706 |
| 0.75 | 2.68 | 3.77 | 3.05 | 2.56 | 1.24 |
| 0.80 | 8.05 | 10.8 | 5.32 | 4.62 | 3.27 |
| 0.85 | 22.9 | 26.8 | 8.78 | 8.03 | 12.3 |

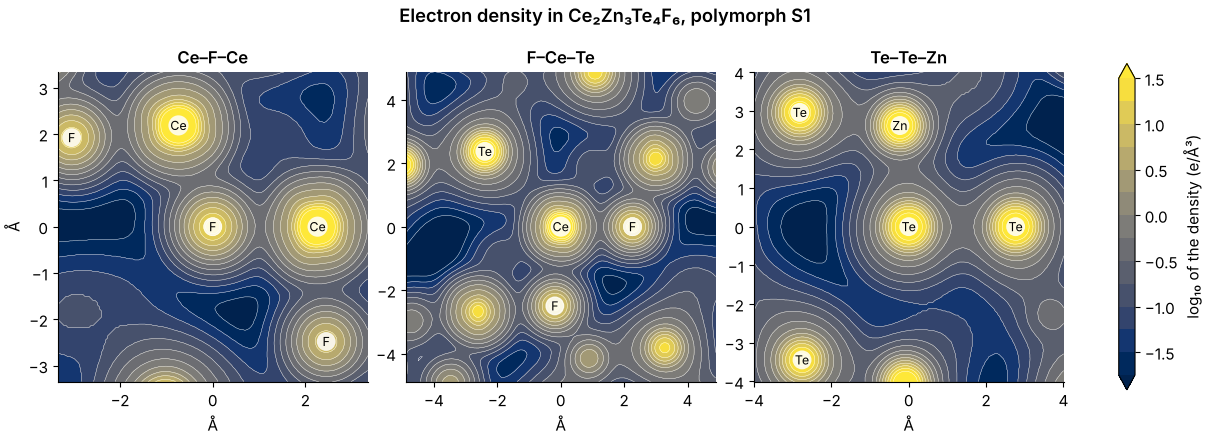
The density of all electrons in planes through Ce–F–Ce, F–Ce–Te and Te–Te–Zn, with contours a quarter of a decade apart. Atoms within 0.35 Å of a plane are labelled.

The electron localisation function, ELF, is near 1 where electrons pair, 0.5 in a uniform gas, and near 0 between closed shells. It was found from the smooth valence orbitals, as the mean of the two spins', on a grid of 48×80×90 points, so it is only qualitative near a nucleus, and means nothing inside the cores. These are its values along the same lines.

| Share | Te–Te | Zn–Te | Zn–F | Ce–F | Ce–Te |
| --- | --- | --- | --- | --- | --- |
| 0.25 | 0.65 | 0.14 | 0.04 | 0.82 | 0.85 |
| 0.30 | 0.70 | 0.21 | 0.10 | 0.88 | 0.74 |
| 0.35 | 0.73 | 0.23 | 0.13 | 0.87 | 0.48 |
| 0.40 | 0.75 | 0.31 | 0.12 | 0.78 | 0.20 |
| 0.45 | 0.76 | 0.55 | 0.09 | 0.51 | 0.16 |
| 0.50 | 0.77 | 0.76 | 0.11 | 0.25 | 0.40 |
| 0.55 | 0.78 | 0.84 | 0.25 | 0.17 | 0.75 |
| 0.60 | 0.78 | 0.86 | 0.51 | 0.28 | 0.90 |
| 0.65 | 0.77 | 0.85 | 0.73 | 0.55 | 0.93 |
| 0.70 | 0.73 | 0.82 | 0.82 | 0.77 | 0.93 |
| 0.75 | 0.68 | 0.76 | 0.83 | 0.82 | 0.91 |

| Pair | Mean ELF where the density is least |
| --- | --- |
| Te–Te | 0.77 |
| Zn–Te | 0.42 |
| Zn–F | 0.09 |
| Ce–F | 0.10 |
| Ce–Te | 0.17 |

Its maxima above 0.6 that lie over 0.45 Å from every nucleus mark bonding pairs, lone pairs, or the closed outer shell of an anion or a cation. One this close to a heavy atom can lie inside its core. In a void with almost no density the function is unreliable. Those over 0.5 Å beyond the nearest atom's covalent radius aren't listed. This is the highest beside each site.

| Nearest site | ELF | Fractional position | Distance (Å) | Next nearest | Its distance (Å) |
| --- | --- | --- | --- | --- | --- |
| Te1 | 0.94 | 0.083 0.775 0.200 | 1.02 | F2 | 2.19 |
| Te3 | 0.94 | 0.729 0.700 0.100 | 1.03 | Te1 | 2.95 |
| Te6 | 0.94 | 0.396 0.800 0.011 | 1.13 | Ce3 | 2.52 |
| Te7 | 0.93 | 0.917 0.212 0.267 | 1.04 | Ce2 | 2.31 |
| Te8 | 0.93 | 0.938 0.200 0.544 | 1.16 | Ce4 | 2.27 |
| Te5 | 0.92 | 0.750 0.625 0.267 | 1.00 | Zn5 | 2.65 |
| Ce4 | 0.91 | 0.396 0.050 0.578 | 0.81 | F2 | 1.93 |
| Ce2 | 0.91 | 0.875 0.962 0.167 | 0.75 | F11 | 1.84 |
| Ce3 | 0.91 | 0.917 0.925 0.911 | 0.81 | F8 | 1.95 |
| Ce1 | 0.91 | 0.896 0.900 0.633 | 0.77 | F10 | 1.92 |
| Te4 | 0.90 | 0.875 0.688 0.900 | 1.03 | F11 | 2.63 |
| Te2 | 0.89 | 0.729 0.612 0.544 | 1.06 | Zn4 | 1.67 |
| F3 | 0.85 | 0.104 0.125 0.100 | 0.54 | Ce3 | 2.63 |
| F9 | 0.85 | 0.229 0.850 0.633 | 0.57 | Ce1 | 2.65 |
| F7 | 0.85 | 0.708 0.125 0.100 | 0.56 | Ce3 | 2.59 |
| F11 | 0.85 | 0.375 0.150 0.978 | 0.56 | Ce3 | 2.64 |
| F8 | 0.85 | 0.354 0.162 0.233 | 0.55 | Zn1 | 2.30 |
| F10 | 0.85 | 0.854 0.850 0.489 | 0.57 | Zn2 | 2.32 |
| F12 | 0.85 | 0.062 0.138 0.356 | 0.53 | Ce2 | 2.53 |
| F4 | 0.85 | 0.104 0.100 0.611 | 0.57 | Ce4 | 2.64 |
| F2 | 0.85 | 0.896 0.862 0.267 | 0.55 | Ce4 | 2.61 |
| F1 | 0.85 | 0.562 0.912 0.167 | 0.55 | F6 | 2.51 |
| F6 | 0.84 | 0.729 0.088 0.833 | 0.58 | Ce1 | 2.67 |
| F5 | 0.84 | 0.729 0.088 0.622 | 0.53 | Ce1 | 2.49 |

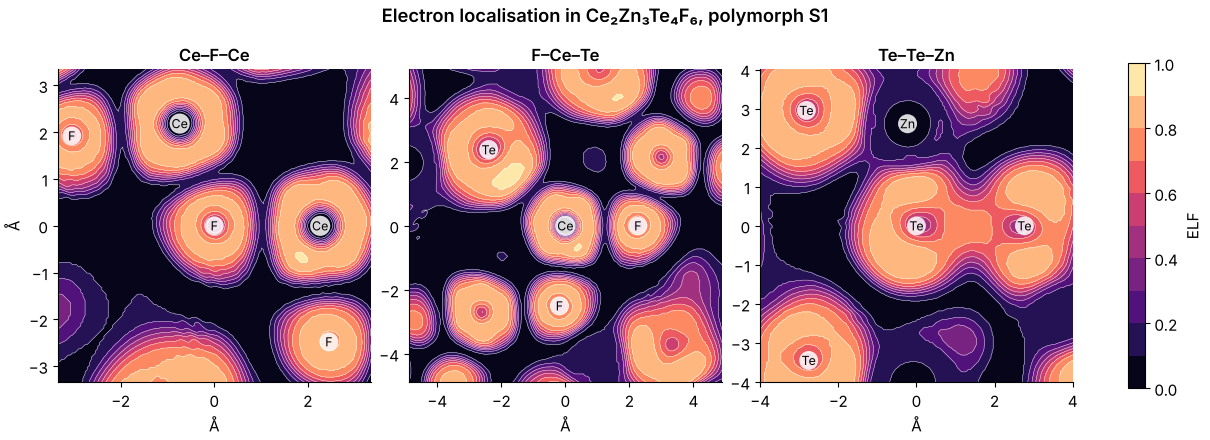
The electron localisation function of the valence electrons in planes through Ce–F–Ce, F–Ce–Te and Te–Te–Zn. Atoms within 0.35 Å of a plane are labelled, and values inside their cores mean nothing. Any specks or ragged edges where the density is low are numerical noise.

VASP averages an electron's electrostatic energy in the smooth density over a small sphere round each nucleus. Between atoms of one element, a lower energy tends to bind the core electrons more tightly. It isn't a core level, which also feels exchange and correlation, and the true shape of the atom's own shells inside its sphere. So calculated core levels can split by more or less. These are VASP's values in eV, with the atoms in order of atomic number.

```
 average (electrostatic) potential at core
       1-118.6086       2-118.1910       3-118.4941       4-118.5498       5-118.7154
       6-118.7387       7-118.5483       8-118.6073       9-118.5937      10-118.7474
      11-118.5432      12-118.4922      13-118.5442      14-118.5963      15-118.7455
      16-118.0293      17-118.7485      18-118.5142      19-118.0337      20-118.7384
      21-118.7158      22-118.1891      23-118.5176      24-118.7441      25 -69.5767
      26 -69.5968      27 -69.5312      28 -69.5919      29 -69.4458      30 -69.5971
      31 -69.5309      32 -69.6685      33 -69.4455      34 -69.6684      35 -69.5915
      36 -69.5765      37 -94.6729      38 -94.5213      39 -94.7998      40 -94.3584
      41 -94.8252      42 -94.7244      43 -94.1263      44 -94.5214      45 -94.1263
      46 -94.7245      47 -94.2030      48 -94.8252      49 -94.3585      50 -94.2030
      51 -94.7997      52 -94.6728      53 -88.3754      54 -88.0557      55 -88.2062
      56 -88.1019      57 -88.0551      58 -88.3752      59 -88.1028      60 -88.2063
```

| Site | Energy at the core (eV) | Below the element's mean (eV) | Madelung potential of the Bader charges (V) | Of the nominal charges (V) |
| --- | --- | --- | --- | --- |
| Ce1 | -88.375 | +0.19 | -19.41 | -20.74 |
| Ce2 | -88.055 | -0.13 | -19.26 | -23.39 |
| Ce3 | -88.206 | +0.02 | -19.50 | -24.00 |
| Ce4 | -88.102 | -0.08 | -19.15 | -21.05 |
| Zn1 | -69.577 | +0.01 | -7.57 | -17.15 |
| Zn2 | -69.597 | +0.03 | -7.13 | -17.23 |
| Zn3 | -69.531 | -0.04 | -5.46 | -25.01 |
| Zn4 | -69.592 | +0.02 | -5.92 | -17.07 |
| Zn5 | -69.446 | -0.12 | -5.08 | -26.57 |
| Zn6 | -69.668 | +0.10 | -4.99 | -31.13 |
| Te1 | -94.673 | +0.14 | +0.55 | +2.73 |
| Te2 | -94.521 | -0.01 | +5.21 | +19.11 |
| Te3 | -94.800 | +0.27 | +0.86 | +0.24 |
| Te4 | -94.358 | -0.17 | +4.53 | +10.64 |
| Te5 | -94.825 | +0.30 | +1.93 | +5.34 |
| Te6 | -94.724 | +0.20 | +1.82 | +4.74 |
| Te7 | -94.126 | -0.40 | +4.68 | +18.47 |
| Te8 | -94.203 | -0.33 | +4.88 | +17.50 |
| F1 | -118.608 | +0.07 | +9.74 | +20.28 |
| F2 | -118.190 | -0.35 | +8.46 | +16.75 |
| F3 | -118.493 | -0.05 | +9.86 | +20.98 |
| F4 | -118.549 | +0.01 | +9.95 | +23.56 |
| F5 | -118.716 | +0.18 | +10.28 | +23.99 |
| F6 | -118.739 | +0.20 | +10.09 | +20.78 |
| F7 | -118.595 | +0.06 | +9.94 | +21.23 |
| F8 | -118.748 | +0.21 | +9.35 | +22.16 |
| F9 | -118.544 | 0.00 | +10.22 | +24.67 |
| F10 | -118.745 | +0.21 | +9.36 | +22.45 |
| F11 | -118.031 | -0.51 | +8.45 | +16.16 |
| F12 | -118.516 | -0.02 | +10.11 | +24.04 |

The Madelung potentials are Ewald sums over point charges at the other nuclei. A higher one binds electrons more tightly, but it leaves out the atom's own charge and the shapes of its neighbours, so it need not follow small shifts. Their energy, E = ½ Σ qV, is -5.21 eV per atom with the Bader charges and -17.33 with the nominal ones.

## Elastic constants of Ce2Zn3Te4F6, polymorph S1

The elastic tensor says how hard the crystal is to deform in each way, and so whether it is mechanically stable, how stiff a polycrystal or a film of it would be, and how fast sound travels in it. It is found here by straining the cell a little, relaxing the atoms and reading the stress.

### The set-up

The calculations are in VASP, with the projector augmented-wave method, plane waves up to 600 eV and r²SCAN+rVV10. The cell has 60 atoms, and its k-mesh is 3×2×2, centred on Γ. There is no spin polarisation or spin–orbit coupling. The 4f electrons of Ce are frozen in the core, as in the trivalent ion, so any moment of theirs, its coupling to strain and any change of valence are left out. The polymorph's first relaxation had them in the valence. They are frozen here because, with them in the valence and a U on them, the electrons of this structure did not settle within the cycles and time allowed. Every distorted cell keeps that mesh and the same Fourier grids, of which the finer is 150×270×300, so that the errors of the grids cancel between cells. VASP calculates one fixed geometry at a time, which is called a point, and a quasi-Newton optimiser outside it moves the atoms between points, with a first guess at the curvatures that it corrects as it goes. The first point of a run starts from rough orbitals in PBE.

These settings move the minimum, so the cell was relaxed again, from where an earlier relaxation had ended, and then the atoms alone. The points' volumes were 1301.02, 1320.33, 1309.04, 1309.45, 1309.81, 1309.81, 1309.81, 1309.81, 1309.81, 1309.81, 1309.81, 1309.81, 1309.81 and 1309.81 Å³. A soft crystal's stress depends strongly on where its atoms sit, so the limit on forces is 3 meV/Å, or 6 after eight points. VASP's input for the last of these points was:

```
ENCUT = 600
PREC = Normal
LASPH = True
GGA_COMPAT = False
LMAXMIX = 6
LREAL = False
ISIF = 2
ALGO = Normal
EDIFF = 3e-06
NELM = 100
NELMIN = 14
NBANDS = 326
ISMEAR = 0
SIGMA = 0.03
NGXF = 150
NGYF = 270
NGZF = 300
NGX = 48
NGY = 90
NGZ = 96
AMIX = 0.2
AMIX_MAG = 0.6
BMIX_MAG = 0.3
AMIN = 0.03
METAGGA = R2SCAN
LUSE_VDW = True
IVDW_NL = 2
BPARAM = 11.95
CPARAM = 0.0093
```

The run was last resumed at point 11, which starts the electrons afresh. There they settled in these cycles, whose columns are the step, the energy in eV, its change, the change of the band energy, the number of evaluations, and the residuals of the orbitals and of the density:

```
DAV:   1    -0.954783425504E+03   -0.95478E+03   -0.12546E+01  7680   0.185E+01    0.541E+00
DAV:   2    -0.954628348898E+03    0.15508E+00   -0.15956E+00  9392   0.948E+00    0.424E+00
DAV:   3    -0.954543713321E+03    0.84636E-01   -0.33578E-01  9528   0.464E+00    0.318E+00
DAV:   4    -0.954525555149E+03    0.18158E-01   -0.10452E-01  9120   0.192E+00    0.177E+00
DAV:   5    -0.954522404190E+03    0.31510E-02   -0.29449E-02  9048   0.126E+00    0.382E-01
DAV:   6    -0.954522619694E+03   -0.21550E-03   -0.73004E-03  9608   0.480E-01    0.230E-01
DAV:   7    -0.954522570737E+03    0.48957E-04   -0.75580E-04 10400   0.178E-01    0.167E-01
DAV:   8    -0.954522709375E+03   -0.13864E-03   -0.50083E-04  8992   0.201E-01    0.280E-02
DAV:   9    -0.954522693465E+03    0.15910E-04   -0.20064E-04  8280   0.166E-01    0.195E-02
DAV:  10    -0.954522696430E+03   -0.29654E-05   -0.19405E-05  6232   0.303E-02    0.175E-02
DAV:  11    -0.954522698006E+03   -0.15755E-05   -0.44847E-06  4392   0.281E-02    0.969E-03
DAV:  12    -0.954522703113E+03   -0.51075E-05   -0.61834E-06  4312   0.213E-02    0.402E-03
DAV:  13    -0.954522703551E+03   -0.43772E-06   -0.42187E-06  3744   0.200E-02    0.290E-03
DAV:  14    -0.954522703868E+03   -0.31664E-06   -0.22154E-06  3640   0.107E-02
```

For each point the next listing has VASP's last cycle, its energy in eV and its stress, and then the largest force. The stress is in kbar, in the order xx, yy, zz, xy, yz, zx, and is positive in compression. Below, stresses are multiplied by −0.1, to be in GPa and positive in tension, and are put in the order xx, yy, zz, yz, xz, xy.

```
point 1
DAV:  11    -0.954411595738E+03   -0.35340E-06   -0.73510E-06  4608   0.370E-02
   1 F= -.95441160E+03 E0= -.95441160E+03  d E =-.180967E-28
  in kB       5.03925     7.47199    11.88840     0.00000     0.00000    -3.10324
  largest force 437.0 meV/Å
point 2
DAV:  16    -0.954410011384E+03   -0.72176E-06   -0.15737E-06  3536   0.811E-03
   1 F= -.95441001E+03 E0= -.95441001E+03  d E =-.105764E-18
  in kB      -0.09645     2.36859     6.53668     0.00000     0.00000    -3.07094
  largest force 422.3 meV/Å
point 3
DAV:  14    -0.954515804162E+03    0.59673E-06   -0.33778E-06  4504   0.172E-02
   1 F= -.95451580E+03 E0= -.95451580E+03  d E =-.462123E-13
  in kB      -1.59191    -2.07254    -2.31430     0.00000     0.00000     0.25420
  largest force 85.8 meV/Å
point 4
DAV:  11    -0.954521216295E+03   -0.91524E-07   -0.39252E-06  4504   0.279E-02
   1 F= -.95452122E+03 E0= -.95452122E+03  d E =-.145954E-13
  in kB      -1.23489    -1.29466    -1.52679     0.00000     0.00000     0.10763
  largest force 29.9 meV/Å
point 5
DAV:  10    -0.954522590062E+03   -0.98313E-06   -0.40729E-06  3912   0.193E-02
   1 F= -.95452259E+03 E0= -.95452259E+03  d E =-.473077E-14
  in kB      -1.20754    -1.11538    -1.08586     0.00000     0.00000    -0.02970
  largest force 9.6 meV/Å
point 6
DAV:   5    -0.954522591667E+03   -0.17027E-06   -0.10068E-06  3312   0.942E-03
   1 F= -.95452259E+03 E0= -.95452259E+03  d E =-.615542E-14
  in kB      -1.19322    -1.09499    -1.07251     0.00000     0.00000    -0.03143
  largest force 9.4 meV/Å
point 7
DAV:   7    -0.954522601266E+03   -0.12180E-05   -0.14803E-06  3992   0.122E-02
   1 F= -.95452260E+03 E0= -.95452260E+03  d E =-.701748E-13
  in kB      -1.39165    -1.24118    -1.28959     0.00000     0.00000    -0.02691
  largest force 7.6 meV/Å
point 8
DAV:   7    -0.954522701038E+03   -0.27932E-06   -0.24707E-06  3672   0.154E-02
   1 F= -.95452270E+03 E0= -.95452270E+03  d E =-.562506E-13
  in kB      -1.64788    -1.46471    -1.53651     0.00000     0.00000    -0.03757
  largest force 3.2 meV/Å
point 9
DAV:   7    -0.954522702474E+03   -0.11765E-05   -0.26629E-06  4064   0.151E-02
   1 F= -.95452270E+03 E0= -.95452270E+03  d E =-.722655E-13
  in kB      -1.60974    -1.36285    -1.47164     0.00000     0.00000    -0.05943
  largest force 5.9 meV/Å
point 10
DAV:  14    -0.954522640393E+03    0.18147E-06   -0.25431E-07  3008   0.277E-03
   1 F= -.95452264E+03 E0= -.95452264E+03  d E =-.828206E-13
  in kB      -1.40041    -1.12961    -1.23939     0.00000     0.00000    -0.06899
  largest force 6.6 meV/Å
point 11
DAV:  14    -0.954522703868E+03   -0.31664E-06   -0.22154E-06  3640   0.107E-02
   1 F= -.95452270E+03 E0= -.95452270E+03  d E =-.942284E-20
  in kB      -1.39748    -1.21457    -1.27950     0.00000     0.00000    -0.04219
  largest force 3.2 meV/Å
point 12
DAV:  14    -0.954522727839E+03   -0.16562E-06   -0.23220E-07  3200   0.369E-03
   1 F= -.95452273E+03 E0= -.95452273E+03  d E =-.326725E-17
  in kB      -1.31301    -1.09564    -1.18907     0.00000     0.00000    -0.05602
  largest force 3.5 meV/Å
point 13
DAV:  14    -0.954522729192E+03    0.49273E-07   -0.13418E-07  3008   0.563E-03
   1 F= -.95452273E+03 E0= -.95452273E+03  d E =-.460316E-16
  in kB      -1.31218    -1.12610    -1.19300     0.00000     0.00000    -0.03585
  largest force 1.8 meV/Å
point 14
DAV:  14    -0.954522729454E+03    0.34925E-09   -0.22806E-08  2888   0.117E-03
   1 F= -.95452273E+03 E0= -.95452273E+03  d E =-.394153E-15
  in kB      -1.33350    -1.14594    -1.21357     0.00000     0.00000    -0.03639
  largest force 1.4 meV/Å
```

The last point's cell, and its atoms' positions in Å and forces in eV/Å, follow. The atoms are in the order 24 F, 12 Zn, 16 Te and 8 Ce.

```
  volume of cell :     1309.81
      direct lattice vectors                 reciprocal lattice vectors
     0.000000000 -7.311041400  0.000000000     0.000000000 -0.136779420  0.000000000
   -13.054305900  0.000000000  0.057407700    -0.076748536 -0.000000000 -0.033076798
     5.925876600 -0.000000000-13.749890400    -0.000320436 -0.000000000 -0.072865953

 POSITION                                       TOTAL-FORCE (eV/Angst)
 -----------------------------------------------------------------------------------
    -11.40000     -4.32027     -2.39274        -0.000232      0.000897     -0.000004
      3.05679     -2.87139     -9.89254        -0.000569      0.000121     -0.000268
     -0.56734     -0.73402     -1.15872         0.000286      0.001106      0.000121
      2.79962     -0.68568     -8.13546         0.000395      0.000648      0.000102
      2.84890     -5.28905     -8.11535         0.000058      0.000881     -0.000081
      4.34074     -5.30790    -11.26852         0.000138      0.000270     -0.000408
     -9.92805     -4.34120     -5.55702        -0.000395      0.000648     -0.000102
      4.27157     -0.66475    -11.29975         0.000232      0.000897      0.000004
     -6.56672     -1.59740    -12.53272        -0.000297      0.000292      0.000192
     -6.46811     -6.78760    -10.53517         0.000372     -0.000203      0.000030
      0.72292     -5.25527     -4.85437        -0.000096      0.000099      0.000047
     -6.56109     -4.38954    -12.53376        -0.000286      0.001106     -0.000121
     -7.85135     -1.59975     -8.83811         0.000096      0.000099     -0.000047
     -0.56171     -5.25292     -1.15976         0.000297      0.000292     -0.000192
     -8.24559     -6.80344     -6.74752         0.000506     -0.000135      0.000504
      4.28086     -3.00431    -13.26800         0.000125      0.000092     -0.000560
     -0.66032     -3.13208     -3.15731        -0.000372     -0.000203     -0.000030
      0.75174     -0.70796     -4.83712        -0.000129      0.001193      0.000777
    -11.40929     -6.65983     -0.42448        -0.000125      0.000092      0.000560
    -11.46917     -1.65238     -2.42396        -0.000138      0.000270      0.000408
     -9.97733     -1.63353     -5.57713        -0.000058      0.000881      0.000081
    -10.18522     -6.52691     -3.79994         0.000569      0.000121      0.000268
     -7.88017     -4.36348     -8.85536         0.000129      0.001193     -0.000777
      1.11716     -3.14792     -6.94497        -0.000506     -0.000135     -0.000504
     -4.63038     -0.23542     -9.85637        -0.000542      0.000010      0.000053
     -6.47694     -0.30454     -5.97924        -0.000031     -0.000155     -0.000322
     -3.05435     -3.89376    -11.08800        -0.000077     -0.000508     -0.000092
     -4.69160     -3.67181     -7.20388         0.000072     -0.000127     -0.000369
     -0.49778     -6.56202    -10.62972         0.000163     -0.000488      0.000556
     -0.65149     -3.96006     -7.71324         0.000031     -0.000155      0.000322
     -4.07408     -0.23824     -2.60448         0.000077     -0.000508      0.000092
     -1.64936     -0.74622    -13.47576         0.000132     -0.000860     -0.000033
     -6.63065     -2.90650     -3.06276        -0.000163     -0.000488     -0.000556
     -5.47907     -4.40174     -0.21673        -0.000132     -0.000860      0.000033
     -2.43683     -0.01629     -6.48860        -0.000072     -0.000127      0.000369
     -2.49805     -3.89094     -3.83611         0.000542      0.000010     -0.000053
      0.87608     -4.45292    -11.37849        -0.000247     -0.000044     -0.000319
     -2.40877     -2.73025     -6.20300        -0.000073     -0.000183     -0.000077
      0.74035     -0.93252    -12.36496        -0.000250     -0.000105     -0.000135
     -4.14928     -2.83181     -2.12588         0.000194     -0.000765     -0.000398
     -6.24975     -6.43687     -3.63927         0.000173     -0.000311      0.000126
     -3.39165     -2.79603    -13.46101         0.000297     -0.000198     -0.000391
     -4.93436     -2.81276     -9.66840         0.000525      0.000630     -0.000109
     -4.71966     -6.38577     -7.48948         0.000073     -0.000183      0.000077
     -2.19407     -6.46828     -4.02408        -0.000525      0.000630      0.000109
     -3.73678     -6.45155     -0.23148        -0.000297     -0.000198      0.000391
     -0.41510     -6.52702     -7.96821        -0.000232     -0.000026     -0.000102
     -0.87868     -2.78135    -10.05321        -0.000173     -0.000311     -0.000126
     -2.97915     -6.48733    -11.56660        -0.000194     -0.000765      0.000398
     -6.71333     -2.87150     -5.72428         0.000232     -0.000026      0.000102
     -7.86878     -4.58804     -1.32753         0.000250     -0.000105      0.000135
     -8.00451     -0.79740     -2.31400         0.000247     -0.000044      0.000319
     -8.54398     -6.65786     -9.20074        -0.000633     -0.000526     -0.000215
     -7.98175     -2.98137    -10.99615         0.000480     -0.000567      0.001041
      0.28511     -2.99355     -0.85622         0.000686     -0.000691     -0.000282
      2.39023     -6.63633     -6.10831         0.000038     -0.000346     -0.000370
      0.85332     -6.63689     -2.69633        -0.000480     -0.000567     -0.001041
      1.41555     -3.00234     -4.49175         0.000633     -0.000526      0.000215
     -9.51866     -2.98081     -7.58418        -0.000038     -0.000346      0.000370
     -7.41354     -6.64907    -12.83626        -0.000686     -0.000691      0.000282
 -----------------------------------------------------------------------------------
    total drift:                                0.000001     -0.027934     -0.000003
```

This is the unstrained structure of polymorph S1. Reduced by its symmetry, with the conventional cell in Å and degrees and one atom of each site, it is:

```
P21; a 13.054, b 7.311, c 14.972, α 90.0, β 113.6, γ 90.0
Ce 2a 0.040 0.589 0.327
Ce 2a 0.024 0.092 0.196
Ce 2a 0.994 0.091 0.938
Ce 2a 0.981 0.592 0.556
Zn 2a 0.319 0.468 0.280
Zn 2a 0.305 0.458 0.562
Zn 2a 0.399 0.967 0.191
Zn 2a 0.402 0.998 0.474
Zn 2a 0.610 0.602 0.225
Zn 2a 0.428 0.398 0.018
Te 2a 0.691 0.891 0.171
Te 2a 0.610 0.127 0.547
Te 2a 0.648 0.372 0.099
Te 2a 0.611 0.113 0.844
Te 2a 0.400 0.620 0.733
Te 2a 0.294 0.118 0.018
Te 2a 0.301 0.115 0.294
Te 2a 0.705 0.607 0.419
F 2a 0.046 0.909 0.822
F 2a 0.907 0.107 0.280
F 2a 0.918 0.400 0.915
F 2a 0.946 0.406 0.408
F 2a 0.950 0.777 0.410
F 2a 0.960 0.774 0.180
F 2a 0.081 0.282 0.085
F 2a 0.155 0.572 0.230
F 2a 0.895 0.781 0.647
F 2a 0.144 0.569 0.506
F 2a 0.890 0.089 0.035
F 2a 0.898 0.403 0.648
Ce has 8 or 9 Te/F at 2.30–3.62 Å; Zn has 4 Te/F at 2.09–2.81 Å; Te–Te contacts of 2.76–2.81 Å.
```

Tensors and directions refer to the frame that has x along a and y along b. In it the conventional cell's vectors, in Å, are:

```
a = 13.0543 0.0000 -0.0574
b = 0.0000 7.3110 0.0000
c = -5.9259 0.0000 13.7499
```

### The strained cells

Hooke's law in Voigt's notation is σ = C ε, where the indices 1 to 6 stand for xx, yy, zz, yz, xz and xy, and a shear is the engineering strain, twice the tensor's entry. The symmetry of this cell leaves 13 independent constants. Each strain gives six stresses, and 4 strains fix them all. Each is taken with both signs, and half the difference of the two stresses is used, which cancels the stress at rest and the term of second order. In each run the first point has the atoms carried along by the strain, and the later ones relax them at a fixed cell. The last geometry is calculated again, from its own orbitals, since the stress settles later than the energy. The forces' change between such repeats is their noise, and can take them a little over the limit.

Strain 1 is ε₁ = 1%.

```
point 1
DAV:  11    -0.954476907584E+03   -0.19989E-05   -0.41753E-06  4296   0.299E-02
   1 F= -.95447691E+03 E0= -.95447691E+03  d E =-.133417E-13
  in kB     -11.84588    -4.34770    -5.99213     0.00000     0.00000     1.00505
  largest force 142.0 meV/Å
point 2
DAV:  12    -0.954497800789E+03   -0.15944E-05   -0.74192E-06  4792   0.388E-02
   1 F= -.95449780E+03 E0= -.95449780E+03  d E =-.119170E-16
  in kB      -4.77167    -2.48208    -3.83695     0.00000     0.00000     0.22875
  largest force 96.7 meV/Å
point 3
DAV:  11    -0.954499749788E+03    0.86006E-06   -0.22116E-06  3936   0.119E-02
   1 F= -.95449975E+03 E0= -.95449975E+03  d E =-.692509E-15
  in kB      -6.11490    -2.98035    -3.74835     0.00000     0.00000     0.94792
  largest force 50.7 meV/Å
point 4
DAV:   7    -0.954500729008E+03   -0.25557E-05   -0.22829E-05  6968   0.291E-02
   1 F= -.95450073E+03 E0= -.95450073E+03  d E =-.654022E-14
  in kB      -6.93233    -3.70609    -4.76832     0.00000     0.00000     0.73934
  largest force 23.6 meV/Å
point 5
DAV:  14    -0.954496797035E+03    0.31007E-06   -0.19534E-06  3520   0.139E-02
   1 F= -.95449680E+03 E0= -.95449680E+03  d E =-.657122E-13
  in kB      -6.13220    -3.36737    -4.71189     0.00000     0.00000     0.49839
  largest force 69.9 meV/Å
point 6
DAV:  14    -0.954500817843E+03   -0.13123E-06   -0.13992E-06  3392   0.165E-02
   1 F= -.95450082E+03 E0= -.95450082E+03  d E =-.297301E-13
  in kB      -6.13463    -3.23143    -4.32307     0.00000     0.00000     0.67647
  largest force 15.2 meV/Å
point 7
DAV:  14    -0.954500914103E+03    0.20955E-08   -0.25178E-07  3016   0.301E-03
   1 F= -.95450091E+03 E0= -.95450091E+03  d E =-.248699E-13
  in kB      -6.14280    -3.24922    -4.25818     0.00000     0.00000     0.71978
  largest force 5.7 meV/Å
point 8
DAV:  14    -0.954500936272E+03   -0.89472E-07   -0.17947E-07  3008   0.282E-03
   1 F= -.95450094E+03 E0= -.95450094E+03  d E =-.297172E-13
  in kB      -6.16031    -3.21273    -4.20576     0.00000     0.00000     0.74794
  largest force 3.4 meV/Å
point 9
DAV:  14    -0.954500946951E+03   -0.40403E-07   -0.19816E-07  2816   0.234E-03
   1 F= -.95450095E+03 E0= -.95450095E+03  d E =-.489982E-13
  in kB      -6.15946    -3.22676    -4.22315     0.00000     0.00000     0.73966
  largest force 1.3 meV/Å
point 10
DAV:  14    -0.954500946224E+03   -0.42716E-06   -0.40053E-06  3672   0.131E-02
   1 F= -.95450095E+03 E0= -.95450095E+03  d E =-.330429E-13
  in kB      -6.28719    -3.35248    -4.34910     0.00000     0.00000     0.73822
  largest force 1.2 meV/Å
point 11
DAV:  14    -0.954500946323E+03   -0.11489E-07   -0.11959E-07  3184   0.251E-03
   1 F= -.95450095E+03 E0= -.95450095E+03  d E =-.193147E-12
  in kB      -6.17069    -3.23855    -4.23463     0.00000     0.00000     0.73993
  largest force 1.1 meV/Å
point 12
DAV:  14    -0.954500945912E+03   -0.15280E-09   -0.17479E-08  3008   0.599E-04
   1 F= -.95450095E+03 E0= -.95450095E+03  d E =-.735829E-12
  in kB      -6.16941    -3.23716    -4.23340     0.00000     0.00000     0.73995
  largest force 1.1 meV/Å
```

The last point's cell, positions and forces are:

```
  volume of cell :     1322.91
      direct lattice vectors                 reciprocal lattice vectors
     0.000000000 -7.311041400  0.000000000    -0.000000000 -0.136779420 -0.000000000
   -13.184849000  0.000000000  0.057407700    -0.075988649 -0.000000000 -0.033076798
     5.985135400  0.000000000-13.749890400    -0.000317263 -0.000000000 -0.072865953

 POSITION                                       TOTAL-FORCE (eV/Angst)
 -----------------------------------------------------------------------------------
    -11.53454     -4.33310     -2.39681         0.000139      0.000693     -0.000104
      3.11432     -2.89562     -9.89661        -0.000388      0.000259     -0.000025
     -0.57155     -0.74569     -1.15894         0.000168      0.000156      0.000092
      2.84206     -0.69680     -8.13558        -0.000305      0.000923      0.000449
      2.89321     -5.30536     -8.11372        -0.000045      0.000384     -0.000143
      4.39959     -5.31989    -11.26408        -0.000178      0.000439     -0.000153
    -10.04177     -4.35232     -5.55690         0.000305      0.000923     -0.000449
      4.33482     -0.67758    -11.29568        -0.000139      0.000693      0.000104
     -6.63525     -1.60902    -12.53546        -0.000019      0.000622      0.000001
     -6.53536     -6.79396    -10.52937        -0.000131     -0.000191     -0.000325
      0.73588     -5.27037     -4.86039        -0.000035      0.000578      0.000333
     -6.62816     -4.40121    -12.53354        -0.000168      0.000156     -0.000092
     -7.93559     -1.61485     -8.83209         0.000035      0.000578     -0.000333
     -0.56446     -5.26454     -1.15702         0.000019      0.000622     -0.000001
     -8.32864     -6.81479     -6.73980         0.000341      0.000072     -0.000355
      4.34479     -3.01766    -13.26435        -0.000133      0.000109      0.000467
     -0.66435     -3.13843     -3.16311         0.000131     -0.000191      0.000325
      0.75864     -0.71987     -4.84652         0.000270      0.000741      0.000197
    -11.54450     -6.67318     -0.42813         0.000133      0.000109     -0.000467
    -11.59931     -1.66437     -2.42841         0.000178      0.000439      0.000153
    -10.09293     -1.64984     -5.57877         0.000045      0.000384      0.000143
    -10.31403     -6.55114     -3.79587         0.000388      0.000259      0.000025
     -7.95835     -4.37539     -8.84596        -0.000270      0.000741     -0.000197
      1.12893     -3.15927     -6.95269        -0.000341      0.000072      0.000355
     -4.68398     -0.21972     -9.85666         0.000606      0.000177      0.000037
     -6.53888     -0.29248     -5.98105         0.000003     -0.000118      0.000316
     -3.09301     -3.87229    -11.09345        -0.000091     -0.000192     -0.000273
     -4.73834     -3.65879     -7.20451         0.000006     -0.000197     -0.000018
     -0.52168     -6.54787    -10.62227         0.000036     -0.000424     -0.000042
     -0.66084     -3.94800     -7.71143        -0.000003     -0.000118     -0.000316
     -4.10670     -0.21677     -2.59903         0.000091     -0.000192      0.000273
     -1.68225     -0.71530    -13.48161         0.000039     -0.000012     -0.000053
     -6.67803     -2.89235     -3.07021        -0.000036     -0.000424      0.000042
     -5.51747     -4.37082     -0.21087        -0.000039     -0.000012      0.000053
     -2.46137     -0.00327     -6.48797        -0.000006     -0.000197      0.000018
     -2.51573     -3.87525     -3.83582        -0.000606      0.000177     -0.000037
      0.86011     -4.43673    -11.36270        -0.000030     -0.000307      0.000027
     -2.44036     -2.72402     -6.20987         0.000043     -0.000112     -0.000118
      0.71351     -0.91228    -12.37200        -0.000077     -0.000218     -0.000027
     -4.19027     -2.81745     -2.13749        -0.000045     -0.000319     -0.000046
     -6.28930     -6.42486     -3.64029        -0.000021     -0.000199      0.000116
     -3.41289     -2.78238    -13.47491        -0.000112      0.000035     -0.000114
     -4.98542     -2.80241     -9.67408         0.000028      0.000315     -0.000102
     -4.75935     -6.37954     -7.48262        -0.000043     -0.000112      0.000118
     -2.21430     -6.45793     -4.01841        -0.000028      0.000315      0.000102
     -3.78683     -6.43790     -0.21757         0.000112      0.000035      0.000114
     -0.42170     -6.51883     -7.95864         0.000045     -0.000084      0.000011
     -0.91041     -2.76934    -10.05219         0.000021     -0.000199     -0.000116
     -3.00944     -6.47297    -11.55500         0.000045     -0.000319      0.000046
     -6.77801     -2.86331     -5.73385        -0.000045     -0.000084     -0.000011
     -7.91322     -4.56780     -1.32049         0.000077     -0.000218      0.000027
     -8.05983     -0.78121     -2.32979         0.000030     -0.000307     -0.000027
     -8.62001     -6.67008     -9.19403         0.000024     -0.000765     -0.000339
     -8.04740     -2.99422    -10.99065        -0.000364     -0.000784      0.000311
      0.28615     -3.00525     -0.85779        -0.000284     -0.000667      0.000167
      2.41361     -6.65026     -6.10908        -0.000038     -0.000913     -0.000537
      0.84769     -6.64974     -2.70183         0.000364     -0.000784     -0.000311
      1.42030     -3.01456     -4.49846        -0.000024     -0.000765      0.000339
     -9.61333     -2.99474     -7.58341         0.000038     -0.000913      0.000537
     -7.48586     -6.66077    -12.83470         0.000284     -0.000667     -0.000167
 -----------------------------------------------------------------------------------
    total drift:                               -0.000346      0.005100     -0.000165
```

Strain 1 reversed is ε₁ = −1%.

```
point 1
DAV:  10    -0.954479662500E+03   -0.51119E-06   -0.20880E-05  6520   0.345E-02
   1 F= -.95447966E+03 E0= -.95447966E+03  d E =-.244961E-27
  in kB      10.07222     2.35652     3.96701     0.00000     0.00000    -1.14474
  largest force 151.8 meV/Å
point 2
DAV:  12    -0.954498814754E+03    0.67821E-06   -0.10717E-05  5600   0.229E-02
   1 F= -.95449881E+03 E0= -.95449881E+03  d E =-.278593E-17
  in kB       3.14372     1.17778     2.27755     0.00000     0.00000    -0.28254
  largest force 77.9 meV/Å
point 3
DAV:  11    -0.954500522143E+03   -0.58389E-06   -0.77100E-06  4976   0.339E-02
   1 F= -.95450052E+03 E0= -.95450052E+03  d E =-.313896E-16
  in kB       4.07304     1.32130     1.94162     0.00000     0.00000    -1.03713
  largest force 50.2 meV/Å
point 4
DAV:  10    -0.954500902602E+03   -0.29815E-06   -0.16021E-06  3776   0.129E-02
   1 F= -.95450090E+03 E0= -.95450090E+03  d E =-.588473E-16
  in kB       4.58957     0.95179     1.96637     0.00000     0.00000    -0.86384
  largest force 37.8 meV/Å
point 5
DAV:  14    -0.954502223058E+03    0.37516E-06   -0.76551E-07  3408   0.115E-02
   1 F= -.95450222E+03 E0= -.95450222E+03  d E =-.123449E-15
  in kB       4.14417     1.16835     2.24497     0.00000     0.00000    -0.71840
  largest force 17.6 meV/Å
point 6
DAV:  14    -0.954502358883E+03    0.10552E-06   -0.31616E-07  3144   0.575E-03
   1 F= -.95450236E+03 E0= -.95450236E+03  d E =-.244116E-15
  in kB       4.00020     1.08701     2.01510     0.00000     0.00000    -0.82358
  largest force 6.3 meV/Å
point 7
DAV:  14    -0.954502390596E+03    0.66591E-06   -0.15038E-07  2984   0.409E-03
   1 F= -.95450239E+03 E0= -.95450239E+03  d E =-.196376E-15
  in kB       4.04647     1.04566     2.02189     0.00000     0.00000    -0.81286
  largest force 4.1 meV/Å
point 8
DAV:  14    -0.954502399802E+03    0.68670E-07   -0.21065E-07  2888   0.333E-03
   1 F= -.95450240E+03 E0= -.95450240E+03  d E =-.186207E-15
  in kB       4.13330     1.12464     2.11305     0.00000     0.00000    -0.80007
  largest force 3.1 meV/Å
point 9
DAV:  14    -0.954502400558E+03   -0.19379E-06   -0.20244E-07  2816   0.248E-03
   1 F= -.95450240E+03 E0= -.95450240E+03  d E =-.211713E-15
  in kB       4.08617     1.09139     2.07188     0.00000     0.00000    -0.80521
  largest force 1.6 meV/Å
point 10
DAV:  14    -0.954502400007E+03   -0.14174E-07   -0.30792E-08  2816   0.808E-04
   1 F= -.95450240E+03 E0= -.95450240E+03  d E =-.212711E-15
  in kB       4.08602     1.09027     2.07107     0.00000     0.00000    -0.80460
  largest force 1.1 meV/Å
```

The last point's cell, positions and forces are:

```
  volume of cell :     1296.71
      direct lattice vectors                 reciprocal lattice vectors
    -0.000000000 -7.311041400  0.000000000     0.000000000 -0.136779420  0.000000000
   -12.923762800  0.000000000  0.057407700    -0.077523774  0.000000000 -0.033076798
     5.866617800 -0.000000000-13.749890400    -0.000323673  0.000000000 -0.072865953

 POSITION                                       TOTAL-FORCE (eV/Angst)
 -----------------------------------------------------------------------------------
    -11.26808     -4.31340     -2.38957        -0.000284      0.000280      0.000500
      3.00207     -2.85306     -9.88699         0.000091      0.000159     -0.000944
     -0.56486     -0.72780     -1.15839        -0.000176      0.000737      0.000155
      2.75818     -0.68018     -8.13474         0.000075      0.000314     -0.000501
      2.80576     -5.27748     -8.11721         0.000119      0.000144      0.000083
      4.28497     -5.30190    -11.27184         0.000271      0.000356     -0.000447
     -9.81532     -4.33570     -5.55774        -0.000075      0.000314      0.000501
      4.21093     -0.65788    -11.30292         0.000284      0.000280     -0.000500
     -6.49821     -1.59217    -12.53058         0.000055      0.000461     -0.000121
     -6.39976     -6.78525    -10.54005         0.000225      0.000310      0.000475
      0.70899     -5.24552     -4.84975        -0.000076      0.000253     -0.000016
     -6.49229     -4.38332    -12.53409         0.000176      0.000737     -0.000155
     -7.76614     -1.59000     -8.84274         0.000076      0.000253      0.000016
     -0.55893     -5.24769     -1.16190        -0.000055      0.000461      0.000121
     -8.16254     -6.79538     -6.75425         0.000751      0.000003      0.000076
      4.21700     -2.99878    -13.27007        -0.000372      0.000093      0.000991
     -0.65738     -3.12973     -3.15243        -0.000225      0.000310     -0.000475
      0.74226     -0.70148     -4.82900        -0.000249      0.000229      0.000130
    -11.27414     -6.65430     -0.42242         0.000372      0.000093     -0.000991
    -11.34211     -1.64638     -2.42065        -0.000271      0.000356      0.000447
     -9.86290     -1.62196     -5.57527        -0.000119      0.000144     -0.000083
    -10.05922     -6.50858     -3.80549        -0.000091      0.000159      0.000944
     -7.79941     -4.35700     -8.86349         0.000249      0.000229     -0.000130
      1.10540     -3.13986     -6.93823        -0.000751      0.000003     -0.000076
     -4.57401     -0.24886     -9.85269         0.000026     -0.000383      0.000056
     -6.41380     -0.31376     -5.97465         0.000213     -0.000534      0.000240
     -3.01452     -3.90461    -11.08614         0.000136     -0.000594      0.000200
     -4.64196     -3.68072     -7.20177        -0.000178     -0.000495     -0.000369
     -0.47788     -6.57239    -10.63848         0.000255     -0.000263      0.000009
     -0.64335     -3.96928     -7.71783        -0.000213     -0.000534     -0.000240
     -4.04262     -0.24909     -2.60634        -0.000136     -0.000594     -0.000200
     -1.62479     -0.75671    -13.47007        -0.000118      0.000081     -0.000059
     -6.57926     -2.91687     -3.05400        -0.000255     -0.000263     -0.000009
     -5.43235     -4.41223     -0.22241         0.000118      0.000081      0.000059
     -2.41519     -0.02520     -6.49071         0.000178     -0.000495      0.000369
     -2.48313     -3.90438     -3.83979        -0.000026     -0.000383     -0.000056
      0.89084     -4.46455    -11.39323        -0.000366     -0.000175     -0.000123
     -2.37533     -2.73202     -6.19663        -0.000009     -0.000065      0.000040
      0.76107     -0.94593    -12.36186         0.000032     -0.000185     -0.000055
     -4.10390     -2.83736     -2.11505         0.000056     -0.000153     -0.000061
     -6.21045     -6.44288     -3.63806        -0.000122      0.000100     -0.000012
     -3.36880     -2.80193    -13.44978         0.000048     -0.000032      0.000012
     -4.88156     -2.81973     -9.66138        -0.000027      0.000098     -0.000171
     -4.68182     -6.38754     -7.49585         0.000009     -0.000065     -0.000040
     -2.17559     -6.47525     -4.03110         0.000027      0.000098      0.000171
     -3.68834     -6.45745     -0.24271        -0.000048     -0.000032     -0.000012
     -0.41132     -6.53249     -7.97983        -0.000047     -0.000112     -0.000161
     -0.84669     -2.78736    -10.05442         0.000122      0.000100      0.000012
     -2.95325     -6.49288    -11.57743        -0.000056     -0.000153      0.000061
     -6.64582     -2.87696     -5.71265         0.000047     -0.000112      0.000161
     -7.81822     -4.60145     -1.33062        -0.000032     -0.000185      0.000055
     -7.94799     -0.80903     -2.29925         0.000366     -0.000175      0.000123
     -8.46674     -6.65111     -9.20650         0.000035     -0.000200      0.000609
     -7.91368     -2.97449    -11.00051        -0.000171     -0.000093      0.000054
      0.28215     -2.98773     -0.85536         0.000742     -0.000372     -0.000250
      2.36470     -6.62766     -6.10851        -0.000456      0.000039     -0.000555
      0.85653     -6.63002     -2.69197         0.000171     -0.000093     -0.000054
      1.40960     -2.99559     -4.48599        -0.000035     -0.000200     -0.000609
     -9.42185     -2.97214     -7.58398         0.000456      0.000039      0.000555
     -7.33930     -6.64325    -12.83712        -0.000742     -0.000372      0.000250
 -----------------------------------------------------------------------------------
    total drift:                                0.000000     -0.011429     -0.000001
```

Strain 2 is ε₂ = 1%.

```
point 1
DAV:  10    -0.954464526442E+03   -0.25366E-05   -0.21980E-05  6576   0.366E-02
   1 F= -.95446453E+03 E0= -.95446453E+03  d E =-.185476E-31
  in kB      -4.23473   -14.79636    -5.73604     0.00000     0.00000     1.23112
  largest force 118.8 meV/Å
point 2
DAV:  12    -0.954481238003E+03    0.32277E-06   -0.83182E-06  4760   0.250E-02
   1 F= -.95448124E+03 E0= -.95448124E+03  d E =-.744722E-24
  in kB      -3.18837   -10.39627    -4.61883     0.00000     0.00000     0.97696
  largest force 24.7 meV/Å
point 3
DAV:   7    -0.954482011531E+03   -0.84045E-06   -0.24446E-05  7344   0.337E-02
   1 F= -.95448201E+03 E0= -.95448201E+03  d E =-.191944E-21
  in kB      -3.57686   -11.28593    -5.13704     0.00000     0.00000     1.08729
  largest force 11.5 meV/Å
point 4
DAV:  11    -0.954480175975E+03    0.27679E-06   -0.56554E-06  4136   0.144E-02
   1 F= -.95448018E+03 E0= -.95448018E+03  d E =-.763202E-18
  in kB      -3.09164   -11.37385    -4.90419     0.00000     0.00000     1.22572
  largest force 32.3 meV/Å
point 5
DAV:  14    -0.954482075495E+03   -0.26057E-06   -0.81668E-07  3272   0.124E-02
   1 F= -.95448208E+03 E0= -.95448208E+03  d E =-.331376E-16
  in kB      -3.33187   -11.19751    -4.95477     0.00000     0.00000     1.10772
  largest force 10.2 meV/Å
point 6
DAV:  14    -0.954482206710E+03    0.43415E-06   -0.30571E-07  3040   0.232E-03
   1 F= -.95448221E+03 E0= -.95448221E+03  d E =-.115033E-15
  in kB      -3.30572   -11.04255    -4.90640     0.00000     0.00000     1.12855
  largest force 4.0 meV/Å
point 7
DAV:  14    -0.954482275308E+03   -0.24634E-06   -0.19270E-07  2968   0.213E-03
   1 F= -.95448228E+03 E0= -.95448228E+03  d E =-.162999E-15
  in kB      -3.29628   -10.95168    -4.89341     0.00000     0.00000     1.11269
  largest force 2.3 meV/Å
point 8
DAV:  14    -0.954482274326E+03    0.43729E-08   -0.24467E-08  2840   0.735E-04
   1 F= -.95448227E+03 E0= -.95448227E+03  d E =-.223999E-15
  in kB      -3.28940   -10.94413    -4.88551     0.00000     0.00000     1.11226
  largest force 1.9 meV/Å
```

The last point's cell, positions and forces are:

```
  volume of cell :     1322.91
      direct lattice vectors                 reciprocal lattice vectors
     0.000000000 -7.384151800  0.000000000     0.000000000 -0.135425168  0.000000000
   -13.054305900  0.000000000  0.057407700    -0.076748536 -0.000000000 -0.033076798
     5.925876600 -0.000000000-13.749890400    -0.000320436 -0.000000000 -0.072865953

 POSITION                                       TOTAL-FORCE (eV/Angst)
 -----------------------------------------------------------------------------------
    -11.41493     -4.36196     -2.39989         0.000316     -0.000429      0.000705
      3.04992     -2.90439     -9.89505        -0.000720      0.000773      0.000434
     -0.55820     -0.73863     -1.15297         0.000101      0.000040     -0.000277
      2.81126     -0.68956     -8.13071        -0.000079      0.001293     -0.000477
      2.86469     -5.35093     -8.10711        -0.000403      0.000830      0.000723
      4.35966     -5.36973    -11.26142        -0.000435     -0.000304      0.000397
     -9.93969     -4.38164     -5.56178         0.000079      0.001293      0.000477
      4.28650     -0.66988    -11.29260        -0.000316     -0.000429     -0.000705
     -6.57858     -1.62214    -12.53904        -0.000187     -0.000577     -0.000116
     -6.45537     -6.86501    -10.53108         0.000082     -0.000239     -0.000068
      0.73360     -5.31193     -4.84959         0.000463      0.000609     -0.000957
     -6.57023     -4.43070    -12.53951        -0.000101      0.000040      0.000277
     -7.86203     -1.61985     -8.84289        -0.000463      0.000609      0.000957
     -0.54985     -5.31421     -1.15344         0.000187     -0.000577      0.000116
     -8.23787     -6.87802     -6.73920        -0.000121      0.000613      0.000299
      4.27128     -3.03941    -13.26828        -0.000329     -0.000202      0.000232
     -0.67305     -3.17294     -3.16140        -0.000082     -0.000239      0.000068
      0.75889     -0.71315     -4.83378        -0.000147      0.001404      0.001057
    -11.39971     -6.73148     -0.42420         0.000329     -0.000202     -0.000232
    -11.48809     -1.67765     -2.43106         0.000435     -0.000304     -0.000397
     -9.99311     -1.65885     -5.58537         0.000403      0.000830     -0.000723
    -10.17835     -6.59646     -3.79743         0.000720      0.000773     -0.000434
     -7.88732     -4.40522     -8.85870         0.000147      0.001404     -0.001057
      1.10944     -3.18594     -6.95328         0.000121      0.000613     -0.000299
     -4.61963     -0.24344     -9.84351         0.000671     -0.000521      0.000106
     -6.46817     -0.30593     -5.97193        -0.000176     -0.000111      0.000202
     -3.06484     -3.93924    -11.10025         0.000840      0.001722     -0.000013
     -4.69448     -3.70092     -7.20788        -0.000034     -0.000157     -0.000251
     -0.49593     -6.60288    -10.63163        -0.000827     -0.000739     -0.000432
     -0.66026     -3.99800     -7.72055         0.000176     -0.000111     -0.000202
     -4.06359     -0.24716     -2.59223        -0.000840      0.001722      0.000013
     -1.66227     -0.75756    -13.45677        -0.000516     -0.001002      0.000035
     -6.63250     -2.91081     -3.06085         0.000827     -0.000739      0.000432
     -5.46616     -4.44964     -0.23571         0.000516     -0.001002     -0.000035
     -2.43395     -0.00885     -6.48460         0.000034     -0.000157      0.000251
     -2.50880     -3.93551     -3.84897        -0.000671     -0.000521     -0.000106
      0.87505     -4.49312    -11.39353         0.000081     -0.000299     -0.000064
     -2.40804     -2.74682     -6.20767        -0.000256     -0.000558      0.000041
      0.72938     -0.92953    -12.34069        -0.000252     -0.000393      0.000175
     -4.14487     -2.85366     -2.12995        -0.000044      0.000048      0.000204
     -6.24624     -6.51585     -3.62480        -0.000197      0.000254     -0.000310
     -3.38617     -2.83414    -13.47363         0.000138     -0.000726      0.000033
     -4.93137     -2.82840     -9.67253        -0.000590     -0.000710     -0.000040
     -4.72039     -6.43890     -7.48481         0.000256     -0.000558     -0.000041
     -2.19706     -6.52048     -4.01995         0.000590     -0.000710      0.000040
     -3.74226     -6.52622     -0.21885        -0.000138     -0.000726     -0.000033
     -0.41626     -6.57095     -7.96704         0.000044     -0.000666     -0.000007
     -0.88219     -2.82377    -10.06768         0.000197      0.000254      0.000310
     -2.98356     -6.54574    -11.56253         0.000044      0.000048     -0.000204
     -6.71217     -2.87887     -5.72544        -0.000044     -0.000666      0.000007
     -7.85781     -4.62160     -1.35179         0.000252     -0.000393     -0.000175
     -8.00348     -0.80104     -2.29895        -0.000081     -0.000299      0.000064
     -8.53057     -6.72790     -9.19445        -0.000116     -0.000400     -0.000104
     -7.98799     -3.01439    -10.99819        -0.000724     -0.000437     -0.000880
      0.27083     -3.02757     -0.86144         0.000564      0.000273      0.000028
      2.39736     -6.70587     -6.10507         0.000050      0.000611      0.000804
      0.85957     -6.70647     -2.69430         0.000724     -0.000437      0.000880
      1.40214     -3.03583     -4.49803         0.000116     -0.000400      0.000104
     -9.52579     -3.01379     -7.58742        -0.000050      0.000611     -0.000804
     -7.39926     -6.71964    -12.83104        -0.000564      0.000273     -0.000028
 -----------------------------------------------------------------------------------
    total drift:                                0.000005     -0.024124     -0.000013
```

Strain 2 reversed is ε₂ = −1%.

```
point 1
DAV:  11    -0.954463205478E+03   -0.15735E-05   -0.83651E-06  4712   0.319E-02
   1 F= -.95446321E+03 E0= -.95446321E+03  d E =-.332376E-16
  in kB       1.84261    13.71652     3.71210     0.00000     0.00000    -1.38917
  largest force 134.3 meV/Å
point 2
DAV:  11    -0.954480969174E+03   -0.32924E-07   -0.23560E-06  3992   0.216E-02
   1 F= -.95448097E+03 E0= -.95448097E+03  d E =-.182149E-13
  in kB       0.86180     8.60581     2.81514     0.00000     0.00000    -1.25501
  largest force 25.3 meV/Å
point 3
DAV:   7    -0.954481859082E+03   -0.96796E-06   -0.16569E-05  5352   0.360E-02
   1 F= -.95448186E+03 E0= -.95448186E+03  d E =-.364551E-13
  in kB       0.75271     8.70009     2.82499     0.00000     0.00000    -1.30279
  largest force 11.8 meV/Å
point 4
DAV:   7    -0.954481986011E+03   -0.57142E-06   -0.22019E-06  4024   0.223E-02
   1 F= -.95448199E+03 E0= -.95448199E+03  d E =-.339365E-12
  in kB       0.63768     8.78559     2.72007     0.00000     0.00000    -1.28339
  largest force 8.2 meV/Å
point 5
DAV:  14    -0.954482070003E+03    0.10824E-06   -0.44233E-07  3048   0.417E-03
   1 F= -.95448207E+03 E0= -.95448207E+03  d E =-.598311E-12
  in kB       0.95998     8.96823     3.02168     0.00000     0.00000    -1.30710
  largest force 4.8 meV/Å
point 6
DAV:  14    -0.954482092523E+03    0.33902E-06   -0.15047E-07  2960   0.409E-03
   1 F= -.95448209E+03 E0= -.95448209E+03  d E =-.544085E-12
  in kB       0.89105     8.89522     2.95483     0.00000     0.00000    -1.29917
  largest force 3.5 meV/Å
point 7
DAV:  14    -0.954482110706E+03    0.21187E-06   -0.19475E-07  2864   0.564E-03
   1 F= -.95448211E+03 E0= -.95448211E+03  d E =-.104058E-11
  in kB       0.91930     8.94615     2.98253     0.00000     0.00000    -1.29174
  largest force 1.9 meV/Å
point 8
DAV:  14    -0.954482110510E+03    0.41728E-07   -0.30888E-08  2816   0.187E-03
   1 F= -.95448211E+03 E0= -.95448211E+03  d E =-.110874E-11
  in kB       0.90942     8.93652     2.97262     0.00000     0.00000    -1.29174
  largest force 1.9 meV/Å
```

The last point's cell, positions and forces are:

```
  volume of cell :     1296.71
      direct lattice vectors                 reciprocal lattice vectors
     0.000000000 -7.237931000  0.000000000     0.000000000 -0.138161030  0.000000000
   -13.054305900 -0.000000000  0.057407700    -0.076748536 -0.000000000 -0.033076798
     5.925876600  0.000000000-13.749890400    -0.000320436 -0.000000000 -0.072865953

 POSITION                                       TOTAL-FORCE (eV/Angst)
 -----------------------------------------------------------------------------------
    -11.38507     -4.28197     -2.38502        -0.000272      0.000754     -0.000103
      3.06767     -2.84142     -9.88895         0.000794      0.000007     -0.000690
     -0.57853     -0.73272     -1.16477         0.000065      0.001186     -0.000113
      2.78739     -0.68540     -8.13999         0.000253      0.000498     -0.000266
      2.83303     -5.23072     -8.12411         0.000308     -0.000088     -0.000405
      4.32333     -5.24941    -11.27543        -0.000020      0.000470      0.000059
     -9.91582     -4.30437     -5.55249        -0.000253      0.000498      0.000266
      4.25665     -0.66300    -11.30746         0.000272      0.000754      0.000103
     -6.55370     -1.57591    -12.52637        -0.000178     -0.000462     -0.000182
     -6.48092     -6.71486    -10.53852        -0.000159      0.000596      0.000381
      0.71032     -5.20151     -4.86006        -0.000012     -0.000292      0.000000
     -6.54990     -4.35169    -12.52772        -0.000065      0.001186      0.000113
     -7.83875     -1.58254     -8.83242         0.000012     -0.000292     -0.000000
     -0.57473     -5.19488     -1.16612         0.000178     -0.000462      0.000182
     -8.25483     -6.73143     -6.75577         0.000482     -0.000128     -0.000257
      4.29222     -2.97348    -13.26604        -0.000015      0.000078      0.000417
     -0.64751     -3.09589     -3.15396         0.000159      0.000596     -0.000381
      0.74231     -0.70646     -4.84151         0.000211      0.000343     -0.000137
    -11.42065     -6.59245     -0.42644         0.000015      0.000078     -0.000417
    -11.45176     -1.63045     -2.41706         0.000020      0.000470     -0.000059
     -9.96146     -1.61176     -5.56838        -0.000308     -0.000088      0.000405
    -10.19610     -6.46039     -3.80353        -0.000794      0.000007      0.000690
     -7.87074     -4.32543     -8.85097        -0.000211      0.000343      0.000137
      1.12641     -3.11247     -6.93671        -0.000482     -0.000128      0.000257
     -4.63978     -0.22864     -9.86487        -0.000549     -0.001145     -0.000026
     -6.48645     -0.30006     -5.98528        -0.000066     -0.000295      0.000472
     -3.04315     -3.84308    -11.07888         0.000509     -0.000722      0.000673
     -4.68811     -3.64188     -7.19836        -0.000197     -0.000521      0.000185
     -0.49856     -6.52149    -10.62914        -0.000105     -0.000188     -0.000699
     -0.64198     -3.91903     -7.70720         0.000066     -0.000295     -0.000472
     -4.08528     -0.22412     -2.61361        -0.000509     -0.000722     -0.000673
     -1.64730     -0.70969    -13.49680        -0.001134      0.001022     -0.000613
     -6.62987     -2.90252     -3.06335         0.000105     -0.000188      0.000699
     -5.48113     -4.32866     -0.19568         0.001134      0.001022      0.000613
     -2.44032     -0.02291     -6.49412         0.000197     -0.000521     -0.000185
     -2.48865     -3.84760     -3.82762         0.000549     -0.001145      0.000026
      0.87911     -4.41098    -11.36060         0.000172     -0.000358      0.000555
     -2.40874     -2.71332     -6.19945         0.000046      0.000017      0.000137
      0.74508     -0.93058    -12.39861        -0.000206      0.000274      0.000180
     -4.15174     -2.80540     -2.12673         0.000222      0.000261      0.000287
     -6.25424     -6.35559     -3.65293        -0.000195      0.000391      0.000388
     -3.39641     -2.75043    -13.44869        -0.000346     -0.000278      0.000221
     -4.93482     -2.79729     -9.66267        -0.000260     -0.000007     -0.000144
     -4.71969     -6.33228     -7.49303        -0.000046      0.000017     -0.000137
     -2.19361     -6.41626     -4.02982         0.000260     -0.000007      0.000144
     -3.73202     -6.36940     -0.24379         0.000346     -0.000278     -0.000221
     -0.41530     -6.48054     -7.97031         0.000130      0.000350     -0.000036
     -0.87419     -2.73663    -10.03955         0.000195      0.000391     -0.000388
     -2.97669     -6.42436    -11.56575        -0.000222      0.000261     -0.000287
     -6.71313     -2.86157     -5.72218        -0.000130      0.000350      0.000036
     -7.87351     -4.54955     -1.29388         0.000206      0.000274     -0.000180
     -8.00754     -0.79202     -2.33188        -0.000172     -0.000358     -0.000555
     -8.55874     -6.59190     -9.20787        -0.000747     -0.000415      0.000451
     -7.97133     -2.95163    -10.99261        -0.000332     -0.000418     -0.000171
      0.30030     -2.96328     -0.85077         0.001644     -0.000488      0.000801
      2.38054     -6.57057     -6.11291        -0.001443     -0.000442     -0.000287
      0.84290     -6.57060     -2.69988         0.000332     -0.000418      0.000171
      1.43031     -2.97294     -4.48462         0.000747     -0.000415     -0.000451
     -9.50897     -2.95160     -7.57957         0.001443     -0.000442      0.000287
     -7.42872     -6.58224    -12.84171        -0.001644     -0.000488     -0.000801
 -----------------------------------------------------------------------------------
    total drift:                               -0.000001     -0.012850      0.000001
```

Strain 3 is ε₃ = 1%, ε₄ = 1.5%.

```
point 1
DAV:  10    -0.954427482404E+03   -0.24130E-05   -0.17942E-05  6096   0.310E-02
   1 F= -.95442748E+03 E0= -.95442748E+03  d E =-.158126E-14
  in kB      -5.80997    -5.59670   -14.80632     1.61640    -5.82347     0.92850
  largest force 167.8 meV/Å
point 2
DAV:  13    -0.954451576586E+03    0.18303E-05   -0.15124E-05  5472   0.372E-02
   1 F= -.95445158E+03 E0= -.95445158E+03  d E =-.995032E-17
  in kB      -4.33374    -4.46615    -9.98709     1.47869    -3.98752     1.99927
  largest force 106.7 meV/Å
point 3
DAV:  11    -0.954453991207E+03    0.94350E-06   -0.45438E-06  4128   0.234E-02
   1 F= -.95445399E+03 E0= -.95445399E+03  d E =-.241407E-12
  in kB      -3.82874    -4.70462   -10.79697     1.27441    -4.17777     1.38574
  largest force 54.7 meV/Å
point 4
DAV:   7    -0.954454685766E+03   -0.25650E-05   -0.92165E-06  5256   0.168E-02
   1 F= -.95445469E+03 E0= -.95445469E+03  d E =-.893486E-12
  in kB      -4.61467    -5.21421   -11.31497     1.31758    -4.34635     1.60369
  largest force 20.3 meV/Å
point 5
DAV:  14    -0.954454698524E+03    0.30261E-06   -0.43502E-07  3208   0.662E-03
   1 F= -.95445470E+03 E0= -.95445470E+03  d E =-.138366E-11
  in kB      -4.40082    -4.97627   -10.92738     1.36292    -4.29298     1.69074
  largest force 23.9 meV/Å
point 6
DAV:  14    -0.954454877488E+03    0.14537E-07   -0.32357E-07  3112   0.346E-03
   1 F= -.95445488E+03 E0= -.95445488E+03  d E =-.172431E-11
  in kB      -4.23493    -4.92911   -10.86937     1.36765    -4.24945     1.62806
  largest force 5.2 meV/Å
point 7
DAV:  14    -0.954454874827E+03    0.34350E-07   -0.23343E-07  3016   0.247E-03
   1 F= -.95445487E+03 E0= -.95445487E+03  d E =-.374141E-11
  in kB      -4.18664    -4.91017   -10.90267     1.33789    -4.27062     1.59938
  largest force 4.2 meV/Å
point 8
DAV:  14    -0.954454890314E+03    0.31702E-06   -0.19104E-07  2816   0.829E-03
   1 F= -.95445489E+03 E0= -.95445489E+03  d E =-.374890E-11
  in kB      -4.24206    -4.94256   -10.92796     1.34959    -4.27563     1.60691
  largest force 1.2 meV/Å
point 9
DAV:  14    -0.954454890192E+03    0.29904E-08   -0.19314E-08  2816   0.794E-04
   1 F= -.95445489E+03 E0= -.95445489E+03  d E =-.424965E-11
  in kB      -4.22683    -4.92783   -10.91314     1.34959    -4.27563     1.60698
  largest force 0.9 meV/Å
```

The last point's cell, positions and forces are:

```
  volume of cell :     1322.83
      direct lattice vectors                 reciprocal lattice vectors
     0.000000000 -7.311041400 -0.054832800    -0.000000000 -0.136787038  0.001015745
   -13.054305900  0.000430600  0.057981800    -0.076748536  0.000245633 -0.032751129
     5.925876600 -0.103124200-13.887389300    -0.000320436  0.000541114 -0.072148526

 POSITION                                       TOTAL-FORCE (eV/Angst)
 -----------------------------------------------------------------------------------
    -11.41038     -4.34688     -2.45212         0.000132     -0.000083      0.000004
      3.06472     -2.94292     -9.99957         0.000445     -0.000069     -0.000199
     -0.56800     -0.74372     -1.16724        -0.000116      0.000862     -0.000245
      2.80073     -0.74664     -8.21037         0.000148     -0.000095      0.000105
      2.85732     -5.35095     -8.22500         0.000132      0.000032      0.000423
      4.34716     -5.40053    -11.42350        -0.000163      0.000294     -0.000026
     -9.93133     -4.39260     -5.65453        -0.000107     -0.000664     -0.000184
      4.28047     -0.75320    -11.41201        -0.000205      0.000453     -0.000138
     -6.57356     -1.70695    -12.68290         0.000339     -0.000248      0.000173
     -6.47140     -6.87401    -10.69376        -0.000172      0.000051      0.000181
      0.72587     -5.29067     -4.93636         0.000346      0.000470     -0.000207
     -6.56357     -4.49484    -12.70197         0.000045      0.000264      0.000158
     -7.85322     -1.67489     -8.94484        -0.000200      0.000101     -0.000079
     -0.56553     -5.26629     -1.20732        -0.000221     -0.000093     -0.000270
     -8.24426     -6.86324     -6.88052        -0.000439     -0.000046     -0.000369
      4.28193     -3.10991    -13.41142         0.000210      0.000123     -0.000147
     -0.66264     -3.15892     -3.21612         0.000108     -0.000235     -0.000253
      0.75353     -0.74759     -4.88452         0.000102     -0.000107      0.000322
    -11.41815     -6.67453     -0.49128        -0.000031      0.000096      0.000020
    -11.48590     -1.68369     -2.46917         0.000385     -0.000412     -0.000386
     -9.98053     -1.68944     -5.65869         0.000040     -0.000212     -0.000458
    -10.19885     -6.57272     -3.89789        -0.000721      0.000045      0.000171
     -7.88308     -4.44235     -8.98970        -0.000392     -0.000124      0.000156
      1.11748     -3.19902     -7.02935         0.000348     -0.000080      0.000258
     -4.63944     -0.29477     -9.93644         0.000220      0.000112      0.000302
     -6.47361     -0.33316     -6.02892        -0.000053     -0.000270      0.000201
     -3.06242     -3.97587    -11.22228         0.000061     -0.000160      0.000099
     -4.69790     -3.71695     -7.30481        -0.000234     -0.000076      0.000249
     -0.49535     -6.64582    -10.76745         0.000086     -0.000048      0.000181
     -0.63714     -4.00676     -7.81628         0.000170     -0.000265     -0.000020
     -4.08387     -0.23149     -2.63467        -0.000208      0.000427      0.000094
     -1.66771     -0.82223    -13.63290        -0.000171      0.000459     -0.000265
     -6.62757     -2.92426     -3.11404         0.000127      0.000186     -0.000402
     -5.44236     -4.37629     -0.23376         0.000055      0.000492      0.000230
     -2.43361     -0.05530     -6.54047         0.000029     -0.000088     -0.000062
     -2.49233     -3.90738     -3.91426         0.000035      0.000010     -0.000227
      0.89201     -4.54385    -11.51640         0.000019     -0.000149      0.000187
     -2.40457     -2.77606     -6.30148         0.000033     -0.000014     -0.000177
      0.71333     -1.00896    -12.50688        -0.000120      0.000327      0.000206
     -4.14071     -2.83601     -2.19010         0.000262      0.000268     -0.000200
     -6.26344     -6.44480     -3.74155        -0.000026      0.000186     -0.000207
     -3.38958     -2.89977    -13.61401         0.000273     -0.000021     -0.000113
     -4.93246     -2.87922     -9.78407        -0.000012     -0.000033      0.000049
     -4.71824     -6.43706     -7.61510         0.000084     -0.000024     -0.000116
     -2.19635     -6.49130     -4.12261        -0.000067     -0.000212      0.000112
     -3.74103     -6.45209     -0.30204        -0.000093     -0.000194     -0.000186
     -0.41161     -6.57953     -8.08912         0.000156      0.000085      0.000193
     -0.86939     -2.87517    -10.19297         0.000085     -0.000334     -0.000376
     -2.97268     -6.57429    -11.70734         0.000036     -0.000024      0.000268
     -6.70857     -2.90491     -5.79309         0.000031     -0.000053      0.000063
     -7.84570     -4.58961     -1.32592        -0.000145     -0.000030      0.000030
     -8.00089     -0.81187     -2.34793         0.000042      0.000123      0.000081
     -8.55050     -6.73480     -9.34706        -0.000063     -0.000152      0.000929
     -7.98511     -3.07255    -11.13168        -0.000688     -0.000308      0.000335
      0.27087     -3.00814     -0.89146        -0.000339     -0.000625      0.000251
      2.39262     -6.68759     -6.21475         0.000179      0.000608     -0.000004
      0.84878     -6.66305     -2.77196         0.000498      0.000012     -0.000234
      1.41846     -3.04205     -4.55742        -0.000230     -0.000359     -0.000585
     -9.51383     -3.04348     -7.68392        -0.000048     -0.000102     -0.000125
     -7.40977     -6.75359    -13.01527         0.000006     -0.000078      0.000231
 -----------------------------------------------------------------------------------
    total drift:                                0.020781      0.021711      0.001375
```

Strain 3 reversed is ε₃ = −1%, ε₄ = −1.5%.

```
point 1
DAV:  11    -0.954424603735E+03   -0.15743E-05   -0.73679E-06  4616   0.336E-02
   1 F= -.95442460E+03 E0= -.95442460E+03  d E =-.141193E-15
  in kB       3.56986     3.90201    13.90591    -1.78879     6.29142    -1.09883
  largest force 193.2 meV/Å
point 2
DAV:  11    -0.954451931311E+03    0.15709E-05   -0.48555E-06  4392   0.229E-02
   1 F= -.95445193E+03 E0= -.95445193E+03  d E =-.295675E-31
  in kB       2.42039     3.15786     8.72403    -1.56098     4.25331    -2.19122
  largest force 76.5 meV/Å
point 3
DAV:  10    -0.954454049016E+03   -0.11455E-05   -0.21159E-05  6296   0.304E-02
   1 F= -.95445405E+03 E0= -.95445405E+03  d E =-.116088E-28
  in kB       2.03206     3.04069     9.29232    -1.37220     4.42951    -1.69688
  largest force 23.0 meV/Å
point 4
DAV:   7    -0.954454424021E+03   -0.69547E-06   -0.29157E-06  4240   0.169E-02
   1 F= -.95445442E+03 E0= -.95445442E+03  d E =-.125203E-28
  in kB       1.76383     2.69124     8.99614    -1.39793     4.51266    -1.69870
  largest force 9.6 meV/Å
point 5
DAV:  14    -0.954454485125E+03   -0.26339E-07   -0.51076E-07  3112   0.609E-03
   1 F= -.95445449E+03 E0= -.95445449E+03  d E =-.388251E-19
  in kB       2.08780     2.89339     9.12029    -1.42976     4.48484    -1.79223
  largest force 11.8 meV/Å
point 6
DAV:  14    -0.954454518320E+03    0.33726E-06   -0.21739E-07  2992   0.321E-03
   1 F= -.95445452E+03 E0= -.95445452E+03  d E =-.624820E-17
  in kB       1.97079     2.86546     9.07722    -1.42356     4.46344    -1.76425
  largest force 3.6 meV/Å
point 7
DAV:  14    -0.954454523756E+03    0.89858E-08   -0.23736E-07  2824   0.351E-03
   1 F= -.95445452E+03 E0= -.95445452E+03  d E =-.149966E-16
  in kB       1.96922     2.87844     9.10156    -1.41356     4.47012    -1.75059
  largest force 3.6 meV/Å
point 8
DAV:  14    -0.954454529447E+03   -0.72854E-07   -0.16252E-07  2816   0.335E-03
   1 F= -.95445453E+03 E0= -.95445453E+03  d E =-.315561E-16
  in kB       1.98623     2.87379     9.09845    -1.42173     4.47365    -1.76582
  largest force 1.9 meV/Å
point 9
DAV:  14    -0.954454529293E+03   -0.14261E-08   -0.18111E-08  2816   0.884E-04
   1 F= -.95445453E+03 E0= -.95445453E+03  d E =-.558603E-16
  in kB       1.99223     2.87979     9.10441    -1.42172     4.47355    -1.76567
  largest force 1.6 meV/Å
```

The last point's cell, positions and forces are:

```
  volume of cell :     1296.64
      direct lattice vectors                 reciprocal lattice vectors
    -0.000000000 -7.311041400  0.054832800     0.000000000 -0.136787192 -0.001036267
   -13.054305900 -0.000430600  0.056833600    -0.076748536 -0.000250596 -0.033412806
     5.925876600  0.103124200-13.612391500    -0.000320436 -0.000552046 -0.073606154

 POSITION                                       TOTAL-FORCE (eV/Angst)
 -----------------------------------------------------------------------------------
    -11.38960     -4.30070     -2.33697        -0.000154      0.000017      0.000294
      3.05219     -2.80429     -9.78622        -0.000418      0.000110      0.000252
     -0.56741     -0.73221     -1.15260         0.000127      0.000103     -0.000019
      2.79880     -0.63066     -8.06383         0.000257      0.000024     -0.000375
      2.84104     -5.23208     -8.00815        -0.000061      0.000314     -0.000286
      4.33503     -5.22061    -11.11203         0.000091     -0.000267     -0.000409
     -9.92779     -4.29636     -5.46160         0.000137      0.000372     -0.000082
      4.26590     -0.58284    -11.18717         0.000293     -0.000287     -0.000493
     -6.55959     -1.49324    -12.38197        -0.000047     -0.000020     -0.000056
     -6.46293     -6.70231    -10.37684         0.000040      0.000032     -0.000397
      0.71631     -5.22578     -4.77297        -0.000246     -0.000314      0.000168
     -6.55513     -4.29169    -12.36809         0.000022      0.000218      0.000185
     -7.84777     -1.52889     -8.72696        -0.000287     -0.000027      0.000392
     -0.55743     -5.24493     -1.11151         0.000095     -0.000108     -0.000067
     -8.24993     -6.74687     -6.61114         0.000315      0.000134     -0.000207
      4.28163     -2.90683    -13.12496        -0.000142      0.000076      0.000690
     -0.65968     -3.11105     -3.09858        -0.000059      0.000158      0.000386
      0.74437     -0.67565     -4.79491         0.000035      0.000109     -0.000070
    -11.40129     -6.65425     -0.35936         0.000719      0.000194     -0.001097
    -11.45354     -1.62720     -2.38118        -0.000200      0.000336      0.000469
     -9.97820     -1.58280     -5.49606        -0.000207      0.000295      0.000126
    -10.17475     -6.49067     -3.70601         0.000597      0.000039     -0.000458
     -7.87355     -4.28968     -8.72207         0.000266      0.000013     -0.000354
      1.11660     -3.10093     -6.86543        -0.000276     -0.000071      0.000112
     -4.61661     -0.17153     -9.77626        -0.000083      0.000093      0.000017
     -6.48118     -0.27286     -5.92635         0.000014     -0.000081     -0.000017
     -3.04166     -3.80018    -10.95418        -0.000188     -0.000188     -0.000030
     -4.68525     -3.62258     -7.10287        -0.000029      0.000107      0.000132
     -0.50513     -6.47023    -10.49303         0.000057     -0.000218      0.000011
     -0.66892     -3.90974     -7.61133        -0.000299      0.000083      0.000068
     -4.06588     -0.23597     -2.57117         0.000017     -0.000205      0.000174
     -1.62516     -0.65309    -13.31921         0.000335     -0.000498      0.000141
     -6.63412     -2.88365     -3.00851        -0.000084      0.000033      0.000073
     -5.50657     -4.40708     -0.19802        -0.000112     -0.000292     -0.000115
     -2.44644      0.02567     -6.43557        -0.000107      0.000019      0.000226
     -2.50618     -3.87380     -3.75744         0.000188     -0.000086      0.000206
      0.86076     -4.35693    -11.23770        -0.000122      0.000187      0.000001
     -2.41411     -2.68110     -6.10268        -0.000071      0.000065      0.000140
      0.76918     -0.84794    -12.22086         0.000195     -0.000059      0.000049
     -4.15706     -2.82019     -2.06219         0.000119     -0.000009      0.000124
     -6.23613     -6.42385     -3.53749        -0.000066     -0.000216      0.000100
     -3.39052     -2.67983    -13.30759        -0.000345      0.000080     -0.000062
     -4.93415     -2.74094     -9.55218        -0.000074     -0.000017     -0.000034
     -4.72511     -6.33064     -7.36306        -0.000012     -0.000015     -0.000011
     -2.19309     -6.44322     -3.92459        -0.000062     -0.000041      0.000028
     -3.73072     -6.44347     -0.15809         0.000142     -0.000210      0.000215
     -0.42490     -6.47126     -7.84785        -0.000045     -0.000049     -0.000021
     -0.88512     -2.67878     -9.91149        -0.000030      0.000218      0.000138
     -2.98931     -6.38934    -11.42699        -0.000047      0.000073     -0.000066
     -6.71823     -2.83539     -5.65307        -0.000093      0.000071     -0.000073
     -7.88690     -4.57820     -1.32024        -0.000125      0.000130     -0.000013
     -8.00715     -0.77615     -2.27770        -0.000230     -0.000068     -0.000089
     -8.53371     -6.58604     -9.05278        -0.000183     -0.000012      0.000539
     -7.97607     -2.89656    -10.86056         0.000687     -0.000103     -0.000946
      0.30080     -2.98532     -0.82142         0.001084      0.000211     -0.000516
      2.38367     -6.59115     -6.00546        -0.000523     -0.000407      0.000383
      0.85678     -6.61758     -2.62241        -0.000239     -0.000114      0.000887
      1.40815     -2.96889     -4.42898         0.000509      0.000041     -0.000608
     -9.52311     -2.92376     -7.48461         0.000379      0.000131     -0.000272
     -7.41704     -6.55084    -12.65790        -0.001452     -0.000104      0.000517
 -----------------------------------------------------------------------------------
    total drift:                                0.005989     -0.001829      0.008822
```

Strain 4 is ε₅ = 1.5%, ε₆ = 1.5%.

```
point 1
DAV:  11    -0.954454284931E+03   -0.15153E-05   -0.58453E-06  4576   0.250E-02
   1 F= -.95445428E+03 E0= -.95445428E+03  d E =-.700992E-14
  in kB       0.39986     0.82888     0.37685    -4.66832     1.80681    -6.48618
  largest force 243.5 meV/Å
point 2
DAV:  12    -0.954483646977E+03   -0.10433E-05   -0.16703E-05  5592   0.302E-02
   1 F= -.95448365E+03 E0= -.95448365E+03  d E =-.163036E-12
  in kB      -0.56334     0.75149     2.22631    -1.60279     1.55042    -2.65818
  largest force 99.8 meV/Å
point 3
DAV:  11    -0.954488677418E+03   -0.16766E-05   -0.15984E-05  5696   0.291E-02
   1 F= -.95448868E+03 E0= -.95448868E+03  d E =-.201278E-11
  in kB       0.25081     0.95200     1.58645    -1.88020     1.36058    -3.43371
  largest force 40.0 meV/Å
point 4
DAV:   7    -0.954489191098E+03   -0.18651E-05   -0.13192E-05  5560   0.239E-02
   1 F= -.95448919E+03 E0= -.95448919E+03  d E =-.172715E-11
  in kB      -0.12079     0.66343     1.43088    -2.10384     1.36656    -3.45003
  largest force 16.5 meV/Å
point 5
DAV:  14    -0.954489169705E+03   -0.29190E-05   -0.67430E-06  3752   0.787E-02
   1 F= -.95448917E+03 E0= -.95448917E+03  d E =-.130634E-11
  in kB      -0.08690     0.71751     1.57997    -2.06269     1.40685    -3.35894
  largest force 20.2 meV/Å
point 6
DAV:  14    -0.954489195450E+03   -0.33747E-06   -0.32960E-06  3656   0.127E-02
   1 F= -.95448920E+03 E0= -.95448920E+03  d E =-.484930E-14
  in kB      -0.24841     0.53910     1.29973    -2.09775     1.36707    -3.45592
  largest force 16.7 meV/Å
point 7
DAV:  14    -0.954489258211E+03   -0.15796E-07   -0.42207E-07  3248   0.470E-03
   1 F= -.95448926E+03 E0= -.95448926E+03  d E =-.233724E-11
  in kB      -0.14840     0.66166     1.43092    -1.95421     1.41995    -3.40292
  largest force 17.0 meV/Å
point 8
DAV:  14    -0.954489355927E+03    0.25167E-06   -0.20494E-07  3064   0.307E-03
   1 F= -.95448936E+03 E0= -.95448936E+03  d E =-.293276E-11
  in kB      -0.11877     0.66192     1.46259    -1.99949     1.39812    -3.39550
  largest force 4.0 meV/Å
point 9
DAV:  14    -0.954489357839E+03   -0.18990E-08   -0.20732E-07  2936   0.301E-03
   1 F= -.95448936E+03 E0= -.95448936E+03  d E =-.452825E-11
  in kB      -0.09978     0.67875     1.47813    -2.00197     1.39661    -3.40594
  largest force 2.4 meV/Å
point 10
DAV:  14    -0.954489358023E+03    0.60172E-08   -0.16721E-08  2864   0.873E-04
   1 F= -.95448936E+03 E0= -.95448936E+03  d E =-.578350E-11
  in kB      -0.12732     0.65078     1.45062    -2.00200     1.39678    -3.40556
  largest force 2.4 meV/Å
```

The last point's cell, positions and forces are:

```
  volume of cell :     1309.66
      direct lattice vectors                 reciprocal lattice vectors
    -0.054832800 -7.311041400 -0.000000000     0.001025961 -0.136787114 -0.000007695
   -13.053875300 -0.097907300 -0.040499600    -0.076509067  0.000573818 -0.032502980
     5.822752400  0.044444100-13.705446300     0.000226084 -0.000001696 -0.072867648

 POSITION                                       TOTAL-FORCE (eV/Angst)
 -----------------------------------------------------------------------------------
    -11.45165     -4.42480     -2.49911        -0.000034     -0.000346     -0.000492
      2.96017     -2.85780     -9.86900         0.000446      0.000080     -0.000538
     -0.57513     -0.73561     -1.15550        -0.000311     -0.000675      0.000374
      2.73770     -0.66524     -8.12041        -0.000162      0.000020      0.000060
      2.74092     -5.26550     -8.10573        -0.000303     -0.000002      0.000530
      4.22336     -5.27171    -11.23073         0.000320      0.000424      0.000346
    -10.01439     -4.43447     -5.64549         0.000281     -0.000450     -0.000098
      4.19253     -0.62980    -11.25870         0.000123      0.000819      0.000326
     -6.66667     -1.66504    -12.59188         0.000336      0.000175     -0.000856
     -6.58459     -6.84457    -10.59350         0.000019      0.000042     -0.000224
      0.62910     -5.24926     -4.84842        -0.000275     -0.000518      0.000144
     -6.67255     -4.45513    -12.59464         0.000273     -0.000499     -0.001313
     -7.93708     -1.68180     -8.90450         0.000594      0.000254     -0.000104
     -0.60846     -5.25548     -1.15353         0.000285      0.000797      0.000454
     -8.35796     -6.86926     -6.81620        -0.000338     -0.000063      0.001006
      4.16460     -2.96070    -13.22019         0.000230     -0.000101     -0.000179
     -0.72271     -3.13844     -3.14894         0.000314     -0.000284     -0.000383
      0.69341     -0.69716     -4.83196        -0.000577     -0.000341      0.000030
    -11.45259     -6.77425     -0.53331        -0.000381     -0.000172      0.000049
    -11.49989     -1.75907     -2.53056         0.000009     -0.000662     -0.000596
    -10.05397     -1.72357     -5.66536         0.000146     -0.000327     -0.000134
    -10.26794     -6.63695     -3.90671        -0.000791     -0.000065      0.001076
     -7.96494     -4.44091     -8.91905         0.000169      0.000026      0.000361
      1.03140     -3.14360     -6.94466        -0.000043     -0.000281     -0.000239
     -4.68334     -0.25600     -9.87862         0.000046      0.000062      0.000142
     -6.53548     -0.34679     -6.02163        -0.000525      0.000056      0.000147
     -3.14752     -3.88715    -11.10479         0.000302      0.000046      0.000078
     -4.77058     -3.69318     -7.22682        -0.000084      0.000012     -0.000259
     -0.60662     -6.55561    -10.63703         0.000119      0.000385     -0.000233
     -0.73831     -3.96414     -7.72149        -0.000253     -0.000021     -0.000287
     -4.10260     -0.26870     -2.63803        -0.000148      0.000057     -0.000090
     -1.73449     -0.74335    -13.46755         0.000208      0.000834      0.000122
     -6.68830     -2.93624     -3.10380         0.000049      0.000202      0.000272
     -5.51555     -4.44706     -0.25781         0.000248      0.000105      0.000081
     -2.48893     -0.02876     -6.50613         0.000182     -0.000151     -0.000208
     -2.55628     -3.91527     -3.84797        -0.000824      0.000281      0.000006
      0.77168     -4.44579    -11.38450         0.000204      0.000033     -0.000016
     -2.49337     -2.74388     -6.21087         0.000029      0.000053      0.000006
      0.65927     -0.93830    -12.36001         0.000164     -0.000103      0.000105
     -4.21003     -2.85940     -2.15515        -0.000208      0.000181     -0.000065
     -6.32974     -6.48008     -3.68418        -0.000002      0.000140      0.000028
     -3.51303     -2.77893    -13.46722         0.000170      0.000086     -0.000013
     -5.03098     -2.82763     -9.68823        -0.000033      0.000208     -0.000173
     -4.82617     -6.40879     -7.51389         0.000059      0.000080      0.000088
     -2.27109     -6.49095     -4.04125         0.000159     -0.000039      0.000195
     -3.77485     -6.49704     -0.26674         0.000099     -0.000042      0.000114
     -0.52084     -6.53197     -7.97913         0.000078      0.000030     -0.000008
     -0.98003     -2.77607    -10.05325         0.000013      0.000141      0.000006
     -3.09362     -6.48146    -11.57367        -0.000173     -0.000153     -0.000041
     -6.80245     -2.90863     -5.76168        -0.000104     -0.000029      0.000081
     -7.90220     -4.62358     -1.37321         0.000016     -0.000113      0.000186
     -8.03586     -0.81647     -2.33405         0.000252      0.000042      0.000143
     -8.65180     -6.72979     -9.26616        -0.000046     -0.000291     -0.001144
     -8.07145     -3.05015    -11.05532        -0.000262     -0.000442      0.002125
      0.26146     -3.00050     -0.85925        -0.001558     -0.000473      0.001741
      2.27521     -6.62432     -6.10650         0.000386      0.000529     -0.001510
      0.77867     -6.63947     -2.69668         0.000760      0.000563     -0.002201
      1.33306     -2.99794     -4.49517        -0.000478      0.000307      0.001106
     -9.60079     -3.06446     -7.66163        -0.000310     -0.000467      0.000891
     -7.54770     -6.71163    -12.89088         0.001138      0.000043     -0.001018
 -----------------------------------------------------------------------------------
    total drift:                                0.006619     -0.008880      0.008440
```

Strain 4 reversed is ε₅ = −1.5%, ε₆ = −1.5%.

```
point 1
DAV:  10    -0.954456645950E+03   -0.60036E-06   -0.18145E-05  6264   0.326E-02
   1 F= -.95445665E+03 E0= -.95445665E+03  d E =-.376024E-33
  in kB      -2.52372    -2.79550    -2.36072     4.53560    -1.59825     6.26198
  largest force 223.7 meV/Å
point 2
DAV:  12    -0.954482980272E+03   -0.95968E-06   -0.23330E-05  7056   0.286E-02
   1 F= -.95448298E+03 E0= -.95448298E+03  d E =-.375770E-22
  in kB      -1.51551    -2.70303    -4.02911     1.57833    -1.45965     2.55424
  largest force 102.3 meV/Å
point 3
DAV:  11    -0.954488474041E+03   -0.12120E-05   -0.66433E-06  4616   0.175E-02
   1 F= -.95448847E+03 E0= -.95448847E+03  d E =-.206203E-20
  in kB      -2.34204    -2.64697    -3.30829     1.92573    -1.35334     3.44698
  largest force 41.6 meV/Å
point 4
DAV:   7    -0.954489005717E+03   -0.14904E-05   -0.65724E-06  4752   0.199E-02
   1 F= -.95448901E+03 E0= -.95448901E+03  d E =-.809139E-19
  in kB      -2.38969    -2.92475    -3.58497     2.22006    -1.37465     3.49677
  largest force 21.3 meV/Å
point 5
DAV:  14    -0.954489110272E+03    0.68336E-07   -0.33524E-07  3088   0.383E-03
   1 F= -.95448911E+03 E0= -.95448911E+03  d E =-.127286E-16
  in kB      -2.30441    -2.90530    -3.62121     2.14055    -1.38509     3.42036
  largest force 11.8 meV/Å
point 6
DAV:  14    -0.954489167082E+03    0.53995E-07   -0.19578E-07  3000   0.420E-03
   1 F= -.95448917E+03 E0= -.95448917E+03  d E =-.177164E-15
  in kB      -2.41453    -2.92831    -3.64238     2.04524    -1.39535     3.41804
  largest force 6.6 meV/Å
point 7
DAV:  14    -0.954489186550E+03   -0.16531E-07   -0.23518E-07  2840   0.338E-03
   1 F= -.95448919E+03 E0= -.95448919E+03  d E =-.484437E-15
  in kB      -2.38004    -2.89036    -3.59085     2.08737    -1.38663     3.43735
  largest force 2.0 meV/Å
point 8
DAV:  14    -0.954489186361E+03    0.97461E-07   -0.50414E-08  2816   0.285E-03
   1 F= -.95448919E+03 E0= -.95448919E+03  d E =-.902943E-15
  in kB      -2.45316    -2.96311    -3.66357     2.08720    -1.38667     3.43716
  largest force 1.6 meV/Å
```

The last point's cell, positions and forces are:

```
  volume of cell :     1309.66
      direct lattice vectors                 reciprocal lattice vectors
     0.054832800 -7.311041400  0.000000000    -0.001025961 -0.136787114 -0.000007694
   -13.054736500  0.097907300  0.155315000    -0.077005275 -0.000577539 -0.033654338
     6.029000800 -0.044444100-13.794334500    -0.000867028 -0.000006503 -0.072872455

 POSITION                                       TOTAL-FORCE (eV/Angst)
 -----------------------------------------------------------------------------------
    -11.34898     -4.22035     -2.28872        -0.000476      0.000458      0.000751
      3.15489     -2.88626     -9.91806        -0.000617      0.000036     -0.000484
     -0.55826     -0.73598     -1.16210         0.000831      0.000007      0.000333
      2.85970     -0.70866     -8.15346         0.000064     -0.000181     -0.000405
      2.95615     -5.31520     -8.12716        -0.000081      0.000118      0.000103
      4.46014     -5.34687    -11.30649         0.000368     -0.000614     -0.000842
     -9.84411     -4.25109     -5.46999        -0.000963      0.000326      0.001233
      4.35190     -0.70312    -11.34202         0.000401     -0.000530     -0.001150
     -6.46684     -1.53367    -12.47400         0.000243     -0.000102      0.000001
     -6.34889     -6.73356    -10.47767        -0.000362     -0.000151      0.000820
      0.81491     -5.26410     -4.85944         0.000147     -0.000244      0.000531
     -6.44648     -4.32724    -12.47348         0.000063      0.000886      0.000399
     -7.76678     -1.52079     -8.77045         0.000033      0.000819     -0.000203
     -0.51355     -5.25369     -1.16499         0.001181     -0.000892      0.000194
     -8.13648     -6.73874     -6.68032         0.000353      0.000168     -0.000283
      4.39888     -3.05358    -13.31548         0.000915     -0.000029     -0.000283
     -0.59871     -3.12752     -3.16377         0.001145     -0.000038      0.000031
      0.80809     -0.72183     -4.84267        -0.000046     -0.000143      0.000253
    -11.36500     -6.54938     -0.31706        -0.000789      0.000079     -0.000295
    -11.43766     -1.54962     -2.31778        -0.000534      0.000560      0.000539
     -9.90388     -1.54604     -5.49208        -0.000277      0.001245     -0.000546
    -10.10299     -6.42498     -3.69619        -0.000487      0.000217      0.000955
     -7.79453     -4.28899     -8.79334        -0.000331      0.000514     -0.001170
      1.20141     -3.15431     -6.94555         0.000260      0.000159      0.000197
     -4.56899     -0.20905     -9.82887        -0.000312     -0.000149     -0.000053
     -6.42575     -0.26095     -5.93589        -0.000308     -0.000132      0.000024
     -2.95763     -3.89110    -11.07222         0.000224     -0.000591     -0.000158
     -4.61036     -3.64614     -7.18063         0.000344     -0.000183     -0.000327
     -0.39006     -6.56520    -10.62089        -0.000447      0.000016      0.000528
     -0.56638     -3.95470     -7.70579        -0.000062     -0.000015      0.000289
     -4.04903     -0.20303     -2.56910        -0.000312      0.000042      0.000434
     -1.55817     -0.73963    -13.48314        -0.000059     -0.000879     -0.000405
     -6.57586     -2.87765     -3.02278         0.000880     -0.000256     -0.000093
     -5.43879     -4.34807     -0.17668        -0.000064      0.000510     -0.000116
     -2.38902     -0.00060     -6.46875         0.000030     -0.000027      0.000167
     -2.44163     -3.86449     -3.82455         0.000373     -0.000358     -0.000508
      0.98033     -4.45833    -11.37283         0.000048     -0.000651     -0.000456
     -2.32358     -2.71339     -6.19378        -0.000448      0.000001      0.000140
      0.82455     -0.92269    -12.36763         0.000042     -0.000188      0.000038
     -4.09098     -2.80039     -2.09834        -0.000127      0.000360      0.000228
     -6.17331     -6.39204     -3.59497        -0.000158     -0.000326     -0.000139
     -3.26601     -2.80641    -13.45477        -0.000661      0.000685      0.000478
     -4.83430     -2.79217     -9.64698        -0.000578      0.000583     -0.000069
     -4.61690     -6.35920     -7.46112         0.000169      0.000040     -0.000074
     -2.11958     -6.44326     -4.00520         0.000411     -0.000082     -0.000002
     -3.69784     -6.40239     -0.19556         0.000361     -0.000507     -0.000222
     -0.31326     -6.52080     -7.95657         0.000364     -0.000016     -0.000016
     -0.77366     -2.78208    -10.05182        -0.000884      0.000671      0.000399
     -2.86428     -6.48587    -11.55866        -0.000187     -0.000444      0.000077
     -6.62568     -2.83352     -5.68700        -0.000476      0.000236      0.000098
     -7.83366     -4.55055     -1.27844         0.000696     -0.000229     -0.000544
     -7.97300     -0.77699     -2.29054        -0.000328      0.000352      0.000151
     -8.43541     -6.58946     -9.13664         0.000351     -0.000472      0.000552
     -7.88944     -2.91597    -10.93700         0.000646     -0.000154      0.000519
      0.31024     -2.99052     -0.85340        -0.000045     -0.000160     -0.000459
      2.50205     -6.65118     -6.11233        -0.000560     -0.000167      0.000100
      0.92772     -6.63863     -2.69672         0.000138      0.000030     -0.000369
      1.49652     -3.00942     -4.48880         0.000176     -0.000524     -0.001223
     -9.43853     -2.90041     -7.50852         0.000327      0.000419      0.000225
     -7.27699     -6.58993    -12.78140        -0.000603     -0.000103      0.000104
 -----------------------------------------------------------------------------------
    total drift:                                0.017189     -0.001289     -0.004383
```

### From the stresses to their changes

With a finite basis, VASP's normal stresses carry an offset, which its energies don't, and which falls as one over the volume. It can be read from any strain that changes the volume, provided that both its cells settled and stayed in the same state. Between the two signs, Simpson's rule gives the work per volume as (σ₊ + 4σ₀ + σ₋)·ε/3, and the excess of that over the rise in energy per volume, divided by the change in relative volume, is the offset.

| strain | work (MPa) | rise in energy (MPa) | change in relative volume | offset (GPa) |
| --- | --- | --- | --- | --- |
| 1 | 2.47 | 0.18 | 0.020 | 0.115 |
| 2 | 2.20 | -0.02 | 0.020 | 0.111 |
| 3 | 2.12 | -0.04 | 0.020 | 0.108 |

Their median, 0.111 GPa, times the unstrained volume over the cell's own, is taken off every normal stress from here on. The values span 0.006 GPa. That leaves the unstrained cell with a stress of 0.022 0.004 0.010 0.000 0.004 0.000 GPa.

Strain 1. Less the offset, the relaxed stress is 0.507 0.214 0.314 0.000 -0.074 0.000 GPa, and the opposite strain's -0.521 -0.221 -0.319 0.000 0.080 0.000. Half their difference is 0.514 0.217 0.316 0.000 -0.077 0.000 GPa. From the first points, with the atoms clamped, it is 1.097 0.336 0.499 0.000 -0.107 0.000 GPa. The atoms relaxed away from where the strain put them. Taking half the difference between the two signs, the root mean square and the largest shift of each element are, in mÅ: F 18.0 and 33.6; Zn 18.3 and 24.7; Te 22.2 and 35.8; Ce 13.3 and 17.0.

Strain 2. Less the offset, the relaxed stress is 0.219 0.985 0.379 0.000 -0.111 0.000 GPa, and the opposite strain's -0.203 -1.006 -0.409 0.000 0.129 0.000. Half their difference is 0.211 0.995 0.394 0.000 -0.120 0.000 GPa. From the first points, with the atoms clamped, it is 0.305 1.427 0.474 0.000 -0.131 0.000 GPa. The atoms relaxed away from where the strain put them. Taking half the difference between the two signs, the root mean square and the largest shift of each element are, in mÅ: F 14.6 and 20.7; Zn 18.8 and 27.0; Te 18.9 and 31.6; Ce 12.9 and 15.8.

Strain 3. Less the offset, the relaxed stress is 0.313 0.383 0.982 0.428 -0.161 -0.135 GPa, and the opposite strain's -0.311 -0.400 -1.022 -0.447 0.177 0.142. Half their difference is 0.312 0.391 1.002 0.437 -0.169 -0.139 GPa. From the first points, with the atoms clamped, it is 0.470 0.476 1.437 0.606 -0.101 -0.170 GPa. The atoms relaxed away from where the strain put them. Taking half the difference between the two signs, the root mean square and the largest shift of each element are, in mÅ: F 13.5 and 20.4; Zn 22.1 and 40.2; Te 22.8 and 49.5; Ce 9.1 and 16.3.

Strain 4. Less the offset, the relaxed stress is -0.098 -0.176 -0.256 -0.140 0.341 0.200 GPa, and the opposite strain's 0.134 0.185 0.255 0.139 -0.344 -0.209. Half their difference is -0.116 -0.181 -0.256 -0.139 0.342 0.204 GPa. From the first points, with the atoms clamped, it is -0.146 -0.181 -0.137 -0.170 0.637 0.460 GPa. The atoms relaxed away from where the strain put them. Taking half the difference between the two signs, the root mean square and the largest shift of each element are, in mÅ: F 21.1 and 41.7; Zn 18.7 and 31.1; Te 26.8 and 56.2; Ce 17.0 and 29.4.

### Checks

The energies give a second estimate of each strain's stiffness, ε·Cε/|ε|², which owes nothing to the stresses. It can be much noisier, since the number of plane waves changes in steps with the cell, and so is only a check against gross errors. The sag is the work done on a cell, by the trapezoid rule, less its rise in energy, as a mean over the two signs. It is near zero if the response is linear, and large if the atoms or electrons fell into another state.

| strain | stiffness from the stresses (GPa) | from the energies (GPa) | mean sag (meV/atom) | largest shift of an atom (mÅ) | largest stress that the fit misses (GPa) |
| --- | --- | --- | --- | --- | --- |
| 1 | 51.4 | 51.5 | -0.001 | 40.4 | 0.003 |
| 2 | 99.5 | 99.2 | 0.002 | 35.9 | 0.003 |
| 3 | 51.0 | 51.2 | -0.004 | 55.1 | 0.002 |
| 4 | 18.2 | 18.2 | 0.001 | 57.8 | 0.001 |

To test the strain's size, strain 4 was repeated at half of it.

For ε₅ = 0.75%, ε₆ = 0.75%, the points were:

```
point 1
DAV:  11    -0.954505472594E+03   -0.13791E-05   -0.54160E-06  4376   0.279E-02
   1 F= -.95450547E+03 E0= -.95450547E+03  d E =-.133654E-26
  in kB      -0.60813    -0.26741    -0.54304    -2.31702     0.87556    -3.24256
  largest force 118.6 meV/Å
point 2
DAV:  11    -0.954512698365E+03   -0.15088E-06   -0.29948E-06  4016   0.316E-02
   1 F= -.95451270E+03 E0= -.95451270E+03  d E =-.529826E-17
  in kB      -0.99607    -0.20261     0.47078    -0.80659     0.77107    -1.36095
  largest force 46.9 meV/Å
point 3
DAV:   8    -0.954513998902E+03    0.13650E-05   -0.35073E-06  4232   0.257E-02
   1 F= -.95451400E+03 E0= -.95451400E+03  d E =-.302658E-14
  in kB      -1.14588    -0.72321    -0.43013    -0.89796     0.67820    -1.71691
  largest force 18.6 meV/Å
point 4
DAV:   7    -0.954513925502E+03   -0.12313E-05   -0.83434E-06  4904   0.214E-02
   1 F= -.95451393E+03 E0= -.95451393E+03  d E =-.903621E-14
  in kB      -0.95658    -0.62882    -0.35053    -1.07804     0.65061    -1.80140
  largest force 10.8 meV/Å
point 5
DAV:  14    -0.954514127964E+03    0.39341E-06   -0.20147E-07  3008   0.292E-03
   1 F= -.95451413E+03 E0= -.95451413E+03  d E =-.234010E-13
  in kB      -0.65777    -0.23914     0.11084    -1.03178     0.68684    -1.74589
  largest force 5.1 meV/Å
point 6
DAV:  14    -0.954514138017E+03   -0.94362E-07   -0.24645E-07  3008   0.258E-03
   1 F= -.95451414E+03 E0= -.95451414E+03  d E =-.503803E-13
  in kB      -0.69527    -0.21660     0.15148    -0.96069     0.69755    -1.69739
  largest force 5.8 meV/Å
point 7
DAV:  14    -0.954514165518E+03   -0.62726E-07   -0.14751E-07  2816   0.232E-03
   1 F= -.95451417E+03 E0= -.95451417E+03  d E =-.833825E-13
  in kB      -0.71022    -0.25959     0.09196    -0.99219     0.68631    -1.71519
  largest force 2.5 meV/Å
point 8
DAV:  14    -0.954514164830E+03   -0.72832E-08   -0.23959E-08  2816   0.706E-04
   1 F= -.95451416E+03 E0= -.95451416E+03  d E =-.146597E-12
  in kB      -0.71044    -0.25927     0.09183    -0.99221     0.68638    -1.71536
  largest force 1.2 meV/Å
```

For ε₅ = −0.75%, ε₆ = −0.75%, the points were:

```
point 1
DAV:  10    -0.954506152471E+03   -0.15788E-05   -0.19834E-05  6416   0.348E-02
   1 F= -.95450615E+03 E0= -.95450615E+03  d E =-.164431E-12
  in kB      -1.92591    -1.93400    -1.76859     2.28434    -0.82370     3.13113
  largest force 114.5 meV/Å
point 2
DAV:  11    -0.954512862778E+03    0.46903E-06   -0.55014E-06  4344   0.344E-02
   1 F= -.95451286E+03 E0= -.95451286E+03  d E =-.824891E-37
  in kB      -1.51385    -1.90570    -2.69411     0.78711    -0.75003     1.23903
  largest force 47.2 meV/Å
point 3
DAV:  10    -0.954514172029E+03   -0.14188E-05   -0.13522E-05  5016   0.177E-02
   1 F= -.95451417E+03 E0= -.95451417E+03  d E =-.489509E-31
  in kB      -1.67845    -1.70388    -2.18493     0.92687    -0.69178     1.63966
  largest force 19.5 meV/Å
point 4
DAV:   7    -0.954514345986E+03   -0.13891E-05   -0.54550E-06  4448   0.182E-02
   1 F= -.95451435E+03 E0= -.95451435E+03  d E =-.582873E-26
  in kB      -2.15217    -2.22406    -2.65620     1.11648    -0.68547     1.72717
  largest force 8.6 meV/Å
point 5
DAV:  14    -0.954514389595E+03    0.13954E-06   -0.23632E-07  3056   0.371E-03
   1 F= -.95451439E+03 E0= -.95451439E+03  d E =-.380645E-15
  in kB      -1.87506    -2.01230    -2.45881     1.06732    -0.69597     1.69306
  largest force 5.5 meV/Å
point 6
DAV:  14    -0.954514389392E+03   -0.44827E-06   -0.39596E-06  3632   0.135E-02
   1 F= -.95451439E+03 E0= -.95451439E+03  d E =-.323187E-25
  in kB      -1.94470    -2.07842    -2.52554     1.06749    -0.69582     1.69119
  largest force 4.5 meV/Å
point 7
DAV:  14    -0.954514386946E+03    0.17100E-06   -0.21567E-07  3184   0.334E-03
   1 F= -.95451439E+03 E0= -.95451439E+03  d E =-.823681E-22
  in kB      -1.92298    -1.97553    -2.45443     1.03979    -0.69804     1.69149
  largest force 4.8 meV/Å
point 8
DAV:  14    -0.954514400793E+03    0.12347E-06   -0.15054E-07  3008   0.347E-03
   1 F= -.95451440E+03 E0= -.95451440E+03  d E =-.616182E-17
  in kB      -1.92982    -2.01989    -2.48264     1.04511    -0.69660     1.68960
  largest force 1.5 meV/Å
point 9
DAV:  14    -0.954514400537E+03    0.43656E-10   -0.66460E-08  2912   0.662E-03
   1 F= -.95451440E+03 E0= -.95451440E+03  d E =-.108594E-14
  in kB      -1.91490    -2.00388    -2.46731     1.04523    -0.69650     1.68979
  largest force 1.1 meV/Å
```

Less the offset, the relaxed stress is -0.040 -0.085 -0.120 -0.069 0.172 0.099 GPa, and the opposite strain's 0.081 0.090 0.136 0.070 -0.169 -0.105. Half their difference is -0.060 -0.087 -0.128 -0.069 0.170 0.102 GPa. Doubled, that is -0.120 -0.174 -0.256 -0.138 0.341 0.204 GPa, against the whole strain's -0.116 -0.181 -0.256 -0.139 0.342 0.204. The difference has a part of 0.0006 GPa that is common to the three normal stresses, and at most 0.0056 GPa besides. The first is read as noise in the pressure, which any strain would have, and over a normal strain of 1% it is 0.06 GPa in a constant. The second holds noise as well as any curvature, and over the whole strain's smallest component, 1.5%, it is 0.37 GPa.

### The tensor

A least-squares fit of a tensor with the crystal's symmetry to all these stresses has 7 to spare. It leaves at most 0.32 GPa unexplained in a constant, and a standard deviation of 0.22 GPa. With the atoms relaxed it is, in GPa:

```
    51.4     21.4     31.4      0.0     -7.7      0.0
    21.4     99.5     39.3      0.0    -12.0      0.0
    31.4     39.3    100.2      0.0    -17.0      0.0
     0.0      0.0      0.0     29.2      0.0     -9.3
    -7.7    -12.0    -17.0      0.0     22.8      0.0
     0.0      0.0      0.0     -9.3      0.0     13.6
```

With the atoms clamped it is:

```
   109.7     32.1     48.5      0.0    -10.1      0.0
    32.1    142.7     47.5      0.0    -12.4      0.0
    48.5     47.5    143.7      0.0     -9.4      0.0
     0.0      0.0      0.0     40.4      0.0    -11.4
   -10.1    -12.4     -9.4      0.0     42.5      0.0
     0.0      0.0      0.0    -11.4      0.0     30.7
```

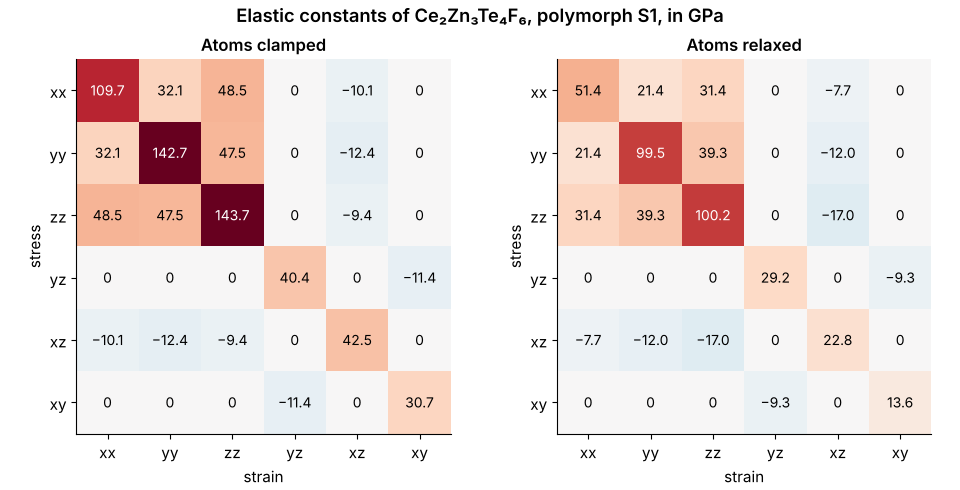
The elastic constants of polymorph S1 in GPa, with the atoms carried along by the strain (left) and after they relax (right). The atoms' own relaxation lowers the six diagonal constants by 28 to 56%.

The error bar of a constant is taken as the root of the summed squares of the fit's scatter and the change with the size of the strain, which is √(0.22² + 0.37²) = 0.44 GPa. A constant with an index of 1, 2 or 3 also has the noise in the pressure, which makes √(0.44² + 0.06²) = 0.44 GPa. It covers those alone, as far as the runs here test them. It leaves out the k-mesh, which wasn't tested, the cutoff, the Fourier grids, the limit on forces, the stress left in the unstrained cell, the functional's error and the effect of temperature.

A crystal is mechanically stable if every strain costs energy, which needs all six eigenvalues to be positive in Kelvin's form, where each shear's row and column is multiplied by √2. They are 18.6, 35.4, 37.2, 62.8, 67.0 and 161.4 GPa. It is mechanically stable, since the tensor's least eigenvalue is 18.6 GPa, for a strain in the proportions ε₄ = 0.47, ε₆ = 1. This tests uniform strains only. The atoms relax within each strained cell's own size and symmetry, so an unstable vibration need not show.

The 4f shell of Ce is in the core here, and was in the valence in the polymorph's first relaxation, and this cell is 0.7% larger in volume than that one. No error bar covers that change, and any gap of these cells has no 4f levels, so it isn't comparable with that relaxation's.

### A polycrystal's moduli

The compliance is the tensor's inverse. In 1/TPa it is:

```
   24.77    -2.53    -6.38     0.00     2.32     0.00
   -2.53    12.36    -3.54     0.00     3.03     0.00
   -6.38    -3.54    14.52     0.00     6.78     0.00
    0.00     0.00     0.00    43.71     0.00    29.69
    2.32     3.03     6.78     0.00    51.28     0.00
    0.00     0.00     0.00    29.69     0.00    93.53
```

Voigt's bound gives every grain the same strain. With A = C₁₁ + C₂₂ + C₃₃ = 251.1, B = C₁₂ + C₁₃ + C₂₃ = 92.1 and D = C₄₄ + C₅₅ + C₆₆ = 65.6 GPa, the bulk modulus is (A + 2B)/9 = 48.4 GPa and the shear modulus (A − B + 3D)/15 = 23.7 GPa. Reuss's bound gives every grain the same stress. The same sums of the compliance are A′ = 51.64, B′ = -12.45 and D′ = 188.52 per TPa, so the bulk modulus is 1/(A′ + 2B′) = 37.4 GPa and the shear modulus 15/(4A′ − 4B′ + 3D′) = 18.2 GPa.

Hill's means of the two bounds are K = 42.9 GPa and G = 21.0 GPa. Young's modulus is then 9KG/(3K + G) = 54.1 GPa, and Poisson's ratio (3K − 2G)/(6K + 2G) = 0.290. The universal index of anisotropy comes from the ratios of the bounds, as 5 × 23.719/18.250 + 48.372/37.396 − 6 = 1.79, where an isotropic solid has 0.

Pugh's ratio K/G is 2.04. The larger it is, the more easily the crystal shears for its resistance to compression.

### How it depends on direction

Written with four indices, C_ijkl is the entry of Voigt's matrix, and S_ijkl is that of the compliance above, halved for each of its two pairs of indices that is a shear. Along a unit vector n, Young's modulus is 1/(S_ijkl n_i n_j n_k n_l), and the linear compressibility, by which a pressure shortens that direction, is S_ijkk n_i n_j. The shear modulus and Poisson's ratio also depend on a second direction at right angles, so the table has their ranges. The squares of the three sound speeds are the eigenvalues of C_ijkl n_j n_l over the density. The directions are those of the conventional cell.

| direction | Young's modulus (GPa) | linear compressibility (1/TPa) | shear modulus (GPa) | Poisson's ratio | sound speeds (km/s) |
| --- | --- | --- | --- | --- | --- |
| [1 0 0] | 40.4 | 15.80 | 10.7 to 19.5 | 0.10 to 0.26 | 1.57, 1.93, 3.10 |
| [0 1 0] | 80.9 | 6.29 | 9.3 to 33.5 | 0.12 to 0.37 | 1.29, 2.45, 4.22 |
| [0 0 1] | 86.2 | 1.96 | 17.8 to 33.4 | 0.39 to 0.45 | 1.79, 2.45, 4.55 |
| [1 1 0] | 32.2 | 13.53 | 16.2 to 22.7 | 0.10 to 0.47 | 1.84, 2.07, 3.23 |
| [1 0 1] | 46.8 | 11.97 | 12.7 to 21.0 | 0.10 to 0.34 | 1.81, 1.96, 3.56 |
| [1 0 −1] | 57.6 | 6.19 | 20.3 to 20.8 | 0.25 to 0.39 | 1.87, 2.23, 4.13 |
| [0 1 1] | 88.6 | 2.79 | 15.1 to 31.6 | 0.33 to 0.42 | 1.70, 2.40, 4.52 |
| [1 1 1] | 38.8 | 10.93 | 16.6 to 22.9 | 0.08 to 0.50 | 1.84, 2.12, 3.60 |
| [1 1 −1] | 56.5 | 6.20 | 18.2 to 23.4 | 0.13 to 0.52 | 1.83, 2.23, 4.15 |

Over all directions, given as Cartesian unit vectors, Young's modulus runs from 27.7 GPa along (0.70, 0.64, 0.33) to 89.5 GPa along (-0.33, 0.62, 0.71), and the linear compressibility runs from 1.96 per TPa along (-0.40, 0.00, 0.92) to 18.50 per TPa along (0.92, 0.00, 0.40). The shear modulus runs from 9.3 to 33.5 GPa, and Poisson's ratio from 0.06 to 0.60.

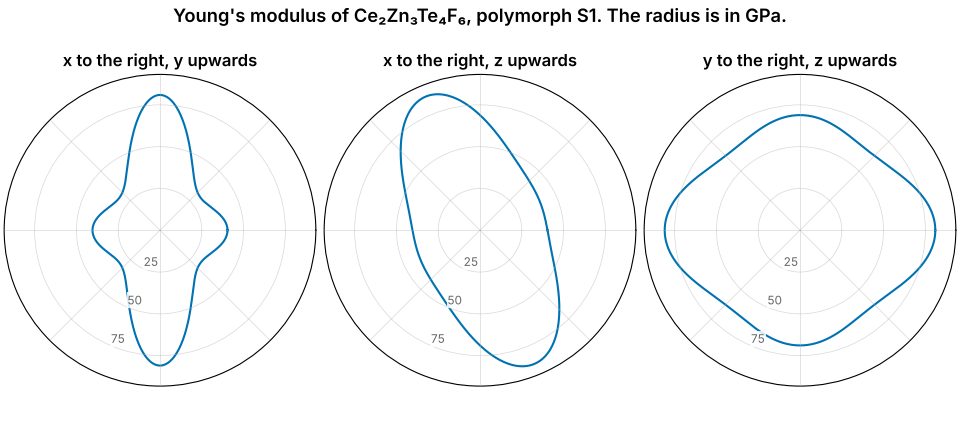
Young's modulus of polymorph S1 along each direction in the three Cartesian planes. An isotropic solid would give three equal circles. Over all directions, in these planes or not, it runs from 27.7 to 89.5 GPa.

### Sound and the Debye temperature

With the standard atomic masses, the cell's 4403.05 u in 1309.81 Å³ make a density ρ of 5.582 g/cm³. In a polycrystal the longitudinal speed is √((K + 4G/3)/ρ) = 3.563 km/s and the transverse √(G/ρ) = 1.939 km/s. With these as v_l and v_t, Debye's mean speed is v = [(2/v_t³ + 1/v_l³)/3]^(−1/3) = 2.163 km/s. Averaging the single crystal's own 1/v³ over directions gives 2.082 km/s instead. With 60 atoms in the cell, Debye's wave number is k_D = (6π² N/V)^(1/3) = 1.3946 per Å, and the Debye temperature is ħ k_D v/k_B = 230 K. It governs the lattice's heat capacity at low temperatures, and ignores the optical branches.

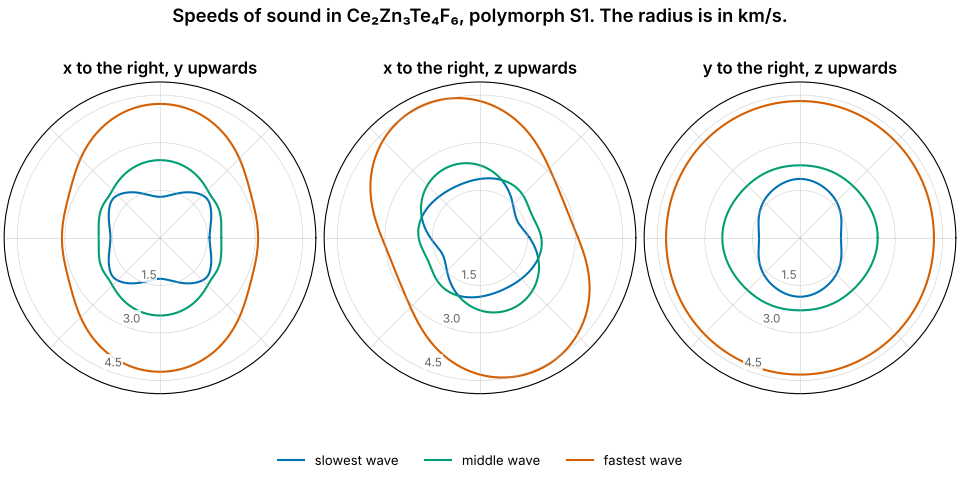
The phase speeds of the three sound waves of polymorph S1 along each direction in the three Cartesian planes. In these planes the slowest falls to 1.29 km/s, and the fastest reaches 4.55 km/s.

For error bars, the working above was repeated on 1,000 tensors. In each, every independent constant was shifted by a Gaussian draw with a standard deviation of 0.44 GPa. The noise in the pressure, 0.06 GPa, was drawn once for all the constants whose indices are both at most 3, and separately for each that has one such index. Half the range that holds the middle 68% of the results gives K = 42.9 ± 0.2 GPa, G = 21.0 ± 0.2 GPa, a Young's modulus of 54.1 ± 0.6 GPa, a Poisson's ratio of 0.290 ± 0.002, a longitudinal speed of 3.56 ± 0.01 km/s, a transverse speed of 1.94 ± 0.01 km/s and a Debye temperature of 230 ± 1 K. These leave out the uncertainty of Hill's mean itself, which the bounds put within ±5.5 GPa for K and ±2.7 GPa for G.

### Films

A film that is held to a substrate has an equal strain e in its plane and no stress on its faces. Its energy per volume is M e², where M is the plane's biaxial modulus, and its strain along the normal is proportional to e. The tensor gives these for the low-index planes:

| plane | biaxial modulus (GPa) | normal strain over e | energy at a misfit of 2% (meV/atom) |
| --- | --- | --- | --- |
| (1 0 0) | 133.5 | -0.91 | 7.3 |
| (0 1 0) | 88.7 | -0.61 | 4.8 |
| (0 0 1) | 70.5 | -0.64 | 3.8 |
| (1 1 0) | 74.3 | -1.13 | 4.0 |
| (1 0 1) | 97.9 | -0.78 | 5.3 |
| (1 0 −1) | 73.0 | -0.77 | 4.0 |
| (0 1 1) | 82.6 | -0.70 | 4.5 |
| (1 1 1) | 74.2 | -1.11 | 4.0 |
| (1 1 −1) | 82.1 | -0.79 | 4.5 |

### How far to trust it

These are the constants of a perfect crystal at 0 K without vibrations. Warming usually softens a crystal, and pores soften a polycrystal much more. No error bar here covers the functional's own error. The cell has no centre of inversion, so a strain may polarise it. These constants are at zero electric field, and the sound speeds leave out the stiffening that such a polarisation would bring.

## Ideal strength of Ce2Zn3Te4F6, polymorph S1

The ideal strength is the highest stress that a perfect crystal bears before it gives way. A real one fails at its flaws far sooner, but the ideal strength sets the limit, and shows which bonds go first and whether shear or tension is the easier way to fail.

The settings and the unstrained structure are those of the elastic constants: VASP with plane waves up to 600 eV and r²SCAN+rVV10, in a cell of 60 atoms with a 3×2×2 k-mesh. There is no spin polarisation or spin–orbit coupling. The 4f electrons of Ce are frozen in the core, as in the trivalent ion, so any moment of theirs, its coupling to strain and any change of valence are left out. The polymorph's first relaxation had them in the valence. They are frozen here because, with them in the valence and a U on them, the electrons of this structure did not settle within the cycles and time allowed. A load is applied in steps, each to the last one's relaxed cell. One strain is imposed, and the other five and the atoms relax until those stresses match the unstrained cell's, to forces under 10 meV/Å, or 20 after eight points. A relaxation starts from a guess in the open learned potential PET-OMat, where that stays near the start. That guess could break a bond too soon, so where the stress falls by over 3% straight after its highest, the step is done again without it. A load ends once its stress has fallen by about 2% from its highest, or after twelve steps, or at a step that doesn't settle. So only the first peak is found, which may be a slip or a change of structure rather than a fracture. The first pull is across the most widely spaced planes. The shear slides the most widely spaced planes along their shortest repeat, in one sense only. The cell keeps whatever symmetry the load leaves it, so a weaker way of failing that breaks that symmetry, or needs a larger cell, would be missed. The numbers of k-points and of points in the Fourier grids stay as they were, so along a stretch the k-mesh gets finer and the grids coarser.

For each point the listings have VASP's last cycle, its energy in eV and its stress, and then the largest force. The stress is in kbar, in the order xx, yy, zz, xy, yz, zx, and is positive in compression. In the tables it is multiplied by −0.1 and resolved on the load. It is the true stress, and the strain is the engineering one. Normal stresses first have the finite basis's offset taken off, which is 0.111 GPa, with tension positive, times the unstrained volume over the cell's own. The unstrained cell keeps a stress of 0.022 0.004 0.010 0.000 0.004 0.000 GPa, with tension positive and in the order xx, yy, zz, yz, xz, xy. Indices are the conventional cell's, and Cartesian directions refer to the frame that has x along a and y along b. The unstrained cell's last point was:

```
DAV:  14    -0.954522729454E+03    0.34925E-09   -0.22806E-08  2888   0.117E-03
   1 F= -.95452273E+03 E0= -.95452273E+03  d E =-.394153E-15
  in kB      -1.33350    -1.14594    -1.21357     0.00000     0.00000    -0.03639
```

Gaps are followed on the k-mesh alone, whose points are in the calculated cell's reciprocal vectors, so the true one may be smaller.

The levels, in eV, are:

```
on the mesh  k = 0.0000 0.5000 0.0000  highest filled 3.6763  lowest empty 5.3343
on the mesh  k = 0.3333 0.0000 0.0000  highest filled 3.0728  lowest empty 5.1533
```

The gap is 5.1533 − 3.6763 = 1.4770 eV.

### The pull across (0 0 1)

In Cartesian axes the pull is along (0.00, 0.00, 1.00). Each step adds a strain of 4% to the last cell.

Step 1:

```
point 1
DAV:  11    -0.954075622293E+03   -0.25461E-05   -0.65482E-06  4552   0.314E-02
   1 F= -.95407562E+03 E0= -.95407562E+03  d E =-.109722E-21
  in kB      -0.95475    -0.04235   -27.28758     0.00000     0.00000    -0.12302
  largest force 106.4 meV/Å
point 2
DAV:  14    -0.954088336676E+03    0.14177E-05   -0.61104E-06  4520   0.384E-02
   1 F= -.95408834E+03 E0= -.95408834E+03  d E =-.587357E-12
  in kB      -1.21814    -1.92280   -26.92831     0.00000     0.00000    -0.29720
  largest force 71.7 meV/Å
point 3
DAV:  13    -0.954093799727E+03    0.98682E-06   -0.12513E-05  5376   0.260E-02
   1 F= -.95409380E+03 E0= -.95409380E+03  d E =-.406449E-36
  in kB      -1.48622    -1.34493   -27.27203     0.00000     0.00000    -0.12510
  largest force 17.7 meV/Å
point 4
DAV:  10    -0.954093724284E+03   -0.53208E-06   -0.36020E-06  3752   0.182E-02
   1 F= -.95409372E+03 E0= -.95409372E+03  d E =-.163005E-36
  in kB      -1.35842    -1.11864   -26.99142     0.00000     0.00000    -0.15085
  largest force 20.0 meV/Å
point 5
DAV:   9    -0.954094241996E+03   -0.17700E-05   -0.61072E-06  4128   0.174E-02
   1 F= -.95409424E+03 E0= -.95409424E+03  d E =-.422807E-34
  in kB      -1.22070    -1.02567   -27.02244     0.00000     0.00000    -0.18224
  largest force 7.5 meV/Å
```

The last point's cell, positions and forces are:

```
  volume of cell :     1327.07
      direct lattice vectors                 reciprocal lattice vectors
    -0.000000000 -7.225829813 -0.000000000     0.000000000 -0.138392410  0.000000000
   -12.869049356 -0.000000000 -0.055882718    -0.077570684  0.000000000 -0.031119357
     5.715268198  0.000000000-14.246350541     0.000304279  0.000000000 -0.070071347

 POSITION                                       TOTAL-FORCE (eV/Angst)
 -----------------------------------------------------------------------------------
    -11.25359     -4.28762     -2.60619         0.000653     -0.001218     -0.000252
      2.94512     -2.85486    -10.18614        -0.000698      0.001388      0.001247
     -0.58753     -0.74509     -1.17040         0.000377     -0.001203     -0.000524
      2.66542     -0.69842     -8.39359        -0.001142     -0.000061      0.000647
      2.72422     -5.23229     -8.37467        -0.001757     -0.000064     -0.000206
      4.18517     -5.26849    -11.66959        -0.000559      0.001022      0.000371
     -9.81921     -4.31134     -5.90864         0.001142     -0.000061     -0.000647
      4.09981     -0.67471    -11.69605        -0.000653     -0.001218      0.000252
     -6.57253     -1.59596    -13.12128         0.000825     -0.000281      0.001583
     -6.47830     -6.72050    -11.02966        -0.001426     -0.000011      0.003543
      0.65344     -5.19379     -5.01015        -0.000993      0.002603     -0.003610
     -6.56625     -4.35800    -13.13183        -0.000377     -0.001203      0.000524
     -7.80722     -1.58087     -9.29208         0.000993      0.002603      0.003610
     -0.58125     -5.20888     -1.18095        -0.000825     -0.000281     -0.001583
     -8.20395     -6.72735     -7.15336        -0.000627     -0.000715      0.003515
      4.10642     -2.98734    -13.69143        -0.001713     -0.000384      0.000943
     -0.67548     -3.10759     -3.27257         0.001426     -0.000011     -0.003543
      0.68141     -0.72687     -4.97434        -0.000108     -0.001752     -0.001861
    -11.26020     -6.60026     -0.61080         0.001713     -0.000384     -0.000943
    -11.33896     -1.65557     -2.63265         0.000559      0.001022     -0.000371
     -9.87800     -1.61937     -5.92756         0.001757     -0.000064      0.000206
    -10.09890     -6.46778     -4.11609         0.000698      0.001388     -0.001247
     -7.83519     -4.33978     -9.32789         0.000108     -0.001752      0.001861
      1.05017     -3.11443     -7.14888         0.000627     -0.000715     -0.003515
     -4.68161     -0.19010    -10.23427        -0.000895     -0.000445      0.000013
     -6.48511     -0.26036     -6.25790         0.000240     -0.000903      0.000638
     -3.07180     -3.80202    -11.50203         0.001021      0.000111     -0.000517
     -4.69955     -3.60452     -7.53534         0.000229     -0.001244     -0.001264
     -0.55453     -6.52280    -11.04671        -0.000578     -0.000725     -0.001875
     -0.66867     -3.87327     -8.04433        -0.000240     -0.000903     -0.000638
     -4.08198     -0.18911     -2.80021        -0.001021      0.000111      0.000517
     -1.81946     -0.66183    -14.10813        -0.002672      0.006345     -0.003041
     -6.59925     -2.90989     -3.25552         0.000578     -0.000725      0.001875
     -5.33432     -4.27474     -0.19411         0.002672      0.006345      0.003041
     -2.45423     -7.21744     -6.76689        -0.000229     -0.001244      0.001264
     -2.47217     -3.80302     -4.06796         0.000895     -0.000445     -0.000013
      0.83411     -4.41647    -11.82031         0.001484     -0.001763      0.001514
     -2.41979     -2.69434     -6.48498        -0.000233      0.000146      0.000193
      0.57223     -0.90917    -13.01989        -0.002128     -0.001210     -0.002136
     -4.12903     -2.78596     -2.32723         0.000057      0.000508     -0.000014
     -6.28113     -6.34705     -3.85703        -0.001088      0.000166      0.000233
     -3.48201     -2.75821    -13.92389        -0.000465      0.000271      0.000134
     -4.94552     -2.77311    -10.04025        -0.000274      0.000436      0.000019
     -4.73399     -6.30726     -7.81726         0.000233      0.000146     -0.000193
     -2.20827     -6.38603     -4.26198         0.000274      0.000436     -0.000019
     -3.67177     -6.37112     -0.37834         0.000465      0.000271     -0.000134
     -0.46808     -6.44485     -8.32338         0.000387     -0.000379      0.000255
     -0.87266     -2.73414    -10.44520         0.001088      0.000166     -0.000233
     -3.02475     -6.39887    -11.97500        -0.000057      0.000508      0.000014
     -6.68570     -2.83194     -5.97885        -0.000387     -0.000379     -0.000255
     -7.72601     -4.52208     -1.28235         0.002128     -0.001210      0.002136
     -7.98789     -0.80355     -2.48193        -0.001484     -0.001763     -0.001514
     -8.54572     -6.59530     -9.66903         0.000757      0.000026     -0.004524
     -7.96080     -2.96217    -11.51080         0.003132     -0.001148     -0.006170
      0.26223     -2.97742     -0.88568         0.001789      0.000349      0.000952
      2.27306     -6.56934     -6.32984        -0.001001      0.000135     -0.000119
      0.80702     -6.57509     -2.79143        -0.003132     -0.001148      0.006170
      1.39194     -2.98239     -4.63321        -0.000757      0.000026      0.004524
     -9.42684     -2.95642     -7.97239         0.001001      0.000135      0.000119
     -7.41601     -6.59034    -13.41655        -0.001789      0.000349     -0.000952
 -----------------------------------------------------------------------------------
    total drift:                               -0.000002      0.043221      0.000003
```

The levels, in eV, are:

```
on the mesh  k = 0.0000 0.5000 0.0000  highest filled 3.5447  lowest empty 5.2231
on the mesh  k = 0.3333 0.0000 0.0000  highest filled 3.0017  lowest empty 5.0626
```

The gap is 5.0626 − 3.5447 = 1.5179 eV.

Step 2:

```
point 1
DAV:  13    -0.952475434101E+03    0.32674E-06   -0.18199E-06  3768   0.133E-02
   1 F= -.95247543E+03 E0= -.95247543E+03  d E =-.261936E-21
  in kB     -17.16476   -19.07501   -70.04444     0.00000     0.00000     3.93192
  largest force 447.2 meV/Å
point 2
DAV:  18    -0.952795755878E+03    0.14634E-06   -0.25303E-06  3752   0.108E-02
   1 F= -.95279576E+03 E0= -.95279576E+03  d E =-.374457E-27
  in kB      -4.76174    -4.06020   -55.28158     0.00000     0.00000     1.77717
  largest force 200.1 meV/Å
point 3
DAV:  14    -0.952865419007E+03    0.18576E-05   -0.65734E-06  4768   0.167E-02
   1 F= -.95286542E+03 E0= -.95286542E+03  d E =-.139521E-32
  in kB       1.44593    -0.60943   -47.49560     0.00000     0.00000    -2.04449
  largest force 311.5 meV/Å
point 4
DAV:  15    -0.952887335784E+03    0.26783E-06   -0.42720E-06  4312   0.166E-02
   1 F= -.95288734E+03 E0= -.95288734E+03  d E =-.267425E-16
  in kB      -0.85712    -2.55857   -42.37954     0.00000     0.00000    -0.77506
  largest force 356.6 meV/Å
point 5
DAV:  14    -0.952862071860E+03    0.19473E-06   -0.14480E-05  5584   0.249E-02
   1 F= -.95286207E+03 E0= -.95286207E+03  d E =-.950400E-35
  in kB      -3.26436    -3.38176   -38.96717     0.00000     0.00000    -0.42630
  largest force 609.0 meV/Å
point 6
DAV:  13    -0.952940371985E+03    0.18805E-05   -0.12608E-05  5784   0.218E-02
   1 F= -.95294037E+03 E0= -.95294037E+03  d E =-.741990E-16
  in kB      -1.00238    -1.96929   -42.79525     0.00000     0.00000    -1.07749
  largest force 110.1 meV/Å
point 7
DAV:  11    -0.952971392280E+03    0.10859E-06   -0.15718E-05  5816   0.235E-02
   1 F= -.95297139E+03 E0= -.95297139E+03  d E =-.200928E-17
  in kB      -1.26378    -1.91617   -42.59530     0.00000     0.00000    -1.19105
  largest force 73.1 meV/Å
point 8
DAV:  12    -0.953013091965E+03   -0.24464E-05   -0.49515E-06  4512   0.182E-02
   1 F= -.95301309E+03 E0= -.95301309E+03  d E =-.425238E-27
  in kB      -0.95207    -1.54598   -39.98907     0.00000     0.00000    -0.69414
  largest force 93.8 meV/Å
point 9
DAV:  11    -0.953075463163E+03    0.22303E-05   -0.70912E-06  4848   0.364E-02
   1 F= -.95307546E+03 E0= -.95307546E+03  d E =-.819174E-21
  in kB      -2.00852    -1.49766   -37.18437     0.00000     0.00000    -0.13663
  largest force 90.1 meV/Å
point 10
DAV:  13    -0.953117222311E+03   -0.35290E-06   -0.65290E-06  4496   0.163E-02
   1 F= -.95311722E+03 E0= -.95311722E+03  d E =-.146745E-30
  in kB      -1.57142    -0.80688   -34.46974     0.00000     0.00000     0.29520
  largest force 103.9 meV/Å
point 11
DAV:  14    -0.953137545639E+03   -0.19906E-05   -0.23333E-05  6512   0.313E-02
   1 F= -.95313755E+03 E0= -.95313755E+03  d E =-.385997E-22
  in kB      -1.35199    -1.08270   -34.79639    -0.00000    -0.00000     0.65241
  largest force 101.2 meV/Å
point 12
DAV:  14    -0.953139918690E+03    0.34637E-06   -0.44651E-06  4120   0.251E-02
   1 F= -.95313992E+03 E0= -.95313992E+03  d E =-.302619E-16
  in kB      -1.13569    -1.80225   -35.82681    -0.00000    -0.00000     0.10464
  largest force 60.8 meV/Å
point 13
DAV:  13    -0.953139927616E+03   -0.13475E-05   -0.66854E-06  4944   0.225E-02
   1 F= -.95313993E+03 E0= -.95313993E+03  d E =-.553530E-17
  in kB      -1.17212    -1.82660   -35.85295     0.00000     0.00000     0.09983
  largest force 60.7 meV/Å
point 14
DAV:  12    -0.953149469551E+03   -0.63210E-06   -0.24587E-05  5440   0.528E-02
   1 F= -.95314947E+03 E0= -.95314947E+03  d E =-.417125E-17
  in kB      -0.55835    -0.65606   -34.17913     0.00000     0.00000    -0.55533
  largest force 81.7 meV/Å
point 15
DAV:  13    -0.953152825031E+03   -0.27694E-05   -0.93091E-06  4784   0.234E-02
   1 F= -.95315283E+03 E0= -.95315283E+03  d E =-.100748E-15
  in kB      -1.57118    -0.98620   -34.43530     0.00000     0.00000    -0.02034
  largest force 44.9 meV/Å
point 16
DAV:  11    -0.953153960891E+03   -0.11588E-05   -0.22499E-06  3624   0.112E-02
   1 F= -.95315396E+03 E0= -.95315396E+03  d E =-.444633E-13
  in kB      -1.47840    -1.36040   -34.91577     0.00000     0.00000    -0.15963
  largest force 19.6 meV/Å
```

The last point's cell, positions and forces are:

```
  volume of cell :     1315.06
      direct lattice vectors                 reciprocal lattice vectors
     0.000000000 -6.911174665  0.000000000     0.000000000 -0.144693203  0.000000000
   -12.820966781 -0.000000000  0.144293638    -0.078347852 -0.000000000 -0.031153221
     5.927825004  0.000000000-14.908004575    -0.000758324 -0.000000000 -0.067379588

 POSITION                                       TOTAL-FORCE (eV/Angst)
 -----------------------------------------------------------------------------------
    -11.02357     -4.09836     -2.39559        -0.002779     -0.002411      0.002771
      3.10739     -2.66703    -10.68429        -0.000187     -0.000071      0.007728
     -0.60087     -0.73061     -1.24324        -0.000171     -0.001246      0.002646
      2.63452     -0.66091     -8.76780         0.004786     -0.017225      0.003958
      2.69969     -4.95937     -8.72976         0.007521     -0.000052     -0.011459
      4.26203     -4.98664    -12.33892         0.005267      0.006385     -0.002837
     -9.52766     -4.11650     -5.99591        -0.004786     -0.017225     -0.003958
      4.13042     -0.64278    -12.36812         0.002779     -0.002411     -0.002771
     -6.29786     -1.45973    -13.50202         0.000697     -0.009916      0.000908
     -6.49053     -6.42063    -11.31314         0.005444     -0.000658     -0.004846
      0.78811     -4.88103     -5.17933        -0.000076      0.004898      0.002835
     -6.29227     -4.18620    -13.52047         0.000171     -0.001246     -0.002646
     -7.68125     -1.42544     -9.58438         0.000076      0.004898     -0.002835
     -0.59528     -4.91532     -1.26169        -0.000697     -0.009916     -0.000908
     -8.14920     -6.39397     -7.45117        -0.006063     -0.000426      0.007671
      4.40397     -2.83112    -14.32236        -0.001174      0.001138      0.005602
     -0.40261     -2.96504     -3.45057        -0.005444     -0.000658      0.004846
      0.86304     -0.73423     -5.10974         0.005152      0.000974     -0.009983
    -11.29711     -6.28671     -0.44135         0.001174      0.001138     -0.005602
    -11.15518     -1.53105     -2.42479        -0.005267      0.006385      0.002837
     -9.59283     -1.50378     -6.03395        -0.007521     -0.000052      0.011459
    -10.00053     -6.12262     -4.07942         0.000187     -0.000071     -0.007728
     -7.75618     -4.18982     -9.65397        -0.005152      0.000974      0.009983
      1.25606     -2.93839     -7.31255         0.006063     -0.000426     -0.007671
     -4.71619     -0.11403    -10.51598        -0.002248      0.001008      0.001417
     -6.47049     -0.14414     -6.51944         0.001194     -0.000466      0.002069
     -2.77788     -3.57374    -11.78598         0.002347      0.002269     -0.000435
     -4.45082     -3.44434     -7.89125         0.000731      0.000217      0.001604
     -0.75760     -6.37021    -10.95882        -0.002800     -0.003349      0.001982
     -0.42265     -3.59973     -8.24427        -0.001194     -0.000466     -0.002069
     -4.11526     -0.11815     -2.97773        -0.002347      0.002269      0.000435
     -7.57647     -0.37390      0.03171         0.004232     -0.003754     -0.009012
     -6.13555     -2.91462     -3.80489         0.002800     -0.003349     -0.001982
      0.68333     -3.82949    -14.79542        -0.004232     -0.003754      0.009012
     -2.44232     -6.89993     -6.87247        -0.000731      0.000217     -0.001604
     -2.17695     -3.56962     -4.24773         0.002248      0.001008     -0.001417
      0.94828     -4.66513    -12.05317         0.002627     -0.002867      0.006414
     -2.26169     -2.61268     -6.70716         0.000547      0.000802     -0.003637
      0.74369     -1.05577    -13.91802        -0.004047     -0.004620     -0.004068
     -3.92576     -2.72512     -2.51324        -0.001566      0.001998      0.000610
     -6.42331     -6.09545     -4.02970         0.000348      0.002885      0.000825
     -3.15483     -2.62151    -14.27104         0.003032      0.004032     -0.005248
     -4.75963     -2.70336    -10.38374        -0.001255      0.001376     -0.000422
     -4.63145     -6.06827     -8.05655        -0.000547      0.000802      0.003637
     -2.13351     -6.15895     -4.37997         0.001255      0.001376      0.000422
     -3.73831     -6.07710     -0.49267        -0.003032      0.004032      0.005248
     -0.43004     -6.19655     -8.37104         0.000882      0.001232     -0.000558
     -0.46983     -2.63986    -10.73401        -0.000348      0.002885     -0.000825
     -2.96738     -6.18071    -12.25047         0.001566      0.001998     -0.000610
     -6.46310     -2.74096     -6.39267        -0.000882      0.001232      0.000558
     -7.63683     -4.51136     -0.84569         0.004047     -0.004620      0.004068
     -7.84142     -1.20954     -2.71054        -0.002627     -0.002867     -0.006414
     -8.68250     -6.28996    -10.08630        -0.003530      0.005634      0.008515
     -7.74226     -2.79903    -11.86568         0.003276      0.004053     -0.010465
    -12.41795     -2.82289     -0.70642         0.005098      0.005553     -0.000449
      2.37504     -6.25262     -6.57526         0.005422      0.002607      0.018630
      0.84912     -6.25462     -2.89803        -0.003276      0.004053      0.010465
      1.78936     -2.83437     -4.67741         0.003530      0.005634     -0.008515
     -9.26818     -2.79703     -8.18845        -0.005422      0.002607     -0.018630
      5.52480     -6.27848    -14.05729        -0.005098      0.005553      0.000449
 -----------------------------------------------------------------------------------
    total drift:                                0.000001     -0.019652     -0.000004
```

The levels, in eV, are:

```
on the mesh  k = 0.0000 0.5000 0.0000  highest filled 3.3535  lowest empty 5.0717
on the mesh  k = 0.3333 0.0000 0.0000  highest filled 3.0906  lowest empty 4.7484
```

The gap is 4.7484 − 3.3535 = 1.3949 eV.

Step 3:

```
point 1
DAV:  13    -0.951351872573E+03    0.12571E-05   -0.16970E-06  3888   0.121E-02
   1 F= -.95135187E+03 E0= -.95135187E+03  d E =-.221192E-27
  in kB     -16.48425   -19.89580   -74.16504     0.00000     0.00000     4.51037
  largest force 330.1 meV/Å
point 2
DAV:  15    -0.951687083503E+03   -0.12115E-05   -0.34539E-06  4248   0.156E-02
   1 F= -.95168708E+03 E0= -.95168708E+03  d E =-.609423E-26
  in kB      -4.75472    -5.36090   -60.50249     0.00000     0.00000     1.95091
  largest force 136.1 meV/Å
point 3
DAV:  15    -0.951725520904E+03    0.19848E-05   -0.15211E-05  5712   0.348E-02
   1 F= -.95172552E+03 E0= -.95172552E+03  d E =-.556627E-27
  in kB       2.30530    -2.69988   -45.85080     0.00000     0.00000    -3.04030
  largest force 382.6 meV/Å
point 4
DAV:  16    -0.951576035648E+03    0.26956E-05   -0.44017E-06  4352   0.196E-02
   1 F= -.95157604E+03 E0= -.95157604E+03  d E =-.526296E-22
  in kB       1.88348     2.91364   -39.42568     0.00000     0.00000    -0.07446
  largest force 711.0 meV/Å
point 5
DAV:  15    -0.951805608219E+03   -0.12201E-05   -0.19686E-06  3872   0.149E-02
   1 F= -.95180561E+03 E0= -.95180561E+03  d E =-.643493E-25
  in kB      -0.37536    -1.84329   -47.30439     0.00000     0.00000    -1.54767
  largest force 129.9 meV/Å
point 6
DAV:  11    -0.951806630527E+03    0.92914E-07   -0.93079E-06  5256   0.183E-02
   1 F= -.95180663E+03 E0= -.95180663E+03  d E =-.164612E-20
  in kB      -1.43663    -0.65619   -47.61288     0.00000     0.00000    -0.03527
  largest force 221.7 meV/Å
point 7
DAV:  15    -0.951792131253E+03    0.21296E-06   -0.51845E-06  4448   0.238E-02
   1 F= -.95179213E+03 E0= -.95179213E+03  d E =-.441817E-19
  in kB      -0.46755     0.59546   -47.32556     0.00000     0.00000    -0.34454
  largest force 202.9 meV/Å
point 8
DAV:  12    -0.951806642131E+03   -0.26349E-05   -0.13266E-05  5664   0.164E-02
   1 F= -.95180664E+03 E0= -.95180664E+03  d E =-.206695E-27
  in kB      -1.51162    -0.72822   -47.66915     0.00000     0.00000    -0.05522
  largest force 215.9 meV/Å
point 9
DAV:  13    -0.951721502191E+03    0.29194E-05   -0.19925E-05  6056   0.365E-02
   1 F= -.95172150E+03 E0= -.95172150E+03  d E =-.291080E-28
  in kB      -0.01034    -2.09943   -44.97034     0.00000     0.00000    -2.27367
  largest force 568.8 meV/Å
point 10
DAV:  15    -0.951829855637E+03   -0.12796E-06   -0.21135E-06  3736   0.116E-02
   1 F= -.95182986E+03 E0= -.95182986E+03  d E =-.115875E-27
  in kB      -1.74727    -1.59491   -48.10311     0.00000     0.00000    -0.11855
  largest force 82.0 meV/Å
point 11
DAV:  11    -0.951828844807E+03   -0.19563E-06   -0.12946E-05  5856   0.292E-02
   1 F= -.95182884E+03 E0= -.95182884E+03  d E =-.200186E-24
  in kB      -1.42158    -2.27664   -46.94360     0.00000     0.00000    -0.69026
  largest force 172.8 meV/Å
point 12
DAV:  12    -0.951835179584E+03    0.19912E-05   -0.25734E-06  3872   0.184E-02
   1 F= -.95183518E+03 E0= -.95183518E+03  d E =-.141215E-25
  in kB      -1.25809    -1.10972   -47.65522     0.00000     0.00000    -0.35022
  largest force 32.1 meV/Å
point 13
DAV:  11    -0.951838335630E+03   -0.40425E-06   -0.93646E-06  4656   0.144E-02
   1 F= -.95183834E+03 E0= -.95183834E+03  d E =-.349672E-24
  in kB      -1.16938    -1.15584   -47.10282     0.00000     0.00000    -0.36401
  largest force 23.2 meV/Å
point 14
DAV:  11    -0.951842353059E+03    0.32072E-06   -0.16521E-05  5672   0.204E-02
   1 F= -.95184235E+03 E0= -.95184235E+03  d E =-.652845E-25
  in kB      -1.27254    -1.34297   -46.47132     0.00000     0.00000    -0.37564
  largest force 35.8 meV/Å
point 15
DAV:  11    -0.951848611951E+03    0.20137E-05   -0.13787E-05  5632   0.239E-02
   1 F= -.95184861E+03 E0= -.95184861E+03  d E =-.113059E-24
  in kB      -1.31789    -1.13240   -45.26395     0.00000     0.00000    -0.22389
  largest force 44.0 meV/Å
point 16
DAV:  13    -0.951860960404E+03    0.10963E-05   -0.41594E-06  4208   0.147E-02
   1 F= -.95186096E+03 E0= -.95186096E+03  d E =-.561527E-24
  in kB      -1.65064    -1.23847   -43.54831     0.00000     0.00000    -0.15598
  largest force 51.1 meV/Å
point 17
DAV:  18    -0.951876559251E+03    0.86475E-06   -0.57766E-06  4248   0.182E-02
   1 F= -.95187656E+03 E0= -.95187656E+03  d E =-.536754E-21
  in kB      -2.07026    -1.07657   -40.77163     0.00000     0.00000    -0.12112
  largest force 127.7 meV/Å
point 18
DAV:  14    -0.951876562886E+03    0.20632E-05   -0.92272E-06  4864   0.202E-02
   1 F= -.95187656E+03 E0= -.95187656E+03  d E =-.178253E-23
  in kB      -2.03155    -1.02805   -40.71956     0.00000     0.00000    -0.13538
  largest force 127.9 meV/Å
point 19
DAV:  15    -0.951893287622E+03    0.54986E-06   -0.13170E-05  5160   0.958E-02
   1 F= -.95189329E+03 E0= -.95189329E+03  d E =-.171378E-21
  in kB      -0.36505    -1.14606   -36.26606     0.00000     0.00000    -0.84458
  largest force 109.0 meV/Å
point 20
DAV:  14    -0.951897745964E+03    0.17311E-06   -0.11102E-05  4984   0.265E-02
   1 F= -.95189775E+03 E0= -.95189775E+03  d E =-.498464E-17
  in kB      -1.02640    -1.60230   -38.60341     0.00000     0.00000     0.01325
  largest force 95.4 meV/Å
```

The last point's cell, positions and forces are:

```
  volume of cell :     1323.57
      direct lattice vectors                 reciprocal lattice vectors
     0.000000000 -6.728647606 -0.000000000     0.000000000 -0.148618275  0.000000000
   -12.744945508 -0.000000000  0.141360406    -0.078794188  0.000000000 -0.029906790
     5.882853326  0.000000000-15.499311212    -0.000718637  0.000000000 -0.064791759

 POSITION                                       TOTAL-FORCE (eV/Angst)
 -----------------------------------------------------------------------------------
    -10.92376     -4.03490     -2.30207        -0.015541      0.034472      0.008413
      3.28220     -2.12132    -11.08652        -0.019692      0.090812      0.021623
     -0.68914     -0.79833     -1.29822        -0.005084      0.018131      0.001145
      2.63944     -0.62996     -8.99199        -0.005647     -0.004700      0.007577
      2.70098     -4.85008     -9.15755        -0.000120      0.002427      0.011338
      4.19829     -4.88797    -12.88257         0.001505      0.015644     -0.003690
     -9.50153     -3.99428     -6.36597         0.005647     -0.004700     -0.007577
      4.06167     -0.67057    -13.05588         0.015541      0.034472     -0.008413
     -6.28911     -1.41850    -14.04297         0.006319      0.003952     -0.013826
     -6.58038     -6.39286    -11.67492        -0.038690      0.007998      0.019605
      0.67998     -4.54946     -5.78682        -0.029309     -0.031281     -0.025098
     -6.17295     -4.16265    -14.05974         0.005084      0.018131     -0.001145
     -7.54208     -1.18514     -9.57113         0.029309     -0.031281      0.025098
     -0.57298     -4.78283     -1.31498        -0.006319      0.003952      0.013826
     -8.17742     -6.11792     -7.42896         0.052832     -0.011420     -0.002347
      4.44389     -2.93004    -14.87296        -0.015944     -0.006105     -0.003606
     -0.28171     -3.02854     -3.68303         0.038690      0.007998     -0.019605
      0.99355     -0.72346     -5.12583         0.018129     -0.045010     -0.014324
    -11.30598     -6.29436     -0.48499         0.015944     -0.006105      0.003606
    -11.06038     -1.52365     -2.47538        -0.001505      0.015644      0.003690
     -9.56307     -1.48576     -6.20040         0.000120      0.002427     -0.011338
    -10.14429     -5.48564     -4.27143         0.019692      0.090812     -0.021623
     -7.85565     -4.08778    -10.23213        -0.018129     -0.045010      0.014324
      1.31533     -2.75360     -7.92899        -0.052832     -0.011420      0.002347
     -4.78912     -0.07064    -10.81823         0.006393     -0.007049     -0.001331
     -6.49205     -0.08737     -6.70635        -0.017560      0.012151      0.004453
     -2.82680     -3.45041    -12.17823        -0.004120      0.012567     -0.003085
     -4.42718     -3.33577     -8.17462         0.011462      0.000926      0.003695
     -0.84279     -6.28618    -11.36570         0.001456      0.001707      0.008397
     -0.37004     -3.45170     -8.65160         0.017560      0.012151     -0.004453
     -4.03529     -0.08608     -3.17972         0.004120      0.012567      0.003085
     -7.48076     -0.46595     -0.17593         0.009320     -0.015310      0.034598
     -6.01930     -2.92186     -3.99225        -0.001456      0.001707     -0.008397
      0.61867     -3.83027    -15.18202        -0.009320     -0.015310     -0.034598
     -2.43492     -6.70009     -7.18333        -0.011462      0.000926     -0.003695
     -2.07297     -3.43496     -4.53972        -0.006393     -0.007049      0.001331
      0.91053     -4.58274    -12.49558         0.004851     -0.006655      0.022607
     -2.19806     -2.56870     -7.03762        -0.001213      0.004354     -0.006338
      0.76139     -1.06656    -14.60612        -0.005832      0.001827      0.001912
     -3.79574     -2.66870     -2.73479        -0.010676     -0.002206     -0.003589
     -6.36798     -5.88950     -4.16675        -0.003624     -0.001860     -0.008329
     -3.13327     -2.50431    -14.73580        -0.007684     -0.001745     -0.022872
     -4.79553     -2.66052    -10.70825         0.014896      0.005299     -0.024629
     -4.66403     -5.93302     -8.32033         0.001213      0.004354      0.006338
     -2.06657     -6.02485     -4.64970        -0.014896      0.005299      0.024629
     -3.72882     -5.86863     -0.62215         0.007684     -0.001745      0.022872
     -0.47047     -6.04053     -8.78288         0.007630      0.004042     -0.019970
     -0.49412     -2.52518    -11.19120         0.003624     -0.001860      0.008329
     -3.06635     -6.03303    -12.62316         0.010676     -0.002206      0.003589
     -6.39163     -2.67620     -6.57507        -0.007630      0.004042      0.019970
     -7.62348     -4.43088     -0.75183         0.005832      0.001827     -0.001912
     -7.77262     -1.21841     -2.86237        -0.004851     -0.006655     -0.022607
      3.95582     -6.26171    -10.74434        -0.005172     -0.072167     -0.042822
     -7.66529     -2.75732    -12.41501         0.015660     -0.007741     -0.002933
    -12.23466     -2.74425     -0.66080         0.038111     -0.037778     -0.001329
      2.26825     -6.10262     -6.86293        -0.049059      0.034718      0.046385
      0.80320     -6.12164     -2.94294        -0.015660     -0.007741      0.002933
    -10.81792     -2.89738     -4.61361         0.005172     -0.072167      0.042822
     -9.13034     -2.73829     -8.49502         0.049059      0.034718     -0.046385
      5.37257     -6.10858    -14.69715        -0.038111     -0.037778      0.001329
 -----------------------------------------------------------------------------------
    total drift:                                0.000000     -0.001298      0.000000
```

The levels, in eV, are:

```
on the mesh  k = 0.0000 0.0000 0.5000  highest filled 3.2978  lowest empty 4.8439
on the mesh  k = 0.3333 0.0000 0.0000  highest filled 2.9284  lowest empty 4.5302
```

The gap is 4.5302 − 3.2978 = 1.2324 eV.

The table follows the longest of each kind of bond that the unstrained crystal has, which are the contacts within 1.2 times an atom's nearest distance and under 1 Å longer than the sum of the covalent radii, or else under 1.1 times that sum, counting only a cation's distances to anions. Together, the steps are:

| strain (%) | stress (GPa) | energy (meV/atom) | volume (Å³/atom) | space group | gap on the mesh (eV) | longest Ce–F (Å) | longest Ce–Te (Å) | longest Zn–F (Å) | longest Zn–Te (Å) |
| --- | --- | --- | --- | --- | --- | --- | --- | --- | --- |
| 0.00 | 0.011 | 0.00 | 21.830 | P21 | 1.477 | 2.566 | 3.624 | 2.101 | 2.807 |
| 4.00 | 2.593 | 7.14 | 22.118 | P21 | 1.518 | 2.618 | 3.643 | 2.084 | 2.867 |
| 8.14 | 3.381 | 22.81 | 21.918 | P21 | 1.395 | 2.726 | 3.601 | 2.037 | 3.682 |
| 12.46 | 3.751 | 43.75 | 22.059 | P21 | 1.232 | 3.252 | 3.528 | 2.027 | 3.918 |

At step 3 the atoms were still moving when the relaxation stopped, with a force of 95 meV/Å, so that row is no relaxed state. In the relaxed steps the other five stresses stay within 0.022 GPa of the unstrained cell's. The first step's rise in stress over its strain is 64.6 GPa, where the elastic tensor, calculated separately, gives 68.6 for a very small one. The work of a step is the mean of stress times volume at its two ends, times its logarithmic strain, summed over the components. Up to step 2 that comes to 23.0 meV per atom, against a rise in energy of 22.8.

The stress was at its highest in the last relaxed step, and the next step did not settle, so that stress, 3.38 GPa at a strain of 8.1%, is only a lower bound on this path's strength. By the last relaxed step a new bond has formed, Zn–Te, from 3.83 Å at rest to 2.91, so the structure is rearranging and not only stretching. A contact that was no bond at rest counts as a new one once it comes from beyond 1.25 to within 1.15 times its atom's nearest distance at rest, or from beyond 1.5 to within 1.2, if it is then under 1 Å longer than the sum of the covalent radii.

### The shear on (0 0 1) along [0 −1 0]

In Cartesian axes the plane's normal is (0.00, 0.00, 1.00), and the side that it faces slides along (0.00, -1.00, 0.00). Each step adds a strain of 5.3% to the last cell.

Step 1:

```
point 1
DAV:  10    -0.954247190384E+03   -0.22753E-05   -0.21712E-05  6432   0.357E-02
   1 F= -.95424719E+03 E0= -.95424719E+03  d E =-.136569E-33
  in kB      -1.03747    -0.89351    -1.04060    -0.62144    12.45759    -0.14736
  largest force 76.9 meV/Å
point 2
DAV:  11    -0.954256801177E+03    0.67754E-06   -0.69049E-06  4536   0.251E-02
   1 F= -.95425680E+03 E0= -.95425680E+03  d E =-.621055E-22
  in kB      -1.53516    -1.32708    -1.22832     0.13790    11.99707    -0.11183
  largest force 34.5 meV/Å
point 3
DAV:  10    -0.954258150138E+03   -0.49471E-06   -0.48234E-06  3992   0.147E-02
   1 F= -.95425815E+03 E0= -.95425815E+03  d E =-.343386E-15
  in kB      -1.29975    -1.16039    -1.23827     0.07606    12.06038    -0.02624
  largest force 29.6 meV/Å
point 4
DAV:   9    -0.954258267504E+03   -0.21261E-05   -0.26450E-06  3672   0.179E-02
   1 F= -.95425827E+03 E0= -.95425827E+03  d E =-.827415E-14
  in kB      -1.40316    -1.18568    -1.29997     0.00882    12.07716    -0.05854
  largest force 12.3 meV/Å
point 5
DAV:   7    -0.954258411157E+03    0.20316E-05   -0.88853E-06  4304   0.264E-02
   1 F= -.95425841E+03 E0= -.95425841E+03  d E =-.731876E-14
  in kB      -1.29882    -1.12325    -1.16273     0.06375    12.03801    -0.05988
  largest force 5.2 meV/Å
```

The last point's cell, positions and forces are:

```
  volume of cell :     1310.61
      direct lattice vectors                 reciprocal lattice vectors
     0.134222205 -7.310040264 -0.000589331    -0.002542298 -0.136844245 -0.007283320
   -13.065650901  0.239324671  0.064060307    -0.076724647 -0.001406099 -0.033108570
     5.924580147  0.622065573-13.755834504    -0.000357194 -0.000000685 -0.072850299

 POSITION                                       TOTAL-FORCE (eV/Angst)
 -----------------------------------------------------------------------------------
    -11.34645     -3.95324     -2.38778         0.000960     -0.001068     -0.000456
      3.13330     -2.47923     -9.86683        -0.000041     -0.000792      0.000273
     -0.57351     -0.71149     -1.15153         0.000138     -0.000131     -0.001271
      2.82297     -0.35224     -8.12586        -0.000893     -0.001221      0.001153
      2.97389     -4.96048     -8.08549        -0.000478     -0.000754      0.001177
      4.45128     -4.83563    -11.23696        -0.001033      0.000417      0.000680
     -9.85056     -3.82818     -5.53571         0.000870     -0.000415     -0.000607
      4.28234     -0.18776    -11.29448        -0.000974     -0.002087      0.001078
     -6.53684     -0.77367    -12.51597        -0.000671      0.000553      0.000851
     -6.33929     -6.08651    -10.52026        -0.000710     -0.000962      0.001288
      0.84178     -5.06333     -4.84792         0.000415     -0.000264      0.000478
     -6.50935     -3.56497    -12.53285        -0.000302     -0.002008     -0.000670
     -7.80558     -0.94345     -8.81974        -0.000501      0.000451      0.000502
     -0.45869     -5.23292     -1.14139        -0.000330     -0.000143      0.000708
     -8.11138     -6.27737     -6.71649        -0.001965     -0.000637      0.001554
      4.33072     -2.44220    -13.26449        -0.002253     -0.001754      0.003756
     -0.59425     -2.97023     -3.15659         0.000462      0.000120     -0.000873
      0.76392     -0.51828     -4.83067         0.000318     -0.001518      0.000348
    -11.30291     -6.36970     -0.41302        -0.000542     -0.001067      0.001808
    -11.44629     -1.27951     -2.38217         0.000678     -0.000492      0.000630
     -9.93685     -1.11234     -5.54261        -0.000097     -0.000301      0.001018
    -10.06660     -6.08975     -3.77053         0.000160     -0.000357     -0.000719
     -7.80265     -3.70675     -8.84153        -0.000399     -0.001862      0.000964
      1.19770     -2.81756     -6.92555         0.000248      0.000283      0.000470
     -4.64638      0.36371     -9.88035         0.000138      0.000109      0.000537
     -6.49827      0.12643     -6.00402        -0.000113      0.000709     -0.000308
     -2.97573     -3.22133    -11.10003        -0.000258      0.000074      0.000272
     -4.62097     -3.19290     -7.23997         0.000207      0.000420     -0.000181
     -0.41580     -5.94258    -10.66863         0.000497      0.001505      0.000392
     -0.59888     -3.50517     -7.74930        -0.000104     -0.000293      0.000168
     -4.06385     -0.02615     -2.61040        -0.000097      0.000215      0.000378
     -1.69069     -0.00274    -13.50814        -0.000394      0.000458      0.000120
     -6.61725     -2.65125     -3.09805         0.000768      0.000230     -0.000073
     -5.43171     -4.24833     -0.24562        -0.000908     -0.004507     -0.000481
     -2.30181     -6.91527     -6.52389        -0.001179      0.000903     -0.000211
     -2.44890     -3.61354     -3.87786         0.000797     -0.000094      0.000123
      0.90823     -3.79243    -11.42136         0.001030      0.000169      0.000261
     -2.34557     -2.33089     -6.19261         0.000036     -0.000210      0.000126
      0.71872     -0.24724    -12.44447        -0.000288      0.000629     -0.000027
     -4.13225     -2.63031     -2.16121         0.000087     -0.000226     -0.000151
     -6.12433     -6.18535     -3.58353         0.000119      0.000085     -0.000295
     -3.35946     -2.07117    -13.44734         0.000446      0.000541     -0.000126
     -4.88706     -2.22538     -9.67146         0.000999      0.000452      0.000083
     -4.59803     -5.90506     -7.46940         0.000270      0.000523      0.000198
     -2.07993     -6.18184     -4.02582        -0.000082      0.000420     -0.000028
     -3.62501     -6.30636     -0.20950        -0.000085      0.000295     -0.000170
     -0.29463     -6.05937     -8.00804         0.000164      0.000732      0.000376
     -0.81255     -2.16479    -10.00297        -0.000146     -0.000217     -0.000158
     -2.90044     -5.81091    -11.58740         0.000060     -0.000139      0.000579
     -6.65672     -2.45767     -5.75731         0.000275      0.000572      0.000365
     -7.80840     -4.39336     -1.38552        -0.000415      0.000366     -0.000379
     -8.04300     -0.58495     -2.34676         0.000242      0.000493      0.000231
     -8.40517     -6.00968     -9.17357         0.002384      0.001787     -0.002514
     -7.93451     -2.25115    -10.98467        -0.002447      0.002182     -0.004027
      0.33251     -2.95900     -0.84760         0.002112      0.000989     -0.002502
      2.52143     -6.37124     -6.09464         0.002114      0.001292     -0.001640
      0.97319     -6.52136     -2.68918        -0.000584      0.000689     -0.001080
      1.48997     -2.80059     -4.47567        -0.001030      0.002115     -0.000762
     -9.46061     -2.39896     -7.56097        -0.000862      0.000303     -0.000491
     -7.29688     -5.83864    -12.81804         0.003186      0.002435     -0.002743
 -----------------------------------------------------------------------------------
    total drift:                                0.009140     -0.000082      0.011128
```

The levels, in eV, are:

```
on the mesh  k = 0.0000 0.5000 0.0000  highest filled 3.6721  lowest empty 5.3236
on the mesh  k = 0.3333 0.0000 0.0000  highest filled 3.1373  lowest empty 5.1279
```

The gap is 5.1279 − 3.6721 = 1.4558 eV.

Step 2:

```
point 1
DAV:  10    -0.953467687683E+03   -0.24395E-05   -0.25200E-05  6568   0.358E-02
   1 F= -.95346769E+03 E0= -.95346769E+03  d E =-.879382E-19
  in kB      -0.93639    -0.61060    -1.07738    -0.31089    23.60544    -0.25803
  largest force 82.7 meV/Å
point 2
DAV:  11    -0.953476524953E+03   -0.53784E-07   -0.10220E-05  5072   0.326E-02
   1 F= -.95347652E+03 E0= -.95347652E+03  d E =-.183125E-14
  in kB      -1.38902    -1.25815    -1.22866     0.19338    23.49022    -0.13503
  largest force 38.8 meV/Å
point 3
DAV:   8    -0.953477911629E+03    0.70371E-06   -0.71398E-06  4832   0.310E-02
   1 F= -.95347791E+03 E0= -.95347791E+03  d E =-.137162E-13
  in kB      -1.94417    -1.79721    -1.96837     0.10035    23.45132    -0.02807
  largest force 17.4 meV/Å
point 4
DAV:  12    -0.953477501821E+03    0.28714E-05   -0.17385E-06  3536   0.117E-02
   1 F= -.95347750E+03 E0= -.95347750E+03  d E =-.374539E-13
  in kB      -0.94794    -0.68621    -0.85871     0.07392    23.45434    -0.03247
  largest force 25.1 meV/Å
point 5
DAV:  11    -0.953478306712E+03   -0.56141E-06   -0.20339E-06  3496   0.123E-02
   1 F= -.95347831E+03 E0= -.95347831E+03  d E =-.387270E-13
  in kB      -1.05291    -0.85201    -0.89492     0.09096    23.46106    -0.09711
  largest force 9.7 meV/Å
point 6
DAV:   6    -0.953478284483E+03    0.10174E-05   -0.58402E-06  4736   0.198E-02
   1 F= -.95347828E+03 E0= -.95347828E+03  d E =-.108168E-12
  in kB      -1.42029    -1.29963    -1.40214     0.10171    23.44111    -0.03702
  largest force 13.3 meV/Å
point 7
DAV:   7    -0.953478314734E+03   -0.14649E-05   -0.27708E-06  3784   0.152E-02
   1 F= -.95347831E+03 E0= -.95347831E+03  d E =-.131074E-12
  in kB      -1.31875    -1.07149    -1.17049     0.12002    23.42561    -0.06276
  largest force 7.5 meV/Å
```

The last point's cell, positions and forces are:

```
  volume of cell :     1311.72
      direct lattice vectors                 reciprocal lattice vectors
     0.275372666 -7.306481724 -0.001394976    -0.005222931 -0.137058842 -0.014573828
   -13.094113726  0.490135951  0.083175327    -0.076689593 -0.002883985 -0.033287639
     5.929410869  1.238003393-13.767708015    -0.000462778 -0.000003536 -0.072833356

 POSITION                                       TOTAL-FORCE (eV/Angst)
 -----------------------------------------------------------------------------------
    -11.31700     -3.58309     -2.37940        -0.000273     -0.001829      0.000284
      3.22537     -2.14278     -9.84205         0.002560      0.000663     -0.006988
     -0.58123     -0.69745     -1.13629         0.001459     -0.001301     -0.002508
      2.85241     -0.03994     -8.12340         0.000070      0.000583     -0.001187
      3.11215     -4.64921     -8.05606        -0.000789      0.000736     -0.002255
      4.58380     -4.38004    -11.21194         0.000421     -0.000065     -0.000186
     -9.78016     -3.31724     -5.50223        -0.001662     -0.001954     -0.000010
      4.30526      0.26833    -11.28190         0.000741      0.001329     -0.000595
     -6.51240      0.04763    -12.49857         0.001043     -0.002446      0.000927
     -6.21231     -5.38023    -10.49029         0.000550      0.001715      0.001336
      0.96587     -4.87784     -4.85592         0.001023     -0.000304     -0.002093
     -6.46625     -2.73885    -12.53151         0.002557      0.000474      0.001786
     -7.77242     -0.29447     -8.79156         0.000055      0.000422     -0.000100
     -0.35602     -5.21992     -1.12733         0.000200     -0.002203     -0.000663
     -7.98711     -5.75068     -6.67020        -0.001196      0.001812      0.000838
      4.38803     -1.88568    -13.26675        -0.000002     -0.001989      0.000427
     -0.52518     -2.79206     -3.17202         0.001076     -0.000399      0.000542
      0.77776     -0.34168     -4.82860        -0.000444     -0.001069      0.000173
    -11.20811     -6.06440     -0.39152         0.002788     -0.001146     -0.004400
    -11.44158     -0.90264     -2.32891         0.001733     -0.000535     -0.001454
     -9.90667     -0.59062     -5.49746        -0.000665      0.000882     -0.001695
     -9.96856     -5.65514     -3.73283         0.001146     -0.000990     -0.003420
     -7.72431     -3.05879     -8.80926        -0.000243      0.004869      0.000376
      1.28525     -2.48929     -6.91066        -0.000480     -0.000054     -0.000480
     -4.67033      0.97646     -9.89164        -0.000344      0.001489      0.000472
     -6.53005      0.57510     -6.01471        -0.000385      0.000133     -0.000547
     -2.90523     -2.53733    -11.11300        -0.001272     -0.001160     -0.000689
     -4.55943     -2.68864     -7.26972        -0.000333     -0.000610     -0.000401
     -0.32890     -5.30636    -10.70287         0.001191      0.001858      0.001656
     -0.54704     -3.03490     -7.78487         0.000783     -0.000186      0.000535
     -4.05893      0.20727     -2.61650         0.000651     -0.001356      0.000810
     -1.73619      0.75184    -13.53295        -0.000925     -0.000405     -0.000414
     -6.60228     -2.36748     -3.12168        -0.001526     -0.000413     -0.001065
     -5.38638     -4.07275     -0.26827         0.000837     -0.002101      0.000108
     -2.17183     -6.48426     -6.56085         0.001547      0.000195      0.000395
     -2.39791     -3.31752     -3.92884        -0.000982     -0.000283      0.000537
      0.94438     -3.11658    -11.46993        -0.001137     -0.000164      0.000028
     -2.28274     -1.91930     -6.18812        -0.000436      0.000195      0.000202
      0.69018      0.45111    -12.52620        -0.001854      0.001282     -0.001175
     -4.10952     -2.41157     -2.20232        -0.000972      0.000470     -0.001268
     -6.00239     -5.91612     -3.52509         0.000126      0.000638     -0.000280
     -3.33719     -1.33900    -13.43595        -0.000173      0.000603      0.000291
     -4.84573     -1.62785     -9.67273        -0.000195      0.000531      0.000319
     -4.48628     -5.40728     -7.44053         0.000283      0.000263      0.000263
     -1.96519     -5.88032     -4.03048        -0.000453      0.000225     -0.000045
     -3.50746     -6.15243     -0.18049        -0.001326      0.000549     -0.000271
     -0.17779     -5.57593     -8.04858         0.000294      0.000887      0.000496
     -0.74707     -1.55166     -9.95261        -0.000294     -0.000513     -0.000456
     -2.82141     -5.12558    -11.59587         0.000056      0.000147      0.000522
     -6.60304     -2.02574     -5.77571        -0.000019      0.000317      0.000437
     -7.74869     -4.17268     -1.43053         0.000660     -0.000261      0.000839
     -8.08547     -0.35238     -2.36458         0.001202     -0.000197      0.002798
     -8.26356     -5.36198     -9.13063        -0.001817     -0.002007     -0.000023
     -7.89914     -1.52488    -10.96776        -0.002465     -0.000594      0.002626
      0.37083     -2.93143     -0.84904        -0.000689      0.001474     -0.000357
      2.66281     -6.11991     -6.08585         0.000710      0.000958      0.003037
      1.09610     -6.41380     -2.68475        -0.001286      0.000283      0.003892
      1.56930     -2.60625     -4.46692        -0.000497      0.000068      0.000657
     -9.40964     -1.82337     -7.52536         0.001469     -0.000733      0.003931
     -7.17061     -5.02971    -12.78723        -0.002096      0.001214      0.003487
 -----------------------------------------------------------------------------------
    total drift:                               -0.020817     -0.023742     -0.008719
```

The levels, in eV, are:

```
on the mesh  k = 0.0000 0.5000 0.0000  highest filled 3.6757  lowest empty 5.3058
on the mesh  k = 0.3333 0.0000 0.0000  highest filled 3.2147  lowest empty 5.0793
```

The gap is 5.0793 − 3.6757 = 1.4036 eV.

Step 3:

```
point 1
DAV:  10    -0.952000474276E+03    0.15382E-06   -0.18877E-05  5968   0.287E-02
   1 F= -.95200047E+03 E0= -.95200047E+03  d E =-.522619E-22
  in kB       0.11729     1.41978     3.11200    -5.94944    44.20199    -2.16966
  largest force 483.9 meV/Å
point 2
DAV:  13    -0.952190104475E+03   -0.47751E-06   -0.10073E-05  4784   0.267E-02
   1 F= -.95219010E+03 E0= -.95219010E+03  d E =-.331078E-18
  in kB      -1.16183    -0.59022    -1.84115    -1.88451    35.97482    -0.71959
  largest force 111.2 meV/Å
point 3
DAV:  13    -0.952223124499E+03   -0.16019E-05   -0.14122E-05  4856   0.462E-02
   1 F= -.95222312E+03 E0= -.95222312E+03  d E =-.319694E-18
  in kB      -1.25307    -1.93872    -1.13825     0.01328    34.00141    -0.38889
  largest force 74.5 meV/Å
point 4
DAV:  12    -0.952228113669E+03   -0.16261E-05   -0.16524E-05  6208   0.302E-02
   1 F= -.95222811E+03 E0= -.95222811E+03  d E =-.171801E-15
  in kB      -1.21412    -0.65362    -0.97866     0.21510    33.19176    -0.16086
  largest force 55.2 meV/Å
point 5
DAV:  10    -0.952230038909E+03   -0.98691E-06   -0.52656E-06  3936   0.160E-02
   1 F= -.95223004E+03 E0= -.95223004E+03  d E =-.877822E-14
  in kB      -1.20803    -0.89847    -1.14633     0.09615    33.28275    -0.40498
  largest force 23.0 meV/Å
point 6
DAV:  10    -0.952230676686E+03   -0.11720E-05   -0.54703E-06  3848   0.199E-02
   1 F= -.95223068E+03 E0= -.95223068E+03  d E =-.707151E-13
  in kB      -1.43700    -1.28200    -1.27241     0.07320    33.27420    -0.51969
  largest force 26.4 meV/Å
point 7
DAV:   7    -0.952231144153E+03    0.23820E-05   -0.21092E-05  5288   0.382E-02
   1 F= -.95223114E+03 E0= -.95223114E+03  d E =-.131906E-12
  in kB      -1.32149    -1.12559    -1.17117     0.12540    33.21946    -0.35923
  largest force 11.2 meV/Å
point 8
DAV:  10    -0.952230711623E+03   -0.14266E-05   -0.24386E-05  6080   0.426E-02
   1 F= -.95223071E+03 E0= -.95223071E+03  d E =-.462088E-12
  in kB      -1.36830    -1.19388    -1.29360     0.15006    33.02452    -0.30108
  largest force 23.5 meV/Å
point 9
DAV:  10    -0.952231122896E+03   -0.11233E-05   -0.23663E-05  6464   0.301E-02
   1 F= -.95223112E+03 E0= -.95223112E+03  d E =-.229808E-14
  in kB      -1.10582    -0.90459    -0.94310     0.12292    33.21571    -0.36620
  largest force 11.2 meV/Å
point 10
DAV:   9    -0.952231694331E+03   -0.11476E-05   -0.53270E-06  4096   0.407E-02
   1 F= -.95223169E+03 E0= -.95223169E+03  d E =-.722328E-13
  in kB      -1.70002    -1.54533    -1.65279     0.09757    33.04184     0.00741
  largest force 10.1 meV/Å
point 11
DAV:  10    -0.952234515769E+03    0.65005E-06   -0.38120E-06  3888   0.159E-02
   1 F= -.95223452E+03 E0= -.95223452E+03  d E =-.689881E-13
  in kB      -1.64099    -1.48516    -1.62786     0.05118    32.77226     0.45293
  largest force 45.0 meV/Å
point 12
DAV:  10    -0.952251391237E+03    0.29147E-05   -0.68011E-06  4560   0.228E-02
   1 F= -.95225139E+03 E0= -.95225139E+03  d E =-.335531E-13
  in kB      -1.28290    -1.26053    -1.41099    -0.16590    32.36373     0.58738
  largest force 150.7 meV/Å
point 13
DAV:   8    -0.952286802613E+03   -0.19058E-05   -0.27787E-05  6104   0.102E-01
   1 F= -.95228680E+03 E0= -.95228680E+03  d E =-.443910E-13
  in kB      -0.58576    -0.29880    -0.72860    -0.21725    31.85212     0.56971
  largest force 212.8 meV/Å
point 14
DAV:  11    -0.952328087533E+03   -0.54613E-07   -0.36288E-06  4232   0.353E-02
   1 F= -.95232809E+03 E0= -.95232809E+03  d E =-.114311E-13
  in kB      -1.33839    -0.96561    -1.52743    -0.29838    31.42927     0.60060
  largest force 167.4 meV/Å
point 15
DAV:  11    -0.952368811303E+03   -0.21386E-05   -0.59536E-06  4448   0.398E-02
   1 F= -.95236881E+03 E0= -.95236881E+03  d E =-.762719E-16
  in kB      -1.95142    -1.91374    -2.35566     0.04764    30.67154     0.69672
  largest force 68.8 meV/Å
point 16
DAV:  13    -0.952341944434E+03    0.10780E-05   -0.56914E-06  3960   0.223E-02
   1 F= -.95234194E+03 E0= -.95234194E+03  d E =-.289641E-14
  in kB      -0.76664     0.41325    -0.44852     0.04880    30.82852    -0.41393
  largest force 494.0 meV/Å
point 17
DAV:  14    -0.952379621278E+03   -0.78083E-06   -0.20425E-06  3584   0.113E-02
   1 F= -.95237962E+03 E0= -.95237962E+03  d E =-.264317E-14
  in kB      -1.81089    -1.72726    -2.03168     0.05889    30.41250     0.14549
  largest force 100.5 meV/Å
point 18
DAV:  12    -0.952384005380E+03   -0.85228E-06   -0.14825E-05  5504   0.181E-02
   1 F= -.95238401E+03 E0= -.95238401E+03  d E =-.327580E-15
  in kB      -1.61554    -1.17498    -1.14525     0.12608    30.07201    -0.13608
  largest force 71.8 meV/Å
point 19
DAV:  10    -0.952384541131E+03    0.13816E-05   -0.13440E-05  5336   0.378E-02
   1 F= -.95238454E+03 E0= -.95238454E+03  d E =-.203780E-15
  in kB      -0.91487    -1.16110    -1.08206     0.05429    29.92505    -0.13486
  largest force 75.5 meV/Å
point 20
DAV:  11    -0.952383999500E+03   -0.24710E-05   -0.21518E-06  3680   0.138E-02
   1 F= -.95238400E+03 E0= -.95238400E+03  d E =-.368675E-15
  in kB      -1.62497    -1.18248    -1.16254     0.12351    30.07208    -0.12360
  largest force 72.0 meV/Å
```

The last point's cell, positions and forces are:

```
  volume of cell :     1314.93
      direct lattice vectors                 reciprocal lattice vectors
     0.459074299 -7.331668463 -0.002023741    -0.008673502 -0.136931644 -0.021921198
   -13.145382819  0.819135627  0.084435193    -0.076585952 -0.004786194 -0.033530118
     5.899343006  1.825171873-13.735186737    -0.000469524 -0.000009247 -0.073008600

 POSITION                                       TOTAL-FORCE (eV/Angst)
 -----------------------------------------------------------------------------------
    -11.34844     -3.20532     -2.39015        -0.007234     -0.008165      0.004614
      3.26569     -1.93818     -9.76955         0.005285     -0.006387     -0.000191
     -0.57012     -0.74035     -1.11665        -0.003769     -0.003471     -0.012966
      2.90003      0.21426     -8.06954         0.000200      0.005238     -0.002211
      3.29192     -4.42417     -7.97189         0.002012     -0.002650      0.001483
      4.73697     -4.03124    -11.10857        -0.008600     -0.007318      0.004991
     -9.68964     -2.78206     -5.44123         0.002123     -0.000862      0.007367
      4.29941      0.63967    -11.17278        -0.001609      0.002016     -0.009852
     -6.57147      0.85477    -12.45697         0.000177     -0.007017     -0.002280
     -6.07968     -4.68646    -10.43051         0.000646      0.000190      0.005770
      1.11486     -4.74366     -4.90620        -0.001688     -0.005640     -0.000587
     -6.50297     -1.92332    -12.50329        -0.001136     -0.000814      0.001398
     -7.78475      0.35165     -8.74872         0.008536     -0.015024      0.004895
     -0.26433     -5.28873     -1.11597        -0.002186      0.000334     -0.003458
     -7.83602     -5.19735     -6.56396         0.001013      0.004068      0.000522
      4.38628     -1.41324    -13.21943        -0.001059     -0.001166     -0.013413
     -0.45542     -2.61349     -3.20400         0.005371      0.004089      0.002244
      0.80455     -0.21453     -4.80309        -0.001206      0.001817      0.001234
    -11.11434     -5.72570     -0.36926        -0.000747      0.003231     -0.028501
    -11.44801     -0.50377     -2.27550         0.001633     -0.007918     -0.007084
     -9.89188     -0.03920     -5.43386        -0.000434     -0.009243      0.006982
     -9.88124     -5.18676     -3.66759        -0.010274      0.000715      0.010358
     -7.65089     -2.39564     -8.74696         0.003048      0.012278      0.007616
      1.39073     -2.23541     -6.87092         0.005132      0.003695      0.004722
     -4.72526      1.63623     -9.85967        -0.004308      0.003649     -0.003727
     -6.54963      1.14815     -5.92099        -0.011677     -0.018783      0.013859
     -2.78973     -1.74126    -11.09491         0.011704      0.011924     -0.001397
     -4.49149     -2.11254     -7.28626         0.002632      0.010579      0.004452
     -0.33560     -4.58389    -10.72353        -0.001289     -0.003644      0.014422
     -0.43945     -2.61168     -7.85902        -0.004141     -0.003292     -0.010755
     -4.08235      0.51213     -2.60845         0.014651      0.004788      0.033121
     -1.93979      1.61938    -13.51137        -0.000457     -0.001785     -0.010432
     -6.65941     -1.97560     -3.16959         0.000490     -0.001941     -0.019458
     -5.49939     -3.11496     -0.19777         0.004564     -0.035921     -0.010053
     -2.02992     -6.03045     -6.61565         0.006127     -0.002302     -0.008540
     -2.30354     -3.01946     -4.05309        -0.017838      0.002552     -0.012251
      1.12815     -2.60328    -11.76348         0.005400     -0.035685     -0.036194
     -2.16151     -1.49610     -6.24130        -0.003971     -0.003626      0.000121
      0.51131      1.05964    -12.57516         0.009823      0.065583      0.028058
     -4.10748     -2.13597     -2.38331        -0.001016      0.000530     -0.001012
     -5.83443     -5.52377     -3.37506         0.005179      0.005965     -0.006612
     -3.44349     -0.53389    -13.38391         0.007197      0.003385      0.002096
     -4.80570     -0.98069     -9.66749        -0.000444     -0.000823      0.010616
     -4.37327     -4.84773     -7.38789         0.006191      0.003409     -0.003957
     -1.83027     -5.58303     -4.05240         0.002443     -0.003193      0.007907
     -3.19449     -6.28899     -0.06985         0.013780      0.000742      0.013958
     -0.04768     -5.15667     -8.13889        -0.000817      0.001740     -0.001168
     -0.49662     -1.06672     -9.99149        -0.017632      0.020402      0.012401
     -2.80667     -4.35701    -11.58990        -0.002681     -0.007080     -0.006190
     -6.54066     -1.47048     -5.78545        -0.006615      0.007108     -0.009945
     -7.72166     -3.79799     -1.44160        -0.006510     -0.004353     -0.002781
     -8.14968      0.01815     -2.37254         0.003604     -0.002908      0.003032
     -8.08453     -4.72120     -9.03063        -0.013866      0.003507     -0.006371
     -7.94018     -0.81246    -10.92179         0.014132      0.001016      0.013126
      0.37207     -2.97212     -0.85470         0.006679      0.001815      0.006621
      2.86051     -5.94119     -6.03153        -0.008584      0.003543     -0.015888
      1.23232     -6.39721     -2.65413         0.010554      0.003150      0.015578
      1.66491     -2.47089     -4.44148         0.001380      0.009829      0.003047
     -9.36916     -1.23683     -7.46720         0.014069     -0.003104     -0.004223
     -7.07179     -4.25716    -12.70809        -0.033988      0.001224      0.004885
 -----------------------------------------------------------------------------------
    total drift:                                0.004980      0.015923     -0.018657
```

The levels, in eV, are:

```
on the mesh  k = 0.0000 0.5000 0.0000  highest filled 3.6430  lowest empty 5.2457
on the mesh  k = 0.3333 0.5000 0.5000  highest filled 3.1982  lowest empty 5.0732
```

The gap is 5.0732 − 3.6430 = 1.4302 eV.

The table follows the longest of each kind of bond that the unstrained crystal has, which are the contacts within 1.2 times an atom's nearest distance and under 1 Å longer than the sum of the covalent radii, or else under 1.1 times that sum, counting only a cation's distances to anions. Together, the steps are:

| strain (%) | stress (GPa) | energy (meV/atom) | volume (Å³/atom) | space group | gap on the mesh (eV) | longest Ce–F (Å) | longest Ce–Te (Å) | longest Zn–F (Å) | longest Zn–Te (Å) |
| --- | --- | --- | --- | --- | --- | --- | --- | --- | --- |
| 0.00 | 0.000 | 0.00 | 21.830 | P21 | 1.477 | 2.566 | 3.624 | 2.101 | 2.807 |
| 5.33 | 1.204 | 4.41 | 21.843 | P1 | 1.456 | 2.608 | 3.656 | 2.118 | 2.824 |
| 10.66 | 2.343 | 17.41 | 21.862 | P1 | 1.404 | 2.663 | 3.713 | 2.136 | 2.851 |
| 16.04 | 3.007 | 35.65 | 21.916 | P1 | 1.430 | 2.796 | 3.676 | 2.152 | 3.925 |

At step 3 the atoms were still moving when the relaxation stopped, with a force of 72 meV/Å, so that row is no relaxed state. In the relaxed steps the other five stresses stay within 0.007 GPa of the unstrained cell's. The first step's rise in stress over its strain is 22.6 GPa, where the elastic tensor, calculated separately, gives 22.7 for a very small one. The work of a step is the mean of stress times volume at its two ends, times its logarithmic strain, summed over the components. Up to step 2 that comes to 17.3 meV per atom, against a rise in energy of 17.4.

The stress was at its highest in the last relaxed step, and the next step did not settle, so that stress, 2.34 GPa at a strain of 10.7%, is only a lower bound on this path's strength.

### All the loads

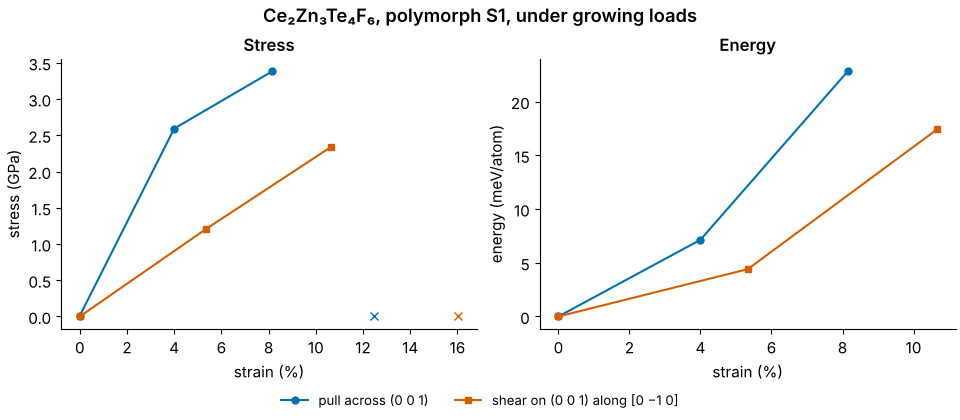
The stress (left) and the energy (right) of polymorph S1 along each load, with the other strains and the atoms relaxed at every step. A curve that ends without a peak gives only a lower bound on its strength. A cross at zero stress marks the strain of a further step, which isn't drawn since its atoms didn't settle.

The 4f shell of Ce is in the core here, and was in the valence in the polymorph's first relaxation, and this cell is 0.7% larger in volume than that one. No error bar covers that change, and any gap of these cells has no 4f levels, so it isn't comparable with that relaxation's. In the pull across (0 0 1), the atoms were still moving when the last step stopped, with a force of 95 meV/Å. By then one Zn–Te contact had come from 3.83 Å at rest to a bond's 2.83, so the structure may have been changing into another. In the shear on (0 0 1) along [0 −1 0], the atoms were still moving when the last step stopped, with a force of 72 meV/Å. By then one Zn–Te contact had come from 3.83 Å at rest to a bond's 2.72, so the structure may have been changing into another. These strengths are for a perfect crystal at 0 K, with its symmetry kept, and along these loads alone. The weakest direction may be another, and vibrations and flaws would lower them all. Their ranges come from the steps' size alone, and leave out the k-mesh and the functional's error.

## Vibrations at the zone centre, in DFT: polymorph S1 of Ce2Zn3Te4F6

### The relaxed cell

A calculation with spin can converge on a state that isn't the lowest. With a U, here 3.59 eV on Ce, several fillings of a partly filled shell can each be self-consistent too. So a single point in r²SCAN+rVV10+U came before the relaxation, on a coarse k-mesh and with scf.lower_state_search set to standard. At that setting our DFT code can try other magnetic orders of the same cell and keep a lower one. It doesn't always try any, and no setting proves that a state is the lowest.

That run ended at an energy of -223980.4083 eV, with a net moment of 0.00 μB in its cell. The magnetic atoms kept the relative signs that they started with. The relaxed cell has a net moment of 0.00 μB, with opposed moments (4 Ce up, 4 Ce down). The table has each atom that was given a starting moment or ended either run with at least 0.3 μB. These moments needn't add up to the cell's.

| Atom | Start (μB) | After the single point (μB) | Relaxed (μB) |
|---|---:|---:|---:|
| Ce1 | 0.94 | 0.95 | 0.95 |
| Ce2 | -0.94 | -0.94 | -0.94 |
| Ce3 | 0.94 | 0.94 | 0.94 |
| Ce4 | -0.94 | -0.93 | -0.93 |
| Ce5 | 0.94 | 0.94 | 0.94 |
| Ce6 | -0.94 | -0.95 | -0.95 |
| Ce7 | 0.94 | 0.93 | 0.93 |
| Ce8 | -0.94 | -0.94 | -0.94 |

Frequencies are curvatures of the energy at its minimum, and a low one moves a lot with a small error in the structure. So the cell and the atoms were relaxed again with the settings that give the forces: r²SCAN+rVV10 with a Hubbard U of 3.59 eV on Ce in our DFT code, with projector-augmented waves up to 500 eV and a mesh of 4×3×2 k-points through Γ. All the runs here are without spin–orbit coupling. Our DFT code's steps follow, between which the energy can also shift slightly as the basis follows the cell. The aim was forces under 0.004 eV/Å and stresses under 0.01 GPa.

| Step | Energy above the lowest (meV/atom) | Largest force component (eV/Å) | Pressure (GPa) |
| --- | --- | --- | --- |
| 1 | 0.745 | 0.0667 | -0.313 |
| 2 | 0.168 | 0.0557 | -0.013 |
| 3 | 0.021 | 0.0178 | 0.002 |
| 4 | 0.005 | 0.0110 | -0.002 |
| 5 | 0.005 | 0.0123 | 0.002 |
| 6 | 0.001 | 0.0063 | -0.001 |
| 7 | 0.000 | 0.0013 | 0.000 |
| 8 | 0.105 | 0.0014 | 0.002 |

The volume went from 21.942 to 21.677 Å³ per atom. The total energy at rest is -3733.0076 eV per atom, which compares only with runs of the same build and settings and the same U. The space group is P1 and the point group 1. The gap on this mesh is 1.52 eV. The primitive cell that it returned, averaged over that symmetry, has these vectors, as rows in Å. They fix the Cartesian axes x, y and z of every tensor below:

```
 7.2942   0.0004  -0.0009
-0.0001  13.0455  -0.0592
-0.0027  -5.8683  13.6947
```

| Atom | Fractional coordinates in the primitive cell | Moment (μB) |
| --- | --- | --- |
| F1 | 0.58849 0.95407 0.17838 | 0.00 |
| F2 | 0.39583 0.09219 0.71947 | 0.00 |
| F3 | 0.09875 0.08105 0.08414 | 0.00 |
| F4 | 0.09153 0.05389 0.59232 | 0.00 |
| F5 | 0.72314 0.04891 0.58996 | 0.00 |
| F6 | 0.72762 0.03924 0.81977 | 0.00 |
| F7 | 0.59258 0.94642 0.40875 | 0.00 |
| F8 | 0.09109 0.04457 0.82164 | 0.00 |
| F9 | 0.21998 0.91842 0.91576 | 0.00 |
| F10 | 0.92656 0.84406 0.76959 | 0.00 |
| F11 | 0.71807 0.10364 0.35355 | 0.00 |
| F12 | 0.59996 0.91955 0.91634 | 0.00 |
| F13 | 0.21779 0.89631 0.64711 | 0.00 |
| F14 | 0.71900 0.08051 0.08429 | 0.00 |
| F15 | 0.93197 0.85523 0.49450 | 0.00 |
| F16 | 0.40760 0.11019 0.96552 | 0.00 |
| F17 | 0.42962 0.15541 0.23058 | 0.00 |
| F18 | 0.09555 0.10098 0.35204 | 0.00 |
| F19 | 0.91016 0.88951 0.03470 | 0.00 |
| F20 | 0.22510 0.96139 0.18043 | 0.00 |
| F21 | 0.22446 0.95011 0.40936 | 0.00 |
| F22 | 0.89230 0.90735 0.28073 | 0.00 |
| F23 | 0.59536 0.89824 0.64781 | 0.00 |
| F24 | 0.42770 0.14470 0.50570 | 0.00 |
| Zn1 | 0.03366 0.68056 0.71975 | 0.00 |
| Zn2 | 0.04344 0.69377 0.43787 | 0.00 |
| Zn3 | 0.53192 0.60170 0.80915 | 0.00 |
| Zn4 | 0.50219 0.59855 0.52680 | 0.00 |
| Zn5 | 0.89764 0.38910 0.77434 | 0.00 |
| Zn6 | 0.54207 0.30543 0.56232 | 0.00 |
| Zn7 | 0.03217 0.39816 0.19117 | 0.00 |
| Zn8 | 0.10260 0.57035 0.98141 | 0.00 |
| Zn9 | 0.39792 0.61066 0.22585 | 0.00 |
| Zn10 | 0.60278 0.42964 0.01896 | 0.00 |
| Zn11 | 0.00198 0.40098 0.47357 | 0.00 |
| Zn12 | 0.53419 0.31950 0.28064 | 0.00 |
| Te1 | 0.60733 0.31103 0.83010 | 0.00 |
| Te2 | 0.37358 0.39074 0.45285 | 0.00 |
| Te3 | 0.12716 0.35054 0.90019 | 0.00 |
| Te4 | 0.38734 0.38922 0.15631 | 0.00 |
| Te5 | 0.87990 0.59892 0.26775 | 0.00 |
| Te6 | 0.38105 0.70586 0.98236 | 0.00 |
| Te7 | 0.38559 0.70053 0.70677 | 0.00 |
| Te8 | 0.87379 0.60891 0.54733 | 0.00 |
| Te9 | 0.88596 0.29923 0.29346 | 0.00 |
| Te10 | 0.88115 0.29398 0.01795 | 0.00 |
| Te11 | 0.89304 0.29387 0.58047 | 0.00 |
| Te12 | 0.37944 0.40097 0.73262 | 0.00 |
| Te13 | 0.88717 0.61052 0.84392 | 0.00 |
| Te14 | 0.39418 0.70565 0.41971 | 0.00 |
| Te15 | 0.62730 0.64940 0.10014 | 0.00 |
| Te16 | 0.10752 0.68905 0.17036 | 0.00 |
| Ce1 | 0.90939 0.95784 0.67246 | 0.95 |
| Ce2 | 0.40781 0.97839 0.80471 | -0.94 |
| Ce3 | 0.40880 0.00810 0.06270 | 0.94 |
| Ce4 | 0.90739 0.01684 0.44378 | -0.93 |
| Ce5 | 0.90645 0.02121 0.19555 | 0.94 |
| Ce6 | 0.40971 0.04168 0.32764 | -0.95 |
| Ce7 | 0.40662 0.98264 0.55640 | 0.93 |
| Ce8 | 0.90999 0.99176 0.93760 | -0.94 |

The spins are collinear and not all parallel, with 0.0 μB in the cell: opposed moments (4 Ce up, 4 Ce down); started from the lowest order of the magnetic calculations.

The U is the same as in the magnetic calculations, where it is calculated by linear response. A U belongs to its program's projectors, so this one is our DFT code's alone.

The tensors are averaged over the crystal's symmetry without its spins, which this order may break slightly.

### Displaced cells and force constants

Each atom that symmetry doesn't relate to an earlier one was moved by 0.015 Å, in as many directions as its site's symmetry needs, and in both senses unless symmetry turns one into the other. That takes 360 cells, where there would be 360 without symmetry. Our DFT code returned these energies in eV (at zero smearing) and forces along x, y and z in eV/Å, with the shifts in Å:

```
at rest; energy -223980.456833
F1 -0.00025 -0.00051 0.00035
F2 -0.00016 0.00007 -0.00012
F3 -0.00011 -0.00054 -0.00052
F4 -0.00100 0.00007 0.00022
F5 0.00001 0.00027 -0.00074
F6 0.00117 0.00037 -0.00087
F7 -0.00070 -0.00078 0.00038
F8 0.00096 -0.00016 -0.00021
F9 0.00053 -0.00049 -0.00053
F10 -0.00026 -0.00074 -0.00033
F11 0.00010 -0.00006 -0.00013
F12 0.00020 0.00050 -0.00029
F13 0.00003 -0.00026 0.00036
F14 0.00037 0.00053 -0.00016
F15 0.00050 -0.00016 0.00014
F16 -0.00019 0.00004 -0.00001
F17 0.00028 0.00006 0.00015
F18 0.00003 -0.00011 0.00040
F19 0.00008 0.00001 -0.00033
F20 0.00090 -0.00007 0.00015
F21 0.00029 0.00015 0.00063
F22 0.00009 0.00021 0.00039
F23 -0.00024 0.00000 -0.00031
F24 0.00001 0.00033 0.00030
Zn1 -0.00048 0.00006 0.00003
Zn2 -0.00011 -0.00031 -0.00013
Zn3 -0.00016 0.00028 -0.00003
Zn4 -0.00015 -0.00002 -0.00017
Zn5 -0.00008 -0.00022 -0.00030
Zn6 -0.00065 -0.00014 -0.00019
Zn7 0.00007 -0.00011 0.00008
Zn8 0.00004 -0.00010 0.00047
Zn9 -0.00023 0.00007 0.00013
Zn10 0.00010 -0.00030 0.00033
Zn11 0.00012 0.00031 -0.00020
Zn12 -0.00005 -0.00012 -0.00015
Te1 0.00016 0.00058 -0.00016
Te2 0.00010 -0.00005 0.00025
Te3 0.00024 0.00000 0.00051
Te4 0.00015 -0.00020 0.00023
Te5 0.00005 0.00006 0.00064
Te6 -0.00017 0.00029 0.00002
Te7 0.00017 0.00028 0.00032
Te8 0.00008 0.00002 0.00003
Te9 -0.00043 -0.00065 -0.00031
Te10 0.00033 -0.00052 -0.00035
Te11 -0.00037 -0.00080 0.00002
Te12 0.00047 0.00022 -0.00074
Te13 0.00003 0.00057 -0.00034
Te14 -0.00037 0.00013 0.00026
Te15 0.00059 0.00058 -0.00013
Te16 -0.00003 0.00013 0.00023
Ce1 0.00044 0.00021 -0.00011
Ce2 -0.00114 -0.00069 -0.00010
Ce3 -0.00081 0.00005 0.00002
Ce4 -0.00029 0.00059 0.00002
Ce5 -0.00006 0.00088 0.00029
Ce6 -0.00010 0.00002 -0.00054
Ce7 0.00046 -0.00030 -0.00073
Ce8 -0.00054 0.00051 0.00187

F1 moved by 0.01500 0.00000 0.00000; energy -223980.456104
F1 -0.09719 0.00460 0.00076
F2 -0.00018 -0.00009 -0.00015
F3 0.00601 0.00142 -0.00416
F4 -0.00041 -0.00002 0.00042
F5 -0.00058 0.00017 -0.00055
F6 0.00058 0.00049 -0.00115
F7 -0.00346 0.00049 -0.00068
F8 0.00157 -0.00008 -0.00042
F9 0.00340 -0.00012 0.00170
F10 -0.00016 -0.00076 -0.00064
F11 -0.00471 0.00160 0.00952
F12 -0.00225 0.00065 0.00073
F13 0.00028 -0.00019 0.00039
F14 -0.00301 0.00804 -0.00683
F15 0.00059 -0.00036 0.00037
F16 -0.00092 -0.00421 0.00390
F17 0.00076 -0.01169 -0.00282
F18 0.00720 -0.00079 0.00434
F19 0.00445 0.00129 -0.00933
F20 0.03487 -0.00498 -0.00027
F21 0.00315 0.00222 -0.00084
F22 0.00618 -0.00594 0.00988
F23 -0.00051 0.00007 -0.00028
F24 -0.00136 -0.00043 -0.00487
Zn1 -0.00074 0.00012 -0.00002
Zn2 -0.00033 -0.00031 -0.00014
Zn3 0.00031 0.00046 -0.00046
Zn4 0.00013 0.00009 -0.00015
Zn5 -0.00007 -0.00010 -0.00047
Zn6 0.00015 0.00091 0.00012
Zn7 -0.00025 -0.00043 0.00053
Zn8 -0.00058 -0.00020 0.00073
Zn9 -0.00036 0.00001 -0.00011
Zn10 0.00011 -0.00014 0.00050
Zn11 -0.00034 0.00039 -0.00083
Zn12 0.00189 0.00202 0.00058
Te1 0.00029 0.00047 -0.00008
Te2 -0.00011 -0.00049 0.00013
Te3 0.00013 0.00005 0.00065
Te4 -0.00005 -0.00053 0.00033
Te5 0.00012 0.00038 0.00041
Te6 0.00047 0.00177 0.00117
Te7 0.00016 0.00031 0.00037
Te8 0.00015 0.00020 0.00028
Te9 -0.00088 0.00118 0.00066
Te10 0.00033 -0.00038 -0.00042
Te11 -0.00044 -0.00074 0.00029
Te12 0.00037 0.00034 -0.00067
Te13 0.00003 0.00046 -0.00019
Te14 -0.00037 0.00013 0.00034
Te15 0.00150 0.00012 0.00015
Te16 -0.00039 0.00028 0.00050
Ce1 0.00040 0.00007 -0.00012
Ce2 -0.00087 -0.00059 -0.00210
Ce3 0.01447 -0.00270 0.00145
Ce4 -0.00183 0.00129 -0.00627
Ce5 0.01707 0.01106 0.00260
Ce6 0.01653 -0.00268 -0.00658
Ce7 0.00061 -0.00158 0.00050
Ce8 -0.00205 -0.00260 0.00730

F1 moved by -0.01500 0.00000 0.00000; energy -223980.456119
F1 0.09540 -0.00754 -0.00081
F2 -0.00016 0.00023 -0.00002
F3 -0.00616 -0.00246 0.00297
F4 -0.00159 0.00019 0.00003
F5 0.00061 0.00039 -0.00094
F6 0.00172 0.00022 -0.00058
F7 0.00204 -0.00207 0.00141
F8 0.00039 -0.00029 0.00002
F9 -0.00231 -0.00093 -0.00270
F10 -0.00037 -0.00069 -0.00004
F11 0.00472 -0.00170 -0.00980
F12 0.00265 0.00027 -0.00128
F13 -0.00020 -0.00030 0.00031
F14 0.00362 -0.00697 0.00648
F15 0.00040 0.00005 -0.00009
F16 0.00053 0.00430 -0.00398
F17 -0.00009 0.01175 0.00311
F18 -0.00701 0.00052 -0.00345
F19 -0.00426 -0.00140 0.00835
F20 -0.03392 0.00482 0.00051
F21 -0.00256 -0.00195 0.00211
F22 -0.00592 0.00617 -0.00888
F23 0.00003 -0.00009 -0.00036
F24 0.00138 0.00107 0.00549
Zn1 -0.00021 -0.00001 0.00007
Zn2 0.00011 -0.00034 -0.00012
Zn3 -0.00062 0.00010 0.00039
Zn4 -0.00043 -0.00015 -0.00020
Zn5 -0.00009 -0.00033 -0.00012
Zn6 -0.00144 -0.00118 -0.00049
Zn7 0.00037 0.00020 -0.00036
Zn8 0.00064 0.00000 0.00022
Zn9 -0.00012 0.00011 0.00037
Zn10 0.00009 -0.00046 0.00017
Zn11 0.00057 0.00023 0.00043
Zn12 -0.00196 -0.00222 -0.00086
Te1 0.00003 0.00070 -0.00023
Te2 0.00031 0.00039 0.00038
Te3 0.00034 -0.00005 0.00036
Te4 0.00035 0.00013 0.00013
Te5 -0.00003 -0.00025 0.00086
Te6 -0.00081 -0.00116 -0.00115
Te7 0.00017 0.00025 0.00029
Te8 0.00001 -0.00016 -0.00021
Te9 0.00003 -0.00244 -0.00127
Te10 0.00033 -0.00067 -0.00028
Te11 -0.00031 -0.00086 -0.00025
Te12 0.00056 0.00010 -0.00081
Te13 0.00003 0.00067 -0.00048
Te14 -0.00038 0.00013 0.00019
Te15 -0.00030 0.00103 -0.00040
Te16 0.00033 0.00000 -0.00004
Ce1 0.00046 0.00030 -0.00009
Ce2 -0.00143 -0.00054 0.00186
Ce3 -0.01673 0.00337 -0.00219
Ce4 0.00132 -0.00012 0.00631
Ce5 -0.01402 -0.00802 -0.00145
Ce6 -0.01749 0.00301 0.00668
Ce7 0.00028 0.00096 -0.00204
Ce8 0.00096 0.00369 -0.00351

F1 moved by 0.00000 0.01500 -0.00007; energy -223980.456347
F1 0.00594 -0.06452 0.00260
F2 -0.00008 0.00070 -0.00077
F3 -0.00249 0.00027 -0.00040
F4 -0.00097 0.00023 -0.00011
F5 -0.00008 0.00044 -0.00119
F6 0.00134 0.00081 -0.00160
F7 -0.00063 -0.00105 -0.00146
F8 0.00083 0.00032 -0.00092
F9 -0.00122 -0.00147 -0.00373
F10 -0.00020 -0.00114 -0.00117
F11 0.00134 -0.00186 0.00546
F12 0.00093 -0.00001 -0.00238
F13 0.00007 -0.00016 -0.00014
F14 0.00782 0.01051 -0.00918
F15 0.00046 -0.00004 -0.00024
F16 0.00014 0.00334 -0.00341
F17 -0.00830 0.01575 0.00824
F18 0.00106 -0.00070 0.00181
F19 -0.00059 -0.00236 -0.00021
F20 0.00455 -0.00510 0.00188
F21 -0.00002 -0.00057 0.00046
F22 -0.00516 -0.00104 -0.00255
F23 -0.00022 0.00009 -0.00083
F24 -0.00010 0.00021 -0.00005
Zn1 -0.00048 0.00064 0.00006
Zn2 -0.00016 -0.00042 0.00021
Zn3 0.00010 0.00047 -0.00076
Zn4 -0.00014 -0.00056 -0.00005
Zn5 0.00002 -0.00027 -0.00047
Zn6 -0.00054 0.00020 -0.00045
Zn7 0.00005 -0.00081 0.00014
Zn8 -0.00040 -0.00046 0.00022
Zn9 -0.00062 -0.00109 0.00051
Zn10 -0.00007 -0.00246 0.00007
Zn11 0.00018 0.00036 -0.00078
Zn12 -0.00095 -0.00387 -0.00147
Te1 0.00001 0.00084 0.00048
Te2 0.00009 0.00018 0.00058
Te3 0.00013 0.00021 0.00081
Te4 0.00036 0.00099 -0.00017
Te5 -0.00001 0.00032 0.00066
Te6 -0.00007 0.00119 0.00030
Te7 0.00013 0.00014 0.00041
Te8 0.00009 0.00018 0.00008
Te9 -0.00007 -0.00005 -0.00008
Te10 0.00023 -0.00004 -0.00024
Te11 -0.00039 -0.00093 0.00019
Te12 0.00043 0.00042 -0.00067
Te13 0.00011 0.00044 -0.00017
Te14 -0.00042 0.00034 0.00017
Te15 0.00116 0.00204 0.00073
Te16 -0.00003 0.00018 0.00020
Ce1 0.00045 -0.00037 0.00133
Ce2 -0.00127 -0.00138 0.00377
Ce3 -0.00838 0.01803 -0.00952
Ce4 0.00047 0.00239 0.00238
Ce5 0.01382 0.01789 -0.00176
Ce6 -0.00672 0.01218 0.00676
Ce7 0.00001 -0.00063 0.00079
Ce8 -0.00161 0.00107 0.00566

F1 moved by 0.00000 -0.01500 0.00007; energy -223980.456365
F1 -0.00625 0.06284 -0.00097
F2 -0.00024 -0.00056 0.00062
F3 0.00221 -0.00135 -0.00065
F4 -0.00103 -0.00007 0.00055
F5 0.00011 0.00009 -0.00031
F6 0.00098 -0.00011 -0.00014
F7 -0.00079 -0.00052 0.00224
F8 0.00112 -0.00069 0.00051
F9 0.00224 0.00042 0.00270
F10 -0.00033 -0.00033 0.00050
F11 -0.00121 0.00169 -0.00581
F12 -0.00052 0.00095 0.00181
F13 0.00000 -0.00035 0.00087
F14 -0.00688 -0.00911 0.00854
F15 0.00053 -0.00026 0.00051
F16 -0.00054 -0.00328 0.00333
F17 0.00855 -0.01523 -0.00770
F18 -0.00098 0.00044 -0.00108
F19 0.00070 0.00230 -0.00048
F20 -0.00263 0.00496 -0.00161
F21 0.00062 0.00085 0.00082
F22 0.00536 0.00160 0.00326
F23 -0.00026 -0.00014 0.00021
F24 0.00009 0.00038 0.00059
Zn1 -0.00048 -0.00053 0.00000
Zn2 -0.00005 -0.00022 -0.00048
Zn3 -0.00041 0.00009 0.00070
Zn4 -0.00016 0.00052 -0.00029
Zn5 -0.00018 -0.00017 -0.00011
Zn6 -0.00076 -0.00045 0.00010
Zn7 0.00009 0.00060 0.00002
Zn8 0.00048 0.00027 0.00072
Zn9 0.00016 0.00123 -0.00026
Zn10 0.00028 0.00190 0.00061
Zn11 0.00006 0.00027 0.00039
Zn12 0.00082 0.00361 0.00116
Te1 0.00031 0.00031 -0.00082
Te2 0.00010 -0.00029 -0.00007
Te3 0.00033 -0.00022 0.00021
Te4 -0.00006 -0.00140 0.00064
Te5 0.00010 -0.00020 0.00063
Te6 -0.00026 -0.00059 -0.00026
Te7 0.00020 0.00043 0.00024
Te8 0.00006 -0.00015 -0.00001
Te9 -0.00075 -0.00128 -0.00056
Te10 0.00043 -0.00103 -0.00048
Te11 -0.00035 -0.00068 -0.00017
Te12 0.00050 0.00002 -0.00082
Te13 -0.00006 0.00069 -0.00050
Te14 -0.00034 -0.00007 0.00038
Te15 0.00003 -0.00094 -0.00101
Te16 -0.00002 0.00010 0.00026
Ce1 0.00042 0.00079 -0.00152
Ce2 -0.00105 0.00023 -0.00398
Ce3 0.00620 -0.01768 0.00874
Ce4 -0.00102 -0.00121 -0.00214
Ce5 -0.01347 -0.01637 0.00272
Ce6 0.00657 -0.01225 -0.00795
Ce7 0.00089 0.00011 -0.00244
Ce8 0.00049 0.00005 -0.00193

F1 moved by 0.00000 -0.00591 0.01379; energy -223980.456278
F1 -0.00112 0.02486 -0.07048
F2 -0.00018 -0.00101 0.00240
F3 0.00540 -0.00124 -0.00332
F4 -0.00118 -0.00059 0.00201
F5 0.00032 -0.00043 0.00123
F6 0.00076 -0.00055 0.00087
F7 0.00084 -0.00392 0.00541
F8 0.00127 -0.00104 0.00149
F9 0.00302 0.00025 0.00460
F10 -0.00039 -0.00036 0.00149
F11 0.00963 0.00640 0.01092
F12 -0.00109 0.00016 0.00394
F13 -0.00006 -0.00093 0.00168
F14 -0.00872 -0.01193 0.00534
F15 0.00069 -0.00170 0.00097
F16 -0.00096 -0.00631 0.00667
F17 0.00153 0.00178 -0.00992
F18 -0.00756 0.00169 -0.00184
F19 -0.00404 -0.00022 -0.00006
F20 -0.00065 0.00341 -0.00964
F21 -0.00208 -0.00382 0.00376
F22 0.00674 -0.00061 0.00142
F23 -0.00020 -0.00069 0.00107
F24 0.00163 0.00193 0.00812
Zn1 -0.00049 -0.00048 -0.00066
Zn2 0.00004 0.00047 0.00024
Zn3 -0.00012 0.00008 -0.00060
Zn4 -0.00035 -0.00025 -0.00112
Zn5 -0.00009 -0.00042 -0.00137
Zn6 -0.00103 -0.00254 -0.00207
Zn7 -0.00010 -0.00006 0.00064
Zn8 -0.00127 -0.00064 0.00129
Zn9 -0.00022 0.00055 0.00064
Zn10 -0.00015 0.00022 0.00025
Zn11 0.00038 -0.00018 0.00021
Zn12 -0.00003 -0.00012 0.00075
Te1 0.00022 0.00057 -0.00017
Te2 0.00017 0.00067 0.00054
Te3 0.00070 0.00012 -0.00015
Te4 0.00020 -0.00035 -0.00005
Te5 -0.00013 0.00016 -0.00018
Te6 0.00126 0.00275 0.00116
Te7 0.00017 0.00071 0.00087
Te8 0.00004 0.00011 0.00018
Te9 -0.00048 -0.00080 -0.00071
Te10 0.00042 -0.00081 -0.00028
Te11 -0.00036 -0.00011 0.00093
Te12 0.00025 0.00048 0.00018
Te13 0.00021 0.00089 0.00001
Te14 -0.00045 -0.00010 0.00010
Te15 0.00136 -0.00074 0.00063
Te16 -0.00022 0.00043 0.00039
Ce1 0.00036 0.00204 -0.00434
Ce2 -0.00118 0.00148 -0.00804
Ce3 0.00225 -0.00953 0.01683
Ce4 -0.00286 0.00288 -0.00699
Ce5 -0.00069 -0.00741 0.02176
Ce6 -0.00389 -0.00181 0.02339
Ce7 0.00105 0.00361 -0.00794
Ce8 0.00139 0.00300 -0.00443

F1 moved by 0.00000 0.00591 -0.01379; energy -223980.456262
F1 0.00232 -0.02784 0.07069
F2 -0.00015 0.00103 -0.00248
F3 -0.00584 0.00013 0.00236
F4 -0.00082 0.00081 -0.00156
F5 -0.00027 0.00103 -0.00271
F6 0.00152 0.00122 -0.00258
F7 -0.00221 0.00227 -0.00456
F8 0.00070 0.00065 -0.00184
F9 -0.00199 -0.00137 -0.00564
F10 -0.00014 -0.00103 -0.00216
F11 -0.00930 -0.00634 -0.01116
F12 0.00153 0.00076 -0.00452
F13 0.00010 0.00043 -0.00098
F14 0.00969 0.01334 -0.00575
F15 0.00030 0.00141 -0.00071
F16 0.00059 0.00656 -0.00685
F17 -0.00088 -0.00192 0.01020
F18 0.00749 -0.00196 0.00243
F19 0.00422 0.00004 -0.00062
F20 0.00247 -0.00365 0.00975
F21 0.00258 0.00397 -0.00238
F22 -0.00649 0.00112 -0.00079
F23 -0.00022 0.00066 -0.00172
F24 -0.00160 -0.00132 -0.00750
Zn1 -0.00045 0.00058 0.00071
Zn2 -0.00025 -0.00110 -0.00050
Zn3 -0.00019 0.00049 0.00052
Zn4 0.00005 0.00021 0.00078
Zn5 -0.00007 -0.00001 0.00079
Zn6 -0.00027 0.00226 0.00170
Zn7 0.00023 -0.00016 -0.00048
Zn8 0.00134 0.00044 -0.00035
Zn9 -0.00024 -0.00042 -0.00037
Zn10 0.00036 -0.00083 0.00041
Zn11 -0.00013 0.00079 -0.00058
Zn12 -0.00008 -0.00008 -0.00104
Te1 0.00011 0.00059 -0.00014
Te2 0.00002 -0.00077 -0.00004
Te3 -0.00023 -0.00013 0.00117
Te4 0.00009 -0.00006 0.00051
Te5 0.00022 -0.00004 0.00147
Te6 -0.00162 -0.00216 -0.00114
Te7 0.00018 -0.00016 -0.00022
Te8 0.00012 -0.00008 -0.00011
Te9 -0.00032 -0.00054 0.00006
Te10 0.00023 -0.00027 -0.00042
Te11 -0.00039 -0.00149 -0.00091
Te12 0.00068 -0.00004 -0.00167
Te13 -0.00016 0.00025 -0.00068
Te14 -0.00030 0.00036 0.00044
Te15 -0.00018 0.00190 -0.00089
Te16 0.00020 -0.00016 0.00006
Ce1 0.00037 -0.00186 0.00423
Ce2 -0.00105 -0.00235 0.00781
Ce3 -0.00505 0.01066 -0.01802
Ce4 0.00231 -0.00181 0.00719
Ce5 0.00102 0.00931 -0.02060
Ce6 0.00256 0.00261 -0.02267
Ce7 -0.00016 -0.00416 0.00617
Ce8 -0.00260 -0.00173 0.00795

F2 moved by 0.01500 0.00000 0.00000; energy -223980.456583
F1 -0.00029 -0.00047 0.00036
F2 -0.03316 -0.00243 -0.00305
F3 -0.00011 -0.00056 -0.00056
F4 0.00640 -0.00004 0.00855
F5 0.00537 0.00011 -0.00552
F6 0.00492 -0.00218 0.00142
F7 -0.00137 -0.00120 0.00130
F8 0.00675 0.00484 -0.00485
F9 -0.00045 -0.00077 0.00025
F10 0.00023 -0.00024 -0.00037
F11 0.00018 -0.00024 -0.00009
F12 -0.00039 0.00094 -0.00102
F13 0.00433 0.01010 0.00532
F14 0.00042 0.00046 -0.00027
F15 0.00109 0.00014 0.00054
F16 -0.00050 0.00016 -0.00025
F17 0.00027 -0.00001 0.00014
F18 0.00002 -0.00013 0.00039
F19 -0.00003 0.00016 -0.00049
F20 0.00093 -0.00009 0.00012
F21 -0.00076 0.00063 -0.00006
F22 0.00004 0.00020 0.00063
F23 0.00469 -0.00897 -0.00456
F24 -0.00038 0.00023 0.00030
Zn1 -0.00046 -0.00027 0.00016
Zn2 -0.00015 -0.00058 -0.00046
Zn3 -0.00008 0.00022 0.00007
Zn4 -0.00014 0.00005 -0.00013
Zn5 -0.00109 -0.00010 0.00016
Zn6 -0.00064 -0.00024 -0.00004
Zn7 0.00010 -0.00011 0.00001
Zn8 -0.00002 0.00050 0.00050
Zn9 -0.00011 0.00012 0.00001
Zn10 0.00013 0.00047 -0.00089
Zn11 0.00017 0.00029 -0.00018
Zn12 -0.00010 -0.00004 -0.00015
Te1 0.00364 0.00638 0.00499
Te2 0.00015 -0.00005 0.00023
Te3 0.00036 -0.00055 0.00057
Te4 0.00021 -0.00025 0.00030
Te5 0.00003 0.00008 0.00073
Te6 -0.00014 0.00011 -0.00003
Te7 0.00035 0.00033 0.00022
Te8 0.00011 0.00004 0.00006
Te9 -0.00042 -0.00066 -0.00032
Te10 0.00043 -0.00084 -0.00036
Te11 -0.00030 -0.00074 -0.00009
Te12 0.00081 0.00022 -0.00079
Te13 0.00020 0.00079 -0.00038
Te14 -0.00020 0.00003 0.00030
Te15 0.00062 0.00096 0.00051
Te16 -0.00011 -0.00003 0.00007
Ce1 -0.01390 -0.00098 -0.00073
Ce2 0.00779 -0.00558 0.00174
Ce3 -0.00094 -0.00007 0.00013
Ce4 -0.00234 0.00087 -0.00092
Ce5 -0.00002 0.00109 0.00046
Ce6 -0.00018 0.00012 -0.00065
Ce7 0.01009 -0.00208 -0.00593
Ce8 -0.00206 -0.00012 0.00264

F2 moved by -0.01500 0.00000 0.00000; energy -223980.456587
F1 -0.00026 -0.00056 0.00033
F2 0.03306 0.00207 0.00258
F3 -0.00013 -0.00055 -0.00050
F4 -0.00858 0.00019 -0.00839
F5 -0.00526 0.00042 0.00386
F6 -0.00254 0.00280 -0.00308
F7 -0.00007 -0.00041 -0.00051
F8 -0.00494 -0.00535 0.00459
F9 0.00155 -0.00023 -0.00130
F10 -0.00075 -0.00126 -0.00031
F11 0.00000 0.00011 -0.00020
F12 0.00075 0.00005 0.00040
F13 -0.00419 -0.01077 -0.00470
F14 0.00032 0.00060 -0.00006
F15 -0.00009 -0.00048 -0.00027
F16 0.00012 -0.00011 0.00016
F17 0.00029 0.00011 0.00017
F18 0.00003 -0.00012 0.00035
F19 0.00016 -0.00020 -0.00028
F20 0.00088 -0.00008 0.00012
F21 0.00138 -0.00035 0.00133
F22 0.00013 0.00023 0.00013
F23 -0.00522 0.00881 0.00384
F24 0.00038 0.00039 0.00029
Zn1 -0.00051 0.00039 -0.00010
Zn2 -0.00008 -0.00004 0.00020
Zn3 -0.00022 0.00033 -0.00013
Zn4 -0.00015 -0.00010 -0.00021
Zn5 0.00094 -0.00034 -0.00074
Zn6 -0.00065 -0.00004 -0.00033
Zn7 0.00003 -0.00010 0.00015
Zn8 0.00009 -0.00070 0.00045
Zn9 -0.00035 0.00002 0.00024
Zn10 0.00008 -0.00105 0.00155
Zn11 0.00006 0.00033 -0.00021
Zn12 -0.00001 -0.00020 -0.00015
Te1 -0.00335 -0.00515 -0.00524
Te2 0.00005 -0.00004 0.00028
Te3 0.00011 0.00055 0.00045
Te4 0.00009 -0.00015 0.00016
Te5 0.00007 0.00004 0.00056
Te6 -0.00020 0.00048 0.00007
Te7 -0.00001 0.00026 0.00044
Te8 0.00005 -0.00001 0.00001
Te9 -0.00042 -0.00065 -0.00031
Te10 0.00023 -0.00021 -0.00035
Te11 -0.00046 -0.00085 0.00014
Te12 0.00013 0.00022 -0.00069
Te13 -0.00015 0.00034 -0.00029
Te14 -0.00054 0.00025 0.00025
Te15 0.00057 0.00019 -0.00076
Te16 0.00007 0.00030 0.00039
Ce1 0.01482 0.00153 0.00055
Ce2 -0.01016 0.00498 -0.00221
Ce3 -0.00070 0.00012 -0.00009
Ce4 0.00177 0.00037 0.00100
Ce5 0.00001 0.00081 0.00042
Ce6 -0.00002 0.00000 -0.00045
Ce7 -0.00922 0.00168 0.00530
Ce8 0.00098 0.00118 0.00112

F2 moved by 0.00000 0.01500 -0.00007; energy -223980.456018
F1 -0.00038 0.00007 -0.00046
F2 -0.00250 -0.10811 -0.00988
F3 0.00035 -0.00080 -0.00180
F4 -0.00452 -0.00315 -0.00202
F5 0.00239 -0.00230 -0.00178
F6 -0.00414 -0.00106 -0.00157
F7 -0.00158 -0.00130 0.00108
F8 0.00709 -0.00149 -0.00162
F9 0.00508 0.00316 -0.00563
F10 -0.00050 0.00101 0.00013
F11 0.00007 -0.00007 -0.00066
F12 -0.00449 0.00399 -0.00578
F13 0.01046 0.00945 0.00983
F14 -0.00010 0.00022 -0.00149
F15 0.00040 -0.00069 0.00139
F16 -0.00016 -0.00174 -0.00726
F17 0.00014 -0.00028 -0.00072
F18 0.00005 -0.00010 -0.00011
F19 0.00007 0.00102 -0.00158
F20 0.00101 0.00045 -0.00069
F21 0.00117 -0.00021 0.00109
F22 0.00006 0.00054 -0.00008
F23 -0.00955 0.00725 0.00825
F24 0.00019 0.00063 -0.00198
Zn1 -0.00130 -0.00157 0.00035
Zn2 -0.00013 -0.00062 -0.00089
Zn3 0.00003 -0.00202 0.00019
Zn4 -0.00008 -0.00019 -0.00146
Zn5 -0.00142 -0.00105 0.00071
Zn6 -0.00103 -0.00158 0.00071
Zn7 0.00004 -0.00022 -0.00026
Zn8 -0.00014 -0.00113 0.00012
Zn9 -0.00018 0.00017 -0.00029
Zn10 0.00017 0.00058 -0.00203
Zn11 0.00013 -0.00071 -0.00006
Zn12 -0.00004 0.00048 -0.00005
Te1 0.00515 0.00627 0.00486
Te2 0.00007 0.00051 0.00044
Te3 0.00131 0.00065 0.00015
Te4 0.00012 -0.00042 0.00046
Te5 0.00006 0.00011 0.00075
Te6 -0.00006 0.00071 0.00046
Te7 0.00012 0.00333 0.00179
Te8 0.00017 0.00058 0.00039
Te9 -0.00041 -0.00065 -0.00027
Te10 0.00053 -0.00107 0.00000
Te11 -0.00021 -0.00043 -0.00028
Te12 0.00123 -0.00049 0.00024
Te13 0.00060 0.00220 -0.00082
Te14 -0.00041 -0.00075 0.00012
Te15 0.00074 0.00131 0.00085
Te16 0.00013 0.00027 0.00064
Ce1 0.00085 0.00627 -0.00456
Ce2 -0.00378 0.06317 -0.02687
Ce3 -0.00086 -0.00247 0.00661
Ce4 0.00003 0.00149 0.00182
Ce5 -0.00007 0.00028 0.00265
Ce6 -0.00005 0.00001 0.00141
Ce7 -0.00153 0.02013 0.02983
Ce8 -0.00042 0.00034 0.00565

F2 moved by 0.00000 -0.01500 0.00007; energy -223980.455998
F1 -0.00017 -0.00108 0.00115
F2 0.00187 0.11223 0.00730
F3 -0.00066 -0.00031 0.00075
F4 0.00267 0.00333 0.00252
F5 -0.00247 0.00284 0.00032
F6 0.00644 0.00175 -0.00021
F7 0.00006 -0.00030 -0.00020
F8 -0.00514 0.00112 0.00122
F9 -0.00413 -0.00436 0.00479
F10 -0.00003 -0.00240 -0.00084
F11 0.00006 -0.00005 0.00037
F12 0.00502 -0.00318 0.00538
F13 -0.01070 -0.01016 -0.00945
F14 0.00088 0.00084 0.00118
F15 0.00059 0.00043 -0.00110
F16 -0.00024 0.00187 0.00725
F17 0.00041 0.00033 0.00106
F18 0.00001 -0.00019 0.00086
F19 0.00009 -0.00118 0.00084
F20 0.00078 -0.00062 0.00092
F21 -0.00054 0.00038 0.00034
F22 0.00011 -0.00007 0.00088
F23 0.00935 -0.00739 -0.00915
F24 -0.00017 -0.00005 0.00261
Zn1 0.00037 0.00167 -0.00028
Zn2 -0.00010 -0.00004 0.00062
Zn3 -0.00035 0.00257 -0.00027
Zn4 -0.00022 0.00013 0.00116
Zn5 0.00126 0.00062 -0.00128
Zn6 -0.00028 0.00132 -0.00106
Zn7 0.00009 -0.00001 0.00041
Zn8 0.00021 0.00095 0.00081
Zn9 -0.00028 -0.00002 0.00053
Zn10 0.00004 -0.00116 0.00270
Zn11 0.00012 0.00132 -0.00034
Zn12 -0.00007 -0.00072 -0.00026
Te1 -0.00473 -0.00507 -0.00509
Te2 0.00013 -0.00062 0.00005
Te3 -0.00083 -0.00065 0.00087
Te4 0.00018 0.00002 0.00000
Te5 0.00004 0.00001 0.00055
Te6 -0.00028 -0.00011 -0.00041
Te7 0.00022 -0.00277 -0.00115
Te8 -0.00001 -0.00054 -0.00033
Te9 -0.00042 -0.00067 -0.00036
Te10 0.00013 0.00000 -0.00070
Te11 -0.00053 -0.00118 0.00030
Te12 -0.00028 0.00094 -0.00172
Te13 -0.00054 -0.00107 0.00016
Te14 -0.00033 0.00106 0.00045
Te15 0.00044 -0.00015 -0.00111
Te16 -0.00017 0.00000 -0.00019
Ce1 -0.00010 -0.00618 0.00448
Ce2 0.00177 -0.06795 0.02951
Ce3 -0.00069 0.00235 -0.00667
Ce4 -0.00059 -0.00024 -0.00177
Ce5 0.00010 0.00163 -0.00181
Ce6 -0.00009 0.00028 -0.00262
Ce7 0.00244 -0.02028 -0.03202
Ce8 -0.00077 0.00084 -0.00195

F2 moved by 0.00000 -0.00591 0.01379; energy -223980.455998
F1 -0.00034 -0.00131 0.00279
F2 -0.00201 0.03734 -0.10510
F3 -0.00078 -0.00069 0.00166
F4 0.01139 0.00116 0.00250
F5 -0.01008 0.00103 -0.00034
F6 0.00952 0.00009 -0.00181
F7 -0.00621 -0.00401 0.00815
F8 -0.01000 -0.00239 0.00029
F9 -0.00452 -0.00515 0.00565
F10 -0.00016 -0.00129 -0.00271
F11 -0.00061 -0.00157 0.00125
F12 0.00547 -0.00369 0.00605
F13 0.00121 0.00516 -0.01046
F14 0.00100 0.00045 0.00208
F15 0.00041 0.00216 -0.00047
F16 -0.00012 -0.00008 0.00987
F17 0.00028 -0.00074 0.00217
F18 0.00058 -0.00167 0.00187
F19 0.00009 -0.00138 0.00205
F20 0.00097 -0.00091 0.00252
F21 0.00544 -0.00311 0.00855
F22 -0.00011 -0.00034 0.00334
F23 -0.00118 0.00545 -0.01145
F24 -0.00140 -0.00749 0.00353
Zn1 0.00045 0.00081 0.00102
Zn2 -0.00122 -0.00169 -0.00056
Zn3 0.00006 0.00150 -0.00060
Zn4 -0.00009 -0.00094 0.00288
Zn5 -0.00108 -0.00004 0.00164
Zn6 0.00032 0.00369 0.00141
Zn7 0.00001 -0.00028 -0.00066
Zn8 0.00012 -0.00049 -0.00042
Zn9 -0.00012 0.00025 -0.00175
Zn10 0.00064 -0.00064 0.00013
Zn11 0.00001 0.00075 -0.00076
Zn12 -0.00009 -0.00024 -0.00057
Te1 0.00306 0.00341 -0.00065
Te2 0.00012 -0.00043 -0.00045
Te3 0.00032 -0.00026 0.00145
Te4 0.00008 0.00037 0.00104
Te5 0.00043 0.00003 0.00158
Te6 -0.00028 -0.00008 0.00015
Te7 0.00007 -0.00377 -0.00270
Te8 0.00005 0.00006 -0.00054
Te9 -0.00037 -0.00064 -0.00006
Te10 0.00023 0.00017 -0.00030
Te11 -0.00033 -0.00153 -0.00070
Te12 0.00052 0.00012 -0.00141
Te13 -0.00019 0.00051 -0.00075
Te14 -0.00019 0.00468 0.00292
Te15 0.00006 0.00086 -0.00046
Te16 0.00022 0.00025 0.00037
Ce1 0.00029 -0.00682 0.01539
Ce2 -0.00042 -0.04227 0.02913
Ce3 -0.00074 0.00421 -0.01022
Ce4 -0.00036 0.00344 -0.00520
Ce5 0.00006 0.00322 -0.00529
Ce6 -0.00001 0.00572 -0.00964
Ce7 0.00000 0.00658 0.05577
Ce8 -0.00050 0.00251 -0.00316

F2 moved by 0.00000 0.00591 -0.01379; energy -223980.455997
F1 -0.00024 0.00031 -0.00218
F2 0.00142 -0.03243 0.10777
F3 0.00045 -0.00038 -0.00267
F4 -0.01352 -0.00093 -0.00200
F5 0.01022 -0.00046 -0.00108
F6 -0.00716 0.00059 0.00008
F7 0.00488 0.00243 -0.00743
F8 0.01186 0.00200 -0.00065
F9 0.00550 0.00395 -0.00647
F10 -0.00036 -0.00005 0.00204
F11 0.00073 0.00148 -0.00162
F12 -0.00497 0.00453 -0.00644
F13 -0.00110 -0.00546 0.01130
F14 -0.00025 0.00065 -0.00241
F15 0.00058 -0.00244 0.00075
F16 -0.00030 0.00023 -0.00984
F17 0.00026 0.00075 -0.00183
F18 -0.00050 0.00138 -0.00122
F19 0.00005 0.00118 -0.00285
F20 0.00081 0.00069 -0.00240
F21 -0.00497 0.00333 -0.00727
F22 0.00027 0.00080 -0.00264
F23 0.00071 -0.00533 0.01094
F24 0.00141 0.00817 -0.00298
Zn1 -0.00137 -0.00072 -0.00099
Zn2 0.00103 0.00104 0.00028
Zn3 -0.00038 -0.00091 0.00053
Zn4 -0.00022 0.00089 -0.00322
Zn5 0.00095 -0.00037 -0.00226
Zn6 -0.00162 -0.00397 -0.00180
Zn7 0.00013 0.00007 0.00084
Zn8 -0.00004 0.00032 0.00138
Zn9 -0.00035 -0.00012 0.00203
Zn10 -0.00044 0.00003 0.00060
Zn11 0.00023 -0.00012 0.00037
Zn12 -0.00002 -0.00001 0.00028
Te1 -0.00276 -0.00226 0.00027
Te2 0.00007 0.00032 0.00095
Te3 0.00013 0.00025 -0.00042
Te4 0.00022 -0.00077 -0.00059
Te5 -0.00034 0.00009 -0.00030
Te6 -0.00005 0.00067 -0.00012
Te7 0.00030 0.00425 0.00332
Te8 0.00011 -0.00003 0.00061
Te9 -0.00044 -0.00066 -0.00058
Te10 0.00042 -0.00123 -0.00042
Te11 -0.00041 -0.00007 0.00074
Te12 0.00040 0.00035 -0.00008
Te13 0.00023 0.00060 0.00010
Te14 -0.00057 -0.00447 -0.00241
Te15 0.00113 0.00027 0.00018
Te16 -0.00026 0.00002 0.00007
Ce1 0.00035 0.00684 -0.01551
Ce2 -0.00156 0.03788 -0.02777
Ce3 -0.00077 -0.00442 0.01027
Ce4 -0.00019 -0.00242 0.00536
Ce5 0.00004 -0.00127 0.00648
Ce6 -0.00008 -0.00526 0.00856
Ce7 0.00109 -0.00846 -0.06225
Ce8 -0.00074 -0.00128 0.00662

F3 moved by 0.01500 0.00000 0.00000; energy -223980.456141
F1 0.00587 -0.00285 0.00552
F2 -0.00016 0.00055 -0.00057
F3 -0.09237 0.00216 -0.00109
F4 -0.00129 0.00006 0.00023
F5 0.00029 0.00026 -0.00071
F6 0.00431 -0.00150 0.00131
F7 -0.00007 -0.00097 0.00060
F8 -0.00155 -0.00099 0.00090
F9 -0.00468 -0.00303 -0.01068
F10 -0.00139 0.00104 0.00370
F11 0.00264 -0.00023 -0.00165
F12 0.00854 0.00119 -0.00657
F13 -0.00058 -0.00020 0.00018
F14 0.02747 0.00416 0.00051
F15 0.00042 -0.00003 0.00023
F16 0.00475 0.00501 -0.00982
F17 0.00446 0.00181 0.00722
F18 -0.00204 -0.00001 -0.00018
F19 0.00466 0.01176 0.00240
F20 -0.00282 -0.00925 0.00866
F21 -0.00029 -0.00007 0.00096
F22 -0.00044 0.00483 -0.00311
F23 0.00038 0.00005 -0.00047
F24 0.00012 0.00039 0.00072
Zn1 0.00020 -0.00079 -0.00012
Zn2 0.00012 -0.00035 -0.00029
Zn3 -0.00047 0.00036 0.00033
Zn4 -0.00047 -0.00006 -0.00005
Zn5 -0.00014 -0.00031 -0.00017
Zn6 -0.00092 -0.00021 -0.00026
Zn7 0.00095 0.00020 0.00006
Zn8 0.00071 0.00018 0.00055
Zn9 -0.00015 -0.00054 -0.00005
Zn10 -0.00092 -0.00004 0.00060
Zn11 0.00076 0.00015 0.00040
Zn12 -0.00194 -0.00238 -0.00146
Te1 0.00018 0.00052 -0.00031
Te2 0.00025 0.00013 0.00039
Te3 0.00070 -0.00031 0.00017
Te4 0.00030 0.00052 0.00036
Te5 -0.00004 -0.00010 0.00073
Te6 -0.00052 -0.00126 -0.00040
Te7 0.00016 0.00009 0.00013
Te8 -0.00002 -0.00011 -0.00016
Te9 0.00002 -0.00193 -0.00221
Te10 0.00114 -0.00263 -0.00024
Te11 -0.00037 -0.00079 -0.00012
Te12 0.00047 0.00001 -0.00069
Te13 -0.00007 0.00071 -0.00046
Te14 -0.00038 0.00026 0.00045
Te15 0.00037 0.00059 -0.00055
Te16 0.00000 0.00013 0.00012
Ce1 0.00069 0.00089 -0.00166
Ce2 -0.00219 -0.00121 0.00682
Ce3 0.02100 -0.01236 -0.00304
Ce4 -0.00001 0.00047 0.00174
Ce5 0.01211 0.00089 0.00125
Ce6 -0.00155 0.00207 -0.00609
Ce7 0.00039 -0.00032 -0.00075
Ce8 0.01338 0.00343 0.00669

F3 moved by -0.01500 0.00000 0.00000; energy -223980.456152
F1 -0.00629 0.00178 -0.00469
F2 -0.00017 -0.00040 0.00034
F3 0.09067 -0.00103 0.00099
F4 -0.00071 0.00011 0.00020
F5 -0.00026 0.00029 -0.00078
F6 -0.00197 0.00224 -0.00305
F7 -0.00133 -0.00060 0.00017
F8 0.00347 0.00068 -0.00129
F9 0.00556 0.00205 0.00964
F10 0.00087 -0.00251 -0.00442
F11 -0.00245 0.00013 0.00137
F12 -0.00801 -0.00017 0.00582
F13 0.00064 -0.00028 0.00052
F14 -0.02713 -0.00309 -0.00082
F15 0.00058 -0.00028 0.00005
F16 -0.00510 -0.00476 0.00955
F17 -0.00387 -0.00167 -0.00674
F18 0.00209 -0.00022 0.00096
F19 -0.00439 -0.01191 -0.00314
F20 0.00442 0.00912 -0.00837
F21 0.00086 0.00036 0.00031
F22 0.00062 -0.00441 0.00389
F23 -0.00084 -0.00004 -0.00016
F24 -0.00011 0.00027 -0.00013
Zn1 -0.00116 0.00091 0.00017
Zn2 -0.00034 -0.00028 0.00003
Zn3 0.00016 0.00021 -0.00039
Zn4 0.00018 0.00002 -0.00029
Zn5 -0.00002 -0.00014 -0.00042
Zn6 -0.00038 -0.00007 -0.00011
Zn7 -0.00082 -0.00041 0.00010
Zn8 -0.00062 -0.00036 0.00039
Zn9 -0.00031 0.00069 0.00032
Zn10 0.00112 -0.00054 0.00007
Zn11 -0.00052 0.00046 -0.00079
Zn12 0.00180 0.00209 0.00113
Te1 0.00013 0.00064 -0.00002
Te2 -0.00005 -0.00022 0.00012
Te3 -0.00023 0.00031 0.00084
Te4 0.00001 -0.00093 0.00011
Te5 0.00013 0.00022 0.00056
Te6 0.00018 0.00182 0.00043
Te7 0.00016 0.00047 0.00051
Te8 0.00018 0.00014 0.00023
Te9 -0.00084 0.00061 0.00160
Te10 -0.00046 0.00156 -0.00048
Te11 -0.00037 -0.00080 0.00015
Te12 0.00046 0.00043 -0.00080
Te13 0.00012 0.00043 -0.00021
Te14 -0.00036 -0.00001 0.00008
Te15 0.00081 0.00056 0.00029
Te16 -0.00005 0.00014 0.00033
Ce1 0.00016 -0.00056 0.00146
Ce2 -0.00005 -0.00011 -0.00693
Ce3 -0.01926 0.01099 0.00263
Ce4 -0.00056 0.00072 -0.00167
Ce5 -0.01290 0.00020 0.00016
Ce6 0.00142 -0.00196 0.00496
Ce7 0.00052 -0.00031 -0.00069
Ce8 -0.01533 -0.00257 -0.00408

F3 moved by 0.00000 0.01500 -0.00007; energy -223980.456332
F1 0.00168 0.00034 -0.00004
F2 -0.00016 -0.00018 -0.00039
F3 0.00156 -0.06626 -0.00402
F4 -0.00107 0.00019 -0.00026
F5 0.00011 0.00036 -0.00125
F6 0.00162 -0.00054 -0.00039
F7 -0.00066 -0.00019 -0.00035
F8 0.00080 -0.00075 -0.00060
F9 -0.00190 -0.00136 0.00723
F10 -0.00018 -0.00067 -0.00027
F11 0.00102 -0.00072 -0.00255
F12 -0.00087 0.00004 0.00184
F13 0.00004 -0.00012 0.00025
F14 -0.00326 -0.00363 0.00049
F15 0.00041 0.00040 0.00001
F16 0.00379 -0.00227 -0.00213
F17 0.00068 -0.00262 -0.00002
F18 -0.00019 -0.00056 -0.00144
F19 0.01165 0.01084 0.00668
F20 -0.00766 0.01162 -0.01079
F21 0.00022 0.00074 -0.00013
F22 -0.00035 0.00380 -0.00254
F23 -0.00023 0.00012 -0.00036
F24 -0.00013 -0.00007 -0.00082
Zn1 -0.00055 -0.00006 -0.00025
Zn2 -0.00010 -0.00053 -0.00022
Zn3 -0.00017 0.00002 -0.00046
Zn4 -0.00004 -0.00013 -0.00030
Zn5 -0.00002 -0.00090 -0.00001
Zn6 -0.00065 0.00049 0.00028
Zn7 0.00056 -0.00152 -0.00119
Zn8 -0.00010 -0.00082 0.00018
Zn9 0.00003 -0.00100 -0.00008
Zn10 0.00160 -0.00166 0.00039
Zn11 -0.00020 0.00026 -0.00068
Zn12 0.00020 0.00079 -0.00017
Te1 0.00019 0.00097 0.00024
Te2 -0.00014 -0.00016 0.00030
Te3 -0.00046 0.00011 0.00114
Te4 -0.00019 0.00059 0.00044
Te5 -0.00027 0.00034 0.00081
Te6 -0.00011 0.00085 0.00006
Te7 0.00010 0.00041 0.00047
Te8 0.00011 0.00018 0.00026
Te9 -0.00134 -0.00093 0.00081
Te10 -0.00188 0.00288 -0.00079
Te11 -0.00033 -0.00091 -0.00004
Te12 0.00060 0.00054 -0.00132
Te13 -0.00001 0.00095 -0.00042
Te14 -0.00041 0.00040 0.00052
Te15 0.00057 0.00089 0.00009
Te16 0.00009 -0.00014 0.00022
Ce1 0.00058 0.00004 0.00031
Ce2 -0.00129 0.00162 0.00053
Ce3 -0.01609 0.01847 -0.00126
Ce4 -0.00024 -0.00007 0.00365
Ce5 0.00539 0.01521 -0.00307
Ce6 0.00141 0.00096 0.00428
Ce7 0.00043 -0.00094 0.00048
Ce8 0.00575 0.01434 0.00669

F3 moved by 0.00000 -0.01500 0.00007; energy -223980.456344
F1 -0.00221 -0.00131 0.00065
F2 -0.00018 0.00028 0.00016
F3 -0.00159 0.06589 0.00219
F4 -0.00094 -0.00003 0.00068
F5 -0.00008 0.00020 -0.00025
F6 0.00071 0.00122 -0.00131
F7 -0.00074 -0.00138 0.00109
F8 0.00113 0.00038 0.00020
F9 0.00295 0.00041 -0.00823
F10 -0.00036 -0.00076 -0.00035
F11 -0.00085 0.00060 0.00228
F12 0.00127 0.00095 -0.00236
F13 0.00002 -0.00038 0.00045
F14 0.00411 0.00473 -0.00086
F15 0.00058 -0.00071 0.00028
F16 -0.00415 0.00233 0.00206
F17 -0.00014 0.00270 0.00031
F18 0.00025 0.00032 0.00220
F19 -0.01187 -0.01117 -0.00762
F20 0.00971 -0.01208 0.01137
F21 0.00034 -0.00046 0.00138
F22 0.00052 -0.00336 0.00325
F23 -0.00025 -0.00011 -0.00028
F24 0.00014 0.00074 0.00140
Zn1 -0.00041 0.00014 0.00029
Zn2 -0.00012 -0.00010 -0.00005
Zn3 -0.00014 0.00053 0.00040
Zn4 -0.00025 0.00008 -0.00005
Zn5 -0.00014 0.00046 -0.00057
Zn6 -0.00065 -0.00077 -0.00065
Zn7 -0.00041 0.00128 0.00134
Zn8 0.00017 0.00062 0.00077
Zn9 -0.00050 0.00112 0.00033
Zn10 -0.00138 0.00106 0.00028
Zn11 0.00044 0.00036 0.00029
Zn12 -0.00031 -0.00102 -0.00013
Te1 0.00013 0.00021 -0.00055
Te2 0.00033 0.00007 0.00020
Te3 0.00093 -0.00011 -0.00012
Te4 0.00049 -0.00099 0.00002
Te5 0.00036 -0.00021 0.00047
Te6 -0.00023 -0.00024 -0.00002
Te7 0.00023 0.00016 0.00018
Te8 0.00005 -0.00014 -0.00018
Te9 0.00050 -0.00038 -0.00144
Te10 0.00249 -0.00387 0.00007
Te11 -0.00042 -0.00069 0.00008
Te12 0.00033 -0.00010 -0.00017
Te13 0.00007 0.00019 -0.00025
Te14 -0.00033 -0.00014 0.00002
Te15 0.00062 0.00027 -0.00035
Te16 -0.00014 0.00041 0.00024
Ce1 0.00028 0.00036 -0.00056
Ce2 -0.00098 -0.00279 -0.00079
Ce3 0.01491 -0.01845 0.00122
Ce4 -0.00032 0.00127 -0.00355
Ce5 -0.00601 -0.01386 0.00461
Ce6 -0.00161 -0.00083 -0.00534
Ce7 0.00049 0.00024 -0.00182
Ce8 -0.00685 -0.01313 -0.00289

F3 moved by 0.00000 -0.00591 0.01379; energy -223980.456311
F1 -0.00440 -0.00074 -0.00241
F2 -0.00021 -0.00109 0.00173
F3 -0.00093 0.02324 -0.06573
F4 -0.00099 -0.00070 0.00168
F5 0.00000 -0.00051 0.00071
F6 0.00322 -0.00246 0.00295
F7 -0.00087 -0.00188 0.00180
F8 0.00011 -0.00183 0.00340
F9 -0.00775 0.00703 0.00895
F10 -0.00144 0.00196 0.00557
F11 -0.00122 0.00004 0.00337
F12 0.00621 0.00253 -0.00269
F13 -0.00029 -0.00041 0.00177
F14 0.00102 0.00291 -0.00710
F15 0.00049 -0.00072 0.00129
F16 -0.00563 0.00022 0.00134
F17 0.00349 0.00164 0.00116
F18 0.00052 -0.00044 0.00350
F19 -0.00143 0.00289 -0.01334
F20 0.01223 -0.01557 0.00809
F21 0.00044 -0.00105 0.00215
F22 0.00091 -0.00636 0.00553
F23 0.00001 -0.00017 0.00108
F24 0.00012 0.00039 0.00202
Zn1 -0.00030 -0.00178 -0.00121
Zn2 -0.00008 -0.00027 -0.00019
Zn3 -0.00029 0.00006 0.00043
Zn4 -0.00014 -0.00048 -0.00104
Zn5 0.00003 -0.00022 -0.00121
Zn6 -0.00059 -0.00049 -0.00117
Zn7 -0.00011 -0.00098 0.00196
Zn8 0.00008 0.00025 0.00121
Zn9 -0.00052 0.00017 0.00002
Zn10 -0.00178 0.00048 0.00067
Zn11 -0.00007 0.00016 -0.00142
Zn12 0.00078 -0.00179 -0.00011
Te1 0.00030 0.00062 -0.00004
Te2 -0.00024 0.00045 0.00105
Te3 0.00067 0.00007 -0.00040
Te4 0.00022 0.00019 -0.00016
Te5 0.00013 -0.00006 -0.00002
Te6 -0.00007 -0.00012 -0.00035
Te7 0.00006 0.00089 0.00098
Te8 0.00012 0.00070 0.00094
Te9 -0.00220 0.00184 0.00207
Te10 0.00233 -0.00423 -0.00031
Te11 -0.00048 -0.00058 0.00082
Te12 0.00025 0.00009 -0.00032
Te13 0.00011 0.00078 -0.00016
Te14 -0.00040 0.00018 0.00042
Te15 0.00111 0.00059 0.00002
Te16 -0.00027 0.00076 0.00045
Ce1 0.00035 0.00193 -0.00633
Ce2 0.00053 0.00062 -0.00644
Ce3 -0.00155 -0.00806 0.02101
Ce4 -0.00026 0.00258 -0.00657
Ce5 -0.00225 -0.00320 0.01607
Ce6 -0.00259 0.00176 -0.00711
Ce7 0.00048 0.00133 -0.00497
Ce8 0.00300 -0.00317 0.02461

F3 moved by 0.00000 0.00591 -0.01379; energy -223980.456320
F1 0.00372 -0.00025 0.00297
F2 -0.00011 0.00117 -0.00185
F3 0.00225 -0.02256 0.06508
F4 -0.00101 0.00091 -0.00121
F5 0.00004 0.00109 -0.00219
F6 -0.00095 0.00315 -0.00469
F7 -0.00056 0.00028 -0.00100
F8 0.00190 0.00146 -0.00379
F9 0.00900 -0.00827 -0.00998
F10 0.00093 -0.00339 -0.00628
F11 0.00135 -0.00018 -0.00365
F12 -0.00599 -0.00163 0.00227
F13 0.00037 -0.00008 -0.00107
F14 -0.00028 -0.00185 0.00679
F15 0.00050 0.00042 -0.00102
F16 0.00532 -0.00013 -0.00139
F17 -0.00293 -0.00160 -0.00089
F18 -0.00044 0.00017 -0.00277
F19 0.00172 -0.00290 0.01259
F20 -0.01011 0.01496 -0.00780
F21 0.00011 0.00126 -0.00080
F22 -0.00072 0.00667 -0.00471
F23 -0.00045 0.00015 -0.00174
F24 -0.00012 0.00025 -0.00143
Zn1 -0.00065 0.00188 0.00126
Zn2 -0.00014 -0.00036 -0.00008
Zn3 -0.00002 0.00051 -0.00050
Zn4 -0.00015 0.00043 0.00070
Zn5 -0.00019 -0.00022 0.00062
Zn6 -0.00070 0.00022 0.00080
Zn7 0.00024 0.00077 -0.00179
Zn8 -0.00001 -0.00045 -0.00026
Zn9 0.00006 -0.00002 0.00025
Zn10 0.00199 -0.00107 0.00000
Zn11 0.00031 0.00046 0.00103
Zn12 -0.00088 0.00157 -0.00017
Te1 0.00002 0.00054 -0.00028
Te2 0.00043 -0.00054 -0.00055
Te3 -0.00020 -0.00008 0.00142
Te4 0.00007 -0.00061 0.00062
Te5 -0.00004 0.00018 0.00130
Te6 -0.00025 0.00074 0.00039
Te7 0.00027 -0.00033 -0.00033
Te8 0.00004 -0.00068 -0.00088
Te9 0.00134 -0.00313 -0.00268
Te10 -0.00171 0.00320 -0.00040
Te11 -0.00026 -0.00102 -0.00079
Te12 0.00069 0.00036 -0.00115
Te13 -0.00006 0.00035 -0.00051
Te14 -0.00036 0.00008 0.00012
Te15 0.00007 0.00056 -0.00028
Te16 0.00022 -0.00048 0.00000
Ce1 0.00045 -0.00166 0.00619
Ce2 -0.00283 -0.00164 0.00624
Ce3 0.00018 0.00782 -0.02100
Ce4 -0.00030 -0.00144 0.00663
Ce5 0.00121 0.00426 -0.01400
Ce6 0.00246 -0.00146 0.00598
Ce7 0.00040 -0.00193 0.00325
Ce8 -0.00527 0.00411 -0.02258

F4 moved by 0.01500 0.00000 0.00000; energy -223980.456111
F1 0.00032 -0.00046 0.00014
F2 0.00738 -0.00348 0.01206
F3 -0.00043 -0.00062 -0.00055
F4 -0.09557 0.00267 -0.00758
F5 0.03064 0.00319 0.00262
F6 0.00410 0.00008 -0.00350
F7 0.00516 0.00143 -0.00379
F8 -0.00180 -0.00017 -0.00181
F9 -0.00010 -0.00063 -0.00031
F10 -0.00157 0.00379 -0.00331
F11 0.00315 -0.00195 0.00132
F12 0.00083 0.00042 -0.00013
F13 -0.00537 -0.01065 0.00618
F14 0.00067 0.00047 -0.00017
F15 0.00097 0.00993 0.00719
F16 -0.00018 -0.00002 0.00053
F17 0.00037 0.00026 -0.00007
F18 -0.00239 -0.00089 0.00106
F19 0.00007 0.00007 -0.00032
F20 0.00036 0.00003 -0.00015
F21 -0.00238 0.00084 -0.01063
F22 -0.00039 0.00109 0.00655
F23 0.00758 -0.00303 0.00360
F24 0.00384 0.00608 -0.00259
Zn1 0.00028 -0.00091 -0.00026
Zn2 0.00210 -0.00226 -0.00123
Zn3 -0.00049 0.00007 -0.00022
Zn4 -0.00076 0.00036 -0.00066
Zn5 -0.00014 -0.00021 0.00051
Zn6 -0.00264 -0.00236 -0.00097
Zn7 0.00031 -0.00005 0.00002
Zn8 0.00007 -0.00013 0.00057
Zn9 -0.00022 -0.00010 0.00097
Zn10 0.00006 -0.00027 0.00036
Zn11 0.00093 0.00057 -0.00096
Zn12 -0.00034 -0.00002 -0.00017
Te1 -0.00013 0.00041 -0.00059
Te2 0.00028 -0.00013 0.00038
Te3 0.00050 0.00000 0.00028
Te4 0.00016 -0.00043 -0.00005
Te5 -0.00022 0.00022 0.00072
Te6 -0.00016 0.00036 0.00011
Te7 0.00017 0.00013 0.00034
Te8 -0.00017 -0.00004 0.00035
Te9 -0.00045 -0.00078 -0.00018
Te10 0.00031 -0.00060 -0.00025
Te11 0.00043 -0.00367 0.00032
Te12 0.00077 0.00025 -0.00060
Te13 0.00003 0.00068 -0.00053
Te14 -0.00088 -0.00149 -0.00102
Te15 0.00053 0.00057 -0.00016
Te16 0.00003 0.00007 0.00001
Ce1 0.01667 0.00638 -0.00173
Ce2 -0.00259 0.00374 -0.00538
Ce3 -0.00085 0.00007 -0.00002
Ce4 0.01635 -0.00078 0.00470
Ce5 0.00032 0.00214 -0.00104
Ce6 -0.00180 -0.00264 0.00402
Ce7 0.01653 -0.00799 -0.00769
Ce8 -0.00038 0.00041 0.00370

F4 moved by -0.01500 0.00000 0.00000; energy -223980.456146
F1 -0.00085 -0.00055 0.00053
F2 -0.00760 0.00355 -0.01189
F3 0.00017 -0.00047 -0.00051
F4 0.09246 -0.00067 0.00908
F5 -0.03133 -0.00264 -0.00412
F6 -0.00176 0.00064 0.00177
F7 -0.00647 -0.00294 0.00442
F8 0.00373 -0.00014 0.00139
F9 0.00115 -0.00040 -0.00072
F10 0.00106 -0.00524 0.00264
F11 -0.00297 0.00182 -0.00158
F12 -0.00043 0.00055 -0.00043
F13 0.00525 0.01017 -0.00545
F14 0.00010 0.00059 -0.00016
F15 0.00014 -0.01022 -0.00689
F16 -0.00021 0.00011 -0.00058
F17 0.00019 -0.00018 0.00036
F18 0.00243 0.00063 -0.00027
F19 0.00009 -0.00013 -0.00040
F20 0.00143 -0.00018 0.00041
F21 0.00280 -0.00056 0.01187
F22 0.00057 -0.00067 -0.00581
F23 -0.00790 0.00293 -0.00410
F24 -0.00379 -0.00530 0.00312
Zn1 -0.00122 0.00101 0.00031
Zn2 -0.00228 0.00159 0.00093
Zn3 0.00017 0.00050 0.00016
Zn4 0.00045 -0.00040 0.00030
Zn5 -0.00003 -0.00023 -0.00108
Zn6 0.00131 0.00204 0.00058
Zn7 -0.00017 -0.00017 0.00014
Zn8 0.00000 -0.00005 0.00038
Zn9 -0.00024 0.00023 -0.00069
Zn10 0.00015 -0.00032 0.00031
Zn11 -0.00068 0.00006 0.00056
Zn12 0.00023 -0.00021 -0.00013
Te1 0.00044 0.00074 0.00026
Te2 -0.00008 0.00003 0.00013
Te3 -0.00003 -0.00001 0.00074
Te4 0.00014 0.00002 0.00050
Te5 0.00031 -0.00010 0.00056
Te6 -0.00018 0.00024 -0.00007
Te7 0.00017 0.00043 0.00031
Te8 0.00033 0.00006 -0.00028
Te9 -0.00040 -0.00053 -0.00045
Te10 0.00035 -0.00046 -0.00046
Te11 -0.00114 0.00208 -0.00028
Te12 0.00017 0.00019 -0.00089
Te13 0.00002 0.00045 -0.00014
Te14 0.00012 0.00171 0.00153
Te15 0.00066 0.00058 -0.00010
Te16 -0.00008 0.00020 0.00045
Ce1 -0.01668 -0.00714 0.00215
Ce2 0.00037 -0.00491 0.00508
Ce3 -0.00075 -0.00007 0.00007
Ce4 -0.01763 0.00226 -0.00577
Ce5 -0.00037 -0.00030 0.00177
Ce6 0.00166 0.00272 -0.00505
Ce7 -0.01264 0.00641 0.00543
Ce8 -0.00075 0.00068 0.00007

F4 moved by 0.00000 0.01500 -0.00007; energy -223980.456282
F1 -0.00039 -0.00037 -0.00038
F2 -0.00032 -0.00315 -0.00033
F3 -0.00019 -0.00047 -0.00137
F4 0.00114 -0.07335 0.00895
F5 -0.00188 -0.00549 0.00189
F6 0.00341 -0.00043 -0.00541
F7 -0.00318 -0.00248 0.00220
F8 -0.00031 -0.00032 -0.00379
F9 0.00029 0.00001 -0.00138
F10 -0.00140 0.00472 -0.00335
F11 -0.00055 0.00060 -0.00120
F12 0.00039 0.00104 -0.00119
F13 -0.01019 0.01646 -0.00708
F14 0.00041 0.00057 -0.00101
F15 0.00752 0.01063 0.01252
F16 -0.00019 -0.00003 -0.00148
F17 0.00026 0.00021 -0.00036
F18 0.00054 0.00034 -0.00107
F19 0.00009 0.00042 -0.00142
F20 0.00099 0.00001 -0.00066
F21 0.00132 -0.00393 0.00132
F22 0.00032 -0.00010 -0.00343
F23 0.00486 0.00024 0.00087
F24 0.00272 0.00039 -0.00091
Zn1 -0.00029 -0.00211 -0.00034
Zn2 0.00078 -0.00376 -0.00180
Zn3 -0.00010 -0.00083 0.00009
Zn4 -0.00027 -0.00098 -0.00061
Zn5 0.00027 -0.00079 -0.00222
Zn6 0.00087 -0.00044 -0.00035
Zn7 0.00005 -0.00069 0.00014
Zn8 0.00012 -0.00043 0.00034
Zn9 -0.00036 0.00005 -0.00057
Zn10 -0.00008 -0.00044 0.00004
Zn11 -0.00040 -0.00154 0.00071
Zn12 0.00003 -0.00024 0.00021
Te1 0.00009 0.00112 0.00000
Te2 -0.00036 0.00080 0.00020
Te3 0.00043 0.00065 0.00006
Te4 0.00012 0.00006 0.00033
Te5 0.00010 0.00027 0.00099
Te6 -0.00017 0.00047 0.00029
Te7 -0.00004 0.00110 0.00047
Te8 0.00010 0.00192 0.00032
Te9 -0.00039 -0.00024 -0.00044
Te10 0.00033 -0.00073 -0.00004
Te11 -0.00398 0.00427 -0.00114
Te12 -0.00023 0.00023 -0.00010
Te13 0.00011 0.00137 -0.00013
Te14 -0.00054 0.00067 0.00080
Te15 0.00061 0.00080 -0.00018
Te16 0.00005 0.00042 0.00040
Ce1 0.00842 0.02526 -0.00815
Ce2 0.00012 -0.00047 0.00481
Ce3 -0.00073 -0.00091 0.00234
Ce4 0.00313 0.01193 0.00278
Ce5 0.00009 0.00002 0.00328
Ce6 -0.00071 0.00058 0.00197
Ce7 -0.01222 0.01769 -0.00309
Ce8 -0.00065 -0.00054 0.00666

F4 moved by 0.00000 -0.01500 0.00007; energy -223980.456269
F1 -0.00018 -0.00062 0.00102
F2 -0.00008 0.00333 0.00010
F3 -0.00013 -0.00064 0.00029
F4 -0.00230 0.07544 -0.00974
F5 0.00206 0.00613 -0.00344
F6 -0.00115 0.00111 0.00376
F7 0.00176 0.00089 -0.00141
F8 0.00233 -0.00003 0.00345
F9 0.00080 -0.00109 0.00040
F10 0.00089 -0.00610 0.00266
F11 0.00068 -0.00072 0.00089
F12 0.00002 -0.00014 0.00064
F13 0.01065 -0.01741 0.00802
F14 0.00037 0.00049 0.00067
F15 -0.00674 -0.01112 -0.01253
F16 -0.00021 0.00011 0.00135
F17 0.00029 -0.00018 0.00068
F18 -0.00048 -0.00064 0.00179
F19 0.00006 -0.00062 0.00065
F20 0.00081 -0.00020 0.00084
F21 -0.00084 0.00414 0.00012
F22 -0.00016 0.00060 0.00422
F23 -0.00534 -0.00021 -0.00159
F24 -0.00267 0.00022 0.00146
Zn1 -0.00066 0.00221 0.00039
Zn2 -0.00102 0.00311 0.00154
Zn3 -0.00022 0.00138 -0.00016
Zn4 -0.00002 0.00092 0.00027
Zn5 -0.00043 0.00036 0.00163
Zn6 -0.00215 0.00020 0.00000
Zn7 0.00009 0.00047 0.00002
Zn8 -0.00005 0.00024 0.00060
Zn9 -0.00011 0.00009 0.00082
Zn10 0.00029 -0.00015 0.00063
Zn11 0.00063 0.00216 -0.00109
Zn12 -0.00014 0.00001 -0.00050
Te1 0.00023 0.00003 -0.00032
Te2 0.00054 -0.00092 0.00028
Te3 0.00004 -0.00068 0.00094
Te4 0.00018 -0.00050 0.00012
Te5 -0.00001 -0.00013 0.00030
Te6 -0.00016 0.00015 -0.00024
Te7 0.00037 -0.00051 0.00020
Te8 0.00006 -0.00186 -0.00025
Te9 -0.00043 -0.00110 -0.00021
Te10 0.00032 -0.00035 -0.00067
Te11 0.00315 -0.00579 0.00112
Te12 0.00115 0.00018 -0.00139
Te13 -0.00006 -0.00020 -0.00052
Te14 -0.00020 -0.00036 -0.00024
Te15 0.00057 0.00038 -0.00007
Te16 -0.00009 -0.00013 0.00006
Ce1 -0.00890 -0.02658 0.00912
Ce2 -0.00245 -0.00061 -0.00499
Ce3 -0.00080 0.00071 -0.00225
Ce4 -0.00365 -0.01074 -0.00251
Ce5 -0.00002 0.00193 -0.00232
Ce6 0.00058 -0.00023 -0.00309
Ce7 0.01345 -0.01826 0.00151
Ce8 -0.00055 0.00183 -0.00302

F4 moved by 0.00000 -0.00591 0.01379; energy -223980.456244
F1 -0.00009 -0.00082 0.00221
F2 0.00771 -0.00072 0.00135
F3 -0.00014 -0.00101 0.00103
F4 -0.00843 0.03827 -0.06917
F5 -0.00221 0.00490 -0.00954
F6 -0.00122 0.00051 0.00404
F7 0.00406 0.00152 -0.00110
F8 0.00249 -0.00199 0.00538
F9 0.00094 -0.00155 0.00105
F10 0.00120 -0.00747 0.00341
F11 0.00274 -0.00411 0.00279
F12 -0.00005 -0.00043 0.00118
F13 0.01032 -0.01471 0.00165
F14 0.00036 0.00010 0.00139
F15 0.00253 0.00682 -0.00679
F16 -0.00012 -0.00021 0.00220
F17 0.00018 -0.00130 0.00134
F18 -0.00113 -0.00278 0.00306
F19 0.00006 -0.00090 0.00180
F20 0.00074 -0.00046 0.00202
F21 -0.01002 0.00282 0.01585
F22 -0.00052 0.00089 0.01006
F23 -0.00760 0.00061 -0.00365
F24 -0.00260 -0.00140 -0.00060
Zn1 -0.00077 0.00260 0.00089
Zn2 -0.00003 -0.00078 0.00034
Zn3 -0.00021 0.00080 -0.00057
Zn4 0.00009 0.00043 0.00094
Zn5 -0.00009 -0.00070 0.00140
Zn6 -0.00134 0.00100 0.00087
Zn7 0.00011 0.00007 -0.00054
Zn8 0.00006 -0.00048 -0.00011
Zn9 -0.00004 -0.00004 0.00026
Zn10 0.00037 -0.00037 -0.00007
Zn11 0.00005 0.00147 -0.00049
Zn12 -0.00014 0.00051 -0.00030
Te1 0.00000 0.00002 -0.00052
Te2 0.00027 -0.00071 -0.00009
Te3 0.00005 0.00000 0.00082
Te4 0.00014 -0.00036 0.00039
Te5 -0.00003 0.00003 0.00094
Te6 -0.00018 0.00033 0.00017
Te7 0.00031 -0.00047 -0.00005
Te8 0.00012 -0.00112 -0.00063
Te9 -0.00039 -0.00110 -0.00040
Te10 0.00042 -0.00013 -0.00031
Te11 0.00172 -0.00445 -0.00107
Te12 0.00093 0.00013 -0.00106
Te13 -0.00002 -0.00002 -0.00065
Te14 -0.00045 0.00019 -0.00012
Te15 0.00033 0.00066 -0.00008
Te16 0.00018 -0.00006 0.00014
Ce1 -0.00186 -0.01378 0.01566
Ce2 -0.00361 0.00315 -0.00622
Ce3 -0.00082 0.00156 -0.00448
Ce4 0.00525 -0.00817 0.02070
Ce5 0.00008 0.00453 -0.00621
Ce6 0.00203 0.00410 -0.00571
Ce7 -0.00166 -0.00860 0.02082
Ce8 -0.00012 0.00322 -0.00561

F4 moved by 0.00000 0.00591 -0.01379; energy -223980.456235
F1 -0.00049 -0.00017 -0.00159
F2 -0.00795 0.00082 -0.00152
F3 -0.00015 -0.00007 -0.00206
F4 0.00821 -0.03674 0.07126
F5 0.00228 -0.00431 0.00807
F6 0.00347 0.00015 -0.00573
F7 -0.00563 -0.00318 0.00197
F8 -0.00046 0.00157 -0.00567
F9 0.00015 0.00046 -0.00201
F10 -0.00171 0.00604 -0.00405
F11 -0.00266 0.00404 -0.00318
F12 0.00045 0.00134 -0.00171
F13 -0.01004 0.01402 -0.00105
F14 0.00038 0.00099 -0.00174
F15 -0.00142 -0.00702 0.00715
F16 -0.00028 0.00033 -0.00233
F17 0.00036 0.00133 -0.00102
F18 0.00123 0.00253 -0.00242
F19 0.00008 0.00076 -0.00258
F20 0.00107 0.00026 -0.00189
F21 0.01085 -0.00278 -0.01490
F22 0.00070 -0.00047 -0.00948
F23 0.00702 -0.00059 0.00292
F24 0.00260 0.00198 0.00123
Zn1 -0.00018 -0.00249 -0.00083
Zn2 -0.00018 0.00011 -0.00062
Zn3 -0.00010 -0.00023 0.00051
Zn4 -0.00039 -0.00048 -0.00127
Zn5 -0.00006 0.00028 -0.00198
Zn6 0.00005 -0.00124 -0.00123
Zn7 0.00002 -0.00029 0.00070
Zn8 0.00002 0.00029 0.00106
Zn9 -0.00043 0.00018 -0.00001
Zn10 -0.00016 -0.00021 0.00074
Zn11 0.00019 -0.00084 0.00009
Zn12 0.00003 -0.00075 0.00000
Te1 0.00032 0.00114 0.00020
Te2 -0.00007 0.00061 0.00060
Te3 0.00042 -0.00002 0.00020
Te4 0.00016 -0.00004 0.00007
Te5 0.00013 0.00010 0.00035
Te6 -0.00015 0.00028 -0.00013
Te7 0.00003 0.00103 0.00070
Te8 0.00004 0.00114 0.00069
Te9 -0.00043 -0.00021 -0.00024
Te10 0.00024 -0.00094 -0.00040
Te11 -0.00248 0.00287 0.00113
Te12 0.00001 0.00030 -0.00044
Te13 0.00007 0.00116 -0.00002
Te14 -0.00030 0.00010 0.00069
Te15 0.00085 0.00050 -0.00018
Te16 -0.00023 0.00035 0.00032
Ce1 0.00155 0.01266 -0.01502
Ce2 0.00131 -0.00410 0.00605
Ce3 -0.00071 -0.00178 0.00462
Ce4 -0.00722 0.00962 -0.02252
Ce5 -0.00002 -0.00261 0.00739
Ce6 -0.00214 -0.00371 0.00456
Ce7 0.00279 0.00794 -0.02256
Ce8 -0.00107 -0.00196 0.00913

F5 moved by 0.01500 0.00000 0.00000; energy -223980.456074
F1 -0.00084 -0.00061 0.00064
F2 0.00512 0.00242 -0.00997
F3 0.00015 -0.00045 -0.00051
F4 0.03027 -0.00192 -0.00302
F5 -0.10103 -0.00315 0.00326
F6 -0.00160 0.00041 0.00091
F7 -0.00381 -0.00210 0.01285
F8 0.00396 0.00023 0.00237
F9 0.00116 -0.00047 -0.00063
F10 -0.00015 -0.00554 0.00284
F11 -0.00243 0.00062 -0.00083
F12 -0.00038 0.00054 -0.00044
F13 0.00800 0.00261 -0.00335
F14 0.00008 0.00061 -0.00014
F15 0.00455 -0.00846 -0.00539
F16 -0.00017 0.00012 -0.00049
F17 0.00023 -0.00015 0.00039
F18 0.00338 0.00203 -0.00131
F19 0.00009 -0.00017 -0.00039
F20 0.00150 -0.00015 0.00032
F21 0.00628 -0.00233 0.00495
F22 -0.00119 -0.00070 -0.00574
F23 -0.00452 0.01174 -0.00702
F24 0.00295 -0.00651 0.00418
Zn1 -0.00122 0.00117 0.00032
Zn2 -0.00201 0.00192 0.00113
Zn3 0.00014 0.00044 0.00005
Zn4 0.00041 -0.00042 0.00031
Zn5 0.00011 -0.00017 -0.00099
Zn6 0.00090 0.00307 0.00060
Zn7 -0.00018 -0.00016 0.00014
Zn8 0.00000 -0.00011 0.00041
Zn9 -0.00029 0.00024 -0.00066
Zn10 0.00020 -0.00042 0.00059
Zn11 -0.00066 0.00005 0.00052
Zn12 0.00023 -0.00021 -0.00016
Te1 0.00040 0.00096 0.00013
Te2 -0.00005 -0.00002 0.00017
Te3 -0.00002 -0.00003 0.00058
Te4 0.00012 0.00002 0.00049
Te5 0.00033 -0.00009 0.00057
Te6 -0.00018 0.00028 -0.00005
Te7 0.00029 0.00037 0.00031
Te8 0.00032 0.00006 -0.00028
Te9 -0.00042 -0.00053 -0.00042
Te10 0.00032 -0.00038 -0.00044
Te11 0.00006 0.00167 -0.00021
Te12 0.00003 0.00028 -0.00092
Te13 0.00006 0.00044 -0.00014
Te14 -0.00023 0.00167 0.00151
Te15 0.00065 0.00053 -0.00023
Te16 -0.00008 0.00024 0.00043
Ce1 0.01793 -0.01002 0.00433
Ce2 -0.00253 -0.00436 0.00480
Ce3 -0.00085 -0.00007 -0.00001
Ce4 0.01988 0.00423 -0.00816
Ce5 0.00019 -0.00040 0.00195
Ce6 -0.00190 0.00272 -0.00525
Ce7 0.01658 0.00769 0.00520
Ce8 -0.00030 0.00075 -0.00010

F5 moved by -0.01500 0.00000 0.00000; energy -223980.456069
F1 0.00033 -0.00040 0.00004
F2 -0.00552 -0.00233 0.01006
F3 -0.00040 -0.00063 -0.00056
F4 -0.03169 0.00210 0.00346
F5 0.10207 0.00551 -0.00356
F6 0.00393 0.00033 -0.00265
F7 0.00260 0.00053 -0.01211
F8 -0.00205 -0.00057 -0.00278
F9 -0.00011 -0.00054 -0.00040
F10 -0.00037 0.00406 -0.00350
F11 0.00262 -0.00074 0.00056
F12 0.00079 0.00043 -0.00013
F13 -0.00807 -0.00320 0.00418
F14 0.00067 0.00045 -0.00018
F15 -0.00363 0.00811 0.00564
F16 -0.00021 -0.00004 0.00046
F17 0.00033 0.00025 -0.00009
F18 -0.00333 -0.00227 0.00211
F19 0.00007 0.00015 -0.00030
F20 0.00028 0.00001 -0.00004
F21 -0.00581 0.00270 -0.00382
F22 0.00136 0.00113 0.00648
F23 0.00425 -0.01176 0.00642
F24 -0.00296 0.00733 -0.00367
Zn1 0.00026 -0.00105 -0.00027
Zn2 0.00182 -0.00257 -0.00140
Zn3 -0.00045 0.00012 -0.00011
Zn4 -0.00072 0.00038 -0.00067
Zn5 -0.00026 -0.00026 0.00042
Zn6 -0.00224 -0.00336 -0.00099
Zn7 0.00032 -0.00006 0.00002
Zn8 0.00008 -0.00008 0.00054
Zn9 -0.00018 -0.00011 0.00094
Zn10 0.00001 -0.00017 0.00009
Zn11 0.00090 0.00058 -0.00094
Zn12 -0.00034 -0.00003 -0.00015
Te1 -0.00008 0.00020 -0.00047
Te2 0.00024 -0.00008 0.00034
Te3 0.00049 0.00002 0.00043
Te4 0.00018 -0.00043 -0.00004
Te5 -0.00024 0.00022 0.00071
Te6 -0.00016 0.00032 0.00009
Te7 0.00005 0.00018 0.00034
Te8 -0.00016 -0.00003 0.00035
Te9 -0.00044 -0.00078 -0.00020
Te10 0.00035 -0.00067 -0.00027
Te11 -0.00083 -0.00328 0.00026
Te12 0.00090 0.00016 -0.00057
Te13 -0.00001 0.00069 -0.00054
Te14 -0.00052 -0.00145 -0.00100
Te15 0.00053 0.00062 -0.00003
Te16 0.00003 0.00003 0.00002
Ce1 -0.01622 0.00932 -0.00385
Ce2 0.00019 0.00314 -0.00510
Ce3 -0.00076 0.00011 0.00004
Ce4 -0.01969 -0.00278 0.00701
Ce5 -0.00026 0.00217 -0.00127
Ce6 0.00167 -0.00266 0.00421
Ce7 -0.01888 -0.00931 -0.00741
Ce8 -0.00080 0.00032 0.00384

F5 moved by 0.00000 0.01500 -0.00007; energy -223980.456293
F1 -0.00039 -0.00036 -0.00038
F2 -0.00026 -0.00248 -0.00032
F3 -0.00016 -0.00049 -0.00137
F4 0.00183 -0.00574 0.00286
F5 -0.00464 -0.07199 0.01763
F6 0.00248 0.00012 -0.00461
F7 -0.00173 -0.00484 0.00203
F8 -0.00114 -0.00083 -0.00444
F9 0.00036 0.00011 -0.00144
F10 -0.00052 0.00490 -0.00330
F11 -0.00041 0.00044 -0.00145
F12 0.00039 0.00105 -0.00125
F13 -0.00470 0.00059 0.00174
F14 0.00040 0.00055 -0.00102
F15 -0.00672 0.00581 0.00879
F16 -0.00028 -0.00007 -0.00158
F17 0.00023 0.00016 -0.00037
F18 0.00064 0.00052 -0.00074
F19 0.00009 0.00049 -0.00140
F20 0.00097 0.00002 -0.00059
F21 0.00249 -0.00157 0.00271
F22 -0.00054 -0.00026 -0.00295
F23 0.01243 0.01844 -0.00971
F24 -0.00402 0.00165 -0.00215
Zn1 -0.00033 -0.00194 -0.00045
Zn2 0.00042 -0.00315 -0.00132
Zn3 -0.00005 -0.00058 0.00013
Zn4 -0.00025 -0.00109 -0.00072
Zn5 -0.00016 -0.00072 -0.00213
Zn6 0.00083 -0.00284 -0.00058
Zn7 0.00005 -0.00068 0.00016
Zn8 0.00007 -0.00027 0.00037
Zn9 -0.00026 0.00005 -0.00058
Zn10 -0.00022 -0.00025 -0.00047
Zn11 -0.00015 -0.00220 0.00188
Zn12 0.00006 -0.00019 0.00030
Te1 0.00008 0.00123 0.00072
Te2 0.00023 0.00090 0.00004
Te3 0.00044 0.00037 0.00034
Te4 0.00014 0.00005 0.00033
Te5 0.00014 0.00024 0.00093
Te6 -0.00014 0.00037 0.00023
Te7 0.00023 0.00106 0.00053
Te8 0.00011 0.00212 0.00029
Te9 -0.00032 -0.00021 -0.00048
Te10 0.00039 -0.00081 -0.00015
Te11 0.00271 0.00607 -0.00191
Te12 0.00023 0.00018 -0.00028
Te13 0.00012 0.00136 -0.00009
Te14 -0.00038 0.00065 0.00076
Te15 0.00064 0.00088 0.00003
Te16 0.00002 0.00037 0.00040
Ce1 -0.00944 0.02476 -0.01049
Ce2 -0.00268 -0.00054 0.00537
Ce3 -0.00074 -0.00086 0.00238
Ce4 -0.00110 0.01154 -0.00036
Ce5 -0.00009 0.00009 0.00308
Ce6 0.00043 0.00078 0.00196
Ce7 0.01280 0.01771 -0.00366
Ce8 -0.00065 -0.00064 0.00677

F5 moved by 0.00000 -0.01500 0.00007; energy -223980.456276
F1 -0.00016 -0.00066 0.00106
F2 -0.00004 0.00266 0.00005
F3 -0.00013 -0.00061 0.00031
F4 -0.00395 0.00596 -0.00248
F5 0.00401 0.07417 -0.02051
F6 -0.00019 0.00058 0.00291
F7 0.00039 0.00327 -0.00108
F8 0.00315 0.00049 0.00411
F9 0.00073 -0.00116 0.00045
F10 -0.00001 -0.00635 0.00264
F11 0.00055 -0.00056 0.00114
F12 0.00001 -0.00012 0.00069
F13 0.00489 -0.00100 -0.00111
F14 0.00037 0.00049 0.00070
F15 0.00784 -0.00616 -0.00866
F16 -0.00011 0.00015 0.00149
F17 0.00032 -0.00012 0.00069
F18 -0.00061 -0.00083 0.00150
F19 0.00006 -0.00062 0.00067
F20 0.00083 -0.00019 0.00082
F21 -0.00194 0.00181 -0.00140
F22 0.00071 0.00073 0.00376
F23 -0.01332 -0.01907 0.00941
F24 0.00394 -0.00101 0.00267
Zn1 -0.00063 0.00205 0.00050
Zn2 -0.00064 0.00251 0.00105
Zn3 -0.00026 0.00114 -0.00020
Zn4 -0.00004 0.00103 0.00038
Zn5 0.00000 0.00029 0.00154
Zn6 -0.00210 0.00256 0.00021
Zn7 0.00009 0.00046 0.00000
Zn8 0.00000 0.00008 0.00057
Zn9 -0.00021 0.00008 0.00084
Zn10 0.00043 -0.00033 0.00114
Zn11 0.00038 0.00281 -0.00223
Zn12 -0.00016 -0.00005 -0.00058
Te1 0.00025 -0.00008 -0.00104
Te2 -0.00003 -0.00101 0.00044
Te3 0.00003 -0.00040 0.00067
Te4 0.00016 -0.00048 0.00012
Te5 -0.00005 -0.00009 0.00037
Te6 -0.00019 0.00025 -0.00018
Te7 0.00010 -0.00047 0.00013
Te8 0.00005 -0.00205 -0.00021
Te9 -0.00051 -0.00112 -0.00016
Te10 0.00026 -0.00027 -0.00056
Te11 -0.00337 -0.00753 0.00188
Te12 0.00070 0.00024 -0.00121
Te13 -0.00006 -0.00020 -0.00056
Te14 -0.00036 -0.00035 -0.00021
Te15 0.00054 0.00029 -0.00028
Te16 -0.00006 -0.00007 0.00006
Ce1 0.01143 -0.02567 0.01140
Ce2 0.00036 -0.00067 -0.00555
Ce3 -0.00083 0.00074 -0.00235
Ce4 0.00056 -0.01037 0.00053
Ce5 0.00010 0.00183 -0.00227
Ce6 -0.00060 -0.00051 -0.00308
Ce7 -0.01223 -0.01830 0.00218
Ce8 -0.00051 0.00186 -0.00310

F5 moved by 0.00000 -0.00591 0.01379; energy -223980.456159
F1 -0.00006 -0.00093 0.00238
F2 -0.00443 0.00023 -0.00016
F3 -0.00010 -0.00102 0.00101
F4 0.00094 0.00483 -0.00862
F5 0.00383 0.04690 -0.07660
F6 -0.00039 -0.00083 0.00461
F7 0.01133 0.00161 0.01721
F8 0.00308 -0.00018 0.00439
F9 0.00086 -0.00136 0.00084
F10 0.00004 -0.00760 0.00350
F11 0.00125 -0.00284 0.00218
F12 -0.00015 -0.00044 0.00122
F13 0.00732 0.00017 -0.00307
F14 0.00038 0.00006 0.00138
F15 -0.00115 0.00536 -0.00653
F16 -0.00018 -0.00024 0.00217
F17 0.00010 -0.00135 0.00134
F18 -0.00285 -0.00439 0.00387
F19 0.00005 -0.00083 0.00182
F20 0.00079 -0.00033 0.00210
F21 -0.00443 0.00250 -0.00106
F22 0.00119 0.00096 0.00922
F23 -0.01216 -0.01640 0.00210
F24 0.00316 -0.00263 -0.00008
Zn1 -0.00074 0.00237 0.00091
Zn2 -0.00010 -0.00073 0.00012
Zn3 -0.00024 0.00068 -0.00051
Zn4 0.00013 0.00054 0.00096
Zn5 -0.00056 -0.00074 0.00144
Zn6 -0.00123 0.00210 0.00135
Zn7 0.00014 0.00005 -0.00061
Zn8 0.00000 -0.00030 -0.00005
Zn9 -0.00007 -0.00005 0.00019
Zn10 0.00025 -0.00018 -0.00071
Zn11 -0.00002 0.00168 -0.00094
Zn12 -0.00016 0.00056 -0.00034
Te1 -0.00032 0.00022 0.00042
Te2 0.00005 -0.00078 -0.00005
Te3 0.00017 -0.00017 0.00087
Te4 0.00015 -0.00039 0.00043
Te5 -0.00002 0.00004 0.00098
Te6 -0.00017 0.00027 0.00016
Te7 0.00008 -0.00036 -0.00009
Te8 0.00014 -0.00121 -0.00058
Te9 -0.00041 -0.00112 -0.00038
Te10 0.00042 -0.00027 -0.00022
Te11 -0.00176 -0.00525 -0.00089
Te12 0.00091 0.00025 -0.00091
Te13 -0.00002 -0.00006 -0.00070
Te14 -0.00042 0.00012 -0.00010
Te15 0.00038 0.00084 0.00016
Te16 0.00016 -0.00014 0.00002
Ce1 0.00554 -0.01677 0.01757
Ce2 0.00121 0.00212 -0.00607
Ce3 -0.00081 0.00165 -0.00453
Ce4 -0.00988 -0.00883 0.02413
Ce5 0.00007 0.00444 -0.00643
Ce6 -0.00204 0.00423 -0.00600
Ce7 0.00161 -0.00917 0.02051
Ce8 -0.00090 0.00312 -0.00532

F5 moved by 0.00000 0.00591 -0.01379; energy -223980.456178
F1 -0.00051 -0.00005 -0.00175
F2 0.00409 -0.00005 -0.00007
F3 -0.00020 -0.00007 -0.00209
F4 -0.00294 -0.00462 0.00909
F5 -0.00586 -0.04501 0.07689
F6 0.00268 0.00149 -0.00628
F7 -0.01308 -0.00340 -0.01684
F8 -0.00109 -0.00015 -0.00474
F9 0.00026 0.00035 -0.00188
F10 -0.00058 0.00614 -0.00414
F11 -0.00114 0.00278 -0.00253
F12 0.00051 0.00140 -0.00179
F13 -0.00713 -0.00062 0.00373
F14 0.00038 0.00102 -0.00173
F15 0.00204 -0.00558 0.00685
F16 -0.00019 0.00038 -0.00229
F17 0.00046 0.00141 -0.00102
F18 0.00297 0.00420 -0.00324
F19 0.00009 0.00068 -0.00262
F20 0.00101 0.00016 -0.00193
F21 0.00517 -0.00237 0.00250
F22 -0.00106 -0.00050 -0.00865
F23 0.01150 0.01603 -0.00283
F24 -0.00321 0.00315 0.00074
Zn1 -0.00021 -0.00225 -0.00085
Zn2 -0.00011 0.00007 -0.00040
Zn3 -0.00007 -0.00011 0.00045
Zn4 -0.00043 -0.00059 -0.00129
Zn5 0.00041 0.00031 -0.00202
Zn6 -0.00005 -0.00231 -0.00171
Zn7 -0.00001 -0.00027 0.00077
Zn8 0.00007 0.00010 0.00100
Zn9 -0.00040 0.00019 0.00006
Zn10 -0.00004 -0.00040 0.00139
Zn11 0.00026 -0.00105 0.00054
Zn12 0.00006 -0.00080 0.00004
Te1 0.00064 0.00093 -0.00072
Te2 0.00015 0.00066 0.00054
Te3 0.00029 0.00014 0.00015
Te4 0.00014 -0.00003 0.00002
Te5 0.00011 0.00009 0.00030
Te6 -0.00016 0.00032 -0.00012
Te7 0.00024 0.00093 0.00074
Te8 0.00002 0.00125 0.00065
Te9 -0.00041 -0.00020 -0.00027
Te10 0.00023 -0.00080 -0.00049
Te11 0.00103 0.00366 0.00095
Te12 0.00002 0.00019 -0.00057
Te13 0.00007 0.00121 0.00005
Te14 -0.00035 0.00018 0.00068
Te15 0.00081 0.00033 -0.00042
Te16 -0.00020 0.00043 0.00043
Ce1 -0.00355 0.01562 -0.01691
Ce2 -0.00355 -0.00342 0.00612
Ce3 -0.00074 -0.00182 0.00461
Ce4 0.01094 0.01040 -0.02596
Ce5 0.00000 -0.00265 0.00755
Ce6 0.00186 -0.00400 0.00484
Ce7 -0.00099 0.00879 -0.02248
Ce8 -0.00026 -0.00188 0.00896

F6 moved by 0.01500 0.00000 0.00000; energy -223980.456090
F1 -0.00082 -0.00033 0.00001
F2 0.00357 -0.00507 0.00664
F3 0.00300 -0.00007 0.00191
F4 0.00190 0.00237 -0.00138
F5 -0.00273 0.00162 -0.00188
F6 -0.10010 0.00290 0.00091
F7 -0.00124 -0.00086 0.00050
F8 0.03583 -0.00407 -0.00030
F9 0.00667 0.00172 -0.00448
F10 0.00375 -0.01164 -0.00291
F11 -0.00019 0.00007 -0.00013
F12 -0.00308 0.00913 -0.00845
F13 0.00746 -0.00094 0.00384
F14 -0.00211 0.00069 0.00081
F15 0.00083 -0.00103 -0.00584
F16 0.00368 0.00090 -0.00864
F17 0.00022 0.00003 -0.00017
F18 0.00028 0.00000 0.00040
F19 -0.00071 -0.00436 0.00352
F20 0.00150 0.00003 -0.00013
F21 0.00089 0.00008 0.00073
F22 0.00008 0.00014 0.00022
F23 -0.00416 0.00181 0.01095
F24 -0.00003 0.00024 0.00053
Zn1 -0.00230 0.00264 0.00086
Zn2 -0.00087 0.00093 0.00037
Zn3 0.00023 0.00002 0.00047
Zn4 0.00030 0.00005 -0.00088
Zn5 0.00041 -0.00024 -0.00058
Zn6 -0.00043 -0.00015 -0.00032
Zn7 -0.00039 0.00009 -0.00033
Zn8 -0.00006 -0.00028 0.00058
Zn9 -0.00025 0.00017 0.00002
Zn10 0.00060 -0.00038 0.00085
Zn11 -0.00018 0.00046 -0.00018
Zn12 0.00022 -0.00005 -0.00019
Te1 0.00070 0.00055 0.00063
Te2 0.00001 0.00012 0.00054
Te3 -0.00055 -0.00026 0.00066
Te4 0.00013 -0.00031 0.00032
Te5 0.00016 0.00016 0.00068
Te6 -0.00011 0.00057 -0.00001
Te7 0.00014 0.00200 0.00128
Te8 0.00029 -0.00044 -0.00009
Te9 -0.00043 -0.00063 -0.00028
Te10 0.00056 0.00104 0.00108
Te11 -0.00043 -0.00081 0.00015
Te12 0.00011 0.00020 -0.00110
Te13 0.00011 0.00026 -0.00033
Te14 -0.00024 0.00012 0.00046
Te15 0.00071 0.00054 -0.00012
Te16 -0.00010 0.00010 0.00040
Ce1 0.01802 -0.00265 -0.01005
Ce2 0.01627 0.00908 0.00389
Ce3 -0.00252 -0.00292 0.00577
Ce4 0.00005 -0.00095 0.00158
Ce5 0.00028 0.00073 -0.00147
Ce6 -0.00015 -0.00016 -0.00047
Ce7 -0.00118 0.00062 -0.00621
Ce8 0.01651 -0.00355 0.00538

F6 moved by -0.01500 0.00000 0.00000; energy -223980.456049
F1 0.00028 -0.00067 0.00065
F2 -0.00393 0.00536 -0.00700
F3 -0.00332 -0.00103 -0.00301
F4 -0.00394 -0.00220 0.00183
F5 0.00275 -0.00106 0.00042
F6 0.10366 -0.00026 -0.00187
F7 -0.00015 -0.00071 0.00028
F8 -0.03305 0.00377 -0.00006
F9 -0.00569 -0.00281 0.00359
F10 -0.00437 0.01019 0.00222
F11 0.00033 -0.00014 -0.00020
F12 0.00364 -0.00820 0.00790
F13 -0.00757 0.00045 -0.00324
F14 0.00290 0.00037 -0.00116
F15 0.00014 0.00078 0.00609
F16 -0.00408 -0.00079 0.00879
F17 0.00033 0.00004 0.00048
F18 -0.00020 -0.00023 0.00033
F19 0.00086 0.00422 -0.00425
F20 0.00028 -0.00019 0.00036
F21 -0.00032 0.00017 0.00057
F22 0.00009 0.00035 0.00052
F23 0.00388 -0.00185 -0.01159
F24 0.00004 0.00036 0.00007
Zn1 0.00137 -0.00254 -0.00082
Zn2 0.00067 -0.00158 -0.00063
Zn3 -0.00054 0.00055 -0.00054
Zn4 -0.00060 -0.00010 0.00055
Zn5 -0.00056 -0.00019 -0.00001
Zn6 -0.00087 -0.00011 -0.00006
Zn7 0.00054 -0.00031 0.00052
Zn8 0.00013 0.00009 0.00037
Zn9 -0.00021 -0.00004 0.00025
Zn10 -0.00040 -0.00020 -0.00018
Zn11 0.00042 0.00016 -0.00021
Zn12 -0.00033 -0.00019 -0.00010
Te1 -0.00038 0.00061 -0.00095
Te2 0.00019 -0.00023 -0.00004
Te3 0.00103 0.00024 0.00034
Te4 0.00016 -0.00009 0.00013
Te5 -0.00007 -0.00004 0.00060
Te6 -0.00022 0.00003 0.00005
Te7 0.00019 -0.00149 -0.00065
Te8 -0.00014 0.00048 0.00016
Te9 -0.00041 -0.00068 -0.00035
Te10 0.00008 -0.00212 -0.00181
Te11 -0.00031 -0.00079 -0.00013
Te12 0.00081 0.00022 -0.00039
Te13 -0.00006 0.00087 -0.00033
Te14 -0.00052 0.00014 0.00008
Te15 0.00048 0.00061 -0.00014
Te16 0.00005 0.00018 0.00005
Ce1 -0.01627 0.00278 0.00849
Ce2 -0.02191 -0.01139 -0.00433
Ce3 0.00091 0.00288 -0.00577
Ce4 -0.00059 0.00198 -0.00134
Ce5 -0.00027 0.00108 0.00233
Ce6 -0.00004 0.00036 -0.00062
Ce7 0.00201 -0.00108 0.00454
Ce8 -0.01694 0.00403 -0.00077

F6 moved by 0.00000 0.01500 -0.00007; energy -223980.456409
F1 -0.00012 -0.00005 -0.00041
F2 -0.00268 -0.00138 -0.00095
F3 -0.00199 -0.00143 -0.00394
F4 -0.00127 -0.00067 0.00008
F5 0.00006 0.00005 -0.00214
F6 0.00267 -0.05682 0.00285
F7 -0.00081 -0.00068 0.00003
F8 0.00547 -0.00523 0.00153
F9 -0.00180 0.00029 -0.00021
F10 -0.00939 0.00997 0.00593
F11 0.00008 -0.00007 -0.00063
F12 0.00857 0.01155 -0.01132
F13 0.00122 -0.00056 0.00161
F14 0.00100 -0.00010 -0.00234
F15 0.00053 -0.00011 -0.00021
F16 -0.00081 -0.00230 0.00017
F17 0.00010 -0.00047 -0.00076
F18 0.00005 -0.00008 -0.00011
F19 0.00036 0.00318 -0.00360
F20 0.00078 0.00045 -0.00064
F21 0.00036 0.00025 0.00041
F22 0.00008 0.00074 -0.00025
F23 0.00166 -0.00253 0.00598
F24 -0.00009 0.00026 -0.00015
Zn1 0.00032 -0.00327 -0.00107
Zn2 -0.00022 0.00000 -0.00038
Zn3 -0.00044 -0.00068 -0.00027
Zn4 -0.00024 -0.00009 -0.00066
Zn5 -0.00065 -0.00128 -0.00003
Zn6 -0.00065 -0.00026 0.00041
Zn7 -0.00040 0.00011 -0.00134
Zn8 0.00000 -0.00087 0.00040
Zn9 -0.00016 -0.00007 -0.00003
Zn10 0.00019 -0.00042 -0.00095
Zn11 0.00013 -0.00031 -0.00011
Zn12 -0.00003 0.00058 -0.00011
Te1 -0.00159 0.00221 -0.00098
Te2 0.00011 0.00013 0.00024
Te3 0.00004 0.00001 0.00079
Te4 0.00042 -0.00033 0.00057
Te5 0.00003 0.00032 0.00095
Te6 0.00003 0.00069 0.00012
Te7 0.00010 0.00122 0.00058
Te8 0.00013 0.00026 0.00033
Te9 -0.00033 -0.00078 -0.00016
Te10 0.00172 0.00022 0.00210
Te11 -0.00024 -0.00055 -0.00011
Te12 0.00103 0.00130 -0.00007
Te13 0.00013 0.00159 -0.00050
Te14 -0.00034 0.00007 0.00042
Te15 0.00080 0.00095 0.00058
Te16 -0.00003 0.00009 0.00044
Ce1 -0.00576 0.01041 0.00582
Ce2 0.01116 0.01492 -0.00208
Ce3 -0.00207 0.00051 0.00419
Ce4 -0.00061 0.00041 0.00142
Ce5 -0.00019 0.00032 0.00418
Ce6 -0.00001 -0.00033 0.00091
Ce7 0.00094 0.00136 0.00079
Ce8 -0.00736 0.01734 -0.00729

F6 moved by 0.00000 -0.01500 0.00007; energy -223980.456397
F1 -0.00041 -0.00096 0.00110
F2 0.00231 0.00149 0.00073
F3 0.00176 0.00034 0.00290
F4 -0.00075 0.00080 0.00037
F5 -0.00001 0.00048 0.00065
F6 -0.00049 0.05795 -0.00577
F7 -0.00059 -0.00089 0.00075
F8 -0.00366 0.00487 -0.00197
F9 0.00289 -0.00129 -0.00087
F10 0.00912 -0.01166 -0.00675
F11 0.00009 -0.00005 0.00036
F12 -0.00841 -0.01089 0.01106
F13 -0.00118 0.00009 -0.00089
F14 -0.00024 0.00115 0.00201
F15 0.00046 -0.00019 0.00056
F16 0.00045 0.00238 -0.00030
F17 0.00046 0.00055 0.00106
F18 0.00000 -0.00017 0.00090
F19 -0.00020 -0.00323 0.00288
F20 0.00101 -0.00060 0.00091
F21 0.00021 0.00002 0.00088
F22 0.00010 -0.00030 0.00103
F23 -0.00210 0.00260 -0.00657
F24 0.00010 0.00038 0.00075
Zn1 -0.00128 0.00339 0.00114
Zn2 0.00000 -0.00065 0.00011
Zn3 0.00013 0.00123 0.00021
Zn4 -0.00006 0.00003 0.00031
Zn5 0.00049 0.00083 -0.00055
Zn6 -0.00065 -0.00002 -0.00077
Zn7 0.00053 -0.00033 0.00149
Zn8 0.00007 0.00068 0.00054
Zn9 -0.00030 0.00020 0.00029
Zn10 0.00002 -0.00016 0.00161
Zn11 0.00011 0.00092 -0.00028
Zn12 -0.00008 -0.00082 -0.00019
Te1 0.00186 -0.00100 0.00064
Te2 0.00009 -0.00022 0.00027
Te3 0.00043 -0.00002 0.00022
Te4 -0.00012 -0.00008 -0.00011
Te5 0.00006 -0.00019 0.00034
Te6 -0.00036 -0.00009 -0.00008
Te7 0.00023 -0.00064 0.00008
Te8 0.00003 -0.00022 -0.00027
Te9 -0.00051 -0.00053 -0.00047
Te10 -0.00104 -0.00128 -0.00277
Te11 -0.00050 -0.00104 0.00015
Te12 -0.00010 -0.00083 -0.00140
Te13 -0.00008 -0.00045 -0.00017
Te14 -0.00041 0.00019 0.00012
Te15 0.00039 0.00021 -0.00083
Te16 -0.00002 0.00019 0.00002
Ce1 0.00653 -0.00985 -0.00587
Ce2 -0.01368 -0.01603 0.00193
Ce3 0.00048 -0.00056 -0.00412
Ce4 0.00004 0.00082 -0.00137
Ce5 0.00014 0.00151 -0.00347
Ce6 -0.00016 0.00045 -0.00203
Ce7 -0.00004 -0.00195 -0.00230
Ce8 0.00680 -0.01654 0.01183

F6 moved by 0.00000 -0.00591 0.01379; energy -223980.456189
F1 -0.00063 -0.00134 0.00205
F2 0.00285 -0.00008 -0.00090
F3 0.00264 0.00026 0.00495
F4 -0.00329 -0.00377 0.00332
F5 0.00160 -0.00297 0.00378
F6 0.00077 0.02760 -0.08086
F7 -0.00041 -0.00151 0.00224
F8 -0.00075 0.00338 -0.00991
F9 0.00610 -0.00118 -0.00358
F10 0.00085 0.00151 -0.00968
F11 0.00008 -0.00070 0.00114
F12 -0.01051 -0.01416 0.00764
F13 -0.00792 0.00198 -0.00131
F14 -0.00089 0.00052 0.00408
F15 -0.00026 0.00155 0.00859
F16 -0.00408 0.00038 0.00022
F17 0.00044 0.00039 0.00203
F18 -0.00003 -0.00081 0.00174
F19 -0.00065 -0.00652 0.00629
F20 0.00121 -0.00103 0.00178
F21 0.00006 -0.00061 0.00244
F22 0.00010 -0.00076 0.00275
F23 0.01048 0.00669 0.01308
F24 -0.00014 -0.00116 0.00114
Zn1 -0.00057 0.00004 0.00075
Zn2 0.00035 -0.00259 -0.00187
Zn3 0.00014 0.00050 0.00061
Zn4 -0.00044 -0.00059 0.00010
Zn5 0.00030 0.00022 0.00018
Zn6 -0.00076 0.00068 0.00009
Zn7 -0.00016 -0.00014 -0.00085
Zn8 0.00055 0.00003 0.00033
Zn9 -0.00028 -0.00014 -0.00089
Zn10 0.00102 -0.00100 0.00148
Zn11 0.00029 0.00004 -0.00120
Zn12 0.00001 -0.00067 -0.00088
Te1 0.00140 -0.00025 0.00015
Te2 0.00011 0.00006 0.00043
Te3 -0.00050 0.00002 0.00151
Te4 0.00017 0.00011 0.00060
Te5 0.00028 0.00037 0.00169
Te6 -0.00035 -0.00004 0.00003
Te7 0.00027 0.00001 -0.00002
Te8 -0.00002 0.00075 0.00036
Te9 -0.00037 -0.00021 0.00027
Te10 0.00097 0.00207 0.00130
Te11 -0.00033 -0.00105 -0.00013
Te12 0.00051 -0.00002 -0.00187
Te13 -0.00007 0.00041 -0.00064
Te14 -0.00029 0.00074 0.00111
Te15 0.00020 0.00063 -0.00090
Te16 -0.00002 0.00021 0.00031
Ce1 -0.00363 -0.00223 0.02605
Ce2 -0.00048 -0.00850 0.02021
Ce3 0.00134 0.00205 -0.00641
Ce4 -0.00006 0.00446 -0.00679
Ce5 0.00006 0.00285 -0.00739
Ce6 -0.00004 0.00210 -0.00486
Ce7 -0.00198 0.00259 -0.00712
Ce8 0.00476 -0.01117 0.02124

F6 moved by 0.00000 0.00591 -0.01379; energy -223980.456218
F1 0.00003 0.00034 -0.00142
F2 -0.00324 0.00011 0.00084
F3 -0.00290 -0.00134 -0.00588
F4 0.00134 0.00404 -0.00295
F5 -0.00159 0.00362 -0.00535
F6 -0.00053 -0.02479 0.07966
F7 -0.00103 -0.00010 -0.00147
F8 0.00271 -0.00374 0.00960
F9 -0.00488 0.00013 0.00255
F10 -0.00149 -0.00276 0.00905
F11 0.00003 0.00059 -0.00148
F12 0.01065 0.01468 -0.00807
F13 0.00815 -0.00244 0.00208
F14 0.00158 0.00056 -0.00434
F15 0.00124 -0.00185 -0.00836
F16 0.00364 -0.00024 -0.00044
F17 0.00010 -0.00037 -0.00170
F18 0.00008 0.00051 -0.00105
F19 0.00077 0.00624 -0.00699
F20 0.00059 0.00082 -0.00164
F21 0.00050 0.00080 -0.00114
F22 0.00006 0.00123 -0.00204
F23 -0.01114 -0.00691 -0.01389
F24 0.00014 0.00181 -0.00057
Zn1 -0.00038 0.00001 -0.00072
Zn2 -0.00057 0.00197 0.00161
Zn3 -0.00045 0.00006 -0.00066
Zn4 0.00015 0.00055 -0.00045
Zn5 -0.00044 -0.00066 -0.00078
Zn6 -0.00053 -0.00096 -0.00046
Zn7 0.00029 -0.00008 0.00102
Zn8 -0.00047 -0.00021 0.00062
Zn9 -0.00018 0.00029 0.00116
Zn10 -0.00080 0.00041 -0.00080
Zn11 -0.00006 0.00058 0.00080
Zn12 -0.00011 0.00043 0.00058
Te1 -0.00108 0.00142 -0.00045
Te2 0.00008 -0.00016 0.00008
Te3 0.00097 -0.00002 -0.00050
Te4 0.00013 -0.00052 -0.00014
Te5 -0.00019 -0.00025 -0.00041
Te6 0.00002 0.00064 0.00001
Te7 0.00007 0.00057 0.00068
Te8 0.00018 -0.00071 -0.00028
Te9 -0.00044 -0.00109 -0.00090
Te10 -0.00031 -0.00313 -0.00201
Te11 -0.00041 -0.00055 0.00016
Te12 0.00041 0.00046 0.00037
Te13 0.00012 0.00072 -0.00003
Te14 -0.00046 -0.00048 -0.00057
Te15 0.00099 0.00052 0.00064
Te16 -0.00002 0.00007 0.00014
Ce1 0.00576 0.00197 -0.02820
Ce2 -0.00203 0.00754 -0.02042
Ce3 -0.00286 -0.00228 0.00658
Ce4 -0.00047 -0.00330 0.00701
Ce5 0.00002 -0.00091 0.00842
Ce6 -0.00006 -0.00172 0.00374
Ce7 0.00288 -0.00321 0.00552
Ce8 -0.00458 0.01112 -0.01636

F7 moved by 0.01500 0.00000 0.00000; energy -223980.456097
F1 -0.00302 -0.00045 0.00208
F2 -0.00081 -0.00088 -0.00629
F3 0.00050 -0.00049 -0.00065
F4 0.00487 -0.00240 0.00455
F5 -0.00330 -0.00076 0.01212
F6 0.00059 0.00024 -0.00053
F7 -0.09763 -0.00450 0.00814
F8 0.00156 -0.00026 0.00000
F9 0.00079 -0.00049 -0.00045
F10 -0.00018 -0.00097 -0.00010
F11 -0.00513 0.01009 -0.00597
F12 -0.00008 0.00052 -0.00023
F13 0.00315 0.00157 -0.00098
F14 -0.00026 0.00062 -0.00034
F15 0.00414 -0.00562 0.00274
F16 -0.00021 -0.00011 -0.00006
F17 -0.00101 -0.00418 0.00299
F18 0.00801 0.00311 -0.00356
F19 0.00012 0.00004 -0.00089
F20 0.00401 0.00029 0.00271
F21 0.03108 -0.00250 -0.00263
F22 0.00797 0.00408 -0.01251
F23 -0.00272 0.00055 -0.00092
F24 0.00067 -0.00971 -0.00638
Zn1 -0.00076 -0.00003 0.00005
Zn2 -0.00202 0.00180 0.00061
Zn3 0.00009 0.00022 0.00003
Zn4 0.00065 -0.00028 0.00060
Zn5 -0.00007 -0.00005 -0.00114
Zn6 0.00158 0.00181 0.00093
Zn7 -0.00026 0.00009 0.00026
Zn8 -0.00001 -0.00012 0.00044
Zn9 -0.00030 0.00006 -0.00067
Zn10 0.00014 -0.00026 0.00024
Zn11 -0.00048 -0.00009 0.00030
Zn12 0.00066 0.00079 0.00012
Te1 0.00021 0.00065 0.00007
Te2 -0.00015 0.00001 -0.00006
Te3 0.00017 0.00000 0.00053
Te4 0.00016 -0.00030 0.00043
Te5 0.00034 0.00004 0.00051
Te6 -0.00019 0.00036 -0.00008
Te7 0.00015 0.00041 0.00019
Te8 0.00026 0.00012 -0.00010
Te9 -0.00043 -0.00050 -0.00032
Te10 0.00034 -0.00059 -0.00044
Te11 -0.00088 0.00082 0.00132
Te12 0.00019 0.00006 -0.00082
Te13 0.00004 0.00079 -0.00006
Te14 0.00033 0.00297 0.00003
Te15 0.00086 0.00058 0.00010
Te16 -0.00031 0.00030 0.00065
Ce1 -0.00131 0.00305 -0.00469
Ce2 -0.00078 -0.00164 0.00119
Ce3 -0.00064 0.00025 -0.00186
Ce4 0.01688 0.00872 0.00603
Ce5 -0.00141 -0.00351 0.00549
Ce6 0.01610 -0.00738 0.00173
Ce7 0.01830 0.00266 -0.00627
Ce8 -0.00064 0.00044 0.00184

F7 moved by -0.01500 0.00000 0.00000; energy -223980.456123
F1 0.00249 -0.00059 -0.00138
F2 0.00052 0.00104 0.00623
F3 -0.00075 -0.00059 -0.00041
F4 -0.00678 0.00249 -0.00394
F5 0.00314 0.00127 -0.01357
F6 0.00174 0.00047 -0.00118
F7 0.09519 0.00105 -0.00841
F8 0.00037 -0.00009 -0.00040
F9 0.00028 -0.00053 -0.00057
F10 -0.00035 -0.00050 -0.00056
F11 0.00508 -0.01019 0.00564
F12 0.00048 0.00043 -0.00034
F13 -0.00309 -0.00210 0.00175
F14 0.00101 0.00043 0.00002
F15 -0.00313 0.00521 -0.00243
F16 -0.00017 0.00018 0.00000
F17 0.00157 0.00428 -0.00270
F18 -0.00780 -0.00326 0.00419
F19 0.00004 -0.00010 0.00019
F20 -0.00219 -0.00044 -0.00243
F21 -0.03110 0.00273 0.00397
F22 -0.00770 -0.00357 0.01284
F23 0.00225 -0.00064 0.00034
F24 -0.00056 0.01026 0.00702
Zn1 -0.00020 0.00015 0.00001
Zn2 0.00178 -0.00240 -0.00086
Zn3 -0.00040 0.00034 -0.00009
Zn4 -0.00094 0.00023 -0.00093
Zn5 -0.00008 -0.00038 0.00054
Zn6 -0.00284 -0.00202 -0.00127
Zn7 0.00039 -0.00032 -0.00010
Zn8 0.00008 -0.00007 0.00050
Zn9 -0.00017 0.00007 0.00091
Zn10 0.00007 -0.00034 0.00043
Zn11 0.00071 0.00069 -0.00068
Zn12 -0.00076 -0.00104 -0.00042
Te1 0.00010 0.00051 -0.00038
Te2 0.00034 -0.00010 0.00056
Te3 0.00031 -0.00001 0.00048
Te4 0.00014 -0.00010 0.00003
Te5 -0.00024 0.00008 0.00078
Te6 -0.00015 0.00023 0.00012
Te7 0.00017 0.00016 0.00045
Te8 -0.00009 -0.00008 0.00016
Te9 -0.00042 -0.00080 -0.00031
Te10 0.00033 -0.00047 -0.00026
Te11 0.00013 -0.00239 -0.00127
Te12 0.00073 0.00038 -0.00067
Te13 0.00001 0.00035 -0.00061
Te14 -0.00107 -0.00272 0.00053
Te15 0.00033 0.00058 -0.00036
Te16 0.00026 -0.00002 -0.00019
Ce1 0.00225 -0.00260 0.00444
Ce2 -0.00155 0.00038 -0.00140
Ce3 -0.00097 -0.00023 0.00189
Ce4 -0.01435 -0.00661 -0.00496
Ce5 0.00141 0.00523 -0.00470
Ce6 -0.01709 0.00859 -0.00348
Ce7 -0.01818 -0.00318 0.00543
Ce8 -0.00048 0.00068 0.00182

F7 moved by 0.00000 0.01500 -0.00007; energy -223980.456267
F1 0.00102 -0.00081 -0.00323
F2 -0.00056 -0.00046 -0.00377
F3 -0.00034 0.00004 -0.00144
F4 0.00120 -0.00160 0.00212
F5 -0.00140 -0.00378 0.00006
F6 0.00107 0.00046 -0.00159
F7 -0.00308 -0.07493 0.01141
F8 0.00108 -0.00007 -0.00088
F9 0.00052 -0.00049 -0.00131
F10 -0.00025 -0.00052 -0.00085
F11 0.01144 0.01699 -0.00780
F12 0.00022 0.00056 -0.00109
F13 0.00061 0.00040 -0.00076
F14 0.00062 0.00106 -0.00105
F15 -0.00197 -0.00015 -0.00098
F16 -0.00021 0.00056 -0.00104
F17 0.00150 0.00513 -0.00257
F18 -0.00459 0.00025 0.00158
F19 0.00007 -0.00013 -0.00179
F20 -0.00144 -0.00079 -0.00421
F21 0.00265 -0.00576 0.00332
F22 0.00020 -0.00296 0.00010
F23 -0.00070 0.00059 -0.00175
F24 -0.00714 0.01047 0.01228
Zn1 -0.00056 -0.00007 0.00037
Zn2 -0.00161 -0.00062 -0.00029
Zn3 -0.00013 -0.00028 0.00003
Zn4 0.00036 -0.00184 0.00071
Zn5 0.00005 -0.00024 -0.00098
Zn6 -0.00150 -0.00346 -0.00183
Zn7 0.00000 -0.00121 0.00021
Zn8 0.00022 -0.00024 0.00018
Zn9 -0.00057 -0.00049 -0.00176
Zn10 0.00002 -0.00062 0.00021
Zn11 0.00023 -0.00063 -0.00063
Zn12 -0.00019 -0.00218 -0.00050
Te1 0.00009 0.00085 0.00001
Te2 0.00008 0.00180 0.00053
Te3 0.00022 0.00020 0.00045
Te4 0.00006 0.00057 0.00043
Te5 0.00073 0.00008 0.00127
Te6 -0.00018 0.00011 0.00032
Te7 0.00015 0.00070 0.00021
Te8 0.00052 0.00086 0.00000
Te9 -0.00021 0.00015 -0.00018
Te10 0.00033 -0.00037 -0.00009
Te11 -0.00018 -0.00029 0.00051
Te12 0.00041 0.00041 -0.00041
Te13 0.00006 0.00084 -0.00023
Te14 0.00312 0.00504 -0.00079
Te15 0.00040 0.00122 -0.00056
Te16 0.00005 0.00067 0.00039
Ce1 0.00104 0.00056 0.00238
Ce2 -0.00118 -0.00149 0.00255
Ce3 -0.00076 -0.00126 0.00473
Ce4 0.01306 0.01892 -0.00253
Ce5 -0.00122 0.00106 0.00540
Ce6 -0.01063 0.02631 -0.01011
Ce7 -0.00222 0.01113 0.00113
Ce8 -0.00059 -0.00022 0.00413

F7 moved by 0.00000 -0.01500 0.00007; energy -223980.456300
F1 -0.00155 -0.00022 0.00386
F2 0.00022 0.00058 0.00356
F3 0.00004 -0.00115 0.00037
F4 -0.00320 0.00178 -0.00170
F5 0.00136 0.00434 -0.00173
F6 0.00124 0.00024 -0.00015
F7 0.00246 0.07159 -0.00947
F8 0.00088 -0.00030 0.00048
F9 0.00055 -0.00056 0.00030
F10 -0.00028 -0.00090 0.00016
F11 -0.01092 -0.01656 0.00722
F12 0.00019 0.00038 0.00052
F13 -0.00050 -0.00084 0.00145
F14 0.00016 -0.00001 0.00072
F15 0.00301 -0.00014 0.00129
F16 -0.00018 -0.00048 0.00094
F17 -0.00093 -0.00504 0.00287
F18 0.00456 -0.00057 -0.00078
F19 0.00008 0.00003 0.00104
F20 0.00320 0.00060 0.00437
F21 -0.00197 0.00597 -0.00198
F22 -0.00010 0.00337 0.00078
F23 0.00022 -0.00058 0.00110
F24 0.00694 -0.00967 -0.01145
Zn1 -0.00039 0.00017 -0.00032
Zn2 0.00141 -0.00004 0.00001
Zn3 -0.00018 0.00085 -0.00009
Zn4 -0.00066 0.00179 -0.00106
Zn5 -0.00021 -0.00020 0.00040
Zn6 0.00019 0.00319 0.00145
Zn7 0.00013 0.00099 -0.00005
Zn8 -0.00015 0.00005 0.00077
Zn9 0.00011 0.00063 0.00203
Zn10 0.00018 0.00004 0.00046
Zn11 0.00001 0.00126 0.00023
Zn12 0.00008 0.00193 0.00020
Te1 0.00022 0.00032 -0.00033
Te2 0.00012 -0.00190 -0.00002
Te3 0.00025 -0.00020 0.00057
Te4 0.00024 -0.00097 0.00003
Te5 -0.00064 0.00003 0.00000
Te6 -0.00016 0.00048 -0.00029
Te7 0.00018 -0.00013 0.00044
Te8 -0.00036 -0.00083 0.00008
Te9 -0.00062 -0.00146 -0.00045
Te10 0.00033 -0.00068 -0.00062
Te11 -0.00056 -0.00133 -0.00048
Te12 0.00053 0.00004 -0.00108
Te13 -0.00001 0.00029 -0.00044
Te14 -0.00396 -0.00488 0.00136
Te15 0.00079 -0.00008 0.00030
Te16 -0.00009 -0.00041 0.00006
Ce1 -0.00020 -0.00027 -0.00253
Ce2 -0.00113 0.00035 -0.00274
Ce3 -0.00082 0.00116 -0.00464
Ce4 -0.01326 -0.01775 0.00259
Ce5 0.00122 0.00092 -0.00455
Ce6 0.00930 -0.02479 0.00801
Ce7 0.00311 -0.01178 -0.00269
Ce8 -0.00056 0.00137 -0.00039

F7 moved by 0.00000 -0.00591 0.01379; energy -223980.456233
F1 -0.00172 -0.00202 0.00589
F2 0.00085 0.00094 0.00939
F3 0.00013 -0.00144 0.00088
F4 -0.00570 0.00244 -0.00144
F5 0.01219 0.00345 0.01677
F6 0.00131 -0.00001 0.00112
F7 0.00887 0.03667 -0.07236
F8 0.00078 -0.00049 0.00172
F9 0.00057 -0.00096 0.00100
F10 -0.00017 -0.00208 0.00083
F11 -0.01043 -0.01417 0.00122
F12 0.00020 0.00002 0.00125
F13 -0.00255 -0.00422 0.00343
F14 0.00004 -0.00042 0.00133
F15 0.00292 -0.00170 -0.00100
F16 -0.00019 -0.00075 0.00214
F17 -0.00124 -0.00633 0.00359
F18 0.00679 0.00054 -0.00286
F19 -0.00001 -0.00030 0.00192
F20 0.00313 -0.00005 0.00481
F21 0.00243 0.00490 -0.00826
F22 -0.00808 -0.00074 0.00209
F23 0.00093 -0.00277 0.00233
F24 -0.00186 0.00697 -0.00664
Zn1 -0.00040 0.00070 -0.00011
Zn2 0.00058 0.00076 0.00090
Zn3 -0.00021 0.00045 -0.00065
Zn4 -0.00007 0.00109 -0.00041
Zn5 -0.00028 -0.00035 -0.00015
Zn6 -0.00071 -0.00060 0.00032
Zn7 0.00013 0.00038 -0.00046
Zn8 -0.00023 -0.00018 0.00006
Zn9 -0.00022 -0.00043 0.00178
Zn10 0.00008 -0.00067 -0.00026
Zn11 -0.00012 0.00075 0.00090
Zn12 0.00019 0.00230 0.00069
Te1 -0.00005 0.00037 -0.00025
Te2 0.00005 -0.00113 -0.00040
Te3 0.00049 0.00009 0.00057
Te4 0.00020 -0.00077 -0.00008
Te5 -0.00041 -0.00002 0.00035
Te6 -0.00026 0.00070 0.00007
Te7 0.00014 -0.00015 0.00023
Te8 -0.00008 -0.00063 -0.00032
Te9 -0.00056 -0.00140 -0.00069
Te10 0.00035 -0.00050 -0.00020
Te11 -0.00038 -0.00077 -0.00044
Te12 0.00054 0.00019 -0.00044
Te13 0.00004 0.00041 -0.00018
Te14 -0.00251 -0.00349 -0.00093
Te15 0.00077 0.00059 0.00016
Te16 0.00014 -0.00042 -0.00014
Ce1 -0.00179 0.00426 -0.00526
Ce2 -0.00119 0.00290 -0.00682
Ce3 -0.00128 0.00256 -0.00712
Ce4 0.00129 -0.00810 0.02211
Ce5 0.00242 0.00453 -0.00579
Ce6 0.00286 -0.01331 0.01465
Ce7 -0.00820 -0.00982 0.02183
Ce8 -0.00053 0.00228 -0.00264

F7 moved by 0.00000 0.00591 -0.01379; energy -223980.456217
F1 0.00119 0.00103 -0.00530
F2 -0.00113 -0.00081 -0.00940
F3 -0.00041 0.00034 -0.00195
F4 0.00356 -0.00220 0.00183
F5 -0.01182 -0.00274 -0.01780
F6 0.00099 0.00069 -0.00287
F7 -0.00849 -0.03957 0.07150
F8 0.00118 0.00012 -0.00211
F9 0.00051 -0.00008 -0.00202
F10 -0.00035 0.00062 -0.00151
F11 0.01080 0.01425 -0.00144
F12 0.00021 0.00091 -0.00181
F13 0.00256 0.00365 -0.00267
F14 0.00073 0.00148 -0.00167
F15 -0.00192 0.00143 0.00123
F16 -0.00019 0.00084 -0.00225
F17 0.00181 0.00643 -0.00331
F18 -0.00690 -0.00086 0.00364
F19 0.00015 0.00021 -0.00270
F20 -0.00135 -0.00015 -0.00465
F21 -0.00183 -0.00468 0.00958
F22 0.00836 0.00112 -0.00127
F23 -0.00135 0.00270 -0.00298
F24 0.00196 -0.00645 0.00714
Zn1 -0.00055 -0.00058 0.00017
Zn2 -0.00079 -0.00141 -0.00117
Zn3 -0.00011 0.00012 0.00059
Zn4 -0.00022 -0.00114 0.00008
Zn5 0.00012 -0.00010 -0.00042
Zn6 -0.00058 0.00036 -0.00067
Zn7 0.00001 -0.00061 0.00062
Zn8 0.00030 -0.00001 0.00088
Zn9 -0.00025 0.00057 -0.00152
Zn10 0.00013 0.00009 0.00093
Zn11 0.00036 -0.00013 -0.00130
Zn12 -0.00031 -0.00256 -0.00099
Te1 0.00036 0.00079 -0.00007
Te2 0.00015 0.00104 0.00091
Te3 -0.00002 -0.00010 0.00045
Te4 0.00010 0.00036 0.00054
Te5 0.00049 0.00015 0.00094
Te6 -0.00008 -0.00011 -0.00003
Te7 0.00018 0.00071 0.00040
Te8 0.00024 0.00066 0.00038
Te9 -0.00027 0.00009 0.00006
Te10 0.00031 -0.00056 -0.00051
Te11 -0.00037 -0.00085 0.00045
Te12 0.00039 0.00025 -0.00105
Te13 0.00001 0.00072 -0.00049
Te14 0.00174 0.00372 0.00144
Te15 0.00042 0.00057 -0.00042
Te16 -0.00019 0.00069 0.00059
Ce1 0.00263 -0.00387 0.00510
Ce2 -0.00116 -0.00393 0.00672
Ce3 -0.00029 -0.00265 0.00724
Ce4 -0.00160 0.00938 -0.02199
Ce5 -0.00241 -0.00254 0.00673
Ce6 -0.00408 0.01487 -0.01654
Ce7 0.00761 0.00889 -0.02163
Ce8 -0.00060 -0.00114 0.00638

F8 moved by 0.01500 0.00000 0.00000; energy -223980.456100
F1 0.00033 -0.00063 0.00059
F2 0.00571 0.00627 -0.00954
F3 -0.00266 -0.00072 -0.00161
F4 -0.00378 -0.00124 0.00129
F5 0.00304 -0.00185 0.00062
F6 0.03525 0.00491 -0.00074
F7 -0.00011 -0.00068 0.00022
F8 -0.09907 -0.00398 0.00004
F9 -0.00310 -0.00805 0.00645
F10 0.00045 0.01082 0.00273
F11 0.00033 -0.00012 -0.00017
F12 0.00663 -0.00146 0.00367
F13 -0.00489 -0.00191 -0.00990
F14 0.00335 0.00008 -0.00223
F15 -0.00090 0.00050 0.00497
F16 0.00429 -0.00133 0.00936
F17 0.00038 0.00006 0.00044
F18 -0.00025 -0.00021 0.00035
F19 -0.00069 0.00422 -0.00433
F20 0.00030 -0.00021 0.00040
F21 -0.00029 0.00025 0.00043
F22 0.00008 0.00037 0.00045
F23 0.00702 0.00071 -0.00446
F24 0.00010 0.00055 0.00007
Zn1 0.00150 -0.00209 -0.00071
Zn2 0.00065 -0.00131 -0.00041
Zn3 -0.00048 0.00061 -0.00049
Zn4 -0.00061 -0.00011 0.00048
Zn5 -0.00021 -0.00016 -0.00007
Zn6 -0.00087 -0.00016 -0.00018
Zn7 0.00053 -0.00028 0.00051
Zn8 0.00004 -0.00022 0.00032
Zn9 -0.00022 -0.00005 0.00031
Zn10 -0.00052 -0.00019 0.00008
Zn11 0.00040 0.00020 -0.00021
Zn12 -0.00032 -0.00018 -0.00010
Te1 -0.00020 0.00043 -0.00043
Te2 0.00017 -0.00023 0.00000
Te3 0.00114 0.00043 0.00022
Te4 0.00015 -0.00009 0.00008
Te5 -0.00005 -0.00006 0.00056
Te6 -0.00016 0.00014 0.00008
Te7 -0.00031 -0.00159 -0.00067
Te8 -0.00013 0.00044 0.00015
Te9 -0.00043 -0.00069 -0.00036
Te10 0.00093 -0.00201 -0.00143
Te11 -0.00037 -0.00080 -0.00005
Te12 0.00055 -0.00010 -0.00051
Te13 -0.00017 0.00088 -0.00042
Te14 -0.00044 0.00007 0.00000
Te15 0.00049 0.00052 -0.00027
Te16 0.00010 0.00024 0.00014
Ce1 0.01695 0.00309 0.00698
Ce2 0.01860 -0.01146 -0.00263
Ce3 -0.00217 0.00323 -0.00546
Ce4 -0.00012 0.00186 -0.00127
Ce5 0.00018 0.00097 0.00240
Ce6 -0.00012 0.00019 -0.00055
Ce7 -0.00105 -0.00112 0.00558
Ce8 0.01513 0.00329 -0.00076

F8 moved by -0.01500 0.00000 0.00000; energy -223980.456075
F1 -0.00086 -0.00038 0.00008
F2 -0.00598 -0.00594 0.00908
F3 0.00237 -0.00037 0.00052
F4 0.00175 0.00141 -0.00084
F5 -0.00297 0.00241 -0.00212
F6 -0.03363 -0.00423 -0.00101
F7 -0.00129 -0.00088 0.00052
F8 0.09986 0.00563 0.00028
F9 0.00400 0.00701 -0.00744
F10 -0.00087 -0.01223 -0.00340
F11 -0.00016 0.00001 -0.00013
F12 -0.00611 0.00235 -0.00410
F13 0.00481 0.00143 0.01058
F14 -0.00257 0.00097 0.00189
F15 0.00189 -0.00081 -0.00471
F16 -0.00463 0.00140 -0.00920
F17 0.00017 0.00002 -0.00014
F18 0.00030 -0.00004 0.00039
F19 0.00084 -0.00431 0.00359
F20 0.00149 0.00004 -0.00016
F21 0.00084 0.00004 0.00083
F22 0.00009 0.00007 0.00030
F23 -0.00737 -0.00067 0.00367
F24 -0.00009 0.00013 0.00050
Zn1 -0.00242 0.00216 0.00075
Zn2 -0.00087 0.00068 0.00015
Zn3 0.00016 -0.00003 0.00042
Zn4 0.00031 0.00006 -0.00081
Zn5 0.00005 -0.00027 -0.00053
Zn6 -0.00043 -0.00013 -0.00020
Zn7 -0.00039 0.00006 -0.00034
Zn8 0.00003 0.00005 0.00063
Zn9 -0.00024 0.00019 -0.00004
Zn10 0.00071 -0.00040 0.00059
Zn11 -0.00016 0.00041 -0.00018
Zn12 0.00021 -0.00007 -0.00020
Te1 0.00051 0.00072 0.00010
Te2 0.00003 0.00013 0.00050
Te3 -0.00065 -0.00044 0.00078
Te4 0.00015 -0.00032 0.00037
Te5 0.00014 0.00019 0.00072
Te6 -0.00017 0.00044 -0.00005
Te7 0.00062 0.00211 0.00130
Te8 0.00029 -0.00041 -0.00009
Te9 -0.00041 -0.00062 -0.00027
Te10 -0.00027 0.00093 0.00074
Te11 -0.00038 -0.00080 0.00009
Te12 0.00039 0.00053 -0.00097
Te13 0.00023 0.00025 -0.00024
Te14 -0.00030 0.00019 0.00053
Te15 0.00070 0.00063 0.00002
Te16 -0.00015 0.00003 0.00031
Ce1 -0.01686 -0.00294 -0.00838
Ce2 -0.01769 0.00914 0.00211
Ce3 0.00062 -0.00321 0.00545
Ce4 -0.00045 -0.00068 0.00137
Ce5 -0.00021 0.00089 -0.00156
Ce6 -0.00007 -0.00006 -0.00051
Ce7 0.00201 0.00042 -0.00689
Ce8 -0.01691 -0.00293 0.00534

F8 moved by 0.00000 0.01500 -0.00007; energy -223980.456365
F1 -0.00014 -0.00001 -0.00036
F2 0.00499 -0.00131 -0.00296
F3 -0.00097 -0.00112 -0.00258
F4 -0.00102 -0.00007 -0.00177
F5 0.00042 -0.00037 -0.00108
F6 -0.00273 -0.00470 0.00087
F7 -0.00075 -0.00066 0.00007
F8 -0.00373 -0.06219 0.00178
F9 -0.00735 0.00974 -0.00957
F10 0.00793 0.01357 0.00708
F11 0.00005 0.00001 -0.00062
F12 0.00232 0.00136 -0.00022
F13 -0.00147 -0.00191 0.00635
F14 0.00206 -0.00036 -0.00325
F15 0.00059 -0.00025 -0.00021
F16 0.00050 -0.00239 0.00012
F17 0.00021 -0.00038 -0.00070
F18 0.00003 -0.00003 -0.00011
F19 -0.00037 0.00312 -0.00356
F20 0.00074 0.00039 -0.00060
F21 0.00039 0.00029 0.00022
F22 0.00001 0.00081 -0.00028
F23 -0.00116 -0.00050 0.00122
F24 0.00005 0.00045 -0.00008
Zn1 0.00034 -0.00357 -0.00125
Zn2 -0.00023 0.00002 -0.00039
Zn3 -0.00012 -0.00042 0.00003
Zn4 -0.00019 0.00003 -0.00077
Zn5 0.00031 -0.00137 0.00009
Zn6 -0.00059 -0.00025 0.00015
Zn7 -0.00018 0.00007 -0.00064
Zn8 0.00019 -0.00227 0.00020
Zn9 -0.00033 0.00002 -0.00005
Zn10 0.00054 -0.00066 0.00008
Zn11 0.00010 -0.00023 -0.00007
Zn12 -0.00005 0.00047 -0.00012
Te1 0.00015 0.00062 -0.00020
Te2 0.00008 0.00012 0.00030
Te3 -0.00031 0.00143 0.00136
Te4 0.00007 -0.00033 0.00039
Te5 0.00008 0.00026 0.00071
Te6 -0.00007 0.00079 0.00013
Te7 -0.00017 0.00089 0.00057
Te8 0.00009 0.00024 0.00034
Te9 -0.00039 -0.00080 -0.00023
Te10 0.00027 0.00033 -0.00011
Te11 -0.00033 -0.00059 -0.00008
Te12 0.00052 0.00048 -0.00072
Te13 -0.00018 0.00175 -0.00074
Te14 -0.00035 0.00000 0.00045
Te15 0.00070 0.00079 0.00018
Te16 0.00012 0.00040 0.00088
Ce1 0.00688 0.01172 0.00675
Ce2 -0.01524 0.01686 -0.00226
Ce3 0.00041 0.00048 0.00396
Ce4 0.00018 0.00031 0.00158
Ce5 0.00003 0.00020 0.00412
Ce6 -0.00012 -0.00047 0.00085
Ce7 -0.00031 0.00152 0.00155
Ce8 0.00750 0.01766 -0.00676

F8 moved by 0.00000 -0.01500 0.00007; energy -223980.456367
F1 -0.00041 -0.00099 0.00103
F2 -0.00528 0.00136 0.00278
F3 0.00071 0.00002 0.00150
F4 -0.00100 0.00021 0.00222
F5 -0.00038 0.00089 -0.00038
F6 0.00517 0.00538 -0.00262
F7 -0.00066 -0.00091 0.00071
F8 0.00588 0.06244 -0.00315
F9 0.00864 -0.01108 0.00885
F10 -0.00876 -0.01542 -0.00798
F11 0.00011 -0.00014 0.00032
F12 -0.00194 -0.00041 -0.00037
F13 0.00152 0.00148 -0.00560
F14 -0.00132 0.00142 0.00294
F15 0.00039 -0.00005 0.00056
F16 -0.00092 0.00248 -0.00026
F17 0.00034 0.00045 0.00101
F18 0.00002 -0.00024 0.00084
F19 0.00052 -0.00320 0.00279
F20 0.00107 -0.00056 0.00082
F21 0.00017 -0.00004 0.00109
F22 0.00016 -0.00037 0.00104
F23 0.00072 0.00050 -0.00185
F24 -0.00005 0.00019 0.00067
Zn1 -0.00132 0.00370 0.00132
Zn2 0.00001 -0.00067 0.00012
Zn3 -0.00018 0.00099 -0.00009
Zn4 -0.00010 -0.00007 0.00043
Zn5 -0.00046 0.00092 -0.00067
Zn6 -0.00071 -0.00003 -0.00052
Zn7 0.00032 -0.00030 0.00080
Zn8 -0.00012 0.00206 0.00074
Zn9 -0.00013 0.00013 0.00030
Zn10 -0.00033 0.00007 0.00059
Zn11 0.00014 0.00084 -0.00032
Zn12 -0.00006 -0.00071 -0.00018
Te1 0.00016 0.00055 -0.00012
Te2 0.00011 -0.00022 0.00021
Te3 0.00078 -0.00140 -0.00033
Te4 0.00023 -0.00008 0.00007
Te5 0.00002 -0.00013 0.00058
Te6 -0.00026 -0.00019 -0.00009
Te7 0.00051 -0.00031 0.00009
Te8 0.00007 -0.00020 -0.00027
Te9 -0.00043 -0.00051 -0.00040
Te10 0.00039 -0.00139 -0.00060
Te11 -0.00041 -0.00101 0.00012
Te12 0.00041 -0.00004 -0.00076
Te13 0.00023 -0.00061 0.00007
Te14 -0.00039 0.00026 0.00009
Te15 0.00048 0.00036 -0.00044
Te16 -0.00017 -0.00012 -0.00041
Ce1 -0.00597 -0.01114 -0.00686
Ce2 0.01327 -0.01780 0.00205
Ce3 -0.00200 -0.00059 -0.00391
Ce4 -0.00074 0.00091 -0.00154
Ce5 -0.00002 0.00172 -0.00320
Ce6 -0.00004 0.00066 -0.00197
Ce7 0.00121 -0.00215 -0.00312
Ce8 -0.00924 -0.01688 0.01131

F8 moved by 0.00000 -0.00591 0.01379; energy -223980.456259
F1 -0.00056 -0.00136 0.00198
F2 -0.00649 -0.00070 0.00097
F3 0.00121 -0.00069 0.00372
F4 -0.00245 -0.00314 0.00507
F5 0.00221 -0.00336 0.00229
F6 0.00264 0.00389 -0.01071
F7 -0.00054 -0.00145 0.00217
F8 0.00368 0.02728 -0.07164
F9 0.01066 -0.01363 0.00534
F10 -0.00139 0.00114 -0.01008
F11 0.00012 -0.00071 0.00112
F12 -0.00529 -0.00005 -0.00321
F13 -0.00997 0.00627 0.01204
F14 -0.00202 0.00114 0.00489
F15 -0.00116 0.00141 0.00723
F16 0.00422 -0.00003 0.00035
F17 0.00040 0.00039 0.00200
F18 -0.00002 -0.00078 0.00171
F19 0.00106 -0.00640 0.00599
F20 0.00127 -0.00099 0.00181
F21 -0.00002 -0.00061 0.00254
F22 0.00012 -0.00079 0.00274
F23 0.00672 0.00178 -0.00248
F24 -0.00021 -0.00122 0.00113
Zn1 -0.00052 0.00005 0.00094
Zn2 0.00019 -0.00258 -0.00192
Zn3 0.00001 0.00033 0.00054
Zn4 -0.00040 -0.00050 0.00022
Zn5 -0.00009 0.00027 0.00020
Zn6 -0.00079 0.00064 0.00018
Zn7 0.00005 -0.00032 -0.00044
Zn8 0.00030 0.00045 0.00040
Zn9 -0.00023 -0.00013 -0.00094
Zn10 0.00136 -0.00081 0.00114
Zn11 0.00032 0.00009 -0.00113
Zn12 -0.00004 -0.00066 -0.00083
Te1 0.00037 0.00088 0.00001
Te2 0.00013 0.00004 0.00040
Te3 -0.00050 -0.00129 0.00124
Te4 -0.00003 0.00012 0.00057
Te5 0.00026 0.00029 0.00153
Te6 -0.00027 0.00003 0.00008
Te7 0.00024 0.00016 -0.00006
Te8 0.00000 0.00072 0.00032
Te9 -0.00040 -0.00022 0.00022
Te10 -0.00112 0.00187 0.00073
Te11 -0.00030 -0.00103 -0.00015
Te12 0.00064 0.00032 -0.00155
Te13 -0.00002 0.00041 -0.00061
Te14 -0.00039 0.00081 0.00119
Te15 0.00013 0.00069 -0.00079
Te16 -0.00008 0.00013 0.00021
Ce1 0.00429 -0.00199 0.02241
Ce2 0.00004 -0.00926 0.02131
Ce3 -0.00295 0.00229 -0.00636
Ce4 -0.00087 0.00421 -0.00676
Ce5 0.00014 0.00294 -0.00722
Ce6 -0.00002 0.00201 -0.00480
Ce7 0.00308 0.00209 -0.00790
Ce8 -0.00676 -0.01044 0.02068

F8 moved by 0.00000 0.00591 -0.01379; energy -223980.456264
F1 0.00001 0.00035 -0.00130
F2 0.00625 0.00085 -0.00110
F3 -0.00143 -0.00040 -0.00473
F4 0.00048 0.00336 -0.00469
F5 -0.00221 0.00396 -0.00378
F6 -0.00027 -0.00318 0.00901
F7 -0.00088 -0.00012 -0.00139
F8 0.00009 -0.02567 0.07159
F9 -0.00932 0.01229 -0.00631
F10 0.00097 -0.00244 0.00943
F11 0.00005 0.00059 -0.00141
F12 0.00553 0.00102 0.00254
F13 0.01026 -0.00692 -0.01149
F14 0.00273 -0.00007 -0.00515
F15 0.00218 -0.00173 -0.00701
F16 -0.00455 0.00014 -0.00054
F17 0.00016 -0.00030 -0.00169
F18 0.00006 0.00053 -0.00096
F19 -0.00089 0.00622 -0.00664
F20 0.00054 0.00082 -0.00157
F21 0.00059 0.00086 -0.00125
F22 0.00005 0.00121 -0.00199
F23 -0.00734 -0.00181 0.00191
F24 0.00022 0.00188 -0.00053
Zn1 -0.00044 0.00003 -0.00091
Zn2 -0.00042 0.00197 0.00167
Zn3 -0.00032 0.00022 -0.00060
Zn4 0.00010 0.00045 -0.00058
Zn5 -0.00007 -0.00070 -0.00080
Zn6 -0.00051 -0.00092 -0.00055
Zn7 0.00009 0.00010 0.00061
Zn8 -0.00022 -0.00063 0.00055
Zn9 -0.00024 0.00026 0.00120
Zn10 -0.00115 0.00023 -0.00046
Zn11 -0.00009 0.00054 0.00074
Zn12 -0.00006 0.00042 0.00053
Te1 -0.00006 0.00029 -0.00032
Te2 0.00006 -0.00013 0.00011
Te3 0.00097 0.00128 -0.00023
Te4 0.00033 -0.00052 -0.00011
Te5 -0.00017 -0.00017 -0.00025
Te6 -0.00007 0.00056 -0.00005
Te7 0.00008 0.00042 0.00071
Te8 0.00016 -0.00070 -0.00025
Te9 -0.00043 -0.00108 -0.00085
Te10 0.00175 -0.00291 -0.00142
Te11 -0.00044 -0.00057 0.00020
Te12 0.00029 0.00012 0.00007
Te13 0.00008 0.00072 -0.00005
Te14 -0.00036 -0.00056 -0.00066
Te15 0.00106 0.00046 0.00053
Te16 0.00003 0.00014 0.00024
Ce1 -0.00460 0.00202 -0.02434
Ce2 -0.00218 0.00790 -0.02138
Ce3 0.00135 -0.00237 0.00643
Ce4 0.00031 -0.00304 0.00687
Ce5 -0.00016 -0.00108 0.00802
Ce6 -0.00014 -0.00186 0.00367
Ce7 -0.00220 -0.00274 0.00632
Ce8 0.00431 0.01042 -0.01561

F9 moved by 0.01500 0.00000 0.00000; energy -223980.456142
F1 0.00260 -0.00225 0.00231
F2 -0.00115 0.00463 -0.00349
F3 -0.00515 -0.00303 -0.01065
F4 -0.00163 -0.00018 0.00055
F5 0.00064 0.00008 -0.00049
F6 0.00728 -0.00193 0.00402
F7 -0.00042 -0.00081 0.00041
F8 -0.00249 -0.00813 0.00725
F9 -0.09249 -0.00099 -0.00211
F10 0.00364 0.00084 0.00893
F11 0.00069 -0.00002 -0.00027
F12 0.02769 0.00422 0.00053
F13 -0.00205 -0.00022 -0.00018
F14 0.00807 0.00105 -0.00585
F15 0.00041 -0.00011 0.00056
F16 0.00424 0.01181 0.00293
F17 0.00046 0.00189 0.00446
F18 -0.00054 -0.00007 0.00016
F19 0.00491 0.00468 -0.00976
F20 -0.00163 -0.00080 0.00120
F21 0.00001 0.00011 0.00066
F22 0.00015 0.00069 -0.00006
F23 0.00227 -0.00010 -0.00205
F24 0.00007 0.00041 0.00038
Zn1 0.00101 -0.00311 -0.00232
Zn2 0.00017 -0.00039 -0.00026
Zn3 -0.00088 0.00079 0.00008
Zn4 -0.00087 -0.00024 0.00052
Zn5 -0.00008 -0.00074 -0.00049
Zn6 -0.00087 -0.00016 -0.00034
Zn7 0.00038 -0.00002 0.00045
Zn8 0.00084 0.00002 0.00067
Zn9 -0.00014 -0.00002 0.00025
Zn10 -0.00051 0.00000 0.00042
Zn11 0.00046 0.00023 -0.00012
Zn12 -0.00073 -0.00103 -0.00036
Te1 0.00015 0.00056 -0.00030
Te2 0.00022 -0.00019 0.00003
Te3 0.00050 -0.00006 0.00011
Te4 0.00024 -0.00007 0.00013
Te5 0.00007 -0.00015 0.00071
Te6 0.00061 -0.00177 0.00060
Te7 0.00069 -0.00087 -0.00199
Te8 0.00000 0.00020 0.00027
Te9 -0.00035 -0.00082 -0.00045
Te10 0.00044 -0.00215 -0.00074
Te11 -0.00036 -0.00068 0.00017
Te12 0.00056 0.00008 -0.00067
Te13 -0.00013 0.00117 -0.00018
Te14 -0.00037 0.00014 0.00014
Te15 0.00001 0.00014 -0.00063
Te16 -0.00005 0.00009 0.00012
Ce1 -0.00100 0.00255 -0.00560
Ce2 0.01267 0.00103 -0.00074
Ce3 0.01389 0.00303 0.00589
Ce4 -0.00033 0.00058 0.00004
Ce5 -0.00127 0.00037 0.00704
Ce6 0.00018 0.00079 -0.00201
Ce7 0.00065 -0.00035 0.00087
Ce8 0.01865 -0.01068 -0.00075

F9 moved by -0.01500 0.00000 0.00000; energy -223980.456118
F1 -0.00314 0.00124 -0.00164
F2 0.00082 -0.00446 0.00328
F3 0.00508 0.00193 0.00961
F4 -0.00037 0.00035 -0.00011
F5 -0.00061 0.00047 -0.00100
F6 -0.00505 0.00272 -0.00591
F7 -0.00098 -0.00077 0.00035
F8 0.00460 0.00780 -0.00769
F9 0.09515 -0.00222 0.00021
F10 -0.00421 -0.00234 -0.00983
F11 -0.00053 -0.00009 -0.00001
F12 -0.02680 -0.00325 -0.00112
F13 0.00214 -0.00028 0.00091
F14 -0.00746 -0.00001 0.00570
F15 0.00059 -0.00021 -0.00029
F16 -0.00474 -0.01163 -0.00297
F17 0.00009 -0.00178 -0.00412
F18 0.00061 -0.00017 0.00063
F19 -0.00480 -0.00486 0.00926
F20 0.00343 0.00065 -0.00094
F21 0.00056 0.00016 0.00062
F22 0.00002 -0.00025 0.00083
F23 -0.00277 0.00008 0.00143
F24 -0.00006 0.00024 0.00022
Zn1 -0.00201 0.00324 0.00237
Zn2 -0.00040 -0.00024 -0.00001
Zn3 0.00058 -0.00024 -0.00015
Zn4 0.00058 0.00018 -0.00090
Zn5 -0.00008 0.00030 -0.00010
Zn6 -0.00043 -0.00011 -0.00003
Zn7 -0.00024 -0.00020 -0.00030
Zn8 -0.00076 -0.00022 0.00027
Zn9 -0.00033 0.00014 0.00001
Zn10 0.00073 -0.00060 0.00024
Zn11 -0.00023 0.00039 -0.00027
Zn12 0.00062 0.00078 0.00006
Te1 0.00017 0.00061 -0.00002
Te2 -0.00003 0.00010 0.00049
Te3 -0.00003 0.00006 0.00091
Te4 0.00006 -0.00033 0.00033
Te5 0.00002 0.00028 0.00057
Te6 -0.00096 0.00234 -0.00057
Te7 -0.00038 0.00143 0.00266
Te8 0.00016 -0.00017 -0.00020
Te9 -0.00049 -0.00048 -0.00017
Te10 0.00022 0.00113 0.00004
Te11 -0.00038 -0.00092 -0.00013
Te12 0.00037 0.00036 -0.00082
Te13 0.00018 -0.00004 -0.00049
Te14 -0.00038 0.00012 0.00040
Te15 0.00120 0.00102 0.00041
Te16 0.00000 0.00019 0.00034
Ce1 0.00183 -0.00219 0.00546
Ce2 -0.01426 -0.00160 -0.00020
Ce3 -0.01468 -0.00282 -0.00467
Ce4 -0.00023 0.00059 0.00006
Ce5 0.00116 0.00144 -0.00642
Ce6 -0.00036 -0.00067 0.00092
Ce7 0.00026 -0.00025 -0.00239
Ce8 -0.02306 0.01305 0.00492

F9 moved by 0.00000 0.01500 -0.00007; energy -223980.456333
F1 0.00015 -0.00141 0.00076
F2 -0.00041 0.00383 -0.00337
F3 -0.00259 -0.00144 0.00731
F4 -0.00112 0.00064 -0.00062
F5 0.00005 0.00091 -0.00144
F6 0.00342 0.00114 -0.00120
F7 -0.00063 -0.00075 -0.00008
F8 -0.00671 0.01038 -0.01001
F9 0.00101 -0.06630 -0.00265
F10 0.00084 -0.00377 -0.00017
F11 0.00006 0.00008 -0.00015
F12 -0.00343 -0.00367 0.00049
F13 -0.00025 -0.00083 -0.00162
F14 -0.00057 0.00020 0.00199
F15 0.00073 -0.00067 -0.00101
F16 0.01192 0.01172 0.00749
F17 0.00038 0.00019 0.00032
F18 0.00005 -0.00001 0.00032
F19 0.00382 -0.00233 -0.00226
F20 0.00076 -0.00075 -0.00002
F21 0.00021 0.00017 0.00014
F22 0.00013 -0.00004 0.00009
F23 0.00091 -0.00058 -0.00324
F24 0.00009 0.00091 0.00016
Zn1 -0.00130 0.00019 -0.00126
Zn2 -0.00017 0.00046 0.00054
Zn3 -0.00013 -0.00025 -0.00079
Zn4 0.00019 -0.00004 -0.00142
Zn5 -0.00005 -0.00105 -0.00039
Zn6 -0.00062 -0.00042 -0.00021
Zn7 0.00009 -0.00050 -0.00047
Zn8 -0.00040 -0.00115 0.00039
Zn9 -0.00044 -0.00069 0.00037
Zn10 0.00013 -0.00139 -0.00019
Zn11 -0.00004 0.00011 -0.00029
Zn12 0.00003 -0.00024 -0.00043
Te1 0.00009 0.00044 -0.00015
Te2 0.00002 0.00023 0.00058
Te3 0.00020 0.00014 0.00080
Te4 0.00016 0.00024 0.00011
Te5 -0.00056 0.00056 -0.00020
Te6 -0.00216 0.00192 -0.00239
Te7 -0.00133 -0.00002 0.00296
Te8 -0.00006 -0.00010 0.00018
Te9 -0.00037 -0.00048 -0.00017
Te10 0.00014 0.00022 -0.00024
Te11 -0.00035 -0.00058 0.00017
Te12 0.00065 0.00042 -0.00060
Te13 0.00005 0.00120 -0.00012
Te14 -0.00057 0.00003 0.00020
Te15 0.00209 0.00163 0.00214
Te16 -0.00006 0.00039 0.00041
Ce1 0.00160 0.00114 0.00483
Ce2 0.00524 0.01554 -0.00489
Ce3 0.00490 0.01368 0.00369
Ce4 -0.00025 0.00011 0.00123
Ce5 -0.00005 0.00293 0.00068
Ce6 0.00006 -0.00003 -0.00024
Ce7 0.00041 -0.00086 0.00314
Ce8 -0.01599 0.01862 0.00082

F9 moved by 0.00000 -0.01500 0.00007; energy -223980.456353
F1 -0.00071 0.00047 -0.00014
F2 0.00010 -0.00374 0.00326
F3 0.00236 0.00029 -0.00842
F4 -0.00088 -0.00049 0.00112
F5 -0.00005 -0.00038 -0.00003
F6 -0.00110 -0.00047 -0.00046
F7 -0.00076 -0.00085 0.00088
F8 0.00843 -0.01049 0.00935
F9 -0.00025 0.06450 0.00238
F10 -0.00134 0.00233 -0.00046
F11 0.00010 -0.00018 -0.00018
F12 0.00370 0.00460 -0.00102
F13 0.00028 0.00028 0.00237
F14 0.00130 0.00088 -0.00240
F15 0.00025 0.00038 0.00128
F16 -0.01195 -0.01130 -0.00735
F17 0.00017 -0.00015 -0.00008
F18 0.00002 -0.00023 0.00039
F19 -0.00371 0.00228 0.00152
F20 0.00104 0.00062 0.00022
F21 0.00038 0.00008 0.00120
F22 0.00003 0.00054 0.00062
F23 -0.00136 0.00051 0.00262
F24 -0.00009 -0.00033 0.00045
Zn1 0.00036 -0.00009 0.00133
Zn2 -0.00004 -0.00110 -0.00081
Zn3 -0.00019 0.00082 0.00074
Zn4 -0.00048 0.00000 0.00109
Zn5 -0.00011 0.00062 -0.00019
Zn6 -0.00067 0.00017 -0.00015
Zn7 0.00005 0.00028 0.00063
Zn8 0.00047 0.00096 0.00055
Zn9 -0.00002 0.00083 -0.00011
Zn10 0.00008 0.00081 0.00087
Zn11 0.00027 0.00051 -0.00010
Zn12 -0.00013 0.00002 0.00014
Te1 0.00023 0.00071 -0.00018
Te2 0.00017 -0.00034 -0.00009
Te3 0.00028 -0.00015 0.00021
Te4 0.00013 -0.00066 0.00035
Te5 0.00067 -0.00044 0.00151
Te6 0.00186 -0.00133 0.00247
Te7 0.00166 0.00058 -0.00232
Te8 0.00022 0.00014 -0.00011
Te9 -0.00045 -0.00084 -0.00047
Te10 0.00052 -0.00130 -0.00047
Te11 -0.00040 -0.00104 -0.00015
Te12 0.00028 0.00001 -0.00089
Te13 0.00000 -0.00006 -0.00055
Te14 -0.00019 0.00025 0.00035
Te15 -0.00092 -0.00051 -0.00242
Te16 0.00001 -0.00011 0.00006
Ce1 -0.00070 -0.00074 -0.00505
Ce2 -0.00689 -0.01618 0.00391
Ce3 -0.00647 -0.01385 -0.00362
Ce4 -0.00032 0.00099 -0.00111
Ce5 0.00008 -0.00126 0.00036
Ce6 -0.00025 0.00022 -0.00083
Ce7 0.00048 0.00048 -0.00496
Ce8 0.01442 -0.01752 0.00293

F9 moved by 0.00000 -0.00591 0.01379; energy -223980.456292
F1 0.00159 -0.00304 0.00396
F2 0.00060 -0.00623 0.00516
F3 -0.00860 0.00712 0.00896
F4 -0.00077 -0.00095 0.00177
F5 -0.00011 -0.00083 0.00059
F6 -0.00336 0.00027 -0.00364
F7 -0.00073 -0.00156 0.00183
F8 0.01024 -0.01261 0.00580
F9 -0.00166 0.02179 -0.06904
F10 0.00428 0.00104 0.00257
F11 0.00036 -0.00022 0.00119
F12 0.00089 0.00273 -0.00719
F13 0.00064 -0.00043 0.00334
F14 0.00610 0.00267 -0.00232
F15 0.00032 -0.00006 0.00181
F16 -0.00187 0.00263 -0.01315
F17 0.00068 0.00290 0.00657
F18 -0.00023 -0.00029 0.00177
F19 -0.00516 0.00002 0.00111
F20 -0.00001 -0.00175 0.00351
F21 0.00027 -0.00072 0.00212
F22 0.00020 -0.00091 0.00215
F23 -0.00181 0.00000 0.00353
F24 -0.00002 -0.00024 0.00142
Zn1 -0.00144 -0.00286 -0.00072
Zn2 -0.00021 -0.00064 -0.00136
Zn3 -0.00005 -0.00069 0.00205
Zn4 0.00010 0.00010 -0.00229
Zn5 0.00008 -0.00013 -0.00040
Zn6 -0.00068 -0.00016 -0.00017
Zn7 0.00022 -0.00032 0.00050
Zn8 0.00119 0.00049 0.00086
Zn9 -0.00022 0.00008 -0.00089
Zn10 0.00024 0.00031 0.00120
Zn11 0.00008 -0.00020 -0.00100
Zn12 -0.00027 -0.00180 -0.00137
Te1 0.00038 0.00112 0.00003
Te2 -0.00001 0.00079 0.00136
Te3 -0.00020 0.00000 0.00062
Te4 0.00004 -0.00005 0.00047
Te5 0.00056 -0.00020 0.00130
Te6 0.00136 -0.00278 0.00163
Te7 -0.00170 0.00319 0.00457
Te8 0.00000 0.00047 0.00098
Te9 -0.00045 -0.00007 0.00028
Te10 0.00026 -0.00095 -0.00068
Te11 -0.00035 -0.00072 0.00015
Te12 0.00042 0.00022 -0.00150
Te13 0.00003 0.00101 -0.00073
Te14 -0.00024 0.00035 0.00124
Te15 -0.00034 -0.00014 -0.00216
Te16 -0.00012 0.00031 0.00046
Ce1 -0.00157 0.00197 -0.00620
Ce2 -0.00384 -0.00651 0.01613
Ce3 0.00383 -0.00428 0.02363
Ce4 -0.00040 0.00205 -0.00402
Ce5 0.00158 0.00209 -0.00570
Ce6 -0.00006 0.00193 -0.00681
Ce7 0.00061 0.00172 -0.00755
Ce8 -0.00074 -0.00704 0.02229

F9 moved by 0.00000 0.00591 -0.01379; energy -223980.456296
F1 -0.00210 0.00204 -0.00328
F2 -0.00096 0.00635 -0.00530
F3 0.00813 -0.00797 -0.00990
F4 -0.00123 0.00115 -0.00130
F5 0.00015 0.00140 -0.00206
F6 0.00577 0.00035 0.00203
F7 -0.00068 -0.00005 -0.00102
F8 -0.00850 0.01252 -0.00620
F9 0.00104 -0.02459 0.06789
F10 -0.00490 -0.00246 -0.00319
F11 -0.00019 0.00008 -0.00151
F12 -0.00051 -0.00181 0.00672
F13 -0.00061 -0.00008 -0.00266
F14 -0.00519 -0.00156 0.00190
F15 0.00067 -0.00024 -0.00154
F16 0.00135 -0.00260 0.01306
F17 -0.00013 -0.00283 -0.00614
F18 0.00028 0.00002 -0.00106
F19 0.00523 -0.00010 -0.00192
F20 0.00178 0.00156 -0.00328
F21 0.00028 0.00092 -0.00077
F22 -0.00004 0.00135 -0.00143
F23 0.00141 -0.00004 -0.00424
F24 0.00002 0.00086 -0.00082
Zn1 0.00049 0.00293 0.00072
Zn2 0.00000 0.00000 0.00110
Zn3 -0.00027 0.00124 -0.00213
Zn4 -0.00040 -0.00015 0.00194
Zn5 -0.00024 -0.00031 -0.00019
Zn6 -0.00062 -0.00011 -0.00020
Zn7 -0.00009 0.00010 -0.00033
Zn8 -0.00112 -0.00069 0.00009
Zn9 -0.00025 0.00005 0.00115
Zn10 -0.00004 -0.00089 -0.00053
Zn11 0.00016 0.00082 0.00062
Zn12 0.00015 0.00154 0.00106
Te1 -0.00006 0.00004 -0.00035
Te2 0.00021 -0.00088 -0.00086
Te3 0.00067 0.00000 0.00039
Te4 0.00026 -0.00035 -0.00001
Te5 -0.00047 0.00033 -0.00003
Te6 -0.00167 0.00330 -0.00158
Te7 0.00207 -0.00268 -0.00396
Te8 0.00016 -0.00044 -0.00091
Te9 -0.00038 -0.00123 -0.00091
Te10 0.00040 -0.00014 -0.00003
Te11 -0.00039 -0.00087 -0.00011
Te12 0.00051 0.00022 0.00001
Te13 0.00002 0.00013 0.00006
Te14 -0.00051 -0.00009 -0.00070
Te15 0.00154 0.00128 0.00190
Te16 0.00008 -0.00003 0.00000
Ce1 0.00238 -0.00165 0.00602
Ce2 0.00271 0.00674 -0.01758
Ce3 -0.00427 0.00430 -0.02227
Ce4 -0.00016 -0.00092 0.00411
Ce5 -0.00156 -0.00028 0.00677
Ce6 -0.00005 -0.00160 0.00561
Ce7 0.00027 -0.00229 0.00583
Ce8 -0.00062 0.00832 -0.01870

F10 moved by 0.01500 0.00000 0.00000; energy -223980.456569
F1 -0.00016 -0.00043 0.00023
F2 0.00032 -0.00014 -0.00013
F3 -0.00127 -0.00045 -0.00180
F4 -0.00234 -0.00106 0.00132
F5 0.00015 0.00002 -0.00050
F6 0.00522 -0.00882 -0.00352
F7 -0.00062 -0.00076 0.00048
F8 0.00159 0.00823 0.00210
F9 0.00450 0.00062 0.00503
F10 -0.03487 0.00863 0.00267
F11 0.00014 -0.00014 -0.00020
F12 0.00447 -0.00006 -0.00418
F13 0.00190 0.00278 -0.00219
F14 0.00051 0.00043 -0.00064
F15 0.00021 0.00024 0.00101
F16 0.00047 -0.00005 -0.00011
F17 0.00021 -0.00015 -0.00009
F18 -0.00004 -0.00021 0.00034
F19 -0.00023 0.00074 -0.00116
F20 0.00084 0.00011 0.00001
F21 0.00024 0.00019 0.00083
F22 0.00008 0.00037 0.00040
F23 0.00282 -0.00176 0.00174
F24 -0.00006 0.00008 0.00027
Zn1 0.00739 -0.00695 -0.00207
Zn2 0.00012 -0.00077 -0.00002
Zn3 -0.00016 0.00096 -0.00116
Zn4 -0.00010 -0.00024 0.00116
Zn5 -0.00017 -0.00004 -0.00020
Zn6 -0.00071 0.00006 -0.00014
Zn7 0.00011 -0.00009 0.00019
Zn8 -0.00013 0.00007 0.00039
Zn9 -0.00019 0.00020 0.00023
Zn10 -0.00001 -0.00020 0.00034
Zn11 0.00029 0.00021 -0.00014
Zn12 -0.00012 -0.00003 0.00004
Te1 0.00018 0.00062 -0.00017
Te2 0.00006 -0.00020 0.00008
Te3 0.00032 -0.00003 0.00035
Te4 0.00015 -0.00023 0.00020
Te5 0.00004 0.00002 0.00066
Te6 -0.00010 0.00035 0.00010
Te7 0.00539 -0.00329 -0.00156
Te8 -0.00031 0.00043 -0.00014
Te9 -0.00044 -0.00069 -0.00037
Te10 0.00044 -0.00080 -0.00039
Te11 -0.00037 -0.00081 0.00000
Te12 0.00034 -0.00005 -0.00065
Te13 0.00000 -0.00003 -0.00038
Te14 -0.00032 0.00023 0.00010
Te15 0.00052 0.00052 -0.00014
Te16 0.00005 0.00011 0.00013
Ce1 0.01076 0.00228 -0.00346
Ce2 -0.01264 -0.00155 -0.00055
Ce3 -0.00260 -0.00034 0.00047
Ce4 -0.00036 0.00096 -0.00056
Ce5 -0.00002 0.00070 0.00128
Ce6 -0.00009 0.00017 -0.00043
Ce7 -0.00076 -0.00036 -0.00133
Ce8 0.00931 0.00044 0.00627

F10 moved by -0.01500 0.00000 0.00000; energy -223980.456577
F1 -0.00036 -0.00058 0.00045
F2 -0.00065 0.00030 -0.00009
F3 0.00098 -0.00063 0.00071
F4 0.00030 0.00121 -0.00087
F5 -0.00007 0.00051 -0.00096
F6 -0.00290 0.00971 0.00184
F7 -0.00079 -0.00080 0.00029
F8 0.00026 -0.00849 -0.00249
F9 -0.00335 -0.00161 -0.00590
F10 0.03433 -0.00964 -0.00332
F11 0.00003 0.00002 -0.00008
F12 -0.00412 0.00106 0.00371
F13 -0.00179 -0.00318 0.00282
F14 0.00028 0.00064 0.00028
F15 0.00078 -0.00054 -0.00071
F16 -0.00085 0.00014 0.00005
F17 0.00034 0.00023 0.00039
F18 0.00010 -0.00003 0.00044
F19 0.00039 -0.00076 0.00044
F20 0.00095 -0.00026 0.00025
F21 0.00033 0.00010 0.00044
F22 0.00010 0.00008 0.00036
F23 -0.00332 0.00183 -0.00243
F24 0.00007 0.00058 0.00032
Zn1 -0.00839 0.00672 0.00200
Zn2 -0.00033 0.00013 -0.00025
Zn3 -0.00016 -0.00038 0.00108
Zn4 -0.00020 0.00020 -0.00148
Zn5 0.00002 -0.00040 -0.00040
Zn6 -0.00059 -0.00034 -0.00023
Zn7 0.00003 -0.00014 -0.00004
Zn8 0.00021 -0.00026 0.00056
Zn9 -0.00028 -0.00006 0.00004
Zn10 0.00021 -0.00039 0.00033
Zn11 -0.00004 0.00039 -0.00025
Zn12 0.00001 -0.00021 -0.00033
Te1 0.00014 0.00054 -0.00016
Te2 0.00014 0.00010 0.00042
Te3 0.00015 0.00002 0.00066
Te4 0.00015 -0.00017 0.00026
Te5 0.00005 0.00011 0.00063
Te6 -0.00023 0.00025 -0.00006
Te7 -0.00494 0.00378 0.00218
Te8 0.00047 -0.00035 0.00025
Te9 -0.00040 -0.00061 -0.00026
Te10 0.00023 -0.00026 -0.00031
Te11 -0.00038 -0.00079 0.00004
Te12 0.00059 0.00048 -0.00084
Te13 0.00005 0.00121 -0.00028
Te14 -0.00042 0.00003 0.00043
Te15 0.00066 0.00063 -0.00011
Te16 -0.00010 0.00016 0.00033
Ce1 -0.00991 -0.00219 0.00337
Ce2 0.01036 0.00017 0.00034
Ce3 0.00100 0.00034 -0.00045
Ce4 -0.00020 0.00024 0.00064
Ce5 -0.00003 0.00109 -0.00055
Ce6 -0.00010 -0.00008 -0.00065
Ce7 0.00167 -0.00032 -0.00011
Ce8 -0.01047 0.00051 -0.00272

F10 moved by 0.00000 0.01500 -0.00007; energy -223980.456085
F1 -0.00032 -0.00090 0.00049
F2 0.00035 0.00178 0.00000
F3 0.00159 -0.00051 0.00236
F4 0.00362 0.00562 -0.00487
F5 -0.00479 0.00600 -0.00587
F6 -0.00990 0.01126 0.00624
F7 -0.00096 -0.00061 -0.00101
F8 0.01274 0.01457 0.00820
F9 0.00204 -0.00357 0.00005
F10 0.00827 -0.09924 -0.01168
F11 -0.00003 0.00068 -0.00024
F12 -0.00138 -0.00216 0.00034
F13 0.00711 -0.00082 -0.00283
F14 -0.00146 0.00066 0.00304
F15 0.00164 -0.00302 -0.00590
F16 -0.00011 0.00015 0.00186
F17 0.00045 0.00085 0.00090
F18 0.00016 0.00057 0.00019
F19 0.00010 -0.00334 0.00135
F20 0.00089 -0.00060 0.00025
F21 0.00049 0.00024 -0.00077
F22 0.00013 -0.00006 -0.00062
F23 -0.00575 -0.00113 -0.00231
F24 0.00031 0.00224 0.00009
Zn1 -0.00550 0.01447 0.00183
Zn2 -0.00009 0.00343 0.00033
Zn3 -0.00228 -0.00075 0.00044
Zn4 -0.00167 0.00026 -0.00162
Zn5 0.00033 -0.00351 -0.00241
Zn6 -0.00086 -0.00126 -0.00050
Zn7 0.00004 0.00004 -0.00042
Zn8 0.00212 -0.00134 0.00212
Zn9 -0.00032 -0.00051 0.00049
Zn10 0.00042 -0.00067 0.00049
Zn11 0.00062 -0.00157 -0.00022
Zn12 -0.00032 -0.00055 -0.00073
Te1 0.00019 0.00079 -0.00029
Te2 0.00021 0.00032 0.00047
Te3 -0.00067 0.00138 0.00059
Te4 0.00019 -0.00018 0.00016
Te5 -0.00001 -0.00006 0.00051
Te6 0.00001 0.00036 -0.00021
Te7 -0.00271 0.00226 0.00129
Te8 0.00004 0.00321 0.00655
Te9 -0.00031 0.00031 0.00075
Te10 0.00012 0.00023 -0.00047
Te11 -0.00028 0.00004 0.00055
Te12 0.00101 0.00076 -0.00086
Te13 -0.00070 0.01162 -0.00123
Te14 -0.00024 -0.00063 0.00006
Te15 0.00068 0.00072 -0.00025
Te16 -0.00023 0.00047 0.00071
Ce1 -0.00106 0.02285 -0.00213
Ce2 -0.00210 0.00410 -0.00242
Ce3 -0.00073 0.00186 -0.00237
Ce4 -0.00014 -0.00269 0.00543
Ce5 0.00004 0.00102 -0.00138
Ce6 -0.00006 -0.00100 0.00019
Ce7 0.00024 -0.00188 0.00457
Ce8 -0.00117 0.01747 0.00073

F10 moved by 0.00000 -0.01500 0.00007; energy -223980.456104
F1 -0.00026 -0.00011 0.00013
F2 -0.00067 -0.00174 -0.00008
F3 -0.00191 -0.00059 -0.00343
F4 -0.00548 -0.00522 0.00518
F5 0.00476 -0.00532 0.00430
F6 0.01187 -0.01038 -0.00771
F7 -0.00046 -0.00100 0.00179
F8 -0.01034 -0.01452 -0.00824
F9 -0.00107 0.00249 -0.00108
F10 -0.01001 0.09800 0.01295
F11 0.00018 -0.00079 -0.00012
F12 0.00189 0.00303 -0.00090
F13 -0.00701 0.00036 0.00353
F14 0.00223 0.00039 -0.00341
F15 -0.00064 0.00270 0.00612
F16 -0.00027 -0.00010 -0.00199
F17 0.00010 -0.00081 -0.00059
F18 -0.00009 -0.00084 0.00045
F19 0.00004 0.00321 -0.00220
F20 0.00092 0.00041 -0.00011
F21 0.00009 -0.00003 0.00209
F22 0.00003 0.00052 0.00132
F23 0.00538 0.00107 0.00168
F24 -0.00031 -0.00163 0.00048
Zn1 0.00593 -0.01723 -0.00292
Zn2 -0.00013 -0.00405 -0.00060
Zn3 0.00199 0.00130 -0.00049
Zn4 0.00137 -0.00030 0.00127
Zn5 -0.00049 0.00307 0.00184
Zn6 -0.00043 0.00099 0.00014
Zn7 0.00009 -0.00025 0.00058
Zn8 -0.00208 0.00115 -0.00118
Zn9 -0.00014 0.00065 -0.00022
Zn10 -0.00022 0.00008 0.00017
Zn11 -0.00037 0.00216 -0.00016
Zn12 0.00020 0.00032 0.00044
Te1 0.00011 0.00036 -0.00004
Te2 -0.00002 -0.00042 0.00003
Te3 0.00116 -0.00141 0.00040
Te4 0.00011 -0.00023 0.00030
Te5 0.00010 0.00019 0.00077
Te6 -0.00034 0.00025 0.00025
Te7 0.00306 -0.00170 -0.00066
Te8 0.00009 -0.00315 -0.00657
Te9 -0.00050 -0.00162 -0.00139
Te10 0.00054 -0.00133 -0.00024
Te11 -0.00046 -0.00163 -0.00053
Te12 -0.00008 -0.00033 -0.00063
Te13 0.00075 -0.01074 0.00065
Te14 -0.00051 0.00089 0.00048
Te15 0.00052 0.00042 0.00002
Te16 0.00018 -0.00020 -0.00024
Ce1 0.00150 -0.02096 0.00038
Ce2 -0.00020 -0.00479 0.00224
Ce3 -0.00082 -0.00200 0.00252
Ce4 -0.00039 0.00379 -0.00516
Ce5 0.00003 0.00092 0.00258
Ce6 -0.00010 0.00130 -0.00124
Ce7 0.00063 0.00143 -0.00634
Ce8 -0.00007 -0.01602 0.00342

F10 moved by 0.00000 -0.00591 0.01379; energy -223980.456373
F1 -0.00055 -0.00110 0.00173
F2 -0.00041 -0.00021 -0.00223
F3 0.00287 -0.00048 0.00430
F4 -0.00547 -0.00472 0.00467
F5 0.00475 -0.00462 0.00388
F6 0.00309 0.00180 -0.01047
F7 -0.00041 -0.00134 0.00192
F8 -0.00073 0.00087 -0.01018
F9 0.00856 0.00083 0.00226
F10 -0.00107 0.02521 -0.05591
F11 0.00007 -0.00055 0.00083
F12 -0.00604 0.00137 0.00059
F13 -0.00775 -0.00163 0.00191
F14 -0.00290 0.00065 0.00481
F15 -0.00024 0.00083 0.00491
F16 -0.00014 0.00123 -0.00166
F17 0.00042 0.00040 0.00175
F18 0.00000 -0.00063 0.00146
F19 0.00006 -0.00278 0.00441
F20 0.00120 -0.00074 0.00152
F21 -0.00002 -0.00045 0.00219
F22 0.00010 -0.00045 0.00240
F23 0.00584 -0.00043 -0.00009
F24 -0.00013 -0.00096 0.00083
Zn1 -0.00090 -0.00111 0.00787
Zn2 0.00054 -0.00149 -0.00248
Zn3 0.00116 0.00001 0.00076
Zn4 -0.00151 -0.00019 0.00054
Zn5 -0.00036 0.00197 0.00170
Zn6 -0.00079 0.00034 0.00059
Zn7 0.00017 -0.00012 -0.00054
Zn8 -0.00042 0.00016 -0.00058
Zn9 -0.00023 0.00015 -0.00098
Zn10 0.00083 -0.00035 0.00040
Zn11 0.00129 -0.00210 -0.00105
Zn12 -0.00035 -0.00045 -0.00092
Te1 0.00009 0.00032 -0.00021
Te2 0.00022 0.00027 0.00032
Te3 0.00022 -0.00075 0.00125
Te4 0.00003 -0.00015 0.00069
Te5 0.00023 0.00008 0.00148
Te6 -0.00042 0.00007 0.00037
Te7 0.00011 0.00049 -0.00081
Te8 0.00000 0.00647 0.00525
Te9 -0.00037 0.00040 0.00106
Te10 0.00006 0.00094 -0.00005
Te11 -0.00030 -0.00084 -0.00063
Te12 0.00045 0.00008 -0.00122
Te13 -0.00009 -0.00598 -0.00102
Te14 -0.00031 0.00048 0.00103
Te15 0.00011 0.00080 -0.00071
Te16 0.00018 0.00021 0.00034
Ce1 0.00080 -0.01790 0.01619
Ce2 -0.00118 -0.00468 0.01079
Ce3 -0.00106 -0.00004 -0.00395
Ce4 -0.00040 0.00381 -0.00610
Ce5 0.00010 0.00215 -0.00632
Ce6 -0.00003 0.00154 -0.00412
Ce7 0.00064 0.00196 -0.00388
Ce8 0.00035 0.00134 0.01907

F10 moved by 0.00000 0.00591 -0.01379; energy -223980.456369
F1 -0.00002 0.00010 -0.00109
F2 0.00007 0.00034 0.00213
F3 -0.00316 -0.00063 -0.00532
F4 0.00358 0.00502 -0.00434
F5 -0.00482 0.00528 -0.00547
F6 -0.00081 -0.00123 0.00880
F7 -0.00102 -0.00026 -0.00117
F8 0.00271 -0.00141 0.00983
F9 -0.00736 -0.00189 -0.00320
F10 0.00065 -0.02934 0.05508
F11 0.00004 0.00046 -0.00115
F12 0.00638 -0.00047 -0.00115
F13 0.00801 0.00118 -0.00123
F14 0.00362 0.00041 -0.00508
F15 0.00125 -0.00117 -0.00471
F16 -0.00026 -0.00113 0.00152
F17 0.00013 -0.00035 -0.00142
F18 0.00006 0.00035 -0.00075
F19 0.00009 0.00255 -0.00513
F20 0.00060 0.00055 -0.00134
F21 0.00058 0.00067 -0.00090
F22 0.00007 0.00093 -0.00166
F23 -0.00640 0.00037 -0.00054
F24 0.00014 0.00161 -0.00025
Zn1 0.00003 0.00098 -0.00791
Zn2 -0.00076 0.00090 0.00222
Zn3 -0.00149 0.00051 -0.00080
Zn4 0.00120 0.00015 -0.00092
Zn5 0.00020 -0.00242 -0.00230
Zn6 -0.00050 -0.00062 -0.00096
Zn7 -0.00004 -0.00010 0.00069
Zn8 0.00051 -0.00037 0.00154
Zn9 -0.00024 -0.00002 0.00124
Zn10 -0.00061 -0.00024 0.00027
Zn11 -0.00106 0.00270 0.00066
Zn12 0.00024 0.00021 0.00061
Te1 0.00023 0.00084 -0.00010
Te2 -0.00003 -0.00036 0.00019
Te3 0.00024 0.00076 -0.00023
Te4 0.00026 -0.00026 -0.00023
Te5 -0.00014 0.00003 -0.00019
Te6 0.00008 0.00053 -0.00033
Te7 0.00017 0.00013 0.00148
Te8 0.00015 -0.00648 -0.00516
Te9 -0.00044 -0.00169 -0.00168
Te10 0.00059 -0.00198 -0.00066
Te11 -0.00045 -0.00075 0.00067
Te12 0.00048 0.00038 -0.00026
Te13 0.00013 0.00712 0.00034
Te14 -0.00044 -0.00023 -0.00050
Te15 0.00108 0.00034 0.00044
Te16 -0.00023 0.00007 0.00012
Ce1 -0.00014 0.02039 -0.01754
Ce2 -0.00111 0.00376 -0.01104
Ce3 -0.00047 -0.00017 0.00402
Ce4 -0.00014 -0.00268 0.00634
Ce5 -0.00002 -0.00021 0.00725
Ce6 -0.00011 -0.00127 0.00303
Ce7 0.00025 -0.00255 0.00232
Ce8 -0.00160 0.00067 -0.01406

F11 moved by 0.01500 0.00000 0.00000; energy -223980.456084
F1 -0.00488 0.00084 0.01115
F2 -0.00009 0.00007 -0.00081
F3 0.00240 0.00041 -0.00156
F4 0.00207 -0.00049 0.00291
F5 -0.00251 -0.00019 0.00037
F6 0.00089 0.00035 -0.00084
F7 -0.00569 0.01035 -0.00635
F8 0.00123 -0.00019 -0.00017
F9 0.00114 -0.00053 -0.00025
F10 -0.00021 -0.00079 -0.00036
F11 -0.09954 -0.01035 -0.00587
F12 -0.00040 0.00047 0.00000
F13 0.00065 -0.00014 0.00017
F14 -0.00168 0.00086 -0.00078
F15 0.00077 -0.00394 0.00117
F16 -0.00017 -0.00041 0.00044
F17 0.00226 -0.00675 0.00590
F18 0.03124 -0.00271 -0.00230
F19 -0.00049 -0.00094 -0.00495
F20 0.00841 -0.00116 0.00768
F21 0.00807 0.00528 -0.00526
F22 0.00416 -0.01071 -0.00539
F23 -0.00079 0.00014 -0.00055
F24 0.00242 0.00007 -0.00888
Zn1 -0.00076 -0.00001 0.00014
Zn2 -0.00088 0.00039 0.00010
Zn3 0.00018 0.00032 -0.00003
Zn4 0.00056 0.00059 0.00029
Zn5 -0.00006 0.00006 -0.00134
Zn6 0.00127 0.00270 0.00259
Zn7 -0.00082 -0.00047 0.00088
Zn8 -0.00014 -0.00014 0.00045
Zn9 -0.00039 0.00009 -0.00013
Zn10 0.00020 -0.00041 0.00022
Zn11 -0.00102 -0.00034 -0.00049
Zn12 0.00171 0.00333 0.00012
Te1 0.00023 0.00053 0.00013
Te2 -0.00002 -0.00145 -0.00048
Te3 0.00006 -0.00010 0.00058
Te4 0.00006 -0.00051 0.00034
Te5 0.00033 0.00047 0.00045
Te6 -0.00019 0.00050 -0.00007
Te7 0.00017 0.00013 0.00006
Te8 0.00027 0.00007 0.00006
Te9 0.00102 0.00317 -0.00176
Te10 0.00041 -0.00034 -0.00045
Te11 -0.00038 -0.00007 0.00247
Te12 0.00033 0.00013 -0.00107
Te13 0.00004 0.00087 0.00003
Te14 -0.00023 0.00000 0.00035
Te15 0.00089 0.00054 0.00005
Te16 -0.00007 0.00050 0.00050
Ce1 0.00072 0.00093 -0.00137
Ce2 -0.00119 -0.00058 -0.00015
Ce3 -0.00167 0.00160 -0.00584
Ce4 0.00900 -0.00126 -0.00085
Ce5 0.00816 0.00045 0.00370
Ce6 0.03421 0.01270 0.00751
Ce7 -0.00080 -0.00354 0.00454
Ce8 -0.00044 -0.00038 0.00305

F11 moved by -0.01500 0.00000 0.00000; energy -223980.456068
F1 0.00456 -0.00181 -0.01053
F2 -0.00025 0.00009 0.00064
F3 -0.00270 -0.00149 0.00048
F4 -0.00409 0.00069 -0.00248
F5 0.00256 0.00077 -0.00186
F6 0.00142 0.00035 -0.00088
F7 0.00449 -0.01193 0.00715
F8 0.00073 -0.00016 -0.00022
F9 -0.00006 -0.00052 -0.00077
F10 -0.00032 -0.00063 -0.00032
F11 0.10247 0.01250 0.00659
F12 0.00082 0.00046 -0.00059
F13 -0.00056 -0.00032 0.00053
F14 0.00245 0.00021 0.00044
F15 0.00022 0.00360 -0.00088
F16 -0.00022 0.00049 -0.00055
F17 -0.00173 0.00695 -0.00573
F18 -0.03076 0.00245 0.00308
F19 0.00065 0.00082 0.00418
F20 -0.00678 0.00102 -0.00770
F21 -0.00766 -0.00522 0.00674
F22 -0.00410 0.01111 0.00607
F23 0.00034 -0.00015 -0.00009
F24 -0.00242 0.00058 0.00969
Zn1 -0.00019 0.00011 -0.00009
Zn2 0.00067 -0.00102 -0.00037
Zn3 -0.00050 0.00024 -0.00003
Zn4 -0.00087 -0.00064 -0.00064
Zn5 -0.00011 -0.00049 0.00078
Zn6 -0.00262 -0.00300 -0.00295
Zn7 0.00097 0.00028 -0.00074
Zn8 0.00022 -0.00005 0.00050
Zn9 -0.00008 0.00004 0.00040
Zn10 0.00001 -0.00017 0.00045
Zn11 0.00127 0.00097 0.00011
Zn12 -0.00186 -0.00358 -0.00043
Te1 0.00008 0.00063 -0.00047
Te2 0.00022 0.00135 0.00099
Te3 0.00041 0.00008 0.00043
Te4 0.00024 0.00009 0.00012
Te5 -0.00024 -0.00033 0.00085
Te6 -0.00014 0.00010 0.00012
Te7 0.00016 0.00044 0.00060
Te8 -0.00012 -0.00002 0.00001
Te9 -0.00189 -0.00448 0.00114
Te10 0.00024 -0.00073 -0.00026
Te11 -0.00038 -0.00155 -0.00247
Te12 0.00061 0.00029 -0.00042
Te13 0.00002 0.00028 -0.00070
Te14 -0.00051 0.00027 0.00019
Te15 0.00030 0.00062 -0.00030
Te16 0.00002 -0.00022 -0.00004
Ce1 0.00010 -0.00062 0.00118
Ce2 -0.00115 -0.00058 -0.00003
Ce3 0.00006 -0.00172 0.00601
Ce4 -0.00878 0.00163 0.00156
Ce5 -0.00751 0.00126 -0.00365
Ce6 -0.03876 -0.01379 -0.00940
Ce7 0.00164 0.00293 -0.00612
Ce8 -0.00071 0.00156 0.00067

F11 moved by 0.00000 0.01500 -0.00007; energy -223980.456267
F1 0.00135 -0.00222 0.00645
F2 -0.00031 0.00012 -0.00175
F3 -0.00032 -0.00122 -0.00071
F4 -0.00290 0.00072 -0.00389
F5 0.00070 0.00076 -0.00360
F6 0.00130 0.00035 -0.00157
F7 0.00928 0.01571 -0.00779
F8 0.00090 -0.00009 -0.00088
F9 0.00060 -0.00037 -0.00064
F10 -0.00035 0.00000 -0.00058
F11 -0.01168 -0.07529 0.00190
F12 0.00016 0.00057 -0.00044
F13 -0.00003 0.00065 -0.00027
F14 0.00035 -0.00002 -0.00061
F15 -0.00005 0.00435 -0.00091
F16 -0.00022 -0.00022 -0.00032
F17 -0.00283 -0.00059 -0.00175
F18 0.00286 -0.00423 0.00135
F19 -0.00007 -0.00026 -0.00043
F20 0.00167 -0.00032 0.00238
F21 -0.00241 0.00078 0.00121
F22 -0.01037 0.01063 0.01058
F23 -0.00013 0.00078 -0.00098
F24 -0.00002 -0.00234 -0.00106
Zn1 -0.00047 -0.00019 -0.00008
Zn2 0.00004 -0.00200 -0.00084
Zn3 -0.00008 0.00017 -0.00010
Zn4 -0.00028 -0.00101 -0.00015
Zn5 0.00026 -0.00044 -0.00086
Zn6 0.00012 0.00100 -0.00135
Zn7 -0.00074 -0.00237 0.00238
Zn8 0.00002 -0.00017 0.00017
Zn9 -0.00019 -0.00049 -0.00033
Zn10 -0.00016 -0.00099 0.00058
Zn11 0.00024 0.00000 -0.00194
Zn12 0.00136 -0.00203 0.00027
Te1 0.00031 0.00076 0.00033
Te2 -0.00020 0.00077 0.00086
Te3 0.00000 0.00015 0.00052
Te4 0.00020 0.00084 -0.00025
Te5 0.00010 0.00081 0.00058
Te6 -0.00019 0.00040 -0.00009
Te7 0.00012 0.00061 0.00050
Te8 0.00006 0.00050 0.00033
Te9 0.00477 0.00745 -0.00455
Te10 0.00049 -0.00023 -0.00042
Te11 0.00009 -0.00177 0.00145
Te12 0.00037 0.00028 -0.00073
Te13 0.00001 0.00073 -0.00025
Te14 -0.00033 0.00093 0.00053
Te15 0.00069 0.00083 -0.00009
Te16 0.00014 0.00046 0.00022
Ce1 0.00028 -0.00214 0.00332
Ce2 -0.00118 -0.00156 0.00148
Ce3 -0.00082 0.00193 0.00020
Ce4 -0.00558 0.01917 -0.00327
Ce5 -0.00246 0.01380 0.00033
Ce6 0.01720 0.01679 -0.00159
Ce7 -0.00107 -0.00197 0.00459
Ce8 -0.00064 0.00074 0.00259

F11 moved by 0.00000 -0.01500 0.00007; energy -223980.456263
F1 -0.00187 0.00128 -0.00575
F2 0.00002 -0.00005 0.00169
F3 0.00000 0.00009 -0.00034
F4 0.00095 -0.00055 0.00444
F5 -0.00071 -0.00022 0.00214
F6 0.00101 0.00033 -0.00012
F7 -0.01106 -0.01788 0.00887
F8 0.00106 -0.00028 0.00052
F9 0.00050 -0.00068 -0.00035
F10 -0.00018 -0.00142 -0.00009
F11 0.01106 0.07635 -0.00299
F12 0.00022 0.00038 -0.00009
F13 0.00004 -0.00118 0.00103
F14 0.00042 0.00106 0.00029
F15 0.00103 -0.00462 0.00119
F16 -0.00017 0.00034 0.00024
F17 0.00331 0.00058 0.00204
F18 -0.00285 0.00396 -0.00068
F19 0.00022 0.00014 -0.00025
F20 0.00013 0.00014 -0.00214
F21 0.00306 -0.00054 0.00011
F22 0.01083 -0.01045 -0.01012
F23 -0.00031 -0.00087 0.00040
F24 0.00005 0.00289 0.00160
Zn1 -0.00048 0.00030 0.00013
Zn2 -0.00025 0.00135 0.00057
Zn3 -0.00023 0.00039 0.00004
Zn4 -0.00002 0.00096 -0.00019
Zn5 -0.00042 0.00000 0.00029
Zn6 -0.00139 -0.00122 0.00099
Zn7 0.00087 0.00214 -0.00219
Zn8 0.00005 -0.00003 0.00078
Zn9 -0.00028 0.00062 0.00059
Zn10 0.00036 0.00040 0.00009
Zn11 0.00000 0.00064 0.00155
Zn12 -0.00145 0.00180 -0.00056
Te1 0.00001 0.00041 -0.00064
Te2 0.00039 -0.00086 -0.00035
Te3 0.00047 -0.00015 0.00050
Te4 0.00011 -0.00123 0.00070
Te5 -0.00001 -0.00068 0.00069
Te6 -0.00014 0.00019 0.00012
Te7 0.00021 -0.00005 0.00015
Te8 0.00010 -0.00049 -0.00026
Te9 -0.00547 -0.00855 0.00381
Te10 0.00017 -0.00083 -0.00029
Te11 -0.00083 0.00017 -0.00144
Te12 0.00056 0.00017 -0.00076
Te13 0.00004 0.00040 -0.00043
Te14 -0.00044 -0.00068 0.00002
Te15 0.00050 0.00032 -0.00017
Te16 -0.00018 -0.00018 0.00023
Ce1 0.00058 0.00246 -0.00353
Ce2 -0.00111 0.00044 -0.00169
Ce3 -0.00072 -0.00206 -0.00017
Ce4 0.00591 -0.01899 0.00433
Ce5 0.00254 -0.01185 0.00054
Ce6 -0.01762 -0.01622 0.00055
Ce7 0.00194 0.00162 -0.00663
Ce8 -0.00054 0.00053 0.00101

F11 moved by 0.00000 -0.00591 0.01379; energy -223980.456367
F1 0.00786 0.00535 0.01104
F2 -0.00004 -0.00039 0.00174
F3 -0.00146 -0.00249 0.00206
F4 0.00112 -0.00110 0.00440
F5 -0.00090 -0.00110 0.00221
F6 0.00113 -0.00011 0.00052
F7 -0.01015 -0.01443 0.00196
F8 0.00098 -0.00064 0.00117
F9 0.00042 -0.00057 0.00088
F10 -0.00028 -0.00107 0.00071
F11 -0.00187 0.03244 -0.05373
F12 0.00037 0.00037 0.00113
F13 0.00022 -0.00114 0.00119
F14 0.00097 -0.00103 0.00223
F15 0.00104 -0.00557 0.00128
F16 -0.00023 -0.00084 0.00160
F17 0.00383 -0.00263 0.00134
F18 0.00091 0.00212 -0.00526
F19 0.00069 0.00115 0.00612
F20 -0.00281 0.00127 -0.00193
F21 0.00488 0.00124 -0.00251
F22 -0.00050 0.00505 -0.01092
F23 -0.00046 -0.00087 0.00057
F24 -0.00445 0.00110 0.00276
Zn1 -0.00048 -0.00018 -0.00002
Zn2 -0.00038 0.00126 0.00107
Zn3 0.00000 -0.00005 -0.00057
Zn4 -0.00012 0.00026 -0.00047
Zn5 0.00021 0.00014 -0.00288
Zn6 0.00072 -0.00334 -0.00173
Zn7 0.00051 0.00126 -0.00192
Zn8 -0.00041 -0.00026 0.00012
Zn9 -0.00011 0.00038 0.00099
Zn10 0.00013 -0.00024 -0.00056
Zn11 0.00002 -0.00073 0.00262
Zn12 -0.00104 0.00268 0.00105
Te1 0.00000 0.00076 -0.00007
Te2 0.00010 0.00015 -0.00039
Te3 0.00080 0.00036 0.00033
Te4 0.00017 -0.00095 0.00040
Te5 -0.00017 -0.00053 0.00066
Te6 -0.00014 0.00075 0.00038
Te7 0.00013 0.00031 0.00042
Te8 0.00004 -0.00015 -0.00051
Te9 -0.00426 -0.00790 0.00136
Te10 0.00032 -0.00085 0.00003
Te11 0.00100 0.00166 0.00529
Te12 0.00006 0.00014 0.00037
Te13 0.00002 0.00127 0.00053
Te14 -0.00047 -0.00036 -0.00020
Te15 0.00062 0.00030 0.00012
Te16 0.00006 -0.00046 0.00009
Ce1 0.00051 0.00327 -0.00478
Ce2 -0.00119 0.00076 -0.00362
Ce3 -0.00244 0.00135 -0.00573
Ce4 0.00220 -0.00976 0.01690
Ce5 0.00027 -0.00565 0.01053
Ce6 0.00046 -0.00784 0.01812
Ce7 0.00210 0.00323 -0.00483
Ce8 -0.00053 0.00285 -0.00367

F11 moved by 0.00000 0.00591 -0.01379; energy -223980.456371
F1 -0.00862 -0.00653 -0.01057
F2 -0.00029 0.00054 -0.00188
F3 0.00117 0.00141 -0.00317
F4 -0.00309 0.00130 -0.00392
F5 0.00092 0.00167 -0.00368
F6 0.00118 0.00078 -0.00224
F7 0.00854 0.01262 -0.00128
F8 0.00099 0.00026 -0.00155
F9 0.00069 -0.00049 -0.00188
F10 -0.00024 -0.00036 -0.00141
F11 0.00060 -0.03124 0.05387
F12 0.00002 0.00055 -0.00170
F13 -0.00011 0.00069 -0.00049
F14 -0.00022 0.00210 -0.00260
F15 -0.00005 0.00522 -0.00100
F16 -0.00016 0.00095 -0.00173
F17 -0.00338 0.00266 -0.00101
F18 -0.00081 -0.00239 0.00593
F19 -0.00057 -0.00132 -0.00699
F20 0.00474 -0.00148 0.00221
F21 -0.00420 -0.00095 0.00372
F22 0.00054 -0.00448 0.01169
F23 0.00000 0.00086 -0.00123
F24 0.00434 -0.00047 -0.00221
Zn1 -0.00047 0.00029 0.00008
Zn2 0.00015 -0.00188 -0.00134
Zn3 -0.00031 0.00062 0.00051
Zn4 -0.00017 -0.00029 0.00014
Zn5 -0.00036 -0.00057 0.00229
Zn6 -0.00200 0.00307 0.00140
Zn7 -0.00037 -0.00147 0.00208
Zn8 0.00048 0.00007 0.00082
Zn9 -0.00035 -0.00025 -0.00073
Zn10 0.00008 -0.00035 0.00123
Zn11 0.00021 0.00136 -0.00300
Zn12 0.00093 -0.00290 -0.00136
Te1 0.00032 0.00040 -0.00025
Te2 0.00010 -0.00027 0.00088
Te3 -0.00033 -0.00037 0.00069
Te4 0.00012 0.00054 0.00007
Te5 0.00026 0.00065 0.00063
Te6 -0.00019 -0.00016 -0.00034
Te7 0.00019 0.00024 0.00022
Te8 0.00013 0.00018 0.00058
Te9 0.00351 0.00672 -0.00199
Te10 0.00033 -0.00022 -0.00074
Te11 -0.00170 -0.00323 -0.00518
Te12 0.00087 0.00031 -0.00186
Te13 0.00003 -0.00013 -0.00119
Te14 -0.00027 0.00062 0.00074
Te15 0.00056 0.00084 -0.00039
Te16 -0.00010 0.00074 0.00037
Ce1 0.00031 -0.00295 0.00462
Ce2 -0.00114 -0.00188 0.00345
Ce3 0.00092 -0.00157 0.00578
Ce4 -0.00178 0.00974 -0.01586
Ce5 0.00058 0.00757 -0.01071
Ce6 -0.00065 0.00815 -0.01915
Ce7 -0.00123 -0.00390 0.00324
Ce8 -0.00066 -0.00158 0.00742

F12 moved by 0.01500 0.00000 0.00000; energy -223980.456131
F1 -0.00272 0.00023 -0.00077
F2 -0.00074 -0.00463 0.00347
F3 0.00822 -0.00161 0.00575
F4 -0.00037 0.00028 0.00000
F5 -0.00056 0.00048 -0.00104
F6 -0.00229 0.00881 -0.00877
F7 -0.00100 -0.00077 0.00038
F8 0.00739 0.00196 -0.00528
F9 0.02757 -0.00409 -0.00126
F10 0.00405 -0.00243 -0.00793
F11 -0.00053 -0.00010 0.00004
F12 -0.09415 -0.00294 -0.00009
F13 0.00266 -0.00004 0.00188
F14 -0.00533 0.00304 0.01074
F15 0.00062 -0.00020 -0.00026
F16 0.00464 -0.01162 -0.00278
F17 -0.00094 -0.00177 -0.00390
F18 0.00065 -0.00018 0.00055
F19 0.00475 -0.00510 0.00914
F20 0.00413 0.00172 -0.00193
F21 0.00056 0.00015 0.00062
F22 0.00008 -0.00026 0.00085
F23 -0.00228 -0.00008 0.00034
F24 -0.00007 0.00020 0.00021
Zn1 -0.00242 0.00239 0.00137
Zn2 -0.00038 -0.00027 -0.00007
Zn3 0.00073 -0.00005 0.00000
Zn4 0.00050 0.00013 -0.00076
Zn5 0.00001 0.00040 -0.00010
Zn6 -0.00042 -0.00010 -0.00003
Zn7 -0.00025 -0.00018 -0.00027
Zn8 -0.00095 -0.00033 0.00021
Zn9 -0.00029 0.00016 -0.00001
Zn10 0.00077 -0.00055 0.00026
Zn11 -0.00021 0.00036 -0.00032
Zn12 0.00063 0.00075 0.00000
Te1 0.00018 0.00061 -0.00005
Te2 0.00000 0.00008 0.00045
Te3 0.00001 0.00000 0.00093
Te4 0.00005 -0.00034 0.00036
Te5 0.00006 0.00026 0.00060
Te6 0.00059 0.00231 -0.00007
Te7 0.00062 0.00156 0.00218
Te8 0.00024 -0.00017 -0.00011
Te9 -0.00042 -0.00047 -0.00013
Te10 -0.00001 0.00097 0.00006
Te11 -0.00038 -0.00094 -0.00017
Te12 0.00038 0.00038 -0.00083
Te13 0.00017 -0.00017 -0.00047
Te14 -0.00037 0.00013 0.00041
Te15 0.00104 0.00087 0.00018
Te16 0.00000 0.00019 0.00037
Ce1 -0.00095 -0.00199 0.00536
Ce2 0.01087 -0.00092 -0.00059
Ce3 0.01347 -0.00198 -0.00460
Ce4 -0.00034 0.00064 0.00004
Ce5 -0.00107 0.00155 -0.00660
Ce6 0.00013 -0.00066 0.00103
Ce7 0.00069 -0.00020 -0.00254
Ce8 0.02301 0.01456 0.00394

F12 moved by -0.01500 0.00000 0.00000; energy -223980.456132
F1 0.00219 -0.00124 0.00143
F2 0.00041 0.00479 -0.00367
F3 -0.00836 0.00049 -0.00664
F4 -0.00163 -0.00010 0.00043
F5 0.00059 0.00008 -0.00045
F6 0.00442 -0.00811 0.00704
F7 -0.00041 -0.00081 0.00039
F8 -0.00534 -0.00226 0.00473
F9 -0.02691 0.00303 0.00024
F10 -0.00454 0.00094 0.00706
F11 0.00068 -0.00001 -0.00032
F12 0.09307 0.00163 -0.00143
F13 -0.00257 -0.00044 -0.00117
F14 0.00590 -0.00201 -0.01107
F15 0.00038 -0.00011 0.00053
F16 -0.00493 0.01181 0.00272
F17 0.00150 0.00187 0.00424
F18 -0.00059 -0.00007 0.00022
F19 -0.00456 0.00485 -0.00964
F20 -0.00232 -0.00188 0.00219
F21 0.00001 0.00012 0.00066
F22 0.00010 0.00070 -0.00009
F23 0.00181 0.00006 -0.00096
F24 0.00008 0.00045 0.00039
Zn1 0.00144 -0.00224 -0.00130
Zn2 0.00016 -0.00037 -0.00019
Zn3 -0.00104 0.00057 -0.00008
Zn4 -0.00079 -0.00018 0.00041
Zn5 -0.00016 -0.00084 -0.00048
Zn6 -0.00088 -0.00018 -0.00035
Zn7 0.00038 -0.00004 0.00042
Zn8 0.00101 0.00012 0.00074
Zn9 -0.00017 -0.00003 0.00027
Zn10 -0.00054 -0.00004 0.00041
Zn11 0.00045 0.00026 -0.00008
Zn12 -0.00074 -0.00099 -0.00030
Te1 0.00013 0.00056 -0.00027
Te2 0.00019 -0.00016 0.00006
Te3 0.00046 0.00001 0.00009
Te4 0.00024 -0.00005 0.00011
Te5 0.00003 -0.00014 0.00068
Te6 -0.00091 -0.00171 0.00012
Te7 -0.00027 -0.00100 -0.00154
Te8 -0.00007 0.00020 0.00017
Te9 -0.00042 -0.00083 -0.00050
Te10 0.00066 -0.00199 -0.00075
Te11 -0.00036 -0.00065 0.00021
Te12 0.00055 0.00007 -0.00065
Te13 -0.00011 0.00130 -0.00020
Te14 -0.00038 0.00012 0.00013
Te15 0.00015 0.00027 -0.00044
Te16 -0.00005 0.00008 0.00009
Ce1 0.00184 0.00232 -0.00550
Ce2 -0.01392 0.00042 -0.00037
Ce3 -0.01595 0.00213 0.00585
Ce4 -0.00022 0.00056 0.00006
Ce5 0.00110 0.00028 0.00728
Ce6 -0.00031 0.00080 -0.00214
Ce7 0.00020 -0.00040 0.00102
Ce8 -0.02070 -0.01197 0.00020

F12 moved by 0.00000 0.01500 -0.00007; energy -223980.456347
F1 -0.00007 -0.00096 -0.00019
F2 0.00030 0.00365 -0.00300
F3 0.00061 -0.00098 0.00153
F4 -0.00106 0.00067 -0.00048
F5 0.00007 0.00087 -0.00150
F6 0.00997 0.01172 -0.01188
F7 -0.00063 -0.00070 -0.00009
F8 -0.00096 0.00070 -0.00036
F9 0.00433 -0.00466 0.00019
F10 -0.00082 -0.00332 -0.00043
F11 0.00008 0.00004 -0.00022
F12 -0.00196 -0.06543 -0.00206
F13 -0.00097 -0.00091 -0.00210
F14 0.00278 -0.00007 0.00808
F15 0.00064 -0.00056 -0.00097
F16 -0.01203 0.01079 0.00702
F17 0.00015 0.00005 0.00012
F18 0.00005 -0.00001 0.00036
F19 -0.00382 -0.00230 -0.00242
F20 0.00041 -0.00086 0.00041
F21 0.00021 0.00021 0.00015
F22 0.00007 0.00000 0.00007
F23 0.00005 -0.00044 -0.00215
F24 0.00008 0.00087 0.00016
Zn1 -0.00073 0.00091 -0.00001
Zn2 -0.00011 0.00031 0.00032
Zn3 -0.00064 -0.00111 -0.00127
Zn4 0.00017 -0.00007 -0.00065
Zn5 -0.00034 -0.00128 -0.00050
Zn6 -0.00066 -0.00035 -0.00027
Zn7 0.00008 -0.00037 -0.00035
Zn8 -0.00141 -0.00144 0.00054
Zn9 -0.00029 -0.00059 0.00041
Zn10 0.00024 -0.00101 0.00005
Zn11 0.00002 0.00020 -0.00032
Zn12 0.00003 -0.00020 -0.00041
Te1 0.00004 0.00031 -0.00017
Te2 0.00007 0.00011 0.00047
Te3 0.00025 0.00032 0.00074
Te4 0.00019 0.00017 0.00014
Te5 -0.00009 0.00037 0.00009
Te6 0.00193 0.00354 -0.00037
Te7 0.00106 0.00000 0.00141
Te8 0.00031 -0.00010 0.00009
Te9 -0.00036 -0.00053 -0.00017
Te10 0.00030 0.00003 -0.00033
Te11 -0.00033 -0.00053 0.00027
Te12 0.00077 0.00049 -0.00058
Te13 0.00036 0.00136 -0.00013
Te14 -0.00042 0.00001 0.00021
Te15 0.00127 0.00068 0.00049
Te16 -0.00005 0.00050 0.00061
Ce1 -0.00105 0.00113 0.00464
Ce2 -0.00767 0.01438 -0.00471
Ce3 -0.00662 0.01305 0.00433
Ce4 -0.00027 0.00003 0.00120
Ce5 0.00001 0.00300 0.00099
Ce6 -0.00023 -0.00005 -0.00009
Ce7 0.00043 -0.00097 0.00283
Ce8 0.01624 0.01934 0.00030

F12 moved by 0.00000 -0.01500 0.00007; energy -223980.456337
F1 -0.00047 -0.00002 0.00084
F2 -0.00062 -0.00356 0.00287
F3 -0.00081 -0.00011 -0.00262
F4 -0.00094 -0.00051 0.00095
F5 -0.00006 -0.00033 0.00002
F6 -0.00742 -0.01073 0.00987
F7 -0.00076 -0.00089 0.00087
F8 0.00288 -0.00109 0.00002
F9 -0.00316 0.00361 -0.00118
F10 0.00027 0.00188 -0.00020
F11 0.00008 -0.00015 -0.00009
F12 0.00258 0.06570 0.00230
F13 0.00100 0.00039 0.00281
F14 -0.00204 0.00106 -0.00842
F15 0.00034 0.00027 0.00124
F16 0.01129 -0.01043 -0.00688
F17 0.00039 0.00001 0.00013
F18 0.00003 -0.00023 0.00038
F19 0.00401 0.00228 0.00172
F20 0.00139 0.00073 -0.00018
F21 0.00037 0.00005 0.00116
F22 0.00010 0.00048 0.00065
F23 -0.00051 0.00040 0.00154
F24 -0.00008 -0.00026 0.00043
Zn1 -0.00023 -0.00082 0.00006
Zn2 -0.00011 -0.00095 -0.00059
Zn3 0.00034 0.00169 0.00122
Zn4 -0.00046 0.00003 0.00031
Zn5 0.00019 0.00085 -0.00009
Zn6 -0.00063 0.00009 -0.00009
Zn7 0.00005 0.00014 0.00051
Zn8 0.00150 0.00126 0.00040
Zn9 -0.00017 0.00074 -0.00014
Zn10 -0.00003 0.00042 0.00062
Zn11 0.00022 0.00041 -0.00007
Zn12 -0.00014 -0.00002 0.00012
Te1 0.00027 0.00085 -0.00015
Te2 0.00012 -0.00021 0.00003
Te3 0.00022 -0.00033 0.00028
Te4 0.00011 -0.00058 0.00032
Te5 0.00018 -0.00025 0.00121
Te6 -0.00231 -0.00300 0.00043
Te7 -0.00072 0.00057 -0.00076
Te8 -0.00015 0.00013 -0.00002
Te9 -0.00048 -0.00079 -0.00047
Te10 0.00037 -0.00111 -0.00039
Te11 -0.00041 -0.00108 -0.00024
Te12 0.00015 -0.00006 -0.00091
Te13 -0.00031 -0.00023 -0.00055
Te14 -0.00034 0.00025 0.00034
Te15 -0.00009 0.00047 -0.00075
Te16 0.00001 -0.00024 -0.00016
Ce1 0.00192 -0.00075 -0.00488
Ce2 0.00482 -0.01508 0.00377
Ce3 0.00500 -0.01313 -0.00434
Ce4 -0.00029 0.00110 -0.00108
Ce5 -0.00002 -0.00130 -0.00009
Ce6 0.00004 0.00020 -0.00095
Ce7 0.00047 0.00048 -0.00450
Ce8 -0.01698 -0.01830 0.00337

F12 moved by 0.00000 -0.00591 0.01379; energy -223980.456309
F1 0.00056 -0.00222 0.00391
F2 -0.00100 -0.00645 0.00504
F3 -0.00617 0.00160 -0.00305
F4 -0.00084 -0.00099 0.00162
F5 -0.00015 -0.00084 0.00073
F6 -0.00960 -0.01417 0.00675
F7 -0.00072 -0.00158 0.00183
F8 0.00526 -0.00051 -0.00291
F9 -0.00020 0.00181 -0.00745
F10 -0.00366 0.00091 0.00085
F11 0.00038 -0.00022 0.00123
F12 0.00253 0.02312 -0.06570
F13 0.00135 -0.00013 0.00388
F14 0.00952 0.00862 0.01066
F15 0.00036 -0.00006 0.00186
F16 0.00145 0.00266 -0.01298
F17 0.00147 0.00283 0.00588
F18 -0.00021 -0.00028 0.00175
F19 0.00550 -0.00002 0.00083
F20 -0.00101 -0.00283 0.00392
F21 0.00028 -0.00072 0.00211
F22 0.00015 -0.00094 0.00216
F23 -0.00073 -0.00032 0.00281
F24 -0.00001 -0.00026 0.00146
Zn1 -0.00125 -0.00168 0.00002
Zn2 -0.00016 -0.00068 -0.00111
Zn3 0.00002 -0.00059 0.00181
Zn4 0.00003 -0.00019 -0.00138
Zn5 0.00021 -0.00013 -0.00041
Zn6 -0.00067 -0.00008 -0.00025
Zn7 0.00020 -0.00035 0.00055
Zn8 0.00187 0.00066 0.00080
Zn9 -0.00035 0.00006 -0.00077
Zn10 0.00006 0.00004 0.00106
Zn11 0.00011 -0.00015 -0.00108
Zn12 -0.00020 -0.00195 -0.00138
Te1 0.00041 0.00122 0.00009
Te2 0.00006 0.00064 0.00116
Te3 -0.00029 0.00001 0.00068
Te4 0.00006 0.00003 0.00040
Te5 0.00026 -0.00009 0.00102
Te6 -0.00216 -0.00330 0.00003
Te7 0.00187 0.00272 0.00262
Te8 0.00041 0.00051 0.00084
Te9 -0.00029 -0.00002 0.00035
Te10 0.00019 -0.00097 -0.00072
Te11 -0.00036 -0.00074 0.00017
Te12 0.00039 0.00013 -0.00138
Te13 -0.00005 0.00095 -0.00071
Te14 -0.00028 0.00035 0.00106
Te15 0.00017 0.00066 -0.00103
Te16 -0.00015 0.00018 0.00034
Ce1 0.00295 0.00174 -0.00667
Ce2 0.00061 -0.00438 0.01516
Ce3 -0.00540 -0.00416 0.02312
Ce4 -0.00033 0.00213 -0.00401
Ce5 -0.00183 0.00232 -0.00595
Ce6 0.00011 0.00192 -0.00680
Ce7 0.00038 0.00176 -0.00745
Ce8 -0.00112 -0.00759 0.02264

F12 moved by 0.00000 0.00591 -0.01379; energy -223980.456319
F1 -0.00108 0.00121 -0.00321
F2 0.00070 0.00664 -0.00526
F3 0.00576 -0.00264 0.00193
F4 -0.00117 0.00118 -0.00115
F5 0.00019 0.00141 -0.00221
F6 0.01219 0.01524 -0.00859
F7 -0.00069 -0.00002 -0.00104
F8 -0.00341 0.00011 0.00263
F9 0.00127 -0.00285 0.00648
F10 0.00315 -0.00234 -0.00144
F11 -0.00020 0.00010 -0.00155
F12 -0.00050 -0.02394 0.06487
F13 -0.00133 -0.00037 -0.00323
F14 -0.00858 -0.00735 -0.01091
F15 0.00063 -0.00024 -0.00160
F16 -0.00169 -0.00267 0.01286
F17 -0.00090 -0.00274 -0.00549
F18 0.00026 0.00002 -0.00103
F19 -0.00527 -0.00004 -0.00164
F20 0.00279 0.00262 -0.00367
F21 0.00027 0.00094 -0.00078
F22 0.00002 0.00137 -0.00143
F23 0.00031 0.00028 -0.00352
F24 0.00001 0.00090 -0.00086
Zn1 0.00032 0.00177 0.00001
Zn2 -0.00005 0.00005 0.00084
Zn3 -0.00034 0.00113 -0.00189
Zn4 -0.00033 0.00014 0.00104
Zn5 -0.00037 -0.00032 -0.00018
Zn6 -0.00062 -0.00019 -0.00013
Zn7 -0.00006 0.00013 -0.00038
Zn8 -0.00179 -0.00086 0.00014
Zn9 -0.00012 0.00008 0.00104
Zn10 0.00014 -0.00062 -0.00039
Zn11 0.00013 0.00076 0.00069
Zn12 0.00008 0.00169 0.00107
Te1 -0.00009 -0.00005 -0.00039
Te2 0.00014 -0.00073 -0.00065
Te3 0.00076 0.00000 0.00035
Te4 0.00024 -0.00043 0.00006
Te5 -0.00017 0.00019 0.00025
Te6 0.00179 0.00384 0.00001
Te7 -0.00157 -0.00220 -0.00200
Te8 -0.00025 -0.00049 -0.00077
Te9 -0.00054 -0.00128 -0.00099
Te10 0.00047 -0.00010 0.00001
Te11 -0.00039 -0.00085 -0.00013
Te12 0.00055 0.00033 -0.00009
Te13 0.00010 0.00019 0.00005
Te14 -0.00048 -0.00010 -0.00053
Te15 0.00101 0.00047 0.00076
Te16 0.00011 0.00009 0.00010
Ce1 -0.00214 -0.00138 0.00648
Ce2 -0.00400 0.00429 -0.01636
Ce3 0.00274 0.00429 -0.02172
Ce4 -0.00023 -0.00100 0.00411
Ce5 0.00183 -0.00047 0.00697
Ce6 -0.00024 -0.00165 0.00562
Ce7 0.00050 -0.00234 0.00583
Ce8 0.00011 0.00882 -0.01899

F13 moved by 0.01500 0.00000 0.00000; energy -223980.456075
F1 -0.00002 -0.00049 0.00028
F2 0.00404 0.01071 0.00581
F3 -0.00075 -0.00055 -0.00087
F4 -0.00621 -0.01029 0.00682
F5 0.00801 -0.00441 0.00496
F6 0.00857 0.00149 -0.00885
F7 0.00243 -0.00025 -0.00218
F8 -0.00376 -0.00175 -0.01186
F9 -0.00154 -0.00081 0.00009
F10 0.00158 0.00622 -0.00583
F11 0.00068 -0.00012 0.00001
F12 0.00281 -0.00052 0.00078
F13 -0.10075 0.01052 0.00618
F14 0.00099 0.00055 -0.00042
F15 0.00305 -0.00027 0.00948
F16 -0.00088 0.00093 0.00448
F17 0.00034 0.00013 0.00015
F18 -0.00053 -0.00023 0.00057
F19 0.00009 0.00040 -0.00089
F20 0.00063 -0.00007 0.00007
F21 -0.00217 0.00065 -0.00048
F22 0.00019 0.00024 0.00102
F23 0.03098 0.00283 0.00191
F24 0.00024 0.00425 -0.00077
Zn1 0.00131 -0.00337 -0.00025
Zn2 0.00176 -0.00318 -0.00291
Zn3 -0.00105 0.00063 -0.00083
Zn4 -0.00129 0.00060 0.00013
Zn5 -0.00023 -0.00025 -0.00005
Zn6 -0.00143 -0.00090 -0.00044
Zn7 0.00040 -0.00016 0.00009
Zn8 0.00014 0.00002 0.00059
Zn9 -0.00021 -0.00020 0.00114
Zn10 -0.00008 -0.00024 0.00034
Zn11 0.00083 -0.00033 -0.00065
Zn12 -0.00033 -0.00007 -0.00026
Te1 0.00011 0.00023 -0.00042
Te2 0.00029 -0.00007 0.00023
Te3 0.00053 0.00005 0.00032
Te4 0.00016 -0.00048 -0.00012
Te5 -0.00008 0.00014 0.00097
Te6 -0.00008 0.00010 0.00012
Te7 0.00160 -0.00354 0.00177
Te8 -0.00004 0.00142 0.00076
Te9 -0.00041 -0.00049 -0.00005
Te10 0.00031 -0.00074 -0.00025
Te11 -0.00024 -0.00064 -0.00005
Te12 0.00075 -0.00017 -0.00053
Te13 -0.00006 0.00087 -0.00044
Te14 -0.00041 -0.00059 -0.00210
Te15 0.00042 0.00067 -0.00020
Te16 0.00005 0.00019 -0.00007
Ce1 0.03539 -0.01357 -0.00597
Ce2 0.00723 -0.00011 -0.00351
Ce3 -0.00063 0.00088 -0.00109
Ce4 -0.00139 0.00380 -0.00489
Ce5 -0.00002 0.00089 0.00055
Ce6 0.00014 -0.00077 0.00090
Ce7 0.01009 0.00141 -0.00113
Ce8 -0.00149 -0.00117 0.00784

F13 moved by -0.01500 0.00000 0.00000; energy -223980.456060
F1 -0.00054 -0.00052 0.00038
F2 -0.00449 -0.01049 -0.00591
F3 0.00044 -0.00056 -0.00021
F4 0.00444 0.01047 -0.00644
F5 -0.00812 0.00514 -0.00661
F6 -0.00642 -0.00084 0.00741
F7 -0.00386 -0.00134 0.00293
F8 0.00594 0.00135 0.01152
F9 0.00263 -0.00027 -0.00108
F10 -0.00211 -0.00781 0.00527
F11 -0.00055 0.00004 -0.00032
F12 -0.00241 0.00143 -0.00134
F13 0.10365 -0.01329 -0.00642
F14 -0.00022 0.00050 0.00010
F15 -0.00208 0.00000 -0.00939
F16 0.00048 -0.00085 -0.00456
F17 0.00021 -0.00007 0.00016
F18 0.00060 -0.00003 0.00016
F19 0.00006 -0.00057 0.00014
F20 0.00117 -0.00010 0.00014
F21 0.00274 -0.00042 0.00175
F22 -0.00002 0.00024 -0.00028
F23 -0.03102 -0.00287 -0.00254
F24 -0.00023 -0.00357 0.00135
Zn1 -0.00230 0.00349 0.00032
Zn2 -0.00203 0.00255 0.00262
Zn3 0.00074 -0.00010 0.00079
Zn4 0.00100 -0.00067 -0.00048
Zn5 0.00007 -0.00019 -0.00053
Zn6 0.00014 0.00061 0.00007
Zn7 -0.00027 -0.00006 0.00007
Zn8 -0.00006 -0.00022 0.00036
Zn9 -0.00026 0.00033 -0.00091
Zn10 0.00029 -0.00034 0.00032
Zn11 -0.00059 0.00095 0.00026
Zn12 0.00023 -0.00017 -0.00004
Te1 0.00020 0.00093 0.00010
Te2 -0.00010 -0.00004 0.00027
Te3 -0.00006 -0.00006 0.00069
Te4 0.00014 0.00007 0.00058
Te5 0.00018 0.00001 0.00033
Te6 -0.00025 0.00050 -0.00007
Te7 -0.00131 0.00411 -0.00112
Te8 0.00021 -0.00139 -0.00069
Te9 -0.00042 -0.00083 -0.00059
Te10 0.00035 -0.00033 -0.00046
Te11 -0.00050 -0.00097 0.00008
Te12 0.00018 0.00061 -0.00096
Te13 0.00011 0.00028 -0.00023
Te14 -0.00035 0.00087 0.00267
Te15 0.00077 0.00049 -0.00005
Te16 -0.00010 0.00009 0.00053
Ce1 -0.03899 0.01525 0.00636
Ce2 -0.00889 -0.00084 0.00410
Ce3 -0.00092 -0.00102 0.00117
Ce4 0.00079 -0.00266 0.00513
Ce5 0.00006 0.00101 0.00032
Ce6 -0.00029 0.00096 -0.00199
Ce7 -0.00842 -0.00120 -0.00100
Ce8 0.00027 0.00243 -0.00423

F13 moved by 0.00000 0.01500 -0.00007; energy -223980.456265
F1 -0.00020 -0.00044 -0.00036
F2 0.01043 0.01002 0.01019
F3 -0.00011 -0.00046 -0.00066
F4 -0.01162 0.01731 -0.00824
F5 0.00300 0.00108 0.00002
F6 0.00041 0.00002 0.00139
F7 0.00118 -0.00018 -0.00370
F8 -0.00063 -0.00189 0.00616
F9 0.00060 -0.00109 -0.00093
F10 0.00270 -0.00132 -0.00212
F11 0.00015 0.00082 -0.00076
F12 0.00037 -0.00017 -0.00044
F13 0.01155 -0.07581 0.00338
F14 0.00034 0.00065 -0.00026
F15 0.00051 -0.00279 -0.00109
F16 -0.00005 -0.00017 -0.00015
F17 0.00036 0.00075 -0.00008
F18 -0.00005 0.00067 -0.00030
F19 0.00012 -0.00034 -0.00064
F20 0.00078 -0.00009 -0.00059
F21 -0.00053 0.00053 -0.00213
F22 0.00022 0.00024 -0.00130
F23 -0.00289 -0.00411 0.00058
F24 0.00050 0.00479 -0.00066
Zn1 -0.00190 -0.00185 0.00045
Zn2 -0.00087 0.00077 -0.00130
Zn3 0.00066 -0.00198 0.00226
Zn4 -0.00026 -0.00036 -0.00192
Zn5 -0.00012 -0.00077 -0.00077
Zn6 -0.00079 -0.00181 -0.00089
Zn7 -0.00001 -0.00022 0.00001
Zn8 0.00029 -0.00079 0.00072
Zn9 -0.00057 -0.00014 -0.00046
Zn10 0.00012 -0.00036 0.00003
Zn11 0.00024 -0.00068 -0.00016
Zn12 -0.00005 -0.00036 -0.00025
Te1 0.00000 0.00089 -0.00017
Te2 0.00012 0.00046 0.00055
Te3 0.00014 0.00027 0.00056
Te4 0.00016 -0.00003 0.00033
Te5 0.00015 0.00010 0.00066
Te6 -0.00032 0.00060 -0.00005
Te7 -0.00495 0.00827 -0.00382
Te8 0.00038 0.00082 0.00063
Te9 -0.00038 -0.00033 -0.00013
Te10 0.00035 -0.00043 -0.00045
Te11 -0.00042 0.00001 0.00028
Te12 0.00041 0.00099 -0.00079
Te13 -0.00002 0.00159 -0.00081
Te14 -0.00080 -0.00084 0.00171
Te15 0.00082 0.00072 -0.00013
Te16 -0.00016 0.00031 0.00070
Ce1 -0.01783 0.01682 -0.00160
Ce2 0.00138 0.01226 -0.00011
Ce3 -0.00070 0.00004 0.00079
Ce4 0.00137 -0.00107 0.00560
Ce5 0.00000 0.00012 0.00192
Ce6 -0.00002 -0.00223 0.00289
Ce7 0.00701 0.01862 -0.00550
Ce8 -0.00058 0.00256 0.00197

F13 moved by 0.00000 -0.01500 0.00007; energy -223980.456277
F1 -0.00036 -0.00057 0.00101
F2 -0.01047 -0.00960 -0.01008
F3 -0.00020 -0.00065 -0.00043
F4 0.00926 -0.01654 0.00840
F5 -0.00289 -0.00055 -0.00145
F6 0.00191 0.00066 -0.00316
F7 -0.00257 -0.00139 0.00441
F8 0.00262 0.00147 -0.00664
F9 0.00048 0.00006 -0.00009
F10 -0.00328 -0.00004 0.00145
F11 -0.00001 -0.00093 0.00044
F12 0.00002 0.00113 -0.00015
F13 -0.01218 0.07426 -0.00195
F14 0.00044 0.00039 -0.00008
F15 0.00050 0.00248 0.00145
F16 -0.00034 0.00024 -0.00002
F17 0.00019 -0.00069 0.00039
F18 0.00010 -0.00094 0.00101
F19 0.00003 0.00021 -0.00014
F20 0.00103 -0.00008 0.00078
F21 0.00107 -0.00029 0.00341
F22 -0.00005 0.00021 0.00204
F23 0.00238 0.00411 -0.00119
F24 -0.00049 -0.00413 0.00123
Zn1 0.00097 0.00194 -0.00041
Zn2 0.00066 -0.00145 0.00103
Zn3 -0.00097 0.00255 -0.00235
Zn4 -0.00004 0.00030 0.00158
Zn5 -0.00004 0.00034 0.00018
Zn6 -0.00051 0.00153 0.00052
Zn7 0.00014 0.00001 0.00016
Zn8 -0.00022 0.00061 0.00022
Zn9 0.00010 0.00028 0.00071
Zn10 0.00009 -0.00022 0.00064
Zn11 -0.00001 0.00130 -0.00022
Zn12 -0.00006 0.00013 -0.00004
Te1 0.00032 0.00027 -0.00015
Te2 0.00008 -0.00055 -0.00004
Te3 0.00034 -0.00026 0.00045
Te4 0.00013 -0.00037 0.00014
Te5 -0.00005 0.00001 0.00062
Te6 -0.00001 -0.00001 0.00009
Te7 0.00540 -0.00791 0.00457
Te8 -0.00022 -0.00080 -0.00057
Te9 -0.00044 -0.00098 -0.00049
Te10 0.00031 -0.00063 -0.00025
Te11 -0.00032 -0.00160 -0.00024
Te12 0.00052 -0.00055 -0.00068
Te13 0.00007 -0.00048 0.00015
Te14 0.00005 0.00110 -0.00116
Te15 0.00036 0.00042 -0.00013
Te16 0.00012 -0.00004 -0.00025
Ce1 0.01835 -0.01679 0.00142
Ce2 -0.00366 -0.01347 -0.00001
Ce3 -0.00085 -0.00022 -0.00069
Ce4 -0.00190 0.00228 -0.00544
Ce5 0.00003 0.00184 -0.00096
Ce6 -0.00013 0.00244 -0.00396
Ce7 -0.00525 -0.01841 0.00311
Ce8 -0.00059 -0.00137 0.00185

F13 moved by 0.00000 -0.00591 0.01379; energy -223980.456370
F1 -0.00029 -0.00096 0.00171
F2 0.00026 0.00501 -0.01125
F3 -0.00034 -0.00067 0.00087
F4 0.00836 -0.01337 0.00187
F5 -0.00452 0.00122 -0.00382
F6 0.00480 0.00163 -0.00306
F7 -0.00273 -0.00205 0.00458
F8 -0.00789 0.00616 0.01149
F9 0.00000 -0.00209 0.00187
F10 -0.00378 -0.00335 0.00067
F11 -0.00014 -0.00096 0.00067
F12 0.00156 -0.00151 0.00237
F13 0.00044 0.03088 -0.05449
F14 0.00053 0.00048 0.00125
F15 0.00509 0.00055 0.00286
F16 -0.00088 0.00123 0.00634
F17 0.00029 -0.00033 0.00122
F18 0.00019 -0.00103 0.00129
F19 0.00011 -0.00099 0.00127
F20 0.00091 -0.00054 0.00148
F21 0.00120 -0.00121 0.00366
F22 -0.00004 -0.00023 0.00225
F23 -0.00164 0.00239 -0.00590
F24 -0.00048 -0.00503 0.00126
Zn1 0.00052 0.00278 0.00123
Zn2 -0.00138 -0.00359 -0.00176
Zn3 -0.00059 0.00165 -0.00204
Zn4 -0.00008 -0.00105 0.00261
Zn5 -0.00020 0.00011 0.00058
Zn6 -0.00038 0.00144 0.00101
Zn7 -0.00008 -0.00043 -0.00046
Zn8 0.00002 -0.00003 -0.00041
Zn9 -0.00051 0.00040 -0.00236
Zn10 0.00055 -0.00045 0.00000
Zn11 0.00011 0.00058 -0.00051
Zn12 -0.00006 -0.00034 -0.00021
Te1 0.00009 -0.00001 -0.00030
Te2 0.00014 -0.00023 -0.00029
Te3 0.00021 -0.00028 0.00077
Te4 0.00015 0.00047 0.00106
Te5 0.00043 -0.00002 0.00174
Te6 -0.00016 -0.00001 0.00039
Te7 0.00410 -0.00712 0.00199
Te8 0.00007 0.00024 -0.00058
Te9 -0.00038 -0.00062 -0.00021
Te10 0.00030 -0.00008 0.00000
Te11 -0.00027 -0.00130 -0.00046
Te12 0.00068 -0.00037 -0.00074
Te13 0.00000 -0.00017 -0.00017
Te14 -0.00169 0.00250 0.00522
Te15 0.00003 0.00093 -0.00031
Te16 0.00014 0.00031 0.00030
Ce1 0.00143 -0.00781 0.01862
Ce2 -0.00073 -0.00710 0.01116
Ce3 -0.00085 0.00214 -0.00552
Ce4 -0.00197 0.00426 -0.00415
Ce5 0.00006 0.00235 -0.00312
Ce6 -0.00002 0.00321 -0.00527
Ce7 -0.00183 -0.00963 0.01560
Ce8 0.00114 0.00210 -0.00391

F13 moved by 0.00000 0.00591 -0.01379; energy -223980.456357
F1 -0.00028 -0.00004 -0.00108
F2 -0.00070 -0.00501 0.01108
F3 0.00000 -0.00043 -0.00195
F4 -0.01056 0.01383 -0.00134
F5 0.00469 -0.00067 0.00243
F6 -0.00238 -0.00095 0.00120
F7 0.00136 0.00050 -0.00384
F8 0.00967 -0.00633 -0.01170
F9 0.00107 0.00101 -0.00284
F10 0.00316 0.00199 -0.00137
F11 0.00027 0.00090 -0.00102
F12 -0.00114 0.00241 -0.00288
F13 -0.00179 -0.03264 0.05468
F14 0.00025 0.00058 -0.00159
F15 -0.00422 -0.00081 -0.00259
F16 0.00047 -0.00110 -0.00639
F17 0.00026 0.00038 -0.00090
F18 -0.00012 0.00078 -0.00059
F19 0.00004 0.00079 -0.00206
F20 0.00087 0.00036 -0.00131
F21 -0.00068 0.00145 -0.00236
F22 0.00021 0.00073 -0.00150
F23 0.00126 -0.00242 0.00524
F24 0.00049 0.00572 -0.00069
Zn1 -0.00146 -0.00272 -0.00116
Zn2 0.00117 0.00293 0.00145
Zn3 0.00028 -0.00110 0.00197
Zn4 -0.00022 0.00099 -0.00297
Zn5 0.00004 -0.00054 -0.00117
Zn6 -0.00091 -0.00172 -0.00138
Zn7 0.00021 0.00022 0.00062
Zn8 0.00006 -0.00016 0.00136
Zn9 0.00005 -0.00028 0.00262
Zn10 -0.00034 -0.00014 0.00067
Zn11 0.00014 0.00003 0.00012
Zn12 -0.00005 0.00011 -0.00009
Te1 0.00022 0.00118 -0.00002
Te2 0.00006 0.00014 0.00080
Te3 0.00026 0.00027 0.00025
Te4 0.00015 -0.00087 -0.00060
Te5 -0.00034 0.00015 -0.00047
Te6 -0.00016 0.00060 -0.00035
Te7 -0.00371 0.00756 -0.00135
Te8 0.00009 -0.00020 0.00066
Te9 -0.00043 -0.00068 -0.00042
Te10 0.00036 -0.00098 -0.00072
Te11 -0.00048 -0.00028 0.00049
Te12 0.00026 0.00081 -0.00073
Te13 0.00005 0.00130 -0.00050
Te14 0.00098 -0.00229 -0.00477
Te15 0.00116 0.00022 0.00004
Te16 -0.00019 -0.00005 0.00015
Ce1 -0.00071 0.00796 -0.01869
Ce2 -0.00077 0.00611 -0.01010
Ce3 -0.00068 -0.00234 0.00557
Ce4 0.00142 -0.00323 0.00429
Ce5 0.00003 -0.00044 0.00413
Ce6 -0.00012 -0.00294 0.00419
Ce7 0.00369 0.01018 -0.01813
Ce8 -0.00232 -0.00082 0.00757

F14 moved by 0.01500 0.00000 0.00000; energy -223980.456123
F1 -0.00349 0.00682 -0.00656
F2 -0.00012 -0.00040 0.00033
F3 0.02743 -0.00422 -0.00137
F4 -0.00073 0.00010 0.00021
F5 -0.00028 0.00030 -0.00074
F6 -0.00132 0.00099 -0.00193
F7 -0.00134 -0.00055 0.00010
F8 0.00391 0.00153 -0.00209
F9 0.00823 -0.00138 0.00514
F10 -0.00014 -0.00261 -0.00467
F11 -0.00197 -0.00006 0.00050
F12 -0.00531 0.00297 0.01059
F13 0.00064 -0.00030 0.00048
F14 -0.09480 0.00039 0.00155
F15 0.00057 -0.00028 0.00007
F16 0.00436 -0.00466 0.00909
F17 0.00435 -0.00145 -0.00985
F18 0.00260 -0.00003 0.00218
F19 0.00473 -0.01164 -0.00323
F20 0.00727 0.00207 -0.00465
F21 0.00092 0.00033 0.00038
F22 -0.00093 -0.00442 0.00385
F23 -0.00082 -0.00004 -0.00009
F24 -0.00007 0.00030 -0.00010
Zn1 -0.00116 0.00097 0.00024
Zn2 -0.00033 -0.00028 0.00003
Zn3 0.00015 0.00019 -0.00040
Zn4 0.00020 0.00006 -0.00025
Zn5 0.00001 -0.00013 -0.00042
Zn6 -0.00036 -0.00008 -0.00008
Zn7 -0.00065 -0.00062 0.00000
Zn8 -0.00057 -0.00037 0.00040
Zn9 -0.00024 0.00060 0.00033
Zn10 0.00088 -0.00039 0.00013
Zn11 -0.00060 0.00053 -0.00089
Zn12 0.00147 0.00313 0.00221
Te1 0.00014 0.00062 -0.00006
Te2 0.00002 -0.00024 0.00001
Te3 -0.00033 0.00041 0.00098
Te4 -0.00001 -0.00082 0.00007
Te5 0.00015 0.00019 0.00056
Te6 -0.00006 0.00189 0.00041
Te7 0.00024 0.00045 0.00046
Te8 0.00021 0.00015 0.00026
Te9 0.00010 0.00050 0.00197
Te10 0.00106 0.00145 -0.00088
Te11 -0.00036 -0.00080 0.00016
Te12 0.00048 0.00043 -0.00080
Te13 0.00012 0.00044 -0.00023
Te14 -0.00036 0.00000 0.00011
Te15 0.00086 0.00062 0.00026
Te16 -0.00003 0.00017 0.00036
Ce1 0.00069 -0.00057 0.00138
Ce2 -0.00238 -0.00003 -0.00685
Ce3 0.01985 0.01245 0.00183
Ce4 -0.00011 0.00074 -0.00179
Ce5 0.01357 -0.00104 0.00125
Ce6 -0.00147 -0.00246 0.00489
Ce7 0.00042 -0.00034 -0.00071
Ce8 0.01470 -0.00155 -0.00413

F14 moved by -0.01500 0.00000 0.00000; energy -223980.456104
F1 0.00313 -0.00783 0.00726
F2 -0.00022 0.00055 -0.00055
F3 -0.02720 0.00316 0.00034
F4 -0.00128 0.00007 0.00023
F5 0.00031 0.00026 -0.00074
F6 0.00365 -0.00027 0.00021
F7 -0.00006 -0.00102 0.00067
F8 -0.00199 -0.00186 0.00168
F9 -0.00730 0.00040 -0.00633
F10 -0.00038 0.00113 0.00397
F11 0.00215 -0.00004 -0.00079
F12 0.00592 -0.00198 -0.01117
F13 -0.00057 -0.00020 0.00022
F14 0.09720 0.00293 -0.00101
F15 0.00042 -0.00003 0.00021
F16 -0.00478 0.00491 -0.00937
F17 -0.00384 0.00157 0.01038
F18 -0.00256 -0.00020 -0.00140
F19 -0.00468 0.01149 0.00250
F20 -0.00558 -0.00229 0.00506
F21 -0.00036 -0.00006 0.00090
F22 0.00111 0.00483 -0.00308
F23 0.00035 0.00003 -0.00055
F24 0.00008 0.00035 0.00070
Zn1 0.00021 -0.00087 -0.00019
Zn2 0.00012 -0.00035 -0.00030
Zn3 -0.00047 0.00037 0.00034
Zn4 -0.00050 -0.00011 -0.00010
Zn5 -0.00017 -0.00030 -0.00017
Zn6 -0.00094 -0.00020 -0.00030
Zn7 0.00079 0.00041 0.00016
Zn8 0.00066 0.00019 0.00055
Zn9 -0.00023 -0.00047 -0.00007
Zn10 -0.00067 -0.00019 0.00054
Zn11 0.00084 0.00010 0.00053
Zn12 -0.00162 -0.00339 -0.00251
Te1 0.00018 0.00054 -0.00026
Te2 0.00017 0.00015 0.00049
Te3 0.00082 -0.00042 0.00001
Te4 0.00030 0.00042 0.00040
Te5 -0.00005 -0.00008 0.00073
Te6 -0.00028 -0.00132 -0.00038
Te7 0.00009 0.00011 0.00018
Te8 -0.00005 -0.00013 -0.00020
Te9 -0.00096 -0.00181 -0.00262
Te10 -0.00042 -0.00248 0.00019
Te11 -0.00038 -0.00080 -0.00013
Te12 0.00044 0.00001 -0.00068
Te13 -0.00007 0.00070 -0.00044
Te14 -0.00039 0.00026 0.00042
Te15 0.00032 0.00052 -0.00053
Te16 -0.00001 0.00010 0.00009
Ce1 0.00019 0.00094 -0.00159
Ce2 0.00003 -0.00123 0.00673
Ce3 -0.02488 -0.01387 -0.00216
Ce4 -0.00045 0.00045 0.00187
Ce5 -0.01290 0.00216 0.00021
Ce6 0.00124 0.00259 -0.00602
Ce7 0.00049 -0.00029 -0.00078
Ce8 -0.01496 0.00241 0.00665

F14 moved by 0.00000 0.01500 -0.00007; energy -223980.456357
F1 0.00717 0.00922 -0.00902
F2 -0.00022 -0.00021 -0.00034
F3 0.00342 -0.00471 0.00030
F4 -0.00107 0.00015 -0.00026
F5 0.00011 0.00032 -0.00126
F6 0.00132 -0.00027 -0.00114
F7 -0.00060 -0.00024 -0.00047
F8 0.00052 -0.00107 0.00009
F9 0.00107 -0.00086 0.00166
F10 -0.00038 -0.00059 -0.00016
F11 0.00040 -0.00062 -0.00211
F12 0.00268 -0.00005 0.00812
F13 0.00008 -0.00009 0.00033
F14 -0.00107 -0.06392 -0.00218
F15 0.00041 0.00044 0.00000
F16 -0.00392 -0.00232 -0.00199
F17 -0.00091 -0.00294 0.00038
F18 -0.00115 -0.00069 -0.00254
F19 -0.01157 0.01091 0.00677
F20 -0.00128 0.00078 -0.00008
F21 0.00023 0.00077 -0.00004
F22 0.00036 0.00396 -0.00288
F23 -0.00025 0.00011 -0.00038
F24 -0.00022 -0.00017 -0.00085
Zn1 -0.00056 -0.00007 -0.00026
Zn2 -0.00014 -0.00060 -0.00016
Zn3 -0.00018 -0.00012 -0.00057
Zn4 0.00001 -0.00023 -0.00027
Zn5 0.00013 -0.00096 -0.00006
Zn6 -0.00058 0.00063 0.00047
Zn7 0.00004 -0.00064 -0.00068
Zn8 0.00000 -0.00119 -0.00005
Zn9 -0.00027 -0.00077 0.00003
Zn10 0.00052 -0.00134 0.00026
Zn11 -0.00021 0.00029 -0.00144
Zn12 0.00076 -0.00002 -0.00146
Te1 0.00019 0.00083 0.00001
Te2 0.00024 -0.00017 0.00041
Te3 -0.00125 0.00104 0.00276
Te4 0.00012 0.00043 0.00044
Te5 -0.00014 0.00028 0.00079
Te6 0.00005 0.00108 0.00012
Te7 0.00011 0.00047 0.00048
Te8 0.00015 0.00030 0.00037
Te9 0.00104 -0.00097 0.00228
Te10 0.00228 0.00105 -0.00272
Te11 -0.00018 -0.00092 -0.00005
Te12 0.00107 0.00071 -0.00159
Te13 0.00001 0.00101 -0.00045
Te14 -0.00040 0.00037 0.00043
Te15 0.00064 0.00072 0.00017
Te16 0.00004 0.00001 0.00024
Ce1 0.00029 0.00007 0.00020
Ce2 -0.00126 0.00161 0.00012
Ce3 0.01525 0.01828 -0.00132
Ce4 -0.00023 0.00001 0.00400
Ce5 -0.00622 0.01703 -0.00429
Ce6 -0.00118 0.00105 0.00433
Ce7 0.00041 -0.00083 0.00041
Ce8 -0.00575 0.01368 0.00509

F14 moved by 0.00000 -0.01500 0.00007; energy -223980.456337
F1 -0.00794 -0.01047 0.00991
F2 -0.00011 0.00035 0.00016
F3 -0.00381 0.00362 -0.00141
F4 -0.00094 0.00002 0.00070
F5 -0.00007 0.00022 -0.00023
F6 0.00102 0.00096 -0.00061
F7 -0.00082 -0.00134 0.00124
F8 0.00141 0.00068 -0.00048
F9 -0.00005 -0.00015 -0.00265
F10 -0.00015 -0.00085 -0.00046
F11 -0.00024 0.00050 0.00179
F12 -0.00227 0.00110 -0.00870
F13 0.00001 -0.00039 0.00038
F14 0.00149 0.06576 0.00104
F15 0.00059 -0.00075 0.00029
F16 0.00349 0.00237 0.00186
F17 0.00149 0.00300 -0.00013
F18 0.00122 0.00042 0.00327
F19 0.01206 -0.01127 -0.00777
F20 0.00311 -0.00092 0.00024
F21 0.00034 -0.00051 0.00133
F22 -0.00020 -0.00349 0.00360
F23 -0.00022 -0.00012 -0.00026
F24 0.00023 0.00081 0.00143
Zn1 -0.00039 0.00017 0.00031
Zn2 -0.00009 -0.00003 -0.00011
Zn3 -0.00013 0.00067 0.00051
Zn4 -0.00030 0.00019 -0.00008
Zn5 -0.00028 0.00052 -0.00053
Zn6 -0.00072 -0.00090 -0.00084
Zn7 0.00009 0.00042 0.00083
Zn8 0.00007 0.00098 0.00099
Zn9 -0.00020 0.00090 0.00023
Zn10 -0.00032 0.00075 0.00041
Zn11 0.00045 0.00032 0.00105
Zn12 -0.00086 -0.00020 0.00115
Te1 0.00012 0.00034 -0.00034
Te2 -0.00005 0.00007 0.00010
Te3 0.00170 -0.00101 -0.00171
Te4 0.00017 -0.00083 0.00002
Te5 0.00023 -0.00015 0.00050
Te6 -0.00038 -0.00046 -0.00008
Te7 0.00021 0.00010 0.00017
Te8 0.00001 -0.00027 -0.00030
Te9 -0.00187 -0.00034 -0.00291
Te10 -0.00158 -0.00209 0.00197
Te11 -0.00056 -0.00069 0.00008
Te12 -0.00013 -0.00026 0.00009
Te13 0.00004 0.00013 -0.00022
Te14 -0.00035 -0.00010 0.00012
Te15 0.00055 0.00043 -0.00042
Te16 -0.00009 0.00026 0.00021
Ce1 0.00056 0.00033 -0.00041
Ce2 -0.00108 -0.00278 -0.00032
Ce3 -0.01722 -0.01833 0.00142
Ce4 -0.00033 0.00121 -0.00389
Ce5 0.00687 -0.01564 0.00607
Ce6 0.00102 -0.00090 -0.00540
Ce7 0.00049 0.00021 -0.00195
Ce8 0.00466 -0.01251 -0.00125

F14 moved by 0.00000 -0.00591 0.01379; energy -223980.456284
F1 -0.00950 -0.01271 0.00610
F2 -0.00026 -0.00114 0.00177
F3 -0.00096 0.00170 -0.00749
F4 -0.00097 -0.00069 0.00167
F5 0.00000 -0.00051 0.00071
F6 0.00200 -0.00142 0.00255
F7 -0.00096 -0.00184 0.00195
F8 -0.00069 -0.00266 0.00351
F9 -0.00493 0.00164 -0.00250
F10 -0.00065 0.00225 0.00580
F11 -0.00059 -0.00025 0.00288
F12 0.00913 0.00822 0.01046
F13 -0.00024 -0.00040 0.00175
F14 0.00123 0.02508 -0.06874
F15 0.00051 -0.00071 0.00127
F16 0.00486 -0.00001 0.00136
F17 -0.00469 0.00180 0.00331
F18 0.00172 -0.00012 0.00430
F19 0.00163 0.00230 -0.01343
F20 0.00581 -0.00018 -0.00287
F21 0.00040 -0.00105 0.00200
F22 -0.00074 -0.00615 0.00565
F23 0.00001 -0.00018 0.00111
F24 0.00016 0.00039 0.00200
Zn1 -0.00027 -0.00160 -0.00118
Zn2 -0.00008 -0.00034 -0.00013
Zn3 -0.00030 0.00005 0.00037
Zn4 -0.00011 -0.00053 -0.00099
Zn5 -0.00009 -0.00022 -0.00130
Zn6 -0.00055 -0.00046 -0.00140
Zn7 -0.00004 -0.00106 0.00214
Zn8 -0.00010 0.00048 0.00133
Zn9 -0.00040 0.00016 0.00002
Zn10 -0.00101 0.00028 0.00072
Zn11 -0.00012 0.00042 -0.00227
Zn12 0.00088 -0.00303 -0.00086
Te1 0.00026 0.00075 0.00007
Te2 0.00017 0.00042 0.00119
Te3 0.00114 -0.00068 -0.00147
Te4 0.00014 0.00022 -0.00016
Te5 0.00009 0.00006 -0.00011
Te6 -0.00014 -0.00007 -0.00029
Te7 0.00022 0.00088 0.00093
Te8 0.00019 0.00084 0.00113
Te9 0.00142 0.00226 0.00385
Te10 -0.00115 -0.00343 0.00115
Te11 -0.00051 -0.00057 0.00097
Te12 -0.00003 -0.00003 -0.00010
Te13 0.00013 0.00073 -0.00010
Te14 -0.00040 0.00021 0.00041
Te15 0.00103 0.00060 0.00000
Te16 -0.00024 0.00067 0.00043
Ce1 0.00052 0.00187 -0.00628
Ce2 -0.00287 0.00089 -0.00661
Ce3 -0.00216 -0.00812 0.02026
Ce4 -0.00049 0.00259 -0.00671
Ce5 0.00432 -0.00678 0.01865
Ce6 0.00193 0.00199 -0.00677
Ce7 0.00054 0.00129 -0.00497
Ce8 -0.00422 -0.00411 0.02298

F14 moved by 0.00000 0.00591 -0.01379; energy -223980.456298
F1 0.00870 0.01142 -0.00542
F2 -0.00007 0.00118 -0.00186
F3 0.00069 -0.00277 0.00644
F4 -0.00102 0.00092 -0.00123
F5 0.00005 0.00110 -0.00220
F6 0.00025 0.00209 -0.00431
F7 -0.00048 0.00024 -0.00115
F8 0.00270 0.00228 -0.00391
F9 0.00616 -0.00276 0.00163
F10 0.00012 -0.00368 -0.00655
F11 0.00072 0.00012 -0.00318
F12 -0.00892 -0.00752 -0.01107
F13 0.00032 -0.00008 -0.00106
F14 -0.00219 -0.02228 0.06858
F15 0.00049 0.00041 -0.00099
F16 -0.00534 0.00009 -0.00142
F17 0.00514 -0.00175 -0.00302
F18 -0.00163 -0.00016 -0.00357
F19 -0.00161 -0.00231 0.01265
F20 -0.00386 0.00001 0.00293
F21 0.00015 0.00125 -0.00065
F22 0.00087 0.00649 -0.00487
F23 -0.00045 0.00016 -0.00178
F24 -0.00016 0.00024 -0.00141
Zn1 -0.00068 0.00171 0.00124
Zn2 -0.00014 -0.00030 -0.00014
Zn3 0.00000 0.00051 -0.00044
Zn4 -0.00019 0.00049 0.00065
Zn5 -0.00007 -0.00021 0.00072
Zn6 -0.00074 0.00018 0.00104
Zn7 0.00017 0.00085 -0.00197
Zn8 0.00017 -0.00068 -0.00038
Zn9 -0.00007 -0.00002 0.00025
Zn10 0.00122 -0.00086 -0.00005
Zn11 0.00036 0.00020 0.00189
Zn12 -0.00099 0.00282 0.00060
Te1 0.00006 0.00040 -0.00039
Te2 0.00002 -0.00052 -0.00069
Te3 -0.00066 0.00068 0.00249
Te4 0.00016 -0.00064 0.00062
Te5 0.00000 0.00006 0.00139
Te6 -0.00018 0.00069 0.00033
Te7 0.00012 -0.00032 -0.00028
Te8 -0.00003 -0.00081 -0.00107
Te9 -0.00221 -0.00353 -0.00445
Te10 0.00183 0.00243 -0.00188
Te11 -0.00024 -0.00103 -0.00094
Te12 0.00097 0.00047 -0.00139
Te13 -0.00008 0.00040 -0.00057
Te14 -0.00035 0.00005 0.00013
Te15 0.00016 0.00055 -0.00025
Te16 0.00020 -0.00039 0.00003
Ce1 0.00025 -0.00165 0.00618
Ce2 0.00060 -0.00177 0.00634
Ce3 0.00049 0.00785 -0.02020
Ce4 -0.00005 -0.00145 0.00681
Ce5 -0.00314 0.00759 -0.01634
Ce6 -0.00203 -0.00166 0.00565
Ce7 0.00034 -0.00191 0.00325
Ce8 0.00411 0.00512 -0.02076

F15 moved by 0.01500 0.00000 0.00000; energy -223980.456576
F1 -0.00016 -0.00054 0.00053
F2 0.00042 0.00000 -0.00024
F3 -0.00021 -0.00062 -0.00057
F4 -0.00064 0.00728 0.00544
F5 0.00411 -0.00694 -0.00556
F6 0.00153 0.00039 -0.00162
F7 0.00293 -0.00323 0.00193
F8 -0.00044 -0.00007 -0.00199
F9 0.00045 -0.00027 -0.00061
F10 -0.00055 0.00043 -0.00067
F11 0.00036 -0.00060 0.00021
F12 0.00032 0.00063 -0.00038
F13 0.00263 -0.00021 0.00551
F14 0.00046 0.00045 -0.00020
F15 -0.03484 0.01008 0.00397
F16 -0.00025 -0.00002 -0.00028
F17 0.00022 -0.00024 0.00014
F18 -0.00112 -0.00089 0.00124
F19 0.00006 0.00011 -0.00033
F20 0.00084 0.00003 0.00030
F21 0.00345 0.00442 -0.00134
F22 -0.00027 -0.00002 0.00183
F23 0.00322 0.00029 -0.00319
F24 0.00047 -0.00012 0.00027
Zn1 -0.00031 -0.00024 -0.00036
Zn2 0.00882 -0.00800 -0.00360
Zn3 -0.00021 0.00046 0.00002
Zn4 -0.00014 0.00081 -0.00139
Zn5 -0.00001 -0.00020 -0.00006
Zn6 -0.00088 0.00032 -0.00022
Zn7 0.00019 -0.00001 0.00017
Zn8 0.00001 0.00002 0.00070
Zn9 0.00022 0.00003 0.00139
Zn10 0.00004 -0.00024 0.00060
Zn11 0.00029 0.00045 -0.00042
Zn12 -0.00014 0.00013 -0.00012
Te1 0.00021 0.00062 -0.00019
Te2 0.00002 -0.00038 0.00033
Te3 0.00023 -0.00005 0.00046
Te4 0.00009 -0.00041 0.00004
Te5 -0.00014 0.00013 0.00043
Te6 -0.00015 0.00035 -0.00014
Te7 0.00025 0.00025 0.00053
Te8 -0.00027 -0.00015 0.00042
Te9 -0.00043 -0.00074 -0.00032
Te10 0.00030 -0.00059 -0.00046
Te11 -0.00032 -0.00127 -0.00030
Te12 0.00048 0.00021 -0.00084
Te13 0.00005 0.00047 -0.00039
Te14 0.00495 -0.00378 -0.00150
Te15 0.00079 0.00036 -0.00017
Te16 0.00005 -0.00008 0.00011
Ce1 0.01112 -0.00123 0.00333
Ce2 -0.00237 -0.00125 0.00030
Ce3 -0.00083 -0.00006 0.00007
Ce4 0.00916 0.00339 -0.00247
Ce5 0.00008 0.00144 -0.00039
Ce6 -0.00171 0.00030 -0.00094
Ce7 -0.01185 -0.00160 -0.00169
Ce8 -0.00059 0.00021 0.00269

F15 moved by -0.01500 0.00000 0.00000; energy -223980.456561
F1 -0.00037 -0.00047 0.00014
F2 -0.00075 0.00017 0.00007
F3 -0.00006 -0.00047 -0.00049
F4 -0.00146 -0.00705 -0.00494
F5 -0.00408 0.00762 0.00417
F6 0.00085 0.00033 -0.00015
F7 -0.00437 0.00171 -0.00119
F8 0.00235 -0.00027 0.00156
F9 0.00062 -0.00075 -0.00042
F10 0.00002 -0.00186 -0.00001
F11 -0.00018 0.00048 -0.00048
F12 0.00008 0.00033 -0.00020
F13 -0.00249 -0.00030 -0.00463
F14 0.00031 0.00060 -0.00012
F15 0.03577 -0.00998 -0.00343
F16 -0.00014 0.00010 0.00021
F17 0.00034 0.00032 0.00016
F18 0.00116 0.00063 -0.00045
F19 0.00009 -0.00019 -0.00039
F20 0.00094 -0.00018 -0.00005
F21 -0.00282 -0.00405 0.00256
F22 0.00045 0.00047 -0.00105
F23 -0.00371 -0.00032 0.00265
F24 -0.00046 0.00076 0.00034
Zn1 -0.00063 0.00034 0.00041
Zn2 -0.00905 0.00693 0.00315
Zn3 -0.00011 0.00010 -0.00009
Zn4 -0.00017 -0.00084 0.00103
Zn5 -0.00015 -0.00023 -0.00051
Zn6 -0.00042 -0.00059 -0.00015
Zn7 -0.00005 -0.00021 -0.00001
Zn8 0.00007 -0.00022 0.00025
Zn9 -0.00068 0.00010 -0.00111
Zn10 0.00016 -0.00034 0.00007
Zn11 -0.00005 0.00016 0.00002
Zn12 0.00003 -0.00036 -0.00018
Te1 0.00011 0.00055 -0.00013
Te2 0.00018 0.00029 0.00017
Te3 0.00024 0.00005 0.00056
Te4 0.00021 0.00001 0.00042
Te5 0.00023 0.00002 0.00088
Te6 -0.00018 0.00023 0.00018
Te7 0.00008 0.00031 0.00011
Te8 0.00043 0.00023 -0.00035
Te9 -0.00041 -0.00056 -0.00030
Te10 0.00036 -0.00047 -0.00024
Te11 -0.00043 -0.00033 0.00032
Te12 0.00045 0.00024 -0.00064
Te13 0.00000 0.00066 -0.00028
Te14 -0.00559 0.00397 0.00199
Te15 0.00040 0.00078 -0.00009
Te16 -0.00010 0.00034 0.00033
Ce1 -0.01029 0.00154 -0.00378
Ce2 0.00004 -0.00004 -0.00052
Ce3 -0.00077 0.00004 -0.00002
Ce4 -0.00975 -0.00238 0.00258
Ce5 -0.00012 0.00040 0.00113
Ce6 0.00153 -0.00020 -0.00013
Ce7 0.01276 0.00095 0.00004
Ce8 -0.00053 0.00092 0.00105

F15 moved by 0.00000 0.01500 -0.00007; energy -223980.456181
F1 -0.00048 -0.00042 -0.00133
F2 0.00018 -0.00055 0.00234
F3 -0.00001 0.00001 -0.00091
F4 0.00919 0.01102 0.01273
F5 -0.00836 0.00623 0.00795
F6 0.00032 0.00040 0.00089
F7 -0.00619 -0.00087 -0.00126
F8 0.00158 -0.00027 0.00140
F9 0.00057 -0.00103 -0.00062
F10 0.00012 -0.00351 -0.00050
F11 -0.00377 0.00449 -0.00415
F12 0.00016 0.00007 -0.00036
F13 -0.00025 -0.00292 0.00000
F14 0.00026 0.00109 -0.00050
F15 0.00986 -0.08690 -0.01842
F16 -0.00018 0.00033 0.00021
F17 0.00054 0.00197 -0.00041
F18 0.00378 0.00408 -0.00353
F19 0.00014 -0.00031 -0.00132
F20 0.00101 -0.00015 -0.00154
F21 0.00767 0.00161 -0.00201
F22 0.00003 0.00050 -0.00797
F23 -0.00073 -0.00244 -0.00004
F24 0.00052 0.00278 0.00116
Zn1 0.00010 0.00078 0.00259
Zn2 -0.00685 0.01731 0.00423
Zn3 -0.00021 -0.00049 -0.00015
Zn4 -0.00243 -0.00098 0.00016
Zn5 -0.00019 -0.00029 -0.00134
Zn6 -0.00045 -0.00228 -0.00060
Zn7 0.00078 -0.00190 -0.00023
Zn8 0.00027 -0.00071 0.00019
Zn9 -0.00073 -0.00003 -0.00114
Zn10 0.00003 -0.00032 -0.00035
Zn11 0.00153 -0.00338 -0.00177
Zn12 -0.00026 -0.00109 -0.00045
Te1 -0.00005 0.00063 -0.00021
Te2 0.00028 0.00101 0.00043
Te3 0.00038 0.00030 0.00038
Te4 0.00007 0.00005 0.00042
Te5 -0.00024 0.00364 0.00518
Te6 -0.00015 -0.00002 0.00073
Te7 0.00020 0.00034 -0.00012
Te8 -0.00039 0.01253 -0.00007
Te9 -0.00036 0.00035 0.00025
Te10 0.00044 0.00010 0.00061
Te11 -0.00027 0.00364 0.00214
Te12 0.00036 0.00020 -0.00024
Te13 -0.00010 0.00142 -0.00044
Te14 -0.00308 0.00189 0.00132
Te15 -0.00003 0.00155 -0.00057
Te16 0.00002 0.00113 0.00048
Ce1 0.00021 0.01300 -0.00519
Ce2 -0.00109 0.00190 -0.00166
Ce3 -0.00073 -0.00042 0.00161
Ce4 -0.00069 0.01486 0.00481
Ce5 -0.00012 -0.00273 0.00611
Ce6 -0.00040 -0.00360 0.00378
Ce7 -0.00119 0.00569 -0.00427
Ce8 -0.00060 0.00074 0.00157

F15 moved by 0.00000 -0.01500 0.00007; energy -223980.456185
F1 -0.00006 -0.00060 0.00197
F2 -0.00047 0.00067 -0.00241
F3 -0.00026 -0.00109 -0.00016
F4 -0.01092 -0.01070 -0.01187
F5 0.00821 -0.00568 -0.00920
F6 0.00208 0.00030 -0.00272
F7 0.00470 -0.00080 0.00208
F8 0.00032 -0.00007 -0.00189
F9 0.00050 0.00002 -0.00041
F10 -0.00066 0.00213 -0.00019
F11 0.00380 -0.00449 0.00373
F12 0.00025 0.00088 -0.00022
F13 0.00017 0.00242 0.00069
F14 0.00050 -0.00005 0.00017
F15 -0.01019 0.08670 0.02037
F16 -0.00020 -0.00025 -0.00033
F17 0.00002 -0.00188 0.00071
F18 -0.00358 -0.00424 0.00420
F19 0.00002 0.00023 0.00057
F20 0.00080 -0.00001 0.00176
F21 -0.00697 -0.00144 0.00335
F22 0.00013 -0.00007 0.00857
F23 0.00038 0.00236 -0.00058
F24 -0.00052 -0.00224 -0.00052
Zn1 -0.00105 -0.00071 -0.00256
Zn2 0.00814 -0.02076 -0.00588
Zn3 -0.00009 0.00104 0.00009
Zn4 0.00215 0.00090 -0.00050
Zn5 0.00003 -0.00014 0.00073
Zn6 -0.00082 0.00202 0.00024
Zn7 -0.00064 0.00166 0.00040
Zn8 -0.00020 0.00051 0.00075
Zn9 0.00025 0.00016 0.00138
Zn10 0.00018 -0.00026 0.00102
Zn11 -0.00130 0.00400 0.00139
Zn12 0.00015 0.00084 0.00016
Te1 0.00037 0.00054 -0.00012
Te2 -0.00009 -0.00110 0.00007
Te3 0.00009 -0.00031 0.00063
Te4 0.00023 -0.00045 0.00005
Te5 0.00032 -0.00353 -0.00396
Te6 -0.00019 0.00062 -0.00069
Te7 0.00012 0.00022 0.00077
Te8 0.00049 -0.01278 0.00021
Te9 -0.00048 -0.00164 -0.00087
Te10 0.00022 -0.00117 -0.00131
Te11 -0.00047 -0.00524 -0.00209
Te12 0.00056 0.00023 -0.00125
Te13 0.00015 -0.00027 -0.00022
Te14 0.00232 -0.00162 -0.00078
Te15 0.00122 -0.00040 0.00032
Te16 -0.00007 -0.00085 -0.00002
Ce1 0.00063 -0.01259 0.00524
Ce2 -0.00125 -0.00310 0.00159
Ce3 -0.00085 0.00035 -0.00152
Ce4 -0.00007 -0.01121 -0.00519
Ce5 0.00009 0.00453 -0.00525
Ce6 0.00021 0.00383 -0.00484
Ce7 0.00209 -0.00585 0.00220
Ce8 -0.00054 0.00038 0.00217

F15 moved by 0.00000 -0.00591 0.01379; energy -223980.456383
F1 0.00002 -0.00087 0.00166
F2 0.00009 0.00150 -0.00113
F3 -0.00011 -0.00089 0.00071
F4 0.00152 0.00727 -0.00674
F5 -0.00181 0.00591 -0.00742
F6 -0.00402 0.00001 0.00674
F7 0.00377 -0.00186 -0.00051
F8 0.00522 -0.00044 0.00619
F9 0.00092 -0.00135 0.00075
F10 0.00038 -0.00516 0.00217
F11 0.00248 -0.00278 0.00210
F12 -0.00014 -0.00039 0.00103
F13 0.00887 -0.00035 0.00272
F14 0.00036 0.00018 0.00103
F15 0.00004 0.01518 -0.05929
F16 -0.00018 -0.00007 0.00189
F17 0.00019 -0.00091 0.00084
F18 -0.00223 -0.00261 0.00247
F19 0.00007 -0.00084 0.00143
F20 0.00063 -0.00048 0.00143
F21 -0.00652 -0.00281 0.00055
F22 0.00019 -0.00191 0.00585
F23 -0.00652 0.00016 -0.00028
F24 -0.00016 0.00006 -0.00126
Zn1 -0.00103 0.00226 -0.00037
Zn2 0.00112 -0.00692 0.00567
Zn3 -0.00016 0.00073 -0.00078
Zn4 0.00107 -0.00044 0.00113
Zn5 -0.00018 -0.00035 0.00041
Zn6 -0.00073 0.00039 0.00014
Zn7 0.00089 -0.00173 -0.00053
Zn8 -0.00014 -0.00011 -0.00042
Zn9 -0.00001 -0.00013 0.00041
Zn10 0.00018 -0.00048 -0.00021
Zn11 -0.00100 0.00249 0.00110
Zn12 -0.00009 0.00012 0.00025
Te1 -0.00006 0.00030 -0.00027
Te2 0.00002 -0.00046 -0.00019
Te3 0.00033 0.00002 0.00070
Te4 0.00003 -0.00009 0.00021
Te5 -0.00043 0.00372 0.00468
Te6 -0.00025 0.00017 0.00044
Te7 0.00016 -0.00023 0.00023
Te8 0.00010 -0.00757 -0.00154
Te9 -0.00038 -0.00090 -0.00083
Te10 0.00044 0.00024 0.00053
Te11 -0.00036 -0.00375 -0.00205
Te12 0.00058 0.00018 -0.00061
Te13 0.00003 -0.00016 -0.00026
Te14 -0.00108 0.00101 -0.00105
Te15 0.00006 0.00105 -0.00028
Te16 0.00062 0.00018 -0.00104
Ce1 -0.00036 0.00112 0.02938
Ce2 -0.00130 0.00020 -0.00392
Ce3 -0.00076 0.00142 -0.00352
Ce4 -0.00048 -0.00406 0.01151
Ce5 0.00009 0.00431 -0.00473
Ce6 0.00027 0.00304 -0.00246
Ce7 0.00033 -0.00495 0.01024
Ce8 -0.00064 0.00287 -0.00486

F15 moved by 0.00000 0.00591 -0.01379; energy -223980.456386
F1 -0.00059 -0.00013 -0.00102
F2 -0.00040 -0.00137 0.00100
F3 -0.00017 -0.00020 -0.00177
F4 -0.00351 -0.00717 0.00707
F5 0.00180 -0.00538 0.00586
F6 0.00620 0.00066 -0.00828
F7 -0.00523 0.00023 0.00132
F8 -0.00315 0.00006 -0.00645
F9 0.00017 0.00029 -0.00173
F10 -0.00089 0.00364 -0.00281
F11 -0.00235 0.00267 -0.00245
F12 0.00053 0.00130 -0.00156
F13 -0.00864 -0.00017 -0.00197
F14 0.00039 0.00090 -0.00137
F15 0.00114 -0.01699 0.05716
F16 -0.00020 0.00017 -0.00198
F17 0.00036 0.00098 -0.00051
F18 0.00230 0.00235 -0.00178
F19 0.00007 0.00071 -0.00221
F20 0.00117 0.00029 -0.00124
F21 0.00719 0.00305 0.00081
F22 -0.00002 0.00242 -0.00519
F23 0.00596 -0.00022 -0.00037
F24 0.00016 0.00054 0.00186
Zn1 0.00007 -0.00211 0.00046
Zn2 -0.00129 0.00612 -0.00603
Zn3 -0.00015 -0.00017 0.00071
Zn4 -0.00138 0.00037 -0.00144
Zn5 0.00002 -0.00008 -0.00100
Zn6 -0.00056 -0.00065 -0.00049
Zn7 -0.00075 0.00149 0.00068
Zn8 0.00022 -0.00009 0.00136
Zn9 -0.00046 0.00027 -0.00018
Zn10 0.00003 -0.00010 0.00087
Zn11 0.00124 -0.00188 -0.00150
Zn12 -0.00002 -0.00036 -0.00055
Te1 0.00037 0.00085 -0.00005
Te2 0.00018 0.00037 0.00069
Te3 0.00014 -0.00003 0.00032
Te4 0.00027 -0.00031 0.00026
Te5 0.00052 -0.00358 -0.00336
Te6 -0.00008 0.00042 -0.00039
Te7 0.00017 0.00079 0.00041
Te8 0.00004 0.00759 0.00157
Te9 -0.00044 -0.00040 0.00020
Te10 0.00022 -0.00129 -0.00122
Te11 -0.00039 0.00218 0.00210
Te12 0.00035 0.00026 -0.00088
Te13 0.00002 0.00129 -0.00042
Te14 0.00027 -0.00070 0.00162
Te15 0.00111 0.00012 0.00001
Te16 -0.00067 0.00011 0.00151
Ce1 0.00104 -0.00027 -0.02693
Ce2 -0.00102 -0.00125 0.00375
Ce3 -0.00081 -0.00152 0.00355
Ce4 -0.00017 0.00633 -0.01170
Ce5 -0.00003 -0.00249 0.00583
Ce6 -0.00044 -0.00278 0.00135
Ce7 0.00058 0.00453 -0.01194
Ce8 -0.00052 -0.00164 0.00844

F16 moved by 0.01500 0.00000 0.00000; energy -223980.456616
F1 -0.00099 -0.00016 -0.00042
F2 -0.00048 0.00007 0.00004
F3 0.00478 0.00337 -0.00471
F4 -0.00098 0.00008 0.00031
F5 0.00003 0.00019 -0.00078
F6 0.00505 -0.00029 -0.00537
F7 -0.00070 -0.00079 0.00038
F8 0.00538 0.00056 0.00481
F9 0.00503 0.01134 0.00282
F10 0.00040 -0.00066 -0.00023
F11 0.00011 -0.00009 -0.00020
F12 0.00495 -0.01129 -0.00360
F13 -0.00063 -0.00012 -0.00029
F14 0.00497 -0.00319 0.00385
F15 0.00044 -0.00015 0.00015
F16 -0.02867 0.00104 0.00005
F17 -0.00002 0.00002 0.00019
F18 0.00007 -0.00009 0.00044
F19 0.00096 0.00008 -0.00040
F20 0.00007 -0.00043 0.00099
F21 0.00029 0.00014 0.00064
F22 0.00001 0.00022 0.00036
F23 -0.00094 -0.00014 0.00033
F24 -0.00001 0.00028 0.00028
Zn1 -0.00053 -0.00007 -0.00014
Zn2 -0.00014 -0.00031 -0.00014
Zn3 -0.00017 0.00029 -0.00005
Zn4 -0.00015 -0.00007 -0.00021
Zn5 -0.00033 -0.00024 -0.00038
Zn6 -0.00065 -0.00011 -0.00009
Zn7 -0.00011 0.00012 0.00002
Zn8 0.00015 0.00005 0.00048
Zn9 -0.00035 0.00016 0.00013
Zn10 -0.00011 -0.00050 0.00013
Zn11 0.00012 0.00026 -0.00024
Zn12 0.00002 -0.00022 -0.00036
Te1 0.00030 0.00035 -0.00018
Te2 0.00012 -0.00002 0.00025
Te3 0.00018 0.00030 0.00093
Te4 0.00028 -0.00038 0.00018
Te5 0.00003 0.00012 0.00071
Te6 -0.00009 0.00016 0.00000
Te7 0.00032 0.00030 0.00037
Te8 0.00006 0.00003 0.00006
Te9 -0.00035 -0.00065 -0.00025
Te10 0.00027 -0.00085 -0.00062
Te11 -0.00033 -0.00079 -0.00003
Te12 0.00069 0.00035 -0.00081
Te13 0.00012 0.00052 -0.00026
Te14 -0.00037 0.00011 0.00022
Te15 0.00064 0.00060 0.00001
Te16 -0.00008 0.00012 0.00018
Ce1 -0.00142 0.00020 -0.00025
Ce2 0.00959 -0.00087 -0.00068
Ce3 0.01164 -0.00035 0.00041
Ce4 -0.00029 0.00064 0.00003
Ce5 -0.00179 0.00083 0.00038
Ce6 -0.00020 0.00007 -0.00048
Ce7 0.00045 -0.00026 -0.00082
Ce8 -0.01668 0.00015 0.00188

F16 moved by -0.01500 0.00000 0.00000; energy -223980.456622
F1 0.00043 -0.00082 0.00103
F2 0.00015 0.00005 -0.00025
F3 -0.00511 -0.00456 0.00379
F4 -0.00102 0.00009 0.00011
F5 0.00000 0.00037 -0.00071
F6 -0.00267 0.00100 0.00351
F7 -0.00070 -0.00077 0.00037
F8 -0.00352 -0.00090 -0.00538
F9 -0.00393 -0.01253 -0.00393
F10 -0.00092 -0.00082 -0.00046
F11 0.00005 -0.00002 -0.00009
F12 -0.00461 0.01208 0.00296
F13 0.00075 -0.00037 0.00103
F14 -0.00415 0.00416 -0.00406
F15 0.00055 -0.00017 0.00012
F16 0.02831 -0.00118 -0.00025
F17 0.00057 0.00006 0.00008
F18 0.00001 -0.00015 0.00035
F19 -0.00080 -0.00013 -0.00029
F20 0.00177 0.00031 -0.00075
F21 0.00027 0.00015 0.00061
F22 0.00017 0.00021 0.00040
F23 0.00042 0.00014 -0.00093
F24 0.00002 0.00038 0.00030
Zn1 -0.00044 0.00019 0.00020
Zn2 -0.00009 -0.00032 -0.00013
Zn3 -0.00013 0.00026 -0.00001
Zn4 -0.00014 0.00002 -0.00014
Zn5 0.00017 -0.00020 -0.00021
Zn6 -0.00065 -0.00017 -0.00028
Zn7 0.00024 -0.00035 0.00013
Zn8 -0.00008 -0.00025 0.00046
Zn9 -0.00012 -0.00003 0.00013
Zn10 0.00033 -0.00010 0.00054
Zn11 0.00011 0.00036 -0.00015
Zn12 -0.00012 -0.00001 0.00006
Te1 0.00002 0.00081 -0.00013
Te2 0.00007 -0.00007 0.00026
Te3 0.00029 -0.00030 0.00010
Te4 0.00001 -0.00004 0.00027
Te5 0.00007 0.00001 0.00058
Te6 -0.00024 0.00046 0.00005
Te7 0.00001 0.00029 0.00029
Te8 0.00010 0.00000 0.00001
Te9 -0.00050 -0.00066 -0.00038
Te10 0.00039 -0.00019 -0.00010
Te11 -0.00042 -0.00081 0.00006
Te12 0.00024 0.00009 -0.00068
Te13 -0.00006 0.00062 -0.00041
Te14 -0.00037 0.00015 0.00031
Te15 0.00055 0.00056 -0.00026
Te16 0.00004 0.00015 0.00028
Ce1 0.00229 0.00019 0.00008
Ce2 -0.01189 -0.00022 0.00097
Ce3 -0.01324 0.00081 -0.00055
Ce4 -0.00027 0.00055 0.00006
Ce5 0.00171 0.00099 0.00027
Ce6 0.00001 0.00003 -0.00055
Ce7 0.00046 -0.00041 -0.00060
Ce8 0.01557 0.00106 0.00191

F16 moved by 0.00000 0.01500 -0.00007; energy -223980.456024
F1 -0.00450 0.00276 -0.00520
F2 -0.00001 -0.00174 -0.00096
F3 0.00475 -0.00281 -0.00137
F4 -0.00106 0.00000 -0.00008
F5 0.00008 0.00014 -0.00108
F6 0.00202 -0.00199 -0.00149
F7 -0.00084 -0.00029 -0.00024
F8 -0.00041 -0.00262 -0.00131
F9 0.01209 0.01087 0.00719
F10 -0.00036 -0.00058 0.00100
F11 -0.00038 -0.00031 -0.00124
F12 -0.01135 0.01099 0.00712
F13 0.00090 -0.00046 0.00159
F14 -0.00443 -0.00180 -0.00124
F15 0.00043 0.00013 0.00014
F16 0.00089 -0.10734 -0.00568
F17 -0.00048 -0.00318 -0.00414
F18 0.00050 -0.00032 -0.00074
F19 0.00010 0.00049 -0.00048
F20 0.00527 0.00301 -0.00535
F21 0.00045 0.00068 0.00005
F22 -0.00009 0.00127 -0.00056
F23 -0.00122 -0.00021 0.00093
F24 -0.00015 0.00001 -0.00065
Zn1 -0.00061 -0.00073 -0.00023
Zn2 0.00006 -0.00034 -0.00031
Zn3 0.00000 -0.00026 -0.00072
Zn4 -0.00011 0.00013 -0.00052
Zn5 -0.00050 -0.00123 0.00061
Zn6 -0.00059 0.00028 0.00043
Zn7 0.00098 -0.00001 -0.00099
Zn8 -0.00072 -0.00150 0.00018
Zn9 -0.00028 -0.00194 0.00006
Zn10 -0.00059 -0.00240 -0.00013
Zn11 0.00012 -0.00005 -0.00004
Zn12 -0.00002 0.00236 -0.00032
Te1 0.00019 0.00064 -0.00022
Te2 0.00010 -0.00026 0.00013
Te3 0.00083 0.00004 0.00134
Te4 0.00033 0.00220 0.00130
Te5 -0.00028 0.00043 0.00053
Te6 0.00024 0.00187 0.00044
Te7 0.00009 0.00010 0.00029
Te8 0.00009 0.00005 0.00005
Te9 -0.00044 -0.00111 -0.00037
Te10 0.00026 -0.00028 -0.00099
Te11 -0.00026 -0.00067 -0.00034
Te12 0.00090 0.00073 -0.00080
Te13 -0.00004 0.00150 -0.00065
Te14 -0.00047 0.00066 0.00107
Te15 0.00104 0.00091 0.00048
Te16 0.00000 0.00021 0.00042
Ce1 0.00046 0.00129 0.00043
Ce2 -0.00129 0.02636 0.02981
Ce3 -0.00117 0.05667 -0.02636
Ce4 -0.00025 0.00019 0.00194
Ce5 -0.00005 0.00092 0.00368
Ce6 -0.00007 -0.00075 0.00500
Ce7 0.00040 -0.00008 -0.00002
Ce8 -0.00062 0.00736 -0.00140

F16 moved by 0.00000 -0.01500 0.00007; energy -223980.456003
F1 0.00406 -0.00383 0.00596
F2 -0.00031 0.00181 0.00083
F3 -0.00506 0.00179 0.00026
F4 -0.00094 0.00015 0.00054
F5 -0.00006 0.00038 -0.00039
F6 0.00022 0.00270 -0.00019
F7 -0.00057 -0.00131 0.00104
F8 0.00243 0.00226 0.00094
F9 -0.01135 -0.01215 -0.00846
F10 -0.00016 -0.00085 -0.00168
F11 0.00054 0.00021 0.00096
F12 0.01204 -0.01024 -0.00791
F13 -0.00081 -0.00005 -0.00080
F14 0.00523 0.00292 0.00087
F15 0.00056 -0.00044 0.00014
F16 -0.00131 0.11127 0.00382
F17 0.00104 0.00329 0.00450
F18 -0.00045 0.00007 0.00152
F19 0.00006 -0.00056 -0.00026
F20 -0.00356 -0.00322 0.00568
F21 0.00013 -0.00043 0.00125
F22 0.00027 -0.00084 0.00133
F23 0.00072 0.00018 -0.00147
F24 0.00016 0.00060 0.00128
Zn1 -0.00035 0.00083 0.00029
Zn2 -0.00028 -0.00030 0.00004
Zn3 -0.00031 0.00082 0.00067
Zn4 -0.00019 -0.00017 0.00016
Zn5 0.00034 0.00078 -0.00119
Zn6 -0.00071 -0.00055 -0.00080
Zn7 -0.00084 -0.00021 0.00115
Zn8 0.00080 0.00130 0.00076
Zn9 -0.00018 0.00207 0.00020
Zn10 0.00078 0.00179 0.00079
Zn11 0.00012 0.00065 -0.00036
Zn12 -0.00010 -0.00262 0.00001
Te1 0.00012 0.00053 -0.00010
Te2 0.00009 0.00017 0.00038
Te3 -0.00035 -0.00005 -0.00033
Te4 -0.00003 -0.00259 -0.00083
Te5 0.00037 -0.00031 0.00076
Te6 -0.00058 -0.00128 -0.00041
Te7 0.00024 0.00051 0.00038
Te8 0.00008 -0.00001 0.00003
Te9 -0.00041 -0.00019 -0.00026
Te10 0.00040 -0.00078 0.00028
Te11 -0.00048 -0.00092 0.00037
Te12 0.00003 -0.00029 -0.00069
Te13 0.00010 -0.00036 -0.00003
Te14 -0.00029 -0.00039 -0.00051
Te15 0.00015 0.00024 -0.00074
Te16 -0.00005 0.00006 0.00004
Ce1 0.00039 -0.00090 -0.00068
Ce2 -0.00099 -0.02752 -0.03098
Ce3 -0.00037 -0.06010 0.02927
Ce4 -0.00030 0.00100 -0.00185
Ce5 0.00001 0.00092 -0.00293
Ce6 -0.00010 0.00091 -0.00621
Ce7 0.00050 -0.00040 -0.00167
Ce8 -0.00051 -0.00635 0.00521

F16 moved by 0.00000 -0.00591 0.01379; energy -223980.456143
F1 0.00505 -0.00491 0.00797
F2 -0.00042 -0.00592 0.00725
F3 -0.01101 -0.00152 0.00034
F4 -0.00046 -0.00117 0.00209
F5 -0.00045 -0.00109 0.00105
F6 -0.00715 0.00147 -0.00021
F7 -0.00070 -0.00193 0.00246
F8 0.01001 0.00093 0.00081
F9 -0.00134 0.00184 -0.01375
F10 -0.00029 0.00100 -0.00166
F11 0.00074 -0.00022 0.00181
F12 0.00225 0.00275 -0.01338
F13 0.00379 -0.00024 0.00620
F14 0.01082 -0.00030 0.00085
F15 0.00031 -0.00004 0.00217
F16 -0.00052 0.04074 -0.08287
F17 0.00136 0.00298 0.00738
F18 -0.00062 -0.00032 0.00236
F19 0.00004 -0.00034 -0.00282
F20 -0.00449 -0.00423 0.00735
F21 0.00025 -0.00108 0.00271
F22 0.00026 -0.00139 0.00271
F23 -0.00424 -0.00028 0.00596
F24 0.00002 -0.00044 0.00212
Zn1 -0.00147 -0.00064 -0.00003
Zn2 -0.00006 -0.00083 -0.00116
Zn3 -0.00001 -0.00029 0.00204
Zn4 -0.00011 -0.00028 -0.00150
Zn5 0.00059 0.00008 -0.00098
Zn6 -0.00075 -0.00003 -0.00065
Zn7 0.00074 -0.00060 0.00077
Zn8 0.00135 0.00083 0.00117
Zn9 -0.00043 -0.00125 -0.00104
Zn10 -0.00011 0.00008 0.00197
Zn11 0.00021 0.00006 -0.00133
Zn12 -0.00066 -0.00289 -0.00241
Te1 0.00058 0.00136 0.00056
Te2 0.00005 0.00066 0.00139
Te3 -0.00074 -0.00011 0.00057
Te4 0.00007 0.00252 0.00141
Te5 0.00018 0.00003 0.00070
Te6 -0.00065 -0.00242 -0.00103
Te7 0.00043 0.00457 0.00186
Te8 0.00020 0.00049 0.00080
Te9 -0.00035 0.00008 0.00034
Te10 0.00000 -0.00095 -0.00066
Te11 -0.00042 -0.00080 0.00047
Te12 0.00009 0.00011 -0.00173
Te13 0.00013 0.00050 -0.00050
Te14 -0.00032 0.00078 0.00148
Te15 0.00042 0.00063 -0.00110
Te16 -0.00028 0.00057 0.00033
Ce1 0.00042 0.00029 -0.00517
Ce2 -0.00166 0.00325 0.03598
Ce3 -0.00035 -0.03838 0.03173
Ce4 -0.00039 0.00265 -0.00550
Ce5 0.00003 0.00347 -0.00443
Ce6 0.00001 0.00283 -0.01017
Ce7 0.00054 0.00244 -0.01079
Ce8 -0.00053 -0.00508 0.01770

F16 moved by 0.00000 0.00591 -0.01379; energy -223980.456152
F1 -0.00551 0.00386 -0.00720
F2 0.00011 0.00609 -0.00747
F3 0.01059 0.00049 -0.00145
F4 -0.00154 0.00136 -0.00163
F5 0.00049 0.00164 -0.00253
F6 0.00953 -0.00080 -0.00151
F7 -0.00072 0.00031 -0.00166
F8 -0.00811 -0.00130 -0.00115
F9 0.00249 -0.00262 0.01273
F10 -0.00024 -0.00244 0.00100
F11 -0.00056 0.00008 -0.00211
F12 -0.00191 -0.00158 0.01281
F13 -0.00377 -0.00026 -0.00555
F14 -0.00991 0.00141 -0.00124
F15 0.00069 -0.00028 -0.00191
F16 0.00013 -0.03583 0.08335
F17 -0.00079 -0.00288 -0.00697
F18 0.00065 0.00005 -0.00163
F19 0.00009 0.00027 0.00202
F20 0.00620 0.00401 -0.00705
F21 0.00032 0.00130 -0.00138
F22 -0.00009 0.00180 -0.00197
F23 0.00383 0.00024 -0.00669
F24 -0.00001 0.00107 -0.00151
Zn1 0.00053 0.00075 0.00007
Zn2 -0.00016 0.00020 0.00090
Zn3 -0.00031 0.00085 -0.00211
Zn4 -0.00019 0.00022 0.00117
Zn5 -0.00075 -0.00050 0.00039
Zn6 -0.00054 -0.00024 0.00027
Zn7 -0.00062 0.00038 -0.00058
Zn8 -0.00127 -0.00101 -0.00022
Zn9 -0.00004 0.00141 0.00131
Zn10 0.00032 -0.00062 -0.00131
Zn11 0.00003 0.00058 0.00095
Zn12 0.00055 0.00261 0.00211
Te1 -0.00027 -0.00020 -0.00089
Te2 0.00015 -0.00076 -0.00089
Te3 0.00122 0.00011 0.00042
Te4 0.00023 -0.00294 -0.00095
Te5 -0.00009 0.00008 0.00058
Te6 0.00031 0.00297 0.00105
Te7 -0.00011 -0.00407 -0.00123
Te8 -0.00004 -0.00046 -0.00073
Te9 -0.00048 -0.00139 -0.00098
Te10 0.00066 -0.00013 -0.00003
Te11 -0.00032 -0.00079 -0.00043
Te12 0.00083 0.00033 0.00025
Te13 -0.00008 0.00063 -0.00016
Te14 -0.00044 -0.00053 -0.00096
Te15 0.00077 0.00051 0.00083
Te16 0.00024 -0.00029 0.00012
Ce1 0.00041 0.00006 0.00499
Ce2 -0.00068 -0.00570 -0.03900
Ce3 -0.00120 0.03440 -0.02935
Ce4 -0.00017 -0.00144 0.00558
Ce5 -0.00002 -0.00161 0.00544
Ce6 -0.00015 -0.00258 0.00894
Ce7 0.00034 -0.00299 0.00913
Ce8 -0.00063 0.00616 -0.01395

F17 moved by 0.01500 0.00000 0.00000; energy -223980.456575
F1 0.00012 -0.00897 -0.00198
F2 -0.00018 -0.00006 -0.00016
F3 0.00402 -0.00012 0.00309
F4 -0.00091 0.00007 0.00012
F5 -0.00003 0.00023 -0.00096
F6 0.00111 0.00018 -0.00076
F7 -0.00201 0.00042 -0.00076
F8 0.00107 -0.00023 -0.00011
F9 0.00073 -0.00040 -0.00003
F10 -0.00033 -0.00054 -0.00011
F11 0.00208 -0.00317 0.00252
F12 -0.00103 0.00037 0.00095
F13 0.00010 -0.00015 0.00041
F14 0.00452 -0.00070 -0.00613
F15 0.00044 0.00010 0.00016
F16 -0.00049 -0.00072 0.00083
F17 -0.03464 -0.01013 -0.00309
F18 0.00303 0.00159 -0.00163
F19 0.00074 0.00007 -0.00030
F20 0.00507 0.00882 0.00268
F21 0.00049 0.00056 0.00026
F22 0.00056 0.00040 0.00040
F23 -0.00030 0.00010 -0.00026
F24 -0.00028 -0.00013 -0.00062
Zn1 -0.00055 -0.00003 -0.00016
Zn2 -0.00018 -0.00052 -0.00018
Zn3 -0.00011 0.00025 -0.00014
Zn4 0.00004 0.00008 -0.00023
Zn5 -0.00003 -0.00035 -0.00040
Zn6 -0.00040 0.00032 -0.00029
Zn7 0.00006 -0.00083 0.00123
Zn8 -0.00007 -0.00020 0.00046
Zn9 -0.00032 -0.00010 0.00004
Zn10 -0.00006 -0.00047 0.00041
Zn11 0.00016 0.00052 -0.00156
Zn12 0.00762 0.00678 0.00193
Te1 0.00023 0.00060 -0.00006
Te2 -0.00028 -0.00055 0.00034
Te3 0.00016 0.00003 0.00052
Te4 0.00012 0.00032 0.00028
Te5 -0.00008 0.00035 0.00055
Te6 -0.00007 0.00061 0.00007
Te7 0.00014 0.00031 0.00037
Te8 0.00005 0.00019 0.00022
Te9 0.00490 0.00300 0.00161
Te10 0.00040 -0.00058 -0.00045
Te11 -0.00032 -0.00090 0.00019
Te12 0.00046 0.00025 -0.00076
Te13 0.00003 0.00060 -0.00030
Te14 -0.00037 0.00014 0.00029
Te15 0.00068 0.00062 0.00004
Te16 -0.00001 0.00011 0.00025
Ce1 0.00042 0.00004 -0.00020
Ce2 -0.00114 -0.00050 -0.00100
Ce3 0.00926 0.00068 -0.00302
Ce4 -0.00150 0.00065 0.00064
Ce5 -0.01146 0.00212 0.00092
Ce6 0.01028 -0.00133 0.00242
Ce7 0.00038 -0.00069 -0.00007
Ce8 -0.00236 0.00091 0.00153

F17 moved by -0.01500 0.00000 0.00000; energy -223980.456568
F1 -0.00074 0.00789 0.00264
F2 -0.00015 0.00022 -0.00007
F3 -0.00432 -0.00099 -0.00427
F4 -0.00109 0.00010 0.00031
F5 0.00006 0.00033 -0.00054
F6 0.00121 0.00054 -0.00098
F7 0.00058 -0.00198 0.00151
F8 0.00087 -0.00010 -0.00031
F9 0.00037 -0.00061 -0.00098
F10 -0.00020 -0.00091 -0.00058
F11 -0.00188 0.00297 -0.00271
F12 0.00140 0.00060 -0.00152
F13 -0.00002 -0.00032 0.00030
F14 -0.00368 0.00174 0.00562
F15 0.00056 -0.00042 0.00012
F16 0.00011 0.00078 -0.00088
F17 0.03514 0.00980 0.00337
F18 -0.00299 -0.00189 0.00246
F19 -0.00058 -0.00012 -0.00042
F20 -0.00328 -0.00914 -0.00246
F21 0.00012 -0.00025 0.00098
F22 -0.00038 0.00004 0.00036
F23 -0.00017 -0.00009 -0.00037
F24 0.00029 0.00078 0.00120
Zn1 -0.00041 0.00014 0.00021
Zn2 -0.00005 -0.00011 -0.00009
Zn3 -0.00020 0.00031 0.00008
Zn4 -0.00033 -0.00012 -0.00012
Zn5 -0.00012 -0.00009 -0.00020
Zn6 -0.00089 -0.00060 -0.00008
Zn7 0.00007 0.00059 -0.00105
Zn8 0.00015 0.00000 0.00048
Zn9 -0.00015 0.00024 0.00023
Zn10 0.00027 -0.00012 0.00025
Zn11 0.00007 0.00010 0.00114
Zn12 -0.00778 -0.00670 -0.00211
Te1 0.00008 0.00056 -0.00026
Te2 0.00048 0.00040 0.00011
Te3 0.00031 -0.00005 0.00049
Te4 0.00018 -0.00077 0.00018
Te5 0.00017 -0.00020 0.00074
Te6 -0.00027 0.00000 -0.00002
Te7 0.00018 0.00024 0.00028
Te8 0.00012 -0.00014 -0.00014
Te9 -0.00563 -0.00424 -0.00219
Te10 0.00027 -0.00048 -0.00027
Te11 -0.00042 -0.00069 -0.00015
Te12 0.00047 0.00017 -0.00073
Te13 0.00002 0.00054 -0.00037
Te14 -0.00038 0.00011 0.00024
Te15 0.00051 0.00055 -0.00029
Te16 -0.00005 0.00017 0.00022
Ce1 0.00043 0.00030 0.00000
Ce2 -0.00117 -0.00080 0.00082
Ce3 -0.01089 -0.00053 0.00327
Ce4 0.00093 0.00057 -0.00056
Ce5 0.01143 -0.00023 -0.00017
Ce6 -0.01046 0.00171 -0.00363
Ce7 0.00052 0.00004 -0.00136
Ce8 0.00124 0.00020 0.00228

F17 moved by 0.00000 0.01500 -0.00007; energy -223980.456091
F1 -0.01179 0.01483 0.00883
F2 -0.00023 -0.00020 -0.00105
F3 0.00162 -0.00318 0.00006
F4 -0.00077 0.00028 -0.00112
F5 -0.00018 0.00041 -0.00219
F6 0.00117 -0.00016 -0.00070
F7 -0.00492 0.00423 -0.00437
F8 0.00100 -0.00057 -0.00002
F9 0.00237 -0.00031 0.00263
F10 -0.00045 0.00012 0.00041
F11 -0.00679 -0.00062 -0.00328
F12 -0.00162 0.00052 0.00271
F13 0.00014 0.00050 0.00027
F14 -0.00114 -0.00240 0.00045
F15 0.00022 0.00176 -0.00006
F16 -0.00022 -0.00318 0.00173
F17 -0.01026 -0.09905 -0.01330
F18 0.00583 -0.00126 -0.00166
F19 -0.00001 0.00010 0.00157
F20 0.01133 0.00986 0.00652
F21 0.00530 0.00590 -0.00451
F22 -0.00050 0.00201 0.00040
F23 -0.00034 0.00070 -0.00045
F24 -0.00102 -0.00254 -0.00569
Zn1 -0.00022 -0.00038 -0.00056
Zn2 0.00010 -0.00143 -0.00045
Zn3 -0.00012 0.00043 -0.00054
Zn4 -0.00064 -0.00188 -0.00021
Zn5 0.00001 -0.00080 0.00006
Zn6 -0.00064 0.00359 0.00030
Zn7 0.00220 -0.00113 0.00056
Zn8 -0.00028 -0.00047 0.00063
Zn9 -0.00065 -0.00322 -0.00198
Zn10 -0.00200 -0.00154 0.00197
Zn11 0.00164 0.00059 -0.00165
Zn12 0.00624 0.01748 0.00290
Te1 0.00037 0.00092 0.00032
Te2 0.00010 0.00312 0.00682
Te3 0.00015 0.00016 0.00038
Te4 0.00084 0.01104 -0.00072
Te5 -0.00050 0.00059 0.00053
Te6 -0.00001 0.00110 -0.00011
Te7 0.00006 0.00124 0.00139
Te8 -0.00003 0.00038 0.00025
Te9 0.00262 0.00139 0.00072
Te10 0.00016 -0.00048 -0.00059
Te11 -0.00049 -0.00155 -0.00018
Te12 0.00052 0.00011 -0.00087
Te13 -0.00001 0.00060 -0.00040
Te14 -0.00047 0.00096 0.00080
Te15 0.00152 0.00196 -0.00002
Te16 -0.00007 0.00036 0.00012
Ce1 0.00042 -0.00100 0.00062
Ce2 -0.00122 -0.00062 -0.00200
Ce3 -0.00013 0.01636 -0.00163
Ce4 -0.00011 -0.00102 0.00542
Ce5 0.00138 0.00520 -0.00186
Ce6 0.00066 0.02123 -0.00098
Ce7 0.00039 -0.00353 0.00441
Ce8 -0.00055 0.00255 -0.00061

F17 moved by 0.00000 -0.01500 0.00007; energy -223980.456092
F1 0.01162 -0.01623 -0.00847
F2 -0.00009 0.00031 0.00091
F3 -0.00180 0.00210 -0.00110
F4 -0.00124 -0.00011 0.00160
F5 0.00023 0.00014 0.00072
F6 0.00114 0.00083 -0.00105
F7 0.00356 -0.00590 0.00522
F8 0.00097 0.00020 -0.00037
F9 -0.00125 -0.00072 -0.00361
F10 -0.00007 -0.00156 -0.00108
F11 0.00699 0.00053 0.00294
F12 0.00197 0.00045 -0.00324
F13 -0.00007 -0.00099 0.00044
F14 0.00178 0.00348 -0.00074
F15 0.00078 -0.00208 0.00034
F16 -0.00016 0.00327 -0.00178
F17 0.00963 0.09901 0.01164
F18 -0.00584 0.00101 0.00237
F19 0.00015 -0.00015 -0.00234
F20 -0.00984 -0.01026 -0.00654
F21 -0.00484 -0.00579 0.00593
F22 0.00068 -0.00155 0.00033
F23 -0.00012 -0.00073 -0.00020
F24 0.00103 0.00322 0.00636
Zn1 -0.00074 0.00048 0.00061
Zn2 -0.00032 0.00081 0.00018
Zn3 -0.00019 0.00013 0.00048
Zn4 0.00035 0.00186 -0.00013
Zn5 -0.00017 0.00036 -0.00065
Zn6 -0.00066 -0.00387 -0.00066
Zn7 -0.00205 0.00094 -0.00040
Zn8 0.00035 0.00027 0.00032
Zn9 0.00017 0.00335 0.00223
Zn10 0.00218 0.00096 -0.00129
Zn11 -0.00140 0.00003 0.00128
Zn12 -0.00500 -0.01485 -0.00205
Te1 -0.00005 0.00025 -0.00064
Te2 0.00006 -0.00324 -0.00622
Te3 0.00032 -0.00016 0.00063
Te4 -0.00056 -0.01119 0.00109
Te5 0.00059 -0.00047 0.00075
Te6 -0.00031 -0.00048 0.00015
Te7 0.00026 -0.00068 -0.00074
Te8 0.00019 -0.00035 -0.00019
Te9 -0.00342 -0.00269 -0.00133
Te10 0.00050 -0.00059 -0.00012
Te11 -0.00025 -0.00005 0.00022
Te12 0.00041 0.00033 -0.00061
Te13 0.00007 0.00054 -0.00027
Te14 -0.00029 -0.00071 -0.00026
Te15 -0.00032 -0.00080 -0.00023
Te16 0.00001 -0.00008 0.00034
Ce1 0.00040 0.00138 -0.00081
Ce2 -0.00110 -0.00053 0.00182
Ce3 -0.00149 -0.01668 0.00108
Ce4 -0.00044 0.00220 -0.00537
Ce5 -0.00135 -0.00350 0.00290
Ce6 -0.00091 -0.02302 0.00146
Ce7 0.00049 0.00297 -0.00613
Ce8 -0.00060 -0.00137 0.00430

F17 moved by 0.00000 -0.00591 0.01379; energy -223980.456370
F1 0.00162 0.00077 -0.01005
F2 -0.00016 -0.00062 0.00195
F3 0.00551 0.00036 0.00017
F4 -0.00130 -0.00047 0.00174
F5 0.00032 -0.00026 0.00082
F6 0.00087 -0.00029 0.00056
F7 0.00361 -0.00532 0.00471
F8 0.00125 -0.00080 0.00124
F9 0.00374 -0.00037 0.00465
F10 -0.00041 -0.00035 0.00123
F11 0.00819 -0.00153 0.00154
F12 -0.00282 0.00050 0.00420
F13 0.00000 -0.00075 0.00136
F14 -0.00823 0.00194 0.00282
F15 0.00060 -0.00144 0.00068
F16 -0.00013 -0.00261 0.00468
F17 0.00131 0.02869 -0.05526
F18 -0.00615 -0.00045 0.00052
F19 0.00000 0.00109 -0.00196
F20 -0.00080 0.00151 -0.00920
F21 -0.00479 -0.00510 0.00551
F22 0.00038 -0.00002 -0.00184
F23 -0.00023 -0.00051 0.00078
F24 0.00071 0.00135 0.00517
Zn1 -0.00018 -0.00028 -0.00074
Zn2 0.00004 0.00016 0.00063
Zn3 -0.00026 0.00027 -0.00064
Zn4 -0.00132 -0.00238 -0.00103
Zn5 -0.00008 -0.00013 -0.00140
Zn6 -0.00130 -0.00136 -0.00256
Zn7 -0.00125 -0.00036 0.00086
Zn8 -0.00068 -0.00015 0.00054
Zn9 0.00005 0.00225 0.00212
Zn10 0.00057 -0.00002 -0.00073
Zn11 0.00146 0.00015 0.00057
Zn12 0.00042 -0.00113 0.00777
Te1 -0.00005 0.00064 -0.00006
Te2 0.00009 0.00636 0.00540
Te3 0.00073 0.00021 -0.00008
Te4 0.00027 -0.00671 -0.00046
Te5 0.00006 -0.00006 0.00017
Te6 0.00009 0.00176 0.00033
Te7 0.00013 0.00131 0.00168
Te8 -0.00006 0.00034 0.00010
Te9 -0.00041 -0.00048 -0.00150
Te10 0.00057 -0.00077 0.00000
Te11 -0.00044 -0.00044 0.00078
Te12 0.00028 0.00023 0.00009
Te13 0.00014 0.00063 0.00012
Te14 -0.00045 0.00008 -0.00038
Te15 0.00060 -0.00015 0.00061
Te16 0.00005 -0.00012 0.00017
Ce1 0.00042 0.00160 -0.00365
Ce2 -0.00116 0.00059 -0.00686
Ce3 -0.00056 -0.00020 0.01599
Ce4 -0.00049 0.00284 -0.00300
Ce5 0.00002 -0.00339 0.01147
Ce6 -0.00066 -0.02028 0.01684
Ce7 0.00051 0.00301 -0.00701
Ce8 -0.00029 0.00070 -0.00214

F17 moved by 0.00000 0.00591 -0.01379; energy -223980.456370
F1 -0.00215 -0.00162 0.01070
F2 -0.00017 0.00075 -0.00208
F3 -0.00590 -0.00145 -0.00119
F4 -0.00071 0.00065 -0.00128
F5 -0.00028 0.00082 -0.00229
F6 0.00144 0.00098 -0.00226
F7 -0.00494 0.00364 -0.00385
F8 0.00071 0.00044 -0.00162
F9 -0.00271 -0.00067 -0.00566
F10 -0.00012 -0.00109 -0.00192
F11 -0.00790 0.00141 -0.00181
F12 0.00324 0.00045 -0.00477
F13 0.00007 0.00025 -0.00064
F14 0.00914 -0.00091 -0.00314
F15 0.00039 0.00111 -0.00040
F16 -0.00026 0.00274 -0.00482
F17 -0.00060 -0.02591 0.05576
F18 0.00611 0.00021 0.00024
F19 0.00015 -0.00123 0.00123
F20 0.00257 -0.00160 0.00940
F21 0.00524 0.00523 -0.00410
F22 -0.00019 0.00047 0.00258
F23 -0.00023 0.00047 -0.00140
F24 -0.00068 -0.00068 -0.00449
Zn1 -0.00077 0.00038 0.00079
Zn2 -0.00026 -0.00079 -0.00090
Zn3 -0.00005 0.00029 0.00058
Zn4 0.00102 0.00235 0.00068
Zn5 -0.00008 -0.00030 0.00082
Zn6 0.00000 0.00104 0.00218
Zn7 0.00137 0.00018 -0.00072
Zn8 0.00076 -0.00004 0.00040
Zn9 -0.00052 -0.00211 -0.00185
Zn10 -0.00034 -0.00055 0.00138
Zn11 -0.00124 0.00048 -0.00091
Zn12 -0.00046 0.00111 -0.00798
Te1 0.00036 0.00051 -0.00027
Te2 0.00010 -0.00642 -0.00492
Te3 -0.00025 -0.00022 0.00109
Te4 0.00001 0.00630 0.00093
Te5 0.00004 0.00019 0.00112
Te6 -0.00044 -0.00119 -0.00030
Te7 0.00021 -0.00077 -0.00104
Te8 0.00022 -0.00031 -0.00004
Te9 -0.00048 -0.00088 0.00085
Te10 0.00008 -0.00030 -0.00070
Te11 -0.00030 -0.00114 -0.00074
Te12 0.00065 0.00020 -0.00158
Te13 -0.00009 0.00050 -0.00079
Te14 -0.00030 0.00016 0.00091
Te15 0.00058 0.00130 -0.00087
Te16 -0.00009 0.00040 0.00029
Ce1 0.00041 -0.00125 0.00345
Ce2 -0.00113 -0.00168 0.00665
Ce3 -0.00110 -0.00071 -0.01745
Ce4 -0.00006 -0.00166 0.00306
Ce5 0.00001 0.00520 -0.01066
Ce6 0.00038 0.01832 -0.01680
Ce7 0.00039 -0.00352 0.00534
Ce8 -0.00087 0.00048 0.00582

F18 moved by 0.01500 0.00000 0.00000; energy -223980.456127
F1 0.00691 0.00050 -0.00752
F2 -0.00018 0.00008 0.00053
F3 -0.00222 -0.00075 -0.00010
F4 -0.00342 0.00062 -0.00085
F5 0.00339 0.00090 -0.00366
F6 0.00141 0.00036 -0.00091
F7 0.00726 -0.00544 0.00596
F8 0.00072 -0.00018 -0.00023
F9 -0.00005 -0.00051 -0.00079
F10 -0.00033 -0.00057 -0.00032
F11 0.03085 0.00286 0.00203
F12 0.00083 0.00049 -0.00054
F13 -0.00053 -0.00030 0.00051
F14 0.00297 -0.00062 0.00114
F15 -0.00064 0.00349 -0.00075
F16 -0.00018 0.00053 -0.00056
F17 0.00328 0.00590 -0.00407
F18 -0.09470 0.01156 0.00776
F19 -0.00069 0.00093 0.00438
F20 -0.00339 -0.00224 -0.01340
F21 -0.00444 -0.01207 0.00793
F22 0.00516 0.00929 0.00556
F23 0.00037 -0.00004 -0.00016
F24 0.00351 0.00063 0.00734
Zn1 -0.00018 0.00009 -0.00010
Zn2 0.00067 -0.00101 -0.00041
Zn3 -0.00047 0.00029 0.00001
Zn4 -0.00085 -0.00102 -0.00080
Zn5 0.00003 -0.00043 0.00065
Zn6 -0.00277 -0.00206 -0.00177
Zn7 0.00083 0.00011 -0.00042
Zn8 0.00020 -0.00004 0.00056
Zn9 -0.00013 0.00010 0.00040
Zn10 0.00004 -0.00019 0.00047
Zn11 0.00135 0.00074 0.00001
Zn12 -0.00220 -0.00280 -0.00045
Te1 0.00013 0.00062 -0.00045
Te2 0.00091 0.00173 0.00109
Te3 0.00036 0.00002 0.00044
Te4 0.00040 0.00001 0.00019
Te5 -0.00020 -0.00020 0.00081
Te6 -0.00012 0.00010 0.00005
Te7 0.00018 0.00047 0.00063
Te8 0.00003 0.00000 0.00003
Te9 0.00088 -0.00394 0.00057
Te10 0.00031 -0.00065 -0.00028
Te11 0.00019 -0.00169 -0.00220
Te12 0.00068 0.00032 -0.00062
Te13 0.00001 0.00031 -0.00066
Te14 -0.00044 0.00031 0.00024
Te15 0.00032 0.00059 -0.00032
Te16 0.00008 -0.00013 -0.00007
Ce1 0.00060 -0.00082 0.00137
Ce2 -0.00121 -0.00064 0.00004
Ce3 -0.00183 -0.00209 0.00596
Ce4 0.01027 0.00277 0.00002
Ce5 0.00857 0.00164 -0.00343
Ce6 0.02842 -0.01191 -0.00563
Ce7 -0.00061 0.00249 -0.00581
Ce8 -0.00032 0.00156 0.00065

F18 moved by -0.01500 0.00000 0.00000; energy -223980.456136
F1 -0.00731 -0.00147 0.00788
F2 -0.00017 0.00004 -0.00067
F3 0.00191 -0.00034 -0.00096
F4 0.00142 -0.00039 0.00125
F5 -0.00332 -0.00032 0.00215
F6 0.00089 0.00032 -0.00081
F7 -0.00855 0.00369 -0.00505
F8 0.00125 -0.00020 -0.00014
F9 0.00112 -0.00056 -0.00021
F10 -0.00020 -0.00084 -0.00036
F11 -0.03113 -0.00292 -0.00235
F12 -0.00041 0.00044 -0.00003
F13 0.00062 -0.00016 0.00019
F14 -0.00219 0.00170 -0.00148
F15 0.00164 -0.00382 0.00104
F16 -0.00022 -0.00044 0.00044
F17 -0.00272 -0.00572 0.00427
F18 0.09265 -0.00972 -0.00619
F19 0.00085 -0.00106 -0.00516
F20 0.00495 0.00207 0.01354
F21 0.00475 0.01228 -0.00662
F22 -0.00492 -0.00891 -0.00489
F23 -0.00082 0.00003 -0.00048
F24 -0.00348 0.00001 -0.00663
Zn1 -0.00077 0.00001 0.00015
Zn2 -0.00088 0.00038 0.00013
Zn3 0.00016 0.00027 -0.00007
Zn4 0.00055 0.00098 0.00046
Zn5 -0.00018 0.00000 -0.00122
Zn6 0.00145 0.00175 0.00138
Zn7 -0.00069 -0.00032 0.00058
Zn8 -0.00012 -0.00015 0.00039
Zn9 -0.00033 0.00004 -0.00014
Zn10 0.00017 -0.00039 0.00020
Zn11 -0.00112 -0.00008 -0.00038
Zn12 0.00205 0.00251 0.00014
Te1 0.00019 0.00055 0.00013
Te2 -0.00070 -0.00180 -0.00057
Te3 0.00010 -0.00003 0.00059
Te4 -0.00009 -0.00040 0.00028
Te5 0.00029 0.00033 0.00048
Te6 -0.00022 0.00049 -0.00001
Te7 0.00016 0.00008 0.00001
Te8 0.00014 0.00001 0.00003
Te9 -0.00167 0.00267 -0.00120
Te10 0.00035 -0.00041 -0.00042
Te11 -0.00091 0.00011 0.00223
Te12 0.00026 0.00012 -0.00086
Te13 0.00004 0.00081 -0.00002
Te14 -0.00031 -0.00006 0.00030
Te15 0.00086 0.00056 0.00005
Te16 -0.00012 0.00040 0.00052
Ce1 0.00019 0.00109 -0.00154
Ce2 -0.00110 -0.00041 -0.00027
Ce3 0.00033 0.00192 -0.00577
Ce4 -0.01161 -0.00247 0.00085
Ce5 -0.00926 0.00011 0.00347
Ce6 -0.02463 0.01109 0.00413
Ce7 0.00155 -0.00310 0.00420
Ce8 -0.00085 -0.00036 0.00303

F18 moved by 0.00000 0.01500 -0.00007; energy -223980.456293
F1 -0.00095 -0.00104 0.00209
F2 -0.00016 0.00018 -0.00176
F3 -0.00003 -0.00097 -0.00108
F4 -0.00176 0.00058 -0.00243
F5 0.00216 0.00092 -0.00512
F6 0.00131 0.00040 -0.00158
F7 0.00247 -0.00036 0.00130
F8 0.00088 -0.00005 -0.00089
F9 0.00060 -0.00037 -0.00068
F10 -0.00036 -0.00002 -0.00057
F11 -0.00248 -0.00415 0.00058
F12 0.00014 0.00059 -0.00045
F13 -0.00005 0.00059 -0.00027
F14 0.00045 -0.00001 -0.00041
F15 -0.00027 0.00401 -0.00077
F16 -0.00017 -0.00015 -0.00035
F17 0.00204 -0.00114 -0.00071
F18 0.01094 -0.07162 0.00325
F19 0.00022 -0.00023 -0.00072
F20 -0.00087 -0.00259 0.00655
F21 -0.01176 0.01880 -0.00884
F22 0.00864 0.00689 0.00920
F23 -0.00018 0.00091 -0.00099
F24 -0.00030 -0.00204 -0.00052
Zn1 -0.00042 -0.00010 -0.00018
Zn2 0.00006 -0.00216 -0.00062
Zn3 -0.00012 0.00023 -0.00015
Zn4 -0.00028 -0.00176 -0.00037
Zn5 -0.00015 -0.00040 -0.00068
Zn6 -0.00067 0.00133 -0.00019
Zn7 -0.00055 -0.00126 0.00075
Zn8 0.00004 -0.00012 0.00009
Zn9 -0.00014 -0.00053 -0.00028
Zn10 -0.00015 -0.00088 0.00050
Zn11 0.00083 -0.00087 -0.00220
Zn12 0.00154 0.00022 0.00031
Te1 0.00017 0.00075 0.00032
Te2 0.00022 0.00139 0.00111
Te3 0.00007 0.00013 0.00058
Te4 -0.00044 0.00076 -0.00012
Te5 0.00010 0.00029 0.00075
Te6 -0.00016 0.00035 -0.00002
Te7 0.00012 0.00067 0.00063
Te8 0.00011 0.00068 0.00035
Te9 -0.00489 0.00421 -0.00244
Te10 0.00029 -0.00037 -0.00036
Te11 -0.00085 -0.00183 0.00068
Te12 0.00038 0.00025 -0.00082
Te13 0.00004 0.00062 -0.00026
Te14 -0.00054 0.00114 0.00044
Te15 0.00057 0.00080 -0.00014
Te16 0.00017 0.00017 0.00015
Ce1 0.00047 -0.00222 0.00332
Ce2 -0.00122 -0.00172 0.00151
Ce3 -0.00090 0.00167 0.00046
Ce4 0.00617 0.01983 -0.00496
Ce5 0.00370 0.01407 0.00183
Ce6 -0.01570 0.01694 -0.00230
Ce7 0.00204 -0.00196 0.00462
Ce8 -0.00049 0.00058 0.00283

F18 moved by 0.00000 -0.01500 0.00007; energy -223980.456292
F1 0.00040 0.00005 -0.00140
F2 -0.00016 -0.00006 0.00165
F3 -0.00028 -0.00015 0.00002
F4 -0.00022 -0.00039 0.00290
F5 -0.00218 -0.00039 0.00370
F6 0.00101 0.00029 -0.00011
F7 -0.00393 -0.00120 -0.00057
F8 0.00106 -0.00031 0.00052
F9 0.00048 -0.00067 -0.00031
F10 -0.00017 -0.00141 -0.00010
F11 0.00265 0.00406 -0.00094
F12 0.00025 0.00036 -0.00009
F13 0.00010 -0.00111 0.00102
F14 0.00033 0.00103 0.00011
F15 0.00125 -0.00429 0.00105
F16 -0.00023 0.00025 0.00029
F17 -0.00148 0.00113 0.00102
F18 -0.01022 0.07252 -0.00356
F19 -0.00007 0.00009 0.00004
F20 0.00263 0.00249 -0.00623
F21 0.01275 -0.01923 0.01051
F22 -0.00871 -0.00656 -0.00867
F23 -0.00028 -0.00097 0.00041
F24 0.00028 0.00262 0.00106
Zn1 -0.00052 0.00021 0.00022
Zn2 -0.00027 0.00151 0.00035
Zn3 -0.00020 0.00033 0.00009
Zn4 -0.00001 0.00170 0.00002
Zn5 -0.00001 -0.00003 0.00010
Zn6 -0.00062 -0.00156 -0.00017
Zn7 0.00067 0.00104 -0.00059
Zn8 0.00003 -0.00008 0.00086
Zn9 -0.00033 0.00066 0.00054
Zn10 0.00035 0.00029 0.00017
Zn11 -0.00059 0.00149 0.00180
Zn12 -0.00163 -0.00042 -0.00060
Te1 0.00015 0.00041 -0.00063
Te2 -0.00002 -0.00147 -0.00060
Te3 0.00040 -0.00014 0.00044
Te4 0.00073 -0.00116 0.00058
Te5 -0.00001 -0.00017 0.00053
Te6 -0.00018 0.00025 0.00006
Te7 0.00021 -0.00011 0.00002
Te8 0.00005 -0.00064 -0.00028
Te9 0.00396 -0.00541 0.00175
Te10 0.00037 -0.00069 -0.00035
Te11 0.00012 0.00023 -0.00066
Te12 0.00055 0.00019 -0.00067
Te13 0.00001 0.00051 -0.00041
Te14 -0.00023 -0.00088 0.00010
Te15 0.00062 0.00035 -0.00012
Te16 -0.00021 0.00011 0.00030
Ce1 0.00038 0.00257 -0.00353
Ce2 -0.00107 0.00055 -0.00179
Ce3 -0.00065 -0.00173 -0.00046
Ce4 -0.00759 -0.01962 0.00605
Ce5 -0.00370 -0.01217 -0.00097
Ce6 0.01581 -0.01641 0.00123
Ce7 -0.00118 0.00150 -0.00644
Ce8 -0.00068 0.00065 0.00079

F18 moved by 0.00000 -0.00591 0.01379; energy -223980.456356
F1 0.00351 0.00103 -0.00188
F2 -0.00013 -0.00040 0.00189
F3 -0.00070 -0.00204 0.00207
F4 -0.00007 -0.00140 0.00341
F5 -0.00241 -0.00100 0.00410
F6 0.00112 -0.00014 0.00060
F7 -0.00560 0.00014 -0.00285
F8 0.00099 -0.00068 0.00124
F9 0.00031 -0.00063 0.00095
F10 -0.00027 -0.00113 0.00080
F11 -0.00143 0.00245 -0.00568
F12 0.00037 0.00040 0.00117
F13 0.00027 -0.00118 0.00126
F14 0.00198 -0.00191 0.00268
F15 0.00159 -0.00538 0.00108
F16 -0.00018 -0.00090 0.00165
F17 -0.00230 -0.00144 -0.00015
F18 0.00299 0.03191 -0.05606
F19 -0.00059 0.00106 0.00642
F20 -0.00921 0.00691 0.01435
F21 0.01151 -0.01634 0.00304
F22 0.00049 0.00555 -0.01092
F23 -0.00044 -0.00099 0.00064
F24 0.00296 0.00143 0.00084
Zn1 -0.00047 -0.00010 -0.00009
Zn2 -0.00034 0.00150 0.00101
Zn3 -0.00004 0.00001 -0.00060
Zn4 -0.00012 0.00038 -0.00058
Zn5 -0.00042 0.00003 -0.00218
Zn6 0.00012 -0.00184 -0.00045
Zn7 0.00037 0.00068 -0.00073
Zn8 -0.00035 -0.00028 0.00024
Zn9 -0.00011 0.00042 0.00102
Zn10 0.00011 -0.00021 -0.00042
Zn11 0.00006 -0.00062 0.00233
Zn12 -0.00134 0.00084 0.00067
Te1 -0.00012 0.00070 -0.00005
Te2 0.00027 0.00000 -0.00030
Te3 0.00078 0.00031 0.00024
Te4 0.00056 -0.00090 0.00030
Te5 -0.00020 -0.00008 0.00051
Te6 -0.00021 0.00075 0.00037
Te7 0.00014 0.00027 0.00042
Te8 0.00007 -0.00019 -0.00041
Te9 0.00307 -0.00537 0.00002
Te10 0.00034 -0.00081 -0.00002
Te11 -0.00224 0.00108 0.00326
Te12 -0.00003 0.00015 0.00027
Te13 0.00005 0.00110 0.00034
Te14 -0.00030 -0.00050 -0.00015
Te15 0.00069 0.00038 0.00021
Te16 0.00007 -0.00043 0.00000
Ce1 0.00048 0.00352 -0.00509
Ce2 -0.00115 0.00091 -0.00385
Ce3 0.00118 0.00168 -0.00566
Ce4 -0.00314 -0.01056 0.01846
Ce5 -0.00170 -0.00611 0.01132
Ce6 0.00121 -0.00816 0.01840
Ce7 -0.00141 0.00311 -0.00541
Ce8 -0.00069 0.00304 -0.00401

F18 moved by 0.00000 0.00591 -0.01379; energy -223980.456345
F1 -0.00421 -0.00207 0.00264
F2 -0.00021 0.00054 -0.00204
F3 0.00042 0.00095 -0.00318
F4 -0.00191 0.00159 -0.00296
F5 0.00242 0.00158 -0.00554
F6 0.00118 0.00082 -0.00233
F7 0.00404 -0.00165 0.00352
F8 0.00098 0.00030 -0.00163
F9 0.00078 -0.00044 -0.00194
F10 -0.00025 -0.00030 -0.00150
F11 0.00155 -0.00257 0.00533
F12 0.00003 0.00052 -0.00174
F13 -0.00016 0.00072 -0.00057
F14 -0.00124 0.00299 -0.00306
F15 -0.00058 0.00503 -0.00080
F16 -0.00022 0.00100 -0.00176
F17 0.00288 0.00146 0.00051
F18 -0.00146 -0.03054 0.05741
F19 0.00075 -0.00122 -0.00730
F20 0.01127 -0.00734 -0.01440
F21 -0.01074 0.01629 -0.00185
F22 -0.00023 -0.00504 0.01167
F23 -0.00003 0.00099 -0.00130
F24 -0.00292 -0.00077 -0.00032
Zn1 -0.00048 0.00021 0.00015
Zn2 0.00012 -0.00213 -0.00127
Zn3 -0.00027 0.00055 0.00054
Zn4 -0.00017 -0.00041 0.00025
Zn5 0.00026 -0.00046 0.00160
Zn6 -0.00140 0.00158 0.00011
Zn7 -0.00023 -0.00089 0.00089
Zn8 0.00043 0.00008 0.00070
Zn9 -0.00036 -0.00028 -0.00076
Zn10 0.00010 -0.00037 0.00108
Zn11 0.00016 0.00126 -0.00270
Zn12 0.00124 -0.00106 -0.00097
Te1 0.00044 0.00046 -0.00027
Te2 -0.00008 -0.00012 0.00079
Te3 -0.00030 -0.00031 0.00077
Te4 -0.00026 0.00049 0.00016
Te5 0.00029 0.00020 0.00078
Te6 -0.00013 -0.00016 -0.00033
Te7 0.00019 0.00029 0.00022
Te8 0.00009 0.00022 0.00047
Te9 -0.00395 0.00413 -0.00065
Te10 0.00031 -0.00025 -0.00068
Te11 0.00146 -0.00266 -0.00318
Te12 0.00096 0.00028 -0.00176
Te13 0.00000 0.00004 -0.00100
Te14 -0.00045 0.00076 0.00068
Te15 0.00050 0.00077 -0.00047
Te16 -0.00011 0.00071 0.00045
Ce1 0.00034 -0.00316 0.00492
Ce2 -0.00116 -0.00198 0.00364
Ce3 -0.00274 -0.00185 0.00571
Ce4 0.00157 0.01051 -0.01737
Ce5 0.00091 0.00806 -0.01154
Ce6 -0.00127 0.00836 -0.01951
Ce7 0.00228 -0.00382 0.00389
Ce8 -0.00049 -0.00182 0.00780

F19 moved by 0.01500 0.00000 0.00000; energy -223980.456620
F1 0.00406 -0.00116 -0.00437
F2 -0.00025 0.00008 -0.00015
F3 0.00438 0.01132 0.00280
F4 -0.00102 0.00009 0.00020
F5 0.00003 0.00030 -0.00077
F6 0.00040 0.00063 -0.00157
F7 -0.00066 -0.00078 0.00028
F8 0.00017 -0.00060 0.00067
F9 0.00543 0.00332 -0.00466
F10 -0.00057 -0.00070 -0.00035
F11 -0.00046 -0.00019 0.00046
F12 0.00481 -0.00334 0.00380
F13 0.00005 -0.00019 0.00039
F14 0.00510 -0.01120 -0.00347
F15 0.00048 -0.00010 0.00016
F16 0.00069 0.00007 -0.00005
F17 0.00093 -0.00004 0.00003
F18 -0.00077 0.00003 -0.00030
F19 -0.02843 0.00037 -0.00079
F20 0.00490 0.00066 0.00497
F21 0.00028 0.00024 0.00066
F22 -0.00022 0.00030 0.00014
F23 -0.00020 0.00001 -0.00037
F24 -0.00005 0.00033 0.00025
Zn1 -0.00039 0.00015 0.00025
Zn2 -0.00011 -0.00035 -0.00023
Zn3 -0.00033 0.00006 0.00005
Zn4 -0.00015 0.00003 -0.00011
Zn5 -0.00019 -0.00032 -0.00029
Zn6 -0.00068 -0.00015 -0.00017
Zn7 0.00006 -0.00012 0.00008
Zn8 -0.00016 0.00012 0.00067
Zn9 -0.00047 0.00009 0.00022
Zn10 0.00022 -0.00043 0.00032
Zn11 0.00012 0.00035 -0.00015
Zn12 -0.00011 0.00001 0.00001
Te1 0.00010 0.00059 -0.00011
Te2 0.00008 -0.00008 0.00021
Te3 0.00028 -0.00003 0.00037
Te4 0.00024 -0.00017 0.00015
Te5 0.00027 -0.00007 0.00072
Te6 -0.00023 0.00060 0.00029
Te7 0.00024 0.00028 0.00025
Te8 0.00010 -0.00001 0.00004
Te9 -0.00028 -0.00077 -0.00039
Te10 0.00041 -0.00039 -0.00033
Te11 -0.00037 -0.00079 0.00005
Te12 0.00044 0.00015 -0.00081
Te13 0.00016 0.00078 -0.00026
Te14 -0.00032 0.00013 0.00032
Te15 0.00052 0.00028 -0.00057
Te16 0.00012 0.00036 0.00024
Ce1 0.00035 0.00014 -0.00016
Ce2 -0.00290 -0.00079 -0.00002
Ce3 -0.01692 -0.00004 0.00003
Ce4 -0.00030 0.00052 0.00022
Ce5 0.01066 0.00077 0.00006
Ce6 -0.00195 0.00007 -0.00041
Ce7 0.00045 -0.00043 -0.00062
Ce8 0.01192 0.00000 0.00214

F19 moved by -0.01500 0.00000 0.00000; energy -223980.456618
F1 -0.00465 0.00017 0.00519
F2 -0.00008 0.00007 -0.00010
F3 -0.00468 -0.01222 -0.00382
F4 -0.00099 0.00007 0.00023
F5 0.00000 0.00026 -0.00072
F6 0.00197 0.00007 -0.00014
F7 -0.00073 -0.00078 0.00048
F8 0.00171 0.00025 -0.00105
F9 -0.00429 -0.00421 0.00348
F10 0.00004 -0.00074 -0.00031
F11 0.00067 0.00008 -0.00078
F12 -0.00448 0.00444 -0.00452
F13 0.00002 -0.00029 0.00031
F14 -0.00430 0.01245 0.00320
F15 0.00051 -0.00021 0.00012
F16 -0.00107 0.00003 -0.00001
F17 -0.00038 0.00014 0.00027
F18 0.00079 -0.00026 0.00106
F19 0.02856 -0.00015 0.00023
F20 -0.00305 -0.00079 -0.00455
F21 0.00028 0.00005 0.00061
F22 0.00040 0.00018 0.00060
F23 -0.00027 0.00001 -0.00027
F24 0.00006 0.00033 0.00033
Zn1 -0.00056 -0.00005 -0.00019
Zn2 -0.00011 -0.00028 -0.00004
Zn3 0.00002 0.00051 -0.00009
Zn4 -0.00015 -0.00007 -0.00023
Zn5 0.00004 -0.00013 -0.00030
Zn6 -0.00063 -0.00014 -0.00020
Zn7 0.00008 -0.00010 0.00007
Zn8 0.00025 -0.00030 0.00028
Zn9 0.00001 0.00005 0.00005
Zn10 -0.00002 -0.00015 0.00035
Zn11 0.00012 0.00026 -0.00024
Zn12 0.00000 -0.00026 -0.00032
Te1 0.00022 0.00057 -0.00021
Te2 0.00011 -0.00003 0.00029
Te3 0.00019 0.00002 0.00064
Te4 0.00006 -0.00025 0.00030
Te5 -0.00018 0.00020 0.00057
Te6 -0.00010 -0.00002 -0.00024
Te7 0.00009 0.00029 0.00040
Te8 0.00006 0.00005 0.00003
Te9 -0.00057 -0.00058 -0.00025
Te10 0.00026 -0.00069 -0.00039
Te11 -0.00038 -0.00082 -0.00002
Te12 0.00049 0.00028 -0.00068
Te13 -0.00011 0.00038 -0.00039
Te14 -0.00042 0.00014 0.00022
Te15 0.00066 0.00088 0.00030
Te16 -0.00017 -0.00009 0.00021
Ce1 0.00052 0.00025 -0.00007
Ce2 0.00060 -0.00057 -0.00013
Ce3 0.01531 -0.00005 0.00001
Ce4 -0.00027 0.00066 -0.00012
Ce5 -0.01072 0.00077 0.00017
Ce6 0.00177 0.00001 -0.00071
Ce7 0.00046 -0.00023 -0.00078
Ce8 -0.01301 0.00057 0.00190

F19 moved by 0.00000 0.01500 -0.00007; energy -223980.456004
F1 0.00116 -0.00281 -0.00079
F2 0.00002 0.00119 -0.00112
F3 0.01187 0.01063 0.00752
F4 -0.00087 0.00062 -0.00044
F5 -0.00014 0.00084 -0.00137
F6 -0.00320 0.00358 -0.00647
F7 -0.00063 -0.00085 0.00005
F8 0.00531 0.00304 -0.00577
F9 0.00537 -0.00283 -0.00149
F10 0.00049 -0.00400 -0.00467
F11 -0.00077 -0.00025 0.00105
F12 -0.00485 -0.00184 -0.00126
F13 0.00051 -0.00050 -0.00077
F14 -0.01136 0.01175 0.00729
F15 0.00065 -0.00043 -0.00084
F16 -0.00009 0.00059 -0.00014
F17 0.00037 0.00016 0.00149
F18 0.00098 -0.00028 0.00148
F19 0.00035 -0.11110 -0.00434
F20 -0.00008 -0.00253 -0.00057
F21 0.00021 0.00005 0.00027
F22 -0.00006 -0.00149 -0.00057
F23 -0.00068 -0.00018 -0.00146
F24 0.00007 0.00061 0.00028
Zn1 -0.00054 0.00255 -0.00012
Zn2 -0.00017 0.00009 0.00047
Zn3 -0.00106 0.00037 -0.00111
Zn4 -0.00015 -0.00038 -0.00001
Zn5 -0.00003 -0.00221 -0.00036
Zn6 -0.00082 -0.00016 -0.00035
Zn7 -0.00009 -0.00064 -0.00063
Zn8 0.00072 -0.00220 0.00000
Zn9 0.00019 -0.00094 0.00102
Zn10 0.00085 -0.00168 0.00004
Zn11 0.00008 0.00046 -0.00053
Zn12 0.00007 -0.00088 -0.00040
Te1 0.00013 0.00065 0.00003
Te2 0.00009 -0.00002 0.00026
Te3 -0.00021 0.00035 0.00113
Te4 0.00022 0.00072 -0.00007
Te5 -0.00040 0.00057 0.00059
Te6 -0.00010 0.00055 -0.00062
Te7 0.00017 -0.00018 0.00026
Te8 0.00008 -0.00021 -0.00010
Te9 -0.00035 -0.00088 -0.00037
Te10 -0.00001 0.00106 0.00008
Te11 -0.00028 -0.00027 0.00080
Te12 0.00079 0.00059 -0.00086
Te13 -0.00015 0.00295 0.00072
Te14 -0.00048 0.00025 -0.00009
Te15 0.00001 0.00062 0.00071
Te16 -0.00006 0.00019 0.00017
Ce1 0.00039 -0.00065 0.00555
Ce2 -0.00127 -0.00086 0.00338
Ce3 -0.00117 0.00691 -0.00324
Ce4 -0.00026 0.00066 0.00099
Ce5 -0.00022 0.02767 0.03126
Ce6 -0.00016 0.00114 0.00006
Ce7 0.00044 -0.00074 0.00123
Ce8 -0.00092 0.06060 -0.02725

F19 moved by 0.00000 -0.01500 0.00007; energy -223980.456025
F1 -0.00160 0.00181 0.00143
F2 -0.00033 -0.00107 0.00097
F3 -0.01180 -0.01146 -0.00834
F4 -0.00114 -0.00045 0.00088
F5 0.00015 -0.00028 -0.00013
F6 0.00542 -0.00281 0.00469
F7 -0.00076 -0.00071 0.00072
F8 -0.00329 -0.00334 0.00530
F9 -0.00426 0.00174 0.00052
F10 -0.00101 0.00252 0.00395
F11 0.00096 0.00018 -0.00143
F12 0.00520 0.00273 0.00076
F13 -0.00047 -0.00003 0.00151
F14 0.01180 -0.01046 -0.00737
F15 0.00032 0.00017 0.00109
F16 -0.00030 -0.00052 0.00013
F17 0.00019 -0.00009 -0.00118
F18 -0.00092 0.00007 -0.00079
F19 -0.00016 0.10720 0.00542
F20 0.00178 0.00239 0.00080
F21 0.00037 0.00023 0.00101
F22 0.00022 0.00202 0.00126
F23 0.00020 0.00014 0.00087
F24 -0.00007 -0.00002 0.00030
Zn1 -0.00042 -0.00244 0.00018
Zn2 -0.00005 -0.00074 -0.00075
Zn3 0.00076 0.00019 0.00104
Zn4 -0.00015 0.00033 -0.00032
Zn5 -0.00013 0.00178 -0.00022
Zn6 -0.00047 -0.00009 0.00000
Zn7 0.00023 0.00043 0.00078
Zn8 -0.00066 0.00202 0.00094
Zn9 -0.00066 0.00108 -0.00077
Zn10 -0.00064 0.00110 0.00062
Zn11 0.00016 0.00016 0.00015
Zn12 -0.00019 0.00065 0.00010
Te1 0.00018 0.00051 -0.00035
Te2 0.00010 -0.00008 0.00024
Te3 0.00068 -0.00036 -0.00011
Te4 0.00008 -0.00113 0.00054
Te5 0.00049 -0.00045 0.00070
Te6 -0.00024 0.00005 0.00067
Te7 0.00017 0.00074 0.00039
Te8 0.00008 0.00024 0.00016
Te9 -0.00049 -0.00048 -0.00028
Te10 0.00067 -0.00213 -0.00078
Te11 -0.00045 -0.00133 -0.00079
Te12 0.00014 -0.00015 -0.00063
Te13 0.00020 -0.00183 -0.00140
Te14 -0.00028 0.00001 0.00064
Te15 0.00119 0.00053 -0.00096
Te16 0.00002 0.00008 0.00028
Ce1 0.00050 0.00102 -0.00569
Ce2 -0.00099 -0.00034 -0.00370
Ce3 -0.00044 -0.00676 0.00320
Ce4 -0.00030 0.00035 -0.00069
Ce5 0.00017 -0.02601 -0.02959
Ce6 -0.00005 -0.00102 -0.00107
Ce7 0.00046 0.00027 -0.00293
Ce8 -0.00022 -0.05610 0.02803

F19 moved by 0.00000 -0.00591 0.01379; energy -223980.456148
F1 -0.00898 0.00052 0.00108
F2 -0.00030 -0.00155 0.00228
F3 -0.00226 0.00151 -0.01378
F4 -0.00101 -0.00106 0.00229
F5 0.00003 -0.00088 0.00131
F6 0.00635 -0.00389 0.00656
F7 -0.00124 -0.00205 0.00227
F8 -0.00429 -0.00435 0.00702
F9 -0.00999 -0.00140 0.00066
F10 -0.00129 0.00218 0.00679
F11 -0.00377 -0.00004 0.00586
F12 0.01069 -0.00059 0.00058
F13 -0.00065 -0.00041 0.00233
F14 0.00233 0.00264 -0.01325
F15 0.00046 -0.00090 0.00193
F16 -0.00029 -0.00026 -0.00245
F17 0.00029 0.00176 -0.00118
F18 0.00405 -0.00038 0.00659
F19 -0.00046 0.03566 -0.08366
F20 0.00968 0.00117 0.00091
F21 0.00075 -0.00126 0.00243
F22 0.00033 -0.00579 0.00773
F23 0.00037 -0.00022 0.00165
F24 0.00018 0.00043 0.00235
Zn1 0.00014 -0.00267 -0.00226
Zn2 0.00000 -0.00022 -0.00059
Zn3 -0.00084 -0.00020 0.00063
Zn4 -0.00024 -0.00029 -0.00131
Zn5 0.00012 -0.00156 -0.00147
Zn6 -0.00070 -0.00065 -0.00122
Zn7 -0.00009 -0.00068 0.00217
Zn8 0.00026 0.00023 0.00212
Zn9 -0.00091 0.00035 -0.00055
Zn10 -0.00120 0.00061 0.00103
Zn11 0.00008 0.00006 -0.00153
Zn12 0.00095 -0.00082 -0.00020
Te1 0.00042 0.00102 -0.00006
Te2 -0.00002 0.00042 0.00102
Te3 0.00041 0.00004 -0.00046
Te4 0.00004 -0.00026 0.00006
Te5 0.00041 -0.00005 -0.00036
Te6 0.00017 -0.00012 -0.00031
Te7 0.00010 0.00101 0.00099
Te8 0.00013 0.00073 0.00118
Te9 -0.00064 0.00369 0.00123
Te10 0.00075 -0.00322 -0.00139
Te11 -0.00043 -0.00014 0.00124
Te12 0.00033 0.00020 -0.00068
Te13 0.00010 0.00329 0.00084
Te14 -0.00033 0.00012 0.00072
Te15 0.00159 0.00047 -0.00002
Te16 -0.00045 0.00090 0.00095
Ce1 0.00046 0.00289 -0.00957
Ce2 -0.00101 0.00203 -0.00502
Ce3 -0.00029 -0.00565 0.01582
Ce4 -0.00046 0.00323 -0.00988
Ce5 -0.00009 0.00606 0.03956
Ce6 -0.00001 0.00023 -0.00563
Ce7 0.00053 0.00182 -0.00643
Ce8 -0.00030 -0.03371 0.03108

F19 moved by 0.00000 0.00591 -0.01379; energy -223980.456151
F1 0.00834 -0.00152 -0.00048
F2 -0.00001 0.00168 -0.00242
F3 0.00192 -0.00284 0.01271
F4 -0.00098 0.00125 -0.00183
F5 0.00000 0.00144 -0.00279
F6 -0.00414 0.00461 -0.00844
F7 -0.00018 0.00045 -0.00148
F8 0.00636 0.00403 -0.00752
F9 0.01122 0.00032 -0.00164
F10 0.00077 -0.00367 -0.00756
F11 0.00389 -0.00008 -0.00614
F12 -0.01046 0.00149 -0.00111
F13 0.00072 -0.00009 -0.00164
F14 -0.00151 -0.00180 0.01289
F15 0.00053 0.00059 -0.00168
F16 -0.00009 0.00035 0.00236
F17 0.00026 -0.00171 0.00148
F18 -0.00396 0.00011 -0.00585
F19 0.00064 -0.04057 0.08225
F20 -0.00780 -0.00135 -0.00077
F21 -0.00018 0.00147 -0.00110
F22 -0.00017 0.00618 -0.00694
F23 -0.00083 0.00017 -0.00234
F24 -0.00017 0.00019 -0.00175
Zn1 -0.00110 0.00283 0.00232
Zn2 -0.00022 -0.00041 0.00033
Zn3 0.00051 0.00076 -0.00072
Zn4 -0.00006 0.00024 0.00097
Zn5 -0.00028 0.00109 0.00088
Zn6 -0.00059 0.00038 0.00085
Zn7 0.00021 0.00045 -0.00201
Zn8 -0.00018 -0.00046 -0.00117
Zn9 0.00044 -0.00023 0.00083
Zn10 0.00142 -0.00122 -0.00037
Zn11 0.00016 0.00056 0.00114
Zn12 -0.00105 0.00059 -0.00008
Te1 -0.00011 0.00014 -0.00026
Te2 0.00022 -0.00052 -0.00051
Te3 0.00006 -0.00004 0.00148
Te4 0.00025 -0.00013 0.00039
Te5 -0.00033 0.00018 0.00163
Te6 -0.00050 0.00074 0.00033
Te7 0.00022 -0.00046 -0.00034
Te8 0.00003 -0.00070 -0.00111
Te9 -0.00018 -0.00494 -0.00185
Te10 -0.00010 0.00220 0.00070
Te11 -0.00031 -0.00145 -0.00119
Te12 0.00060 0.00025 -0.00081
Te13 -0.00005 -0.00214 -0.00151
Te14 -0.00043 0.00014 -0.00018
Te15 -0.00039 0.00067 -0.00021
Te16 0.00040 -0.00062 -0.00049
Ce1 0.00037 -0.00255 0.00951
Ce2 -0.00133 -0.00310 0.00497
Ce3 -0.00127 0.00561 -0.01577
Ce4 -0.00009 -0.00209 0.00998
Ce5 0.00008 -0.00281 -0.03550
Ce6 -0.00013 0.00002 0.00452
Ce7 0.00035 -0.00234 0.00469
Ce8 -0.00084 0.03871 -0.02964

F20 moved by 0.01500 0.00000 0.00000; energy -223980.456060
F1 0.03445 0.00307 0.00016
F2 -0.00016 0.00021 -0.00001
F3 -0.00365 -0.00917 0.00785
F4 -0.00153 0.00016 0.00009
F5 0.00062 0.00033 -0.00082
F6 0.00179 0.00026 -0.00062
F7 0.00237 -0.00311 0.00187
F8 0.00038 -0.00030 0.00008
F9 -0.00200 -0.00061 -0.00159
F10 -0.00031 -0.00075 -0.00003
F11 0.00760 0.00072 -0.00382
F12 0.00341 0.00002 -0.00261
F13 -0.00023 -0.00037 0.00033
F14 0.00675 -0.00158 0.00402
F15 0.00046 -0.00008 -0.00011
F16 -0.00103 0.00446 -0.00398
F17 0.00441 0.01066 0.00287
F18 -0.00406 -0.00191 -0.01148
F19 0.00403 -0.00089 0.00861
F20 -0.10383 -0.00138 -0.00084
F21 -0.00249 -0.00125 0.00177
F22 0.00368 0.00553 -0.00643
F23 0.00001 -0.00012 -0.00035
F24 0.00019 0.00116 0.00600
Zn1 -0.00021 0.00000 0.00008
Zn2 0.00011 -0.00030 -0.00001
Zn3 -0.00061 0.00008 0.00038
Zn4 -0.00045 -0.00017 -0.00019
Zn5 -0.00010 -0.00032 -0.00017
Zn6 -0.00140 -0.00135 -0.00067
Zn7 0.00045 0.00016 -0.00042
Zn8 0.00054 -0.00002 -0.00004
Zn9 0.00025 0.00008 0.00042
Zn10 0.00001 -0.00011 0.00023
Zn11 0.00056 0.00024 0.00052
Zn12 -0.00186 -0.00269 -0.00100
Te1 0.00008 0.00063 -0.00033
Te2 0.00031 0.00040 0.00037
Te3 0.00035 0.00004 0.00050
Te4 0.00023 0.00010 0.00023
Te5 -0.00030 0.00006 0.00099
Te6 0.00005 -0.00129 -0.00139
Te7 0.00016 0.00025 0.00028
Te8 -0.00001 -0.00016 -0.00026
Te9 -0.00041 -0.00239 -0.00128
Te10 0.00039 -0.00078 -0.00032
Te11 -0.00024 -0.00078 -0.00017
Te12 0.00058 0.00012 -0.00077
Te13 0.00001 0.00068 -0.00043
Te14 -0.00043 0.00013 0.00013
Te15 -0.00019 0.00082 -0.00029
Te16 0.00050 0.00018 -0.00054
Ce1 0.00038 0.00044 -0.00014
Ce2 -0.00093 -0.00065 0.00196
Ce3 0.01677 0.00403 -0.00483
Ce4 -0.00185 -0.00041 0.00550
Ce5 0.02004 -0.00972 -0.00358
Ce6 0.01762 0.00298 0.01034
Ce7 0.00078 0.00115 -0.00219
Ce8 -0.00217 0.00353 -0.00383

F20 moved by -0.01500 0.00000 0.00000; energy -223980.456028
F1 -0.03433 -0.00411 0.00050
F2 -0.00017 -0.00005 -0.00022
F3 0.00359 0.00809 -0.00895
F4 -0.00047 0.00001 0.00035
F5 -0.00059 0.00022 -0.00067
F6 0.00053 0.00047 -0.00114
F7 -0.00380 0.00154 -0.00110
F8 0.00156 -0.00003 -0.00050
F9 0.00309 -0.00040 0.00056
F10 -0.00021 -0.00072 -0.00066
F11 -0.00757 -0.00084 0.00366
F12 -0.00304 0.00096 0.00202
F13 0.00031 -0.00012 0.00038
F14 -0.00611 0.00272 -0.00452
F15 0.00054 -0.00024 0.00038
F16 0.00066 -0.00435 0.00392
F17 -0.00394 -0.01056 -0.00257
F18 0.00429 0.00166 0.01226
F19 -0.00392 0.00083 -0.00961
F20 0.10677 -0.00080 0.00034
F21 0.00306 0.00152 -0.00052
F22 -0.00355 -0.00521 0.00737
F23 -0.00049 0.00011 -0.00029
F24 -0.00018 -0.00049 -0.00537
Zn1 -0.00075 0.00012 -0.00002
Zn2 -0.00034 -0.00033 -0.00025
Zn3 0.00031 0.00048 -0.00047
Zn4 0.00015 0.00011 -0.00016
Zn5 -0.00006 -0.00011 -0.00042
Zn6 0.00011 0.00107 0.00029
Zn7 -0.00032 -0.00039 0.00059
Zn8 -0.00047 -0.00018 0.00097
Zn9 -0.00071 0.00004 -0.00015
Zn10 0.00020 -0.00048 0.00044
Zn11 -0.00033 0.00038 -0.00092
Zn12 0.00178 0.00247 0.00071
Te1 0.00023 0.00054 0.00001
Te2 -0.00012 -0.00050 0.00013
Te3 0.00012 -0.00004 0.00052
Te4 0.00006 -0.00050 0.00022
Te5 0.00039 0.00008 0.00029
Te6 -0.00040 0.00189 0.00144
Te7 0.00017 0.00031 0.00037
Te8 0.00017 0.00020 0.00033
Te9 -0.00041 0.00114 0.00068
Te10 0.00028 -0.00026 -0.00039
Te11 -0.00051 -0.00081 0.00022
Te12 0.00035 0.00032 -0.00069
Te13 0.00004 0.00046 -0.00023
Te14 -0.00032 0.00013 0.00040
Te15 0.00138 0.00034 0.00004
Te16 -0.00054 0.00009 0.00099
Ce1 0.00048 -0.00006 -0.00004
Ce2 -0.00138 -0.00067 -0.00212
Ce3 -0.01765 -0.00324 0.00398
Ce4 0.00123 0.00159 -0.00548
Ce5 -0.02354 0.01260 0.00482
Ce6 -0.01693 -0.00267 -0.01014
Ce7 0.00014 -0.00178 0.00074
Ce8 0.00102 -0.00249 0.00771

F20 moved by 0.00000 0.01500 -0.00007; energy -223980.456408
F1 -0.00522 -0.00552 0.00208
F2 -0.00015 0.00064 -0.00080
F3 -0.00948 0.01146 -0.01227
F4 -0.00090 0.00021 -0.00015
F5 -0.00006 0.00040 -0.00099
F6 0.00128 0.00089 -0.00166
F7 -0.00035 -0.00144 0.00009
F8 0.00083 0.00031 -0.00100
F9 -0.00019 -0.00119 -0.00267
F10 -0.00008 -0.00124 -0.00127
F11 -0.00108 -0.00032 0.00121
F12 0.00201 -0.00033 -0.00365
F13 0.00006 -0.00023 -0.00016
F14 0.00258 0.00136 0.00015
F15 0.00060 -0.00021 -0.00032
F16 -0.00057 0.00317 -0.00318
F17 0.00937 0.01016 0.00624
F18 -0.00204 -0.00272 0.00691
F19 0.00078 -0.00249 -0.00003
F20 0.00054 -0.05658 0.00577
F21 0.00032 0.00008 -0.00088
F22 0.00244 -0.00120 -0.00042
F23 -0.00025 0.00006 -0.00085
F24 -0.00001 0.00037 -0.00018
Zn1 -0.00051 0.00075 0.00007
Zn2 -0.00011 -0.00044 0.00045
Zn3 0.00030 0.00050 -0.00142
Zn4 -0.00015 -0.00062 -0.00008
Zn5 -0.00015 -0.00036 -0.00045
Zn6 -0.00053 0.00019 -0.00041
Zn7 0.00035 -0.00107 -0.00017
Zn8 -0.00005 -0.00023 -0.00080
Zn9 0.00035 -0.00097 0.00040
Zn10 0.00016 -0.00107 0.00026
Zn11 0.00020 0.00025 -0.00068
Zn12 -0.00078 -0.00331 -0.00121
Te1 0.00016 0.00053 0.00005
Te2 0.00005 0.00018 0.00054
Te3 0.00003 0.00037 0.00121
Te4 0.00004 0.00081 0.00008
Te5 -0.00053 0.00111 0.00131
Te6 -0.00150 0.00099 0.00235
Te7 0.00007 0.00015 0.00046
Te8 0.00007 0.00019 0.00001
Te9 -0.00037 0.00027 -0.00007
Te10 0.00013 -0.00012 -0.00025
Te11 -0.00041 -0.00086 0.00017
Te12 0.00048 0.00047 -0.00046
Te13 -0.00024 0.00045 -0.00001
Te14 -0.00050 0.00037 0.00013
Te15 0.00077 0.00059 0.00016
Te16 0.00166 0.00172 -0.00057
Ce1 0.00034 -0.00022 0.00141
Ce2 -0.00107 -0.00138 0.00388
Ce3 0.00770 0.01642 -0.00983
Ce4 -0.00078 0.00225 0.00164
Ce5 -0.01302 0.01646 -0.00162
Ce6 0.00567 0.00944 0.00455
Ce7 0.00079 -0.00058 0.00075
Ce8 0.00090 0.00116 0.00622

F20 moved by 0.00000 -0.01500 0.00007; energy -223980.456414
F1 0.00456 0.00452 -0.00138
F2 -0.00018 -0.00048 0.00060
F3 0.00897 -0.01225 0.01085
F4 -0.00111 -0.00003 0.00058
F5 0.00008 0.00016 -0.00050
F6 0.00105 -0.00017 -0.00007
F7 -0.00107 -0.00011 0.00068
F8 0.00110 -0.00065 0.00059
F9 0.00127 0.00018 0.00163
F10 -0.00045 -0.00020 0.00059
F11 0.00119 0.00019 -0.00153
F12 -0.00159 0.00129 0.00303
F13 0.00002 -0.00025 0.00088
F14 -0.00180 -0.00034 -0.00043
F15 0.00039 -0.00009 0.00060
F16 0.00019 -0.00310 0.00314
F17 -0.00858 -0.00988 -0.00581
F18 0.00214 0.00239 -0.00622
F19 -0.00061 0.00241 -0.00065
F20 0.00113 0.05600 -0.00435
F21 0.00026 0.00020 0.00218
F22 -0.00230 0.00169 0.00119
F23 -0.00021 -0.00007 0.00023
F24 0.00002 0.00025 0.00071
Zn1 -0.00045 -0.00065 -0.00002
Zn2 -0.00011 -0.00020 -0.00072
Zn3 -0.00062 0.00007 0.00138
Zn4 -0.00014 0.00059 -0.00026
Zn5 -0.00001 -0.00008 -0.00013
Zn6 -0.00076 -0.00045 0.00005
Zn7 -0.00021 0.00085 0.00033
Zn8 0.00012 0.00004 0.00176
Zn9 -0.00082 0.00111 -0.00014
Zn10 0.00005 0.00049 0.00041
Zn11 0.00004 0.00037 0.00029
Zn12 0.00066 0.00305 0.00090
Te1 0.00015 0.00063 -0.00037
Te2 0.00015 -0.00028 -0.00003
Te3 0.00045 -0.00038 -0.00020
Te4 0.00026 -0.00122 0.00039
Te5 0.00062 -0.00101 -0.00003
Te6 0.00118 -0.00040 -0.00234
Te7 0.00026 0.00041 0.00018
Te8 0.00009 -0.00016 0.00005
Te9 -0.00047 -0.00160 -0.00057
Te10 0.00053 -0.00093 -0.00046
Te11 -0.00034 -0.00075 -0.00014
Te12 0.00045 -0.00004 -0.00103
Te13 0.00030 0.00069 -0.00067
Te14 -0.00025 -0.00011 0.00041
Te15 0.00041 0.00056 -0.00042
Te16 -0.00175 -0.00149 0.00105
Ce1 0.00051 0.00055 -0.00158
Ce2 -0.00125 0.00005 -0.00406
Ce3 -0.00875 -0.01610 0.00914
Ce4 0.00022 -0.00112 -0.00150
Ce5 0.01280 -0.01476 0.00238
Ce6 -0.00592 -0.00941 -0.00581
Ce7 0.00011 -0.00001 -0.00228
Ce8 -0.00201 0.00001 -0.00249

F20 moved by 0.00000 -0.00591 0.01379; energy -223980.456197
F1 0.00127 0.00303 -0.00948
F2 -0.00017 -0.00094 0.00233
F3 0.01117 -0.01514 0.00756
F4 -0.00131 -0.00064 0.00203
F5 0.00020 -0.00041 0.00107
F6 0.00087 -0.00057 0.00084
F7 0.00153 -0.00447 0.00354
F8 0.00127 -0.00105 0.00154
F9 0.00176 -0.00038 0.00366
F10 -0.00044 -0.00037 0.00154
F11 0.00766 0.00214 -0.00197
F12 -0.00236 0.00106 0.00491
F13 -0.00003 -0.00091 0.00169
F14 -0.00487 0.00003 -0.00323
F15 0.00061 -0.00163 0.00098
F16 0.00072 -0.00618 0.00621
F17 -0.00095 0.00199 -0.00895
F18 -0.01158 0.00695 0.01475
F19 0.00415 0.00030 0.00013
F20 -0.00057 0.02533 -0.08146
F21 -0.00127 -0.00340 0.00511
F22 -0.00282 0.00020 -0.00061
F23 -0.00023 -0.00069 0.00109
F24 0.00044 0.00194 0.00831
Zn1 -0.00053 -0.00049 -0.00070
Zn2 0.00001 0.00049 0.00013
Zn3 0.00005 0.00025 -0.00092
Zn4 -0.00032 -0.00028 -0.00115
Zn5 -0.00003 -0.00043 -0.00131
Zn6 -0.00107 -0.00233 -0.00189
Zn7 -0.00023 0.00013 0.00072
Zn8 -0.00083 -0.00078 0.00160
Zn9 -0.00061 0.00052 0.00060
Zn10 -0.00040 -0.00017 0.00019
Zn11 0.00041 -0.00026 0.00008
Zn12 0.00006 -0.00004 0.00061
Te1 0.00016 0.00065 -0.00008
Te2 0.00018 0.00065 0.00055
Te3 0.00063 0.00005 -0.00026
Te4 0.00025 -0.00038 -0.00007
Te5 0.00001 -0.00018 -0.00046
Te6 -0.00081 0.00286 0.00159
Te7 0.00014 0.00071 0.00090
Te8 0.00006 0.00012 0.00021
Te9 -0.00051 -0.00094 -0.00067
Te10 0.00051 -0.00089 -0.00035
Te11 -0.00046 -0.00019 0.00085
Te12 0.00023 0.00051 0.00028
Te13 0.00001 0.00088 0.00003
Te14 -0.00042 -0.00013 0.00013
Te15 0.00131 0.00060 0.00085
Te16 -0.00124 -0.00072 0.00052
Ce1 0.00050 0.00214 -0.00438
Ce2 -0.00110 0.00136 -0.00794
Ce3 -0.00694 -0.01082 0.01898
Ce4 0.00223 0.00349 -0.00615
Ce5 -0.00066 -0.00719 0.02106
Ce6 0.00693 -0.00163 0.02748
Ce7 0.00023 0.00354 -0.00770
Ce8 -0.00285 0.00271 -0.00489

F20 moved by 0.00000 0.00591 -0.01379; energy -223980.456192
F1 -0.00185 -0.00404 0.01011
F2 -0.00016 0.00110 -0.00248
F3 -0.01176 0.01445 -0.00872
F4 -0.00072 0.00083 -0.00159
F5 -0.00016 0.00098 -0.00257
F6 0.00146 0.00127 -0.00257
F7 -0.00289 0.00285 -0.00275
F8 0.00067 0.00069 -0.00194
F9 -0.00073 -0.00067 -0.00472
F10 -0.00009 -0.00109 -0.00222
F11 -0.00734 -0.00219 0.00156
F12 0.00283 -0.00013 -0.00556
F13 0.00011 0.00042 -0.00098
F14 0.00579 0.00102 0.00300
F15 0.00037 0.00134 -0.00072
F16 -0.00114 0.00636 -0.00639
F17 0.00141 -0.00201 0.00925
F18 0.01142 -0.00696 -0.01380
F19 -0.00404 -0.00044 -0.00078
F20 0.00028 -0.02760 0.08125
F21 0.00179 0.00360 -0.00376
F22 0.00294 0.00032 0.00125
F23 -0.00024 0.00065 -0.00171
F24 -0.00043 -0.00131 -0.00765
Zn1 -0.00042 0.00060 0.00075
Zn2 -0.00022 -0.00113 -0.00040
Zn3 -0.00036 0.00031 0.00084
Zn4 0.00002 0.00022 0.00081
Zn5 -0.00013 -0.00001 0.00072
Zn6 -0.00023 0.00204 0.00151
Zn7 0.00037 -0.00034 -0.00057
Zn8 0.00091 0.00058 -0.00067
Zn9 0.00015 -0.00039 -0.00033
Zn10 0.00062 -0.00042 0.00047
Zn11 -0.00017 0.00088 -0.00046
Zn12 -0.00018 -0.00018 -0.00089
Te1 0.00016 0.00053 -0.00023
Te2 0.00001 -0.00072 -0.00005
Te3 -0.00016 -0.00004 0.00130
Te4 0.00005 0.00000 0.00053
Te5 0.00008 0.00029 0.00174
Te6 0.00048 -0.00231 -0.00156
Te7 0.00019 -0.00017 -0.00026
Te8 0.00010 -0.00012 -0.00015
Te9 -0.00032 -0.00037 0.00003
Te10 0.00015 -0.00015 -0.00035
Te11 -0.00028 -0.00139 -0.00081
Te12 0.00070 -0.00004 -0.00175
Te13 0.00004 0.00023 -0.00070
Te14 -0.00034 0.00037 0.00040
Te15 -0.00013 0.00052 -0.00112
Te16 0.00121 0.00096 -0.00010
Ce1 0.00036 -0.00176 0.00420
Ce2 -0.00122 -0.00254 0.00782
Ce3 0.00679 0.01192 -0.02038
Ce4 -0.00275 -0.00241 0.00646
Ce5 0.00045 0.00907 -0.02022
Ce6 -0.00582 0.00213 -0.02667
Ce7 0.00066 -0.00409 0.00602
Ce8 0.00172 -0.00152 0.00855

F21 moved by 0.01500 0.00000 0.00000; energy -223980.456091
F1 0.00258 -0.00082 -0.00235
F2 -0.00125 0.00095 0.00587
F3 -0.00070 -0.00060 -0.00038
F4 -0.00351 0.00112 -0.01073
F5 0.00600 0.00245 -0.00495
F6 0.00176 0.00043 -0.00106
F7 0.03073 0.00152 0.00368
F8 0.00040 -0.00007 -0.00048
F9 0.00024 -0.00060 -0.00054
F10 -0.00030 -0.00052 -0.00058
F11 0.00787 -0.00272 0.00355
F12 0.00048 0.00040 -0.00031
F13 -0.00240 -0.00104 0.00100
F14 0.00102 0.00048 -0.00006
F15 0.00362 0.00705 -0.00415
F16 -0.00019 0.00019 0.00000
F17 0.00046 0.00510 -0.00315
F18 -0.00444 -0.01233 0.00723
F19 0.00009 -0.00011 0.00011
F20 -0.00188 -0.00005 -0.00152
F21 -0.09899 0.00217 -0.00351
F22 0.00508 -0.00182 0.00968
F23 0.00305 -0.00218 0.00143
F24 0.00398 0.00873 0.00621
Zn1 -0.00019 0.00014 0.00003
Zn2 0.00147 -0.00359 -0.00095
Zn3 -0.00040 0.00032 -0.00010
Zn4 -0.00092 0.00024 -0.00091
Zn5 -0.00013 -0.00038 0.00049
Zn6 -0.00258 -0.00240 -0.00146
Zn7 0.00036 -0.00027 0.00000
Zn8 0.00013 0.00003 0.00020
Zn9 -0.00003 0.00001 0.00084
Zn10 0.00006 -0.00028 0.00040
Zn11 0.00069 0.00070 -0.00067
Zn12 -0.00081 -0.00128 -0.00046
Te1 0.00011 0.00048 -0.00036
Te2 0.00033 -0.00009 0.00057
Te3 0.00030 0.00005 0.00061
Te4 0.00018 -0.00007 0.00002
Te5 -0.00039 0.00000 0.00082
Te6 -0.00019 0.00015 0.00011
Te7 0.00018 0.00016 0.00044
Te8 -0.00006 0.00000 0.00012
Te9 -0.00029 -0.00075 -0.00030
Te10 0.00032 -0.00051 -0.00028
Te11 -0.00023 -0.00232 -0.00119
Te12 0.00074 0.00037 -0.00066
Te13 -0.00001 0.00035 -0.00059
Te14 0.00011 -0.00238 0.00054
Te15 0.00034 0.00061 -0.00021
Te16 0.00021 -0.00022 -0.00002
Ce1 -0.00135 -0.00242 0.00463
Ce2 -0.00091 0.00065 -0.00165
Ce3 -0.00050 -0.00018 0.00204
Ce4 0.01497 -0.00671 -0.00703
Ce5 -0.00154 0.00451 -0.00462
Ce6 0.01752 0.00932 -0.00451
Ce7 0.01934 -0.00260 0.00723
Ce8 -0.00060 0.00064 0.00190

F21 moved by -0.01500 0.00000 0.00000; energy -223980.456078
F1 -0.00314 -0.00018 0.00302
F2 0.00090 -0.00081 -0.00603
F3 0.00043 -0.00050 -0.00069
F4 0.00167 -0.00094 0.01118
F5 -0.00608 -0.00196 0.00360
F6 0.00054 0.00027 -0.00065
F7 -0.03144 -0.00314 -0.00292
F8 0.00155 -0.00029 0.00009
F9 0.00083 -0.00045 -0.00047
F10 -0.00022 -0.00092 -0.00010
F11 -0.00786 0.00270 -0.00396
F12 -0.00008 0.00055 -0.00025
F13 0.00250 0.00056 -0.00031
F14 -0.00025 0.00057 -0.00028
F15 -0.00266 -0.00752 0.00452
F16 -0.00020 -0.00012 -0.00007
F17 0.00009 -0.00501 0.00344
F18 0.00472 0.01210 -0.00648
F19 0.00007 0.00001 -0.00085
F20 0.00368 -0.00013 0.00178
F21 0.10064 -0.00369 0.00361
F22 -0.00498 0.00232 -0.00921
F23 -0.00354 0.00218 -0.00207
F24 -0.00405 -0.00805 -0.00561
Zn1 -0.00077 -0.00004 0.00002
Zn2 -0.00174 0.00297 0.00069
Zn3 0.00010 0.00023 0.00003
Zn4 0.00064 -0.00031 0.00059
Zn5 -0.00003 -0.00004 -0.00109
Zn6 0.00131 0.00213 0.00110
Zn7 -0.00023 0.00005 0.00017
Zn8 -0.00006 -0.00023 0.00073
Zn9 -0.00043 0.00012 -0.00059
Zn10 0.00015 -0.00030 0.00026
Zn11 -0.00046 -0.00009 0.00029
Zn12 0.00071 0.00103 0.00016
Te1 0.00021 0.00068 0.00005
Te2 -0.00014 0.00001 -0.00007
Te3 0.00017 -0.00005 0.00041
Te4 0.00011 -0.00033 0.00044
Te5 0.00049 0.00013 0.00047
Te6 -0.00015 0.00044 -0.00007
Te7 0.00016 0.00040 0.00021
Te8 0.00022 0.00004 -0.00006
Te9 -0.00054 -0.00055 -0.00033
Te10 0.00034 -0.00055 -0.00042
Te11 -0.00051 0.00077 0.00126
Te12 0.00018 0.00006 -0.00082
Te13 0.00006 0.00079 -0.00007
Te14 -0.00087 0.00266 -0.00002
Te15 0.00084 0.00055 -0.00005
Te16 -0.00026 0.00050 0.00050
Ce1 0.00215 0.00276 -0.00487
Ce2 -0.00138 -0.00178 0.00139
Ce3 -0.00107 0.00013 -0.00200
Ce4 -0.01867 0.00885 0.00790
Ce5 0.00147 -0.00273 0.00547
Ce6 -0.01680 -0.00802 0.00273
Ce7 -0.01770 0.00170 -0.00752
Ce8 -0.00054 0.00051 0.00184

F21 moved by 0.00000 0.01500 -0.00007; energy -223980.456274
F1 0.00183 -0.00126 -0.00428
F2 0.00030 -0.00029 -0.00370
F3 -0.00039 0.00006 -0.00152
F4 -0.00021 -0.00393 0.00142
F5 -0.00255 -0.00141 0.00117
F6 0.00108 0.00044 -0.00157
F7 -0.00330 -0.00666 0.00313
F8 0.00111 -0.00004 -0.00091
F9 0.00052 -0.00052 -0.00134
F10 -0.00022 -0.00054 -0.00089
F11 0.00542 0.00058 0.00135
F12 0.00022 0.00052 -0.00113
F13 0.00057 0.00019 -0.00092
F14 0.00058 0.00116 -0.00113
F15 0.00469 0.00143 -0.00236
F16 -0.00022 0.00061 -0.00111
F17 0.00071 0.00592 -0.00299
F18 -0.01238 0.01921 -0.00944
F19 0.00016 -0.00021 -0.00194
F20 -0.00049 -0.00015 -0.00377
F21 0.00287 -0.07494 0.01998
F22 0.00024 -0.00237 0.00030
F23 -0.00092 0.00071 -0.00136
F24 0.00763 0.00695 0.00965
Zn1 -0.00058 -0.00003 0.00047
Zn2 -0.00156 -0.00306 -0.00056
Zn3 -0.00014 -0.00031 0.00005
Zn4 0.00010 -0.00257 0.00188
Zn5 -0.00005 -0.00023 -0.00100
Zn6 -0.00128 -0.00313 -0.00145
Zn7 -0.00003 -0.00098 0.00025
Zn8 0.00037 -0.00005 -0.00035
Zn9 -0.00015 -0.00045 -0.00172
Zn10 0.00006 -0.00047 0.00023
Zn11 0.00024 -0.00076 -0.00076
Zn12 -0.00023 -0.00217 -0.00065
Te1 0.00012 0.00081 0.00001
Te2 0.00008 0.00207 0.00051
Te3 0.00018 0.00030 0.00067
Te4 0.00006 0.00060 0.00047
Te5 0.00029 0.00003 0.00112
Te6 -0.00023 0.00002 0.00024
Te7 0.00008 0.00075 0.00017
Te8 -0.00005 0.00098 -0.00017
Te9 -0.00046 0.00013 -0.00011
Te10 0.00030 -0.00047 -0.00015
Te11 -0.00033 -0.00030 0.00052
Te12 0.00039 0.00040 -0.00045
Te13 0.00004 0.00083 -0.00023
Te14 -0.00335 0.00693 -0.00167
Te15 0.00038 0.00097 -0.00030
Te16 0.00007 0.00082 0.00116
Ce1 -0.00015 0.00072 0.00252
Ce2 -0.00103 -0.00141 0.00259
Ce3 -0.00069 -0.00136 0.00510
Ce4 -0.01253 0.01782 -0.00249
Ce5 0.00162 0.00102 0.00595
Ce6 0.00977 0.02670 -0.01207
Ce7 0.00205 0.01061 -0.00063
Ce8 -0.00063 -0.00017 0.00425

F21 moved by 0.00000 -0.01500 0.00007; energy -223980.456280
F1 -0.00235 0.00024 0.00486
F2 -0.00065 0.00037 0.00355
F3 0.00007 -0.00116 0.00047
F4 -0.00172 0.00413 -0.00113
F5 0.00257 0.00197 -0.00269
F6 0.00120 0.00022 -0.00015
F7 0.00178 0.00501 -0.00230
F8 0.00088 -0.00035 0.00055
F9 0.00056 -0.00058 0.00039
F10 -0.00031 -0.00084 0.00020
F11 -0.00524 -0.00073 -0.00162
F12 0.00019 0.00039 0.00060
F13 -0.00050 -0.00065 0.00163
F14 0.00019 -0.00010 0.00080
F15 -0.00379 -0.00171 0.00269
F16 -0.00018 -0.00052 0.00099
F17 -0.00020 -0.00588 0.00330
F18 0.01204 -0.01890 0.00982
F19 -0.00001 0.00004 0.00116
F20 0.00225 -0.00007 0.00392
F21 -0.00304 0.07344 -0.01722
F22 -0.00002 0.00281 0.00056
F23 0.00044 -0.00070 0.00072
F24 -0.00749 -0.00628 -0.00891
Zn1 -0.00036 0.00011 -0.00043
Zn2 0.00137 0.00242 0.00028
Zn3 -0.00017 0.00087 -0.00011
Zn4 -0.00041 0.00253 -0.00226
Zn5 -0.00011 -0.00019 0.00043
Zn6 -0.00002 0.00287 0.00108
Zn7 0.00017 0.00077 -0.00008
Zn8 -0.00029 -0.00014 0.00130
Zn9 -0.00032 0.00058 0.00198
Zn10 0.00014 -0.00011 0.00044
Zn11 0.00001 0.00139 0.00037
Zn12 0.00012 0.00194 0.00036
Te1 0.00020 0.00035 -0.00032
Te2 0.00011 -0.00219 0.00000
Te3 0.00028 -0.00031 0.00035
Te4 0.00024 -0.00100 -0.00001
Te5 -0.00020 0.00010 0.00017
Te6 -0.00010 0.00057 -0.00020
Te7 0.00026 -0.00019 0.00048
Te8 0.00022 -0.00096 0.00024
Te9 -0.00036 -0.00143 -0.00052
Te10 0.00035 -0.00060 -0.00056
Te11 -0.00041 -0.00131 -0.00050
Te12 0.00055 0.00004 -0.00104
Te13 0.00001 0.00030 -0.00044
Te14 0.00268 -0.00683 0.00226
Te15 0.00080 0.00018 0.00004
Te16 -0.00011 -0.00055 -0.00072
Ce1 0.00093 -0.00054 -0.00264
Ce2 -0.00125 0.00046 -0.00287
Ce3 -0.00085 0.00116 -0.00501
Ce4 0.01168 -0.01680 0.00256
Ce5 -0.00156 0.00099 -0.00498
Ce6 -0.00861 -0.02493 0.00984
Ce7 -0.00115 -0.01112 -0.00107
Ce8 -0.00056 0.00142 -0.00061

F21 moved by 0.00000 -0.00591 0.01379; energy -223980.456183
F1 -0.00246 -0.00034 0.00507
F2 -0.00095 0.00056 0.00954
F3 0.00022 -0.00149 0.00100
F4 -0.01173 0.00239 0.01553
F5 0.00512 0.00281 -0.00246
F6 0.00126 0.00007 0.00113
F7 -0.00282 0.00379 -0.00847
F8 0.00076 -0.00065 0.00186
F9 0.00055 -0.00105 0.00111
F10 -0.00009 -0.00205 0.00085
F11 -0.00756 0.00014 -0.00356
F12 0.00021 -0.00004 0.00132
F13 -0.00123 -0.00297 0.00283
F14 0.00008 -0.00033 0.00124
F15 -0.00297 -0.00328 -0.00006
F16 -0.00018 -0.00074 0.00214
F17 -0.00029 -0.00714 0.00417
F18 0.01140 -0.01647 0.00287
F19 0.00007 -0.00038 0.00183
F20 0.00244 -0.00150 0.00537
F21 -0.00518 0.04526 -0.07587
F22 0.00411 0.00046 0.00025
F23 0.00293 -0.00451 0.00320
F24 0.00153 0.00582 -0.00660
Zn1 -0.00036 0.00072 -0.00018
Zn2 0.00054 0.00193 0.00141
Zn3 -0.00023 0.00046 -0.00072
Zn4 -0.00002 0.00139 -0.00095
Zn5 -0.00025 -0.00032 -0.00022
Zn6 -0.00063 -0.00047 0.00010
Zn7 0.00015 0.00030 -0.00039
Zn8 -0.00011 0.00003 -0.00060
Zn9 0.00026 -0.00046 0.00191
Zn10 0.00015 -0.00049 -0.00018
Zn11 -0.00016 0.00090 0.00093
Zn12 0.00023 0.00226 0.00077
Te1 -0.00002 0.00029 -0.00037
Te2 0.00002 -0.00131 -0.00036
Te3 0.00045 0.00026 0.00080
Te4 0.00020 -0.00085 -0.00014
Te5 -0.00042 0.00010 0.00046
Te6 -0.00026 0.00056 0.00014
Te7 0.00016 -0.00020 0.00026
Te8 0.00012 -0.00074 -0.00026
Te9 -0.00035 -0.00130 -0.00072
Te10 0.00033 -0.00057 -0.00022
Te11 -0.00042 -0.00083 -0.00034
Te12 0.00053 0.00019 -0.00041
Te13 0.00002 0.00038 -0.00013
Te14 0.00093 -0.00443 -0.00059
Te15 0.00066 0.00040 0.00024
Te16 0.00047 -0.00018 0.00087
Ce1 0.00221 0.00401 -0.00539
Ce2 -0.00118 0.00328 -0.00716
Ce3 -0.00047 0.00237 -0.00724
Ce4 -0.00255 -0.00774 0.02106
Ce5 -0.00240 0.00386 -0.00555
Ce6 -0.00221 -0.01481 0.01640
Ce7 0.01000 -0.00966 0.02532
Ce8 -0.00061 0.00234 -0.00280

F21 moved by 0.00000 0.00591 -0.01379; energy -223980.456171
F1 0.00192 -0.00066 -0.00448
F2 0.00061 -0.00052 -0.00943
F3 -0.00053 0.00041 -0.00204
F4 0.00945 -0.00201 -0.01467
F5 -0.00491 -0.00217 0.00091
F6 0.00103 0.00058 -0.00283
F7 0.00134 -0.00544 0.00928
F8 0.00122 0.00024 -0.00219
F9 0.00053 -0.00007 -0.00204
F10 -0.00043 0.00065 -0.00152
F11 0.00783 -0.00036 0.00329
F12 0.00021 0.00093 -0.00183
F13 0.00126 0.00245 -0.00210
F14 0.00067 0.00141 -0.00159
F15 0.00391 0.00300 0.00029
F16 -0.00022 0.00086 -0.00226
F17 0.00080 0.00717 -0.00387
F18 -0.01157 0.01640 -0.00208
F19 0.00007 0.00023 -0.00260
F20 -0.00068 0.00129 -0.00530
F21 0.00369 -0.04652 0.07552
F22 -0.00398 -0.00006 0.00059
F23 -0.00328 0.00439 -0.00378
F24 -0.00162 -0.00528 0.00712
Zn1 -0.00058 -0.00062 0.00024
Zn2 -0.00075 -0.00260 -0.00167
Zn3 -0.00008 0.00010 0.00066
Zn4 -0.00028 -0.00145 0.00062
Zn5 0.00009 -0.00011 -0.00035
Zn6 -0.00066 0.00023 -0.00045
Zn7 -0.00002 -0.00052 0.00055
Zn8 0.00019 -0.00022 0.00153
Zn9 -0.00072 0.00059 -0.00165
Zn10 0.00007 -0.00010 0.00085
Zn11 0.00040 -0.00027 -0.00132
Zn12 -0.00034 -0.00250 -0.00107
Te1 0.00034 0.00087 0.00005
Te2 0.00017 0.00122 0.00086
Te3 0.00002 -0.00026 0.00022
Te4 0.00010 0.00045 0.00060
Te5 0.00051 0.00002 0.00083
Te6 -0.00007 0.00003 -0.00011
Te7 0.00018 0.00075 0.00038
Te8 0.00004 0.00076 0.00032
Te9 -0.00046 -0.00001 0.00009
Te10 0.00032 -0.00050 -0.00049
Te11 -0.00033 -0.00079 0.00035
Te12 0.00041 0.00025 -0.00108
Te13 0.00003 0.00075 -0.00054
Te14 -0.00169 0.00466 0.00110
Te15 0.00052 0.00075 -0.00050
Te16 -0.00051 0.00045 -0.00042
Ce1 -0.00146 -0.00379 0.00527
Ce2 -0.00108 -0.00406 0.00681
Ce3 -0.00106 -0.00262 0.00737
Ce4 0.00174 0.00899 -0.02098
Ce5 0.00247 -0.00184 0.00662
Ce6 0.00335 0.01684 -0.01834
Ce7 -0.00758 0.00868 -0.02509
Ce8 -0.00059 -0.00106 0.00636

F22 moved by 0.01500 0.00000 0.00000; energy -223980.456582
F1 0.00572 -0.00564 0.00518
F2 -0.00019 0.00012 -0.00036
F3 -0.00067 -0.00098 0.00015
F4 -0.00151 0.00035 -0.00040
F5 -0.00124 -0.00034 0.00018
F6 0.00119 0.00035 -0.00088
F7 0.00705 -0.00070 -0.00837
F8 0.00096 -0.00021 -0.00022
F9 0.00061 -0.00041 -0.00043
F10 -0.00028 -0.00067 -0.00031
F11 0.00423 -0.01058 -0.00522
F12 0.00019 0.00049 -0.00027
F13 0.00014 -0.00008 0.00028
F14 -0.00063 0.00083 -0.00096
F15 0.00014 -0.00019 0.00023
F16 -0.00027 -0.00013 0.00005
F17 0.00074 -0.00055 0.00020
F18 0.00505 0.00865 0.00454
F19 -0.00024 -0.00017 -0.00015
F20 0.00452 0.00234 -0.00204
F21 0.00537 0.00028 0.00517
F22 -0.03340 0.00173 0.00154
F23 -0.00025 -0.00002 -0.00037
F24 0.00059 0.00000 -0.00010
Zn1 -0.00052 -0.00003 0.00002
Zn2 -0.00012 -0.00020 -0.00025
Zn3 -0.00012 0.00028 0.00003
Zn4 -0.00009 -0.00001 -0.00019
Zn5 0.00004 -0.00026 -0.00019
Zn6 -0.00066 0.00012 0.00014
Zn7 0.00013 -0.00006 -0.00002
Zn8 0.00006 -0.00085 0.00168
Zn9 -0.00127 -0.00006 -0.00032
Zn10 0.00005 -0.00091 0.00030
Zn11 0.00012 0.00023 -0.00022
Zn12 -0.00002 0.00024 -0.00026
Te1 0.00006 0.00075 0.00000
Te2 0.00012 -0.00008 0.00022
Te3 0.00027 -0.00038 -0.00012
Te4 0.00033 -0.00043 0.00027
Te5 0.00039 0.00008 0.00069
Te6 -0.00006 0.00062 0.00002
Te7 0.00015 0.00029 0.00033
Te8 0.00013 0.00002 0.00006
Te9 -0.00024 -0.00068 -0.00021
Te10 0.00036 -0.00035 -0.00030
Te11 -0.00022 -0.00067 0.00001
Te12 0.00044 0.00020 -0.00082
Te13 0.00009 0.00063 -0.00039
Te14 -0.00030 0.00008 0.00038
Te15 0.00074 0.00115 -0.00017
Te16 0.00357 -0.00563 -0.00486
Ce1 0.00038 0.00017 -0.00004
Ce2 -0.00123 -0.00087 0.00007
Ce3 -0.00233 0.00064 -0.00079
Ce4 0.00965 0.00307 0.00722
Ce5 0.00896 0.00659 -0.00188
Ce6 -0.01447 0.00160 0.00013
Ce7 -0.00160 -0.00043 0.00030
Ce8 -0.00065 0.00071 0.00172

F22 moved by -0.01500 0.00000 0.00000; energy -223980.456579
F1 -0.00640 0.00479 -0.00468
F2 -0.00011 0.00003 0.00022
F3 0.00039 -0.00013 -0.00119
F4 -0.00054 -0.00018 0.00083
F5 0.00130 0.00089 -0.00169
F6 0.00114 0.00035 -0.00088
F7 -0.00863 -0.00093 0.00944
F8 0.00099 -0.00014 -0.00019
F9 0.00046 -0.00059 -0.00060
F10 -0.00025 -0.00079 -0.00036
F11 -0.00399 0.01062 0.00498
F12 0.00023 0.00046 -0.00032
F13 -0.00010 -0.00044 0.00045
F14 0.00141 0.00024 0.00064
F15 0.00084 -0.00008 0.00003
F16 -0.00010 0.00020 -0.00015
F17 -0.00018 0.00065 0.00011
F18 -0.00502 -0.00874 -0.00375
F19 0.00037 0.00012 -0.00058
F20 -0.00267 -0.00241 0.00218
F21 -0.00469 -0.00002 -0.00369
F22 0.03390 -0.00077 -0.00062
F23 -0.00021 -0.00004 -0.00026
F24 -0.00059 0.00061 0.00072
Zn1 -0.00043 0.00013 0.00003
Zn2 -0.00009 -0.00045 -0.00002
Zn3 -0.00019 0.00028 -0.00009
Zn4 -0.00021 -0.00004 -0.00016
Zn5 -0.00020 -0.00017 -0.00038
Zn6 -0.00064 -0.00038 -0.00050
Zn7 0.00000 -0.00015 0.00018
Zn8 0.00001 0.00065 -0.00073
Zn9 0.00080 0.00020 0.00058
Zn10 0.00016 0.00034 0.00037
Zn11 0.00013 0.00040 -0.00016
Zn12 -0.00010 -0.00048 -0.00004
Te1 0.00025 0.00041 -0.00033
Te2 0.00008 -0.00003 0.00028
Te3 0.00021 0.00036 0.00113
Te4 -0.00003 0.00002 0.00019
Te5 -0.00030 0.00006 0.00060
Te6 -0.00028 -0.00003 0.00002
Te7 0.00017 0.00027 0.00031
Te8 0.00003 0.00000 0.00001
Te9 -0.00058 -0.00065 -0.00044
Te10 0.00030 -0.00071 -0.00041
Te11 -0.00052 -0.00096 0.00001
Te12 0.00050 0.00023 -0.00067
Te13 -0.00004 0.00051 -0.00028
Te14 -0.00047 0.00018 0.00016
Te15 0.00044 0.00000 -0.00008
Te16 -0.00363 0.00583 0.00525
Ce1 0.00050 0.00022 -0.00015
Ce2 -0.00112 -0.00035 -0.00016
Ce3 0.00072 -0.00066 0.00087
Ce4 -0.01035 -0.00212 -0.00776
Ce5 -0.00903 -0.00540 0.00315
Ce6 0.01428 -0.00156 -0.00127
Ce7 0.00250 -0.00001 -0.00211
Ce8 -0.00046 0.00038 0.00199

F22 moved by 0.00000 0.01500 -0.00007; energy -223980.456004
F1 -0.00637 -0.00182 -0.00110
F2 -0.00016 0.00037 -0.00060
F3 0.00458 0.00308 -0.00610
F4 -0.00020 -0.00020 0.00068
F5 -0.00082 -0.00015 -0.00028
F6 0.00104 0.00087 -0.00172
F7 0.00328 -0.00392 -0.00211
F8 0.00111 0.00039 -0.00102
F9 0.00103 -0.00084 -0.00180
F10 -0.00013 -0.00102 -0.00123
F11 -0.01095 0.01056 0.00969
F12 -0.00029 0.00021 -0.00160
F13 0.00005 -0.00022 -0.00020
F14 -0.00435 0.00431 -0.00545
F15 0.00023 0.00022 -0.00213
F16 -0.00017 0.00111 -0.00129
F17 0.00046 0.00174 0.00064
F18 0.00921 0.00663 0.00912
F19 0.00012 -0.00186 -0.00769
F20 0.00629 -0.00155 -0.00055
F21 -0.00191 -0.00245 -0.00025
F22 0.00113 -0.11165 -0.00675
F23 -0.00025 0.00003 -0.00084
F24 0.00011 -0.00023 0.00153
Zn1 -0.00049 0.00065 0.00013
Zn2 0.00026 -0.00177 0.00072
Zn3 -0.00013 0.00017 -0.00036
Zn4 -0.00015 -0.00104 -0.00003
Zn5 -0.00012 -0.00013 -0.00069
Zn6 -0.00063 -0.00041 -0.00094
Zn7 -0.00012 -0.00240 0.00031
Zn8 -0.00003 0.00074 -0.00186
Zn9 0.00108 -0.00079 0.00111
Zn10 0.00028 -0.00135 -0.00001
Zn11 0.00005 0.00016 -0.00152
Zn12 0.00079 -0.00175 0.00016
Te1 0.00001 0.00072 0.00026
Te2 0.00000 0.00051 0.00061
Te3 0.00008 0.00070 0.00146
Te4 -0.00042 0.00143 -0.00026
Te5 -0.00070 -0.00064 0.00163
Te6 -0.00036 -0.00022 0.00038
Te7 0.00016 0.00029 0.00037
Te8 0.00011 0.00058 0.00023
Te9 -0.00036 0.00238 0.00115
Te10 0.00022 -0.00011 0.00008
Te11 -0.00041 -0.00175 -0.00017
Te12 0.00045 0.00027 -0.00065
Te13 0.00006 0.00035 -0.00011
Te14 -0.00053 0.00051 -0.00002
Te15 -0.00047 0.00126 -0.00048
Te16 -0.00481 0.00562 0.00496
Ce1 0.00027 0.00001 0.00200
Ce2 -0.00108 -0.00115 0.00222
Ce3 -0.00093 -0.00023 0.00382
Ce4 0.00235 0.02050 0.03093
Ce5 0.00312 0.06832 -0.02898
Ce6 -0.00030 0.00639 -0.00506
Ce7 0.00018 0.00050 0.00114
Ce8 -0.00051 -0.00190 0.00854

F22 moved by 0.00000 -0.01500 0.00007; energy -223980.456018
F1 0.00576 0.00075 0.00180
F2 -0.00018 -0.00024 0.00041
F3 -0.00475 -0.00409 0.00494
F4 -0.00185 0.00045 -0.00035
F5 0.00091 0.00079 -0.00132
F6 0.00126 -0.00018 -0.00002
F7 -0.00456 0.00238 0.00281
F8 0.00087 -0.00076 0.00062
F9 0.00006 -0.00023 0.00080
F10 -0.00040 -0.00038 0.00053
F11 0.01083 -0.01047 -0.00971
F12 0.00069 0.00071 0.00103
F13 0.00005 -0.00022 0.00088
F14 0.00499 -0.00317 0.00500
F15 0.00075 -0.00043 0.00242
F16 -0.00022 -0.00101 0.00116
F17 0.00008 -0.00171 -0.00030
F18 -0.00895 -0.00680 -0.00818
F19 0.00002 0.00170 0.00684
F20 -0.00443 0.00132 0.00079
F21 0.00235 0.00272 0.00152
F22 -0.00128 0.10789 0.00996
F23 -0.00020 -0.00002 0.00018
F24 -0.00010 0.00084 -0.00095
Zn1 -0.00046 -0.00056 -0.00008
Zn2 -0.00048 0.00111 -0.00102
Zn3 -0.00018 0.00039 0.00031
Zn4 -0.00014 0.00099 -0.00031
Zn5 -0.00004 -0.00031 0.00013
Zn6 -0.00067 0.00016 0.00058
Zn7 0.00025 0.00220 -0.00014
Zn8 0.00011 -0.00094 0.00281
Zn9 -0.00156 0.00091 -0.00087
Zn10 -0.00007 0.00076 0.00068
Zn11 0.00019 0.00047 0.00111
Zn12 -0.00089 0.00151 -0.00047
Te1 0.00031 0.00044 -0.00058
Te2 0.00019 -0.00060 -0.00010
Te3 0.00038 -0.00072 -0.00045
Te4 0.00072 -0.00183 0.00072
Te5 0.00080 0.00076 -0.00035
Te6 0.00003 0.00082 -0.00035
Te7 0.00018 0.00026 0.00027
Te8 0.00005 -0.00055 -0.00016
Te9 -0.00047 -0.00368 -0.00177
Te10 0.00044 -0.00095 -0.00079
Te11 -0.00032 0.00010 0.00018
Te12 0.00048 0.00017 -0.00085
Te13 -0.00001 0.00078 -0.00057
Te14 -0.00021 -0.00025 0.00057
Te15 0.00166 -0.00011 0.00022
Te16 0.00486 -0.00538 -0.00458
Ce1 0.00052 0.00018 -0.00205
Ce2 -0.00122 0.00009 -0.00239
Ce3 -0.00063 0.00012 -0.00374
Ce4 -0.00286 -0.01975 -0.03035
Ce5 -0.00283 -0.06232 0.02702
Ce6 0.00012 -0.00600 0.00389
Ce7 0.00070 -0.00117 -0.00262
Ce8 -0.00066 0.00310 -0.00475

F22 moved by 0.00000 -0.00591 0.01379; energy -223980.456002
F1 0.01061 -0.00274 0.00084
F2 0.00003 -0.00052 0.00291
F3 -0.00521 -0.00463 0.00556
F4 0.00441 -0.00329 0.00832
F5 -0.00533 -0.00262 0.00673
F6 0.00105 -0.00045 0.00161
F7 -0.01394 0.00011 0.00291
F8 0.00102 -0.00100 0.00225
F9 -0.00005 -0.00064 0.00168
F10 -0.00028 -0.00145 0.00164
F11 -0.00086 0.00513 -0.01123
F12 0.00081 0.00032 0.00192
F13 0.00062 -0.00178 0.00180
F14 0.00540 -0.00393 0.00582
F15 0.00196 -0.00796 0.00333
F16 -0.00023 -0.00119 0.00239
F17 0.00021 -0.00064 -0.00221
F18 0.00123 0.00530 -0.01085
F19 -0.00014 -0.00023 0.00936
F20 -0.00744 -0.00031 -0.00088
F21 0.00986 0.00099 0.00075
F22 0.00049 0.03280 -0.10695
F23 -0.00084 -0.00150 0.00119
F24 0.00004 0.00263 -0.00032
Zn1 -0.00044 -0.00006 -0.00040
Zn2 -0.00105 0.00348 0.00149
Zn3 -0.00010 0.00011 -0.00079
Zn4 -0.00004 0.00040 -0.00073
Zn5 -0.00020 -0.00004 -0.00219
Zn6 0.00051 -0.00150 -0.00061
Zn7 -0.00016 0.00108 -0.00047
Zn8 -0.00050 -0.00042 0.00021
Zn9 0.00080 0.00022 0.00209
Zn10 0.00003 -0.00073 -0.00057
Zn11 0.00004 -0.00060 0.00283
Zn12 -0.00095 0.00065 0.00086
Te1 -0.00008 0.00069 -0.00001
Te2 0.00012 0.00000 -0.00032
Te3 0.00077 0.00030 0.00019
Te4 0.00036 -0.00024 -0.00020
Te5 -0.00002 -0.00007 -0.00001
Te6 -0.00008 0.00100 0.00008
Te7 0.00013 0.00029 0.00058
Te8 0.00005 -0.00034 -0.00066
Te9 -0.00029 -0.00461 -0.00330
Te10 0.00043 -0.00091 -0.00021
Te11 -0.00073 0.00378 0.00269
Te12 0.00008 0.00018 0.00020
Te13 0.00010 0.00113 0.00048
Te14 -0.00041 -0.00059 -0.00046
Te15 0.00050 0.00034 0.00082
Te16 -0.00291 0.00288 -0.00021
Ce1 0.00058 0.00562 -0.00910
Ce2 -0.00116 0.00170 -0.00596
Ce3 -0.00095 0.00184 -0.00478
Ce4 0.00250 0.00836 0.06122
Ce5 -0.00046 -0.03726 0.02818
Ce6 0.00002 -0.00658 0.01489
Ce7 0.00075 0.00261 -0.00609
Ce8 -0.00064 0.00493 -0.00833

F22 moved by 0.00000 0.00591 -0.01379; energy -223980.455999
F1 -0.01131 0.00177 -0.00019
F2 -0.00037 0.00060 -0.00302
F3 0.00499 0.00361 -0.00673
F4 -0.00633 0.00348 -0.00783
F5 0.00531 0.00319 -0.00818
F6 0.00123 0.00111 -0.00332
F7 0.01236 -0.00169 -0.00222
F8 0.00098 0.00061 -0.00261
F9 0.00116 -0.00047 -0.00266
F10 -0.00024 0.00005 -0.00233
F11 0.00105 -0.00543 0.01075
F12 -0.00043 0.00058 -0.00246
F13 -0.00053 0.00131 -0.00111
F14 -0.00474 0.00511 -0.00631
F15 -0.00095 0.00759 -0.00304
F16 -0.00017 0.00134 -0.00252
F17 0.00034 0.00064 0.00255
F18 -0.00121 -0.00573 0.01141
F19 0.00028 0.00007 -0.01028
F20 0.00930 0.00008 0.00106
F21 -0.00922 -0.00079 0.00049
F22 -0.00069 -0.03719 0.10488
F23 0.00040 0.00147 -0.00185
F24 -0.00003 -0.00200 0.00088
Zn1 -0.00051 0.00016 0.00045
Zn2 0.00083 -0.00410 -0.00173
Zn3 -0.00021 0.00045 0.00071
Zn4 -0.00025 -0.00046 0.00039
Zn5 0.00004 -0.00039 0.00159
Zn6 -0.00178 0.00124 0.00024
Zn7 0.00029 -0.00133 0.00064
Zn8 0.00057 0.00025 0.00068
Zn9 -0.00124 -0.00010 -0.00180
Zn10 0.00018 0.00011 0.00122
Zn11 0.00019 0.00122 -0.00322
Zn12 0.00086 -0.00089 -0.00115
Te1 0.00040 0.00047 -0.00030
Te2 0.00007 -0.00010 0.00082
Te3 -0.00030 -0.00029 0.00085
Te4 -0.00007 -0.00014 0.00065
Te5 0.00010 0.00016 0.00131
Te6 -0.00026 -0.00040 -0.00004
Te7 0.00020 0.00027 0.00007
Te8 0.00011 0.00039 0.00073
Te9 -0.00051 0.00337 0.00269
Te10 0.00022 -0.00016 -0.00049
Te11 -0.00001 -0.00534 -0.00263
Te12 0.00085 0.00026 -0.00168
Te13 -0.00004 0.00001 -0.00113
Te14 -0.00034 0.00085 0.00099
Te15 0.00067 0.00081 -0.00109
Te16 0.00285 -0.00258 0.00072
Ce1 0.00017 -0.00539 0.00895
Ce2 -0.00111 -0.00263 0.00573
Ce3 -0.00057 -0.00206 0.00491
Ce4 -0.00275 -0.00587 -0.05626
Ce5 0.00080 0.04268 -0.02872
Ce6 -0.00018 0.00706 -0.01600
Ce7 0.00013 -0.00319 0.00448
Ce8 -0.00057 -0.00365 0.01203

F23 moved by 0.01500 0.00000 0.00000; energy -223980.456129
F1 -0.00055 -0.00050 0.00033
F2 0.00486 -0.00935 -0.00511
F3 0.00045 -0.00056 -0.00029
F4 0.00683 0.00527 -0.00561
F5 -0.00446 0.01317 -0.00813
F6 -0.00300 0.00225 0.01173
F7 -0.00320 -0.00125 0.00143
F8 0.00829 -0.00109 0.00720
F9 0.00308 0.00058 -0.00176
F10 0.00282 -0.00630 0.00398
F11 -0.00051 0.00006 -0.00036
F12 -0.00183 0.00070 -0.00075
F13 0.03086 -0.00287 -0.00237
F14 -0.00020 0.00050 0.00008
F15 0.00396 -0.00076 -0.00699
F16 -0.00086 -0.00097 -0.00489
F17 0.00021 -0.00009 0.00012
F18 0.00062 -0.00009 0.00016
F19 0.00011 -0.00055 0.00007
F20 0.00115 -0.00012 0.00010
F21 0.00358 -0.00056 0.00373
F22 0.00006 0.00021 -0.00031
F23 -0.09414 -0.01131 -0.00737
F24 -0.00103 -0.00311 0.00116
Zn1 -0.00264 0.00270 0.00030
Zn2 -0.00224 0.00165 0.00146
Zn3 0.00061 0.00004 0.00047
Zn4 0.00109 -0.00048 -0.00038
Zn5 0.00003 -0.00025 -0.00059
Zn6 0.00013 0.00048 0.00005
Zn7 -0.00026 -0.00012 0.00005
Zn8 -0.00003 -0.00021 0.00034
Zn9 -0.00012 0.00029 -0.00084
Zn10 0.00026 -0.00034 0.00024
Zn11 -0.00059 0.00130 0.00046
Zn12 0.00024 -0.00017 -0.00001
Te1 0.00026 0.00086 0.00015
Te2 0.00004 -0.00002 0.00025
Te3 -0.00003 -0.00001 0.00069
Te4 0.00014 0.00006 0.00056
Te5 0.00027 -0.00005 0.00052
Te6 -0.00018 0.00042 -0.00004
Te7 0.00147 0.00361 -0.00057
Te8 0.00091 -0.00177 -0.00080
Te9 -0.00040 -0.00084 -0.00063
Te10 0.00038 -0.00035 -0.00039
Te11 -0.00043 -0.00095 0.00006
Te12 0.00022 0.00049 -0.00089
Te13 0.00028 0.00038 -0.00028
Te14 0.00023 0.00103 0.00254
Te15 0.00072 0.00055 -0.00006
Te16 -0.00005 0.00011 0.00053
Ce1 0.02842 0.01104 0.00746
Ce2 0.00720 -0.00117 0.00373
Ce3 -0.00053 -0.00110 0.00130
Ce4 -0.00143 -0.00228 0.00547
Ce5 -0.00002 0.00105 0.00045
Ce6 0.00023 0.00101 -0.00180
Ce7 0.01039 -0.00274 -0.00205
Ce8 -0.00164 0.00252 -0.00387

F23 moved by -0.01500 0.00000 0.00000; energy -223980.456146
F1 -0.00001 -0.00051 0.00032
F2 -0.00512 0.00956 0.00502
F3 -0.00075 -0.00054 -0.00078
F4 -0.00868 -0.00484 0.00582
F5 0.00428 -0.01255 0.00660
F6 0.00507 -0.00159 -0.01339
F7 0.00178 -0.00034 -0.00067
F8 -0.00616 0.00072 -0.00734
F9 -0.00198 -0.00166 0.00077
F10 -0.00333 0.00483 -0.00458
F11 0.00064 -0.00015 0.00005
F12 0.00225 0.00020 0.00017
F13 -0.03117 0.00242 0.00302
F14 0.00096 0.00055 -0.00040
F15 -0.00296 0.00045 0.00710
F16 0.00047 0.00105 0.00479
F17 0.00034 0.00015 0.00019
F18 -0.00056 -0.00017 0.00057
F19 0.00005 0.00039 -0.00082
F20 0.00064 -0.00006 0.00010
F21 -0.00302 0.00079 -0.00246
F22 0.00011 0.00026 0.00104
F23 0.09160 0.00923 0.00581
F24 0.00106 0.00380 -0.00057
Zn1 0.00166 -0.00257 -0.00024
Zn2 0.00200 -0.00224 -0.00171
Zn3 -0.00091 0.00051 -0.00053
Zn4 -0.00139 0.00039 0.00001
Zn5 -0.00018 -0.00019 0.00000
Zn6 -0.00143 -0.00076 -0.00042
Zn7 0.00039 -0.00010 0.00011
Zn8 0.00011 0.00001 0.00060
Zn9 -0.00034 -0.00016 0.00109
Zn10 -0.00005 -0.00025 0.00042
Zn11 0.00082 -0.00069 -0.00085
Zn12 -0.00035 -0.00007 -0.00029
Te1 0.00006 0.00031 -0.00046
Te2 0.00015 -0.00006 0.00026
Te3 0.00049 0.00001 0.00033
Te4 0.00016 -0.00045 -0.00009
Te5 -0.00017 0.00016 0.00077
Te6 -0.00015 0.00017 0.00008
Te7 -0.00110 -0.00308 0.00123
Te8 -0.00073 0.00178 0.00086
Te9 -0.00043 -0.00046 0.00000
Te10 0.00028 -0.00071 -0.00032
Te11 -0.00031 -0.00063 -0.00002
Te12 0.00071 -0.00004 -0.00059
Te13 -0.00022 0.00075 -0.00040
Te14 -0.00096 -0.00078 -0.00201
Te15 0.00046 0.00060 -0.00021
Te16 0.00001 0.00016 -0.00007
Ce1 -0.02373 -0.00990 -0.00697
Ce2 -0.01022 0.00025 -0.00307
Ce3 -0.00103 0.00097 -0.00120
Ce4 0.00095 0.00339 -0.00521
Ce5 0.00005 0.00083 0.00044
Ce6 -0.00039 -0.00080 0.00072
Ce7 -0.01033 0.00295 -0.00010
Ce8 0.00051 -0.00128 0.00749

F23 moved by 0.00000 0.01500 -0.00007; energy -223980.456284
F1 -0.00019 -0.00040 -0.00037
F2 -0.00916 0.00750 0.00919
F3 -0.00011 -0.00045 -0.00068
F4 -0.00402 0.00032 0.00106
F5 0.01203 0.01937 -0.01055
F6 0.00290 -0.00225 0.00530
F7 -0.00008 -0.00022 -0.00236
F8 0.00169 -0.00067 0.00154
F9 0.00049 -0.00104 -0.00076
F10 -0.00206 -0.00179 -0.00125
F11 0.00020 0.00075 -0.00075
F12 0.00011 0.00006 -0.00082
F13 0.00291 -0.00433 0.00125
F14 0.00034 0.00063 -0.00031
F15 0.00079 -0.00252 -0.00065
F16 -0.00034 -0.00013 -0.00048
F17 0.00037 0.00073 -0.00008
F18 -0.00001 0.00078 -0.00031
F19 0.00007 -0.00027 -0.00069
F20 0.00077 -0.00004 -0.00060
F21 -0.00195 0.00081 -0.00389
F22 0.00007 0.00027 -0.00124
F23 -0.01011 -0.07353 0.00346
F24 0.00073 0.00448 -0.00076
Zn1 -0.00203 0.00031 0.00046
Zn2 -0.00008 0.00114 -0.00014
Zn3 0.00045 -0.00087 0.00063
Zn4 -0.00086 -0.00119 -0.00216
Zn5 -0.00017 -0.00080 -0.00070
Zn6 -0.00083 -0.00197 -0.00067
Zn7 0.00003 -0.00015 -0.00004
Zn8 0.00029 -0.00068 0.00065
Zn9 -0.00016 -0.00012 -0.00025
Zn10 0.00010 -0.00031 -0.00005
Zn11 0.00026 -0.00141 -0.00039
Zn12 -0.00011 -0.00027 -0.00035
Te1 -0.00003 0.00059 -0.00024
Te2 0.00007 0.00060 0.00056
Te3 0.00026 0.00021 0.00050
Te4 0.00013 -0.00016 0.00029
Te5 0.00013 0.00010 0.00056
Te6 -0.00012 0.00046 0.00002
Te7 0.00454 0.00504 -0.00176
Te8 -0.00004 0.00145 0.00090
Te9 -0.00038 -0.00028 -0.00002
Te10 0.00032 -0.00049 -0.00039
Te11 -0.00021 0.00019 0.00019
Te12 0.00042 0.00045 -0.00063
Te13 0.00061 0.00153 -0.00067
Te14 0.00015 -0.00088 0.00095
Te15 0.00076 0.00072 -0.00007
Te16 -0.00003 0.00031 0.00069
Ce1 0.01569 0.01655 -0.00160
Ce2 -0.00486 0.01263 0.00116
Ce3 -0.00084 -0.00014 0.00105
Ce4 -0.00175 -0.00096 0.00533
Ce5 0.00004 0.00004 0.00195
Ce6 -0.00021 -0.00232 0.00286
Ce7 -0.00645 0.02039 -0.00619
Ce8 -0.00051 0.00230 0.00230

F23 moved by 0.00000 -0.01500 0.00007; energy -223980.456290
F1 -0.00037 -0.00061 0.00101
F2 0.00858 -0.00716 -0.00915
F3 -0.00019 -0.00066 -0.00041
F4 0.00196 -0.00016 -0.00057
F5 -0.01157 -0.01817 0.00873
F6 -0.00061 0.00287 -0.00712
F7 -0.00133 -0.00136 0.00312
F8 0.00027 0.00031 -0.00198
F9 0.00061 0.00004 -0.00028
F10 0.00156 0.00042 0.00056
F11 -0.00006 -0.00085 0.00044
F12 0.00028 0.00090 0.00023
F13 -0.00274 0.00388 -0.00052
F14 0.00044 0.00041 -0.00003
F15 0.00018 0.00221 0.00099
F16 -0.00005 0.00020 0.00030
F17 0.00018 -0.00067 0.00039
F18 0.00007 -0.00105 0.00104
F19 0.00008 0.00014 -0.00010
F20 0.00103 -0.00013 0.00080
F21 0.00246 -0.00055 0.00511
F22 0.00010 0.00019 0.00198
F23 0.01031 0.07232 -0.00306
F24 -0.00072 -0.00382 0.00134
Zn1 0.00110 -0.00024 -0.00042
Zn2 -0.00014 -0.00180 -0.00014
Zn3 -0.00076 0.00143 -0.00070
Zn4 0.00057 0.00114 0.00182
Zn5 0.00001 0.00038 0.00011
Zn6 -0.00046 0.00169 0.00030
Zn7 0.00011 -0.00006 0.00021
Zn8 -0.00022 0.00049 0.00030
Zn9 -0.00031 0.00026 0.00050
Zn10 0.00011 -0.00027 0.00071
Zn11 -0.00002 0.00204 0.00001
Zn12 0.00000 0.00004 0.00006
Te1 0.00036 0.00057 -0.00007
Te2 0.00012 -0.00070 -0.00007
Te3 0.00021 -0.00022 0.00052
Te4 0.00017 -0.00025 0.00016
Te5 -0.00004 0.00003 0.00072
Te6 -0.00021 0.00014 0.00002
Te7 -0.00433 -0.00459 0.00248
Te8 0.00021 -0.00143 -0.00084
Te9 -0.00044 -0.00104 -0.00063
Te10 0.00034 -0.00058 -0.00031
Te11 -0.00053 -0.00179 -0.00016
Te12 0.00052 -0.00001 -0.00085
Te13 -0.00056 -0.00040 0.00002
Te14 -0.00088 0.00115 -0.00041
Te15 0.00042 0.00044 -0.00019
Te16 -0.00001 -0.00003 -0.00025
Ce1 -0.01461 -0.01644 0.00136
Ce2 0.00249 -0.01390 -0.00128
Ce3 -0.00071 -0.00004 -0.00095
Ce4 0.00119 0.00217 -0.00515
Ce5 -0.00001 0.00192 -0.00102
Ce6 0.00006 0.00252 -0.00393
Ce7 0.00644 -0.02016 0.00375
Ce8 -0.00065 -0.00111 0.00150

F23 moved by 0.00000 -0.00591 0.01379; energy -223980.456351
F1 -0.00030 -0.00099 0.00177
F2 -0.00046 0.00510 -0.01149
F3 -0.00033 -0.00063 0.00092
F4 0.00367 0.00110 -0.00288
F5 -0.01071 -0.01574 0.00182
F6 0.01097 0.00734 0.01275
F7 -0.00158 -0.00235 0.00355
F8 -0.00314 0.00146 -0.00249
F9 -0.00107 -0.00298 0.00238
F10 0.00238 -0.00207 -0.00058
F11 -0.00022 -0.00097 0.00071
F12 0.00086 -0.00102 0.00241
F13 0.00090 0.00218 -0.00517
F14 0.00062 0.00044 0.00132
F15 -0.00231 0.00101 0.00067
F16 0.00040 0.00123 0.00699
F17 0.00028 -0.00038 0.00131
F18 0.00019 -0.00113 0.00132
F19 0.00005 -0.00104 0.00130
F20 0.00092 -0.00059 0.00153
F21 0.00276 -0.00114 0.00547
F22 0.00005 -0.00022 0.00231
F23 -0.00148 0.03060 -0.05654
F24 -0.00100 -0.00483 0.00142
Zn1 0.00081 0.00102 0.00085
Zn2 -0.00093 -0.00197 -0.00036
Zn3 -0.00045 0.00106 -0.00085
Zn4 -0.00010 -0.00100 0.00236
Zn5 -0.00020 0.00013 0.00059
Zn6 -0.00040 0.00166 0.00095
Zn7 -0.00006 -0.00039 -0.00049
Zn8 0.00003 -0.00002 -0.00029
Zn9 0.00011 0.00033 -0.00182
Zn10 0.00050 -0.00047 0.00009
Zn11 0.00009 0.00069 -0.00060
Zn12 -0.00006 -0.00029 -0.00027
Te1 0.00007 0.00001 -0.00038
Te2 0.00011 -0.00024 -0.00019
Te3 0.00014 -0.00020 0.00085
Te4 0.00012 0.00036 0.00093
Te5 0.00056 -0.00001 0.00167
Te6 -0.00018 0.00002 0.00035
Te7 -0.00338 -0.00453 0.00067
Te8 -0.00010 0.00009 -0.00051
Te9 -0.00038 -0.00065 -0.00022
Te10 0.00037 -0.00008 0.00000
Te11 -0.00045 -0.00141 -0.00040
Te12 0.00071 0.00008 -0.00087
Te13 -0.00038 -0.00012 -0.00026
Te14 0.00149 0.00199 0.00360
Te15 0.00005 0.00089 -0.00040
Te16 0.00026 0.00026 0.00035
Ce1 0.00072 -0.00822 0.01876
Ce2 -0.00032 -0.00767 0.01210
Ce3 -0.00068 0.00238 -0.00591
Ce4 0.00153 0.00393 -0.00442
Ce5 0.00003 0.00245 -0.00320
Ce6 0.00001 0.00348 -0.00554
Ce7 0.00142 -0.01020 0.01599
Ce8 -0.00253 0.00230 -0.00393

F23 moved by 0.00000 0.00591 -0.01379; energy -223980.456360
F1 -0.00027 -0.00001 -0.00114
F2 0.00023 -0.00510 0.01137
F3 0.00000 -0.00047 -0.00197
F4 -0.00581 -0.00094 0.00341
F5 0.01098 0.01664 -0.00321
F6 -0.00844 -0.00644 -0.01424
F7 0.00019 0.00078 -0.00278
F8 0.00500 -0.00182 0.00203
F9 0.00212 0.00186 -0.00330
F10 -0.00289 0.00073 -0.00014
F11 0.00034 0.00088 -0.00106
F12 -0.00043 0.00192 -0.00290
F13 -0.00086 -0.00264 0.00590
F14 0.00015 0.00063 -0.00164
F15 0.00332 -0.00128 -0.00033
F16 -0.00079 -0.00109 -0.00702
F17 0.00027 0.00041 -0.00098
F18 -0.00012 0.00085 -0.00064
F19 0.00010 0.00084 -0.00209
F20 0.00087 0.00039 -0.00138
F21 -0.00226 0.00135 -0.00419
F22 0.00011 0.00070 -0.00157
F23 0.00251 -0.03224 0.05525
F24 0.00102 0.00550 -0.00086
Zn1 -0.00174 -0.00095 -0.00080
Zn2 0.00074 0.00131 0.00006
Zn3 0.00014 -0.00050 0.00079
Zn4 -0.00022 0.00094 -0.00272
Zn5 0.00005 -0.00056 -0.00117
Zn6 -0.00090 -0.00193 -0.00132
Zn7 0.00019 0.00017 0.00066
Zn8 0.00004 -0.00017 0.00124
Zn9 -0.00058 -0.00020 0.00208
Zn10 -0.00029 -0.00012 0.00058
Zn11 0.00016 -0.00009 0.00020
Zn12 -0.00005 0.00005 -0.00004
Te1 0.00025 0.00115 0.00006
Te2 0.00009 0.00014 0.00070
Te3 0.00033 0.00019 0.00017
Te4 0.00018 -0.00076 -0.00047
Te5 -0.00047 0.00014 -0.00038
Te6 -0.00015 0.00059 -0.00032
Te7 0.00367 0.00502 -0.00003
Te8 0.00025 -0.00003 0.00060
Te9 -0.00043 -0.00065 -0.00041
Te10 0.00028 -0.00100 -0.00071
Te11 -0.00029 -0.00019 0.00042
Te12 0.00022 0.00037 -0.00062
Te13 0.00044 0.00126 -0.00041
Te14 -0.00227 -0.00175 -0.00311
Te15 0.00114 0.00026 0.00014
Te16 -0.00031 0.00002 0.00011
Ce1 0.00018 0.00843 -0.01890
Ce2 -0.00278 0.00679 -0.01108
Ce3 -0.00085 -0.00259 0.00597
Ce4 -0.00207 -0.00286 0.00457
Ce5 0.00005 -0.00051 0.00426
Ce6 -0.00013 -0.00313 0.00446
Ce7 -0.00155 0.01078 -0.01859
Ce8 0.00132 -0.00104 0.00751

F24 moved by 0.01500 0.00000 0.00000; energy -223980.456569
F1 -0.00163 -0.00060 0.00208
F2 -0.00055 0.00024 -0.00154
F3 0.00001 -0.00067 -0.00045
F4 0.00279 0.00271 -0.00141
F5 0.00299 -0.00376 0.00106
F6 0.00112 0.00028 -0.00106
F7 -0.00011 -0.00790 -0.00474
F8 0.00106 -0.00013 -0.00042
F9 0.00059 -0.00041 -0.00050
F10 -0.00032 -0.00044 -0.00035
F11 0.00254 -0.00012 -0.00500
F12 0.00012 0.00058 -0.00026
F13 0.00029 0.00023 0.00005
F14 0.00029 0.00031 -0.00008
F15 0.00096 0.00036 0.00019
F16 -0.00021 -0.00011 -0.00005
F17 -0.00001 -0.00098 0.00047
F18 0.00352 -0.00039 0.00345
F19 0.00002 0.00008 -0.00012
F20 0.00110 -0.00009 0.00065
F21 0.00430 0.00765 0.00557
F22 0.00068 0.00031 0.00047
F23 -0.00131 0.00072 -0.00110
F24 -0.03516 -0.00919 -0.00318
Zn1 -0.00056 -0.00019 -0.00001
Zn2 -0.00031 -0.00080 -0.00012
Zn3 -0.00005 0.00017 -0.00012
Zn4 0.00000 -0.00019 0.00003
Zn5 0.00036 -0.00018 -0.00152
Zn6 0.00856 0.00768 0.00335
Zn7 0.00002 -0.00029 0.00003
Zn8 -0.00001 -0.00014 0.00022
Zn9 -0.00017 0.00004 -0.00009
Zn10 0.00007 -0.00041 0.00012
Zn11 0.00014 -0.00048 0.00099
Zn12 0.00009 0.00015 0.00024
Te1 0.00023 0.00079 -0.00006
Te2 -0.00026 0.00025 -0.00012
Te3 0.00042 0.00021 0.00054
Te4 0.00017 -0.00011 0.00028
Te5 0.00006 0.00008 0.00074
Te6 -0.00020 0.00036 0.00013
Te7 0.00016 0.00037 0.00034
Te8 0.00000 0.00035 -0.00004
Te9 -0.00035 -0.00062 -0.00052
Te10 0.00034 -0.00059 -0.00020
Te11 0.00485 0.00302 0.00173
Te12 0.00030 0.00022 -0.00049
Te13 -0.00003 0.00077 -0.00015
Te14 -0.00032 0.00061 0.00056
Te15 0.00059 0.00063 -0.00008
Te16 0.00002 0.00011 0.00026
Ce1 -0.00118 -0.00019 0.00034
Ce2 -0.00102 -0.00120 0.00064
Ce3 -0.00087 0.00038 -0.00075
Ce4 -0.01260 0.00158 0.00088
Ce5 -0.00126 0.00140 -0.00011
Ce6 0.01058 0.00118 -0.00490
Ce7 0.00968 -0.00411 0.00221
Ce8 -0.00057 0.00054 0.00190

F24 moved by -0.01500 0.00000 0.00000; energy -223980.456569
F1 0.00111 -0.00042 -0.00135
F2 0.00022 -0.00012 0.00126
F3 -0.00021 -0.00039 -0.00060
F4 -0.00484 -0.00264 0.00189
F5 -0.00292 0.00420 -0.00248
F6 0.00120 0.00047 -0.00068
F7 -0.00137 0.00628 0.00545
F8 0.00086 -0.00019 -0.00001
F9 0.00046 -0.00057 -0.00056
F10 -0.00019 -0.00104 -0.00033
F11 -0.00229 0.00001 0.00460
F12 0.00026 0.00044 -0.00032
F13 -0.00020 -0.00074 0.00065
F14 0.00044 0.00076 -0.00025
F15 0.00004 -0.00069 0.00009
F16 -0.00018 0.00020 0.00004
F17 0.00056 0.00107 -0.00017
F18 -0.00348 0.00018 -0.00272
F19 0.00014 -0.00004 -0.00055
F20 0.00073 -0.00005 -0.00029
F21 -0.00373 -0.00748 -0.00442
F22 -0.00050 0.00010 0.00028
F23 0.00081 -0.00071 0.00046
F24 0.03513 0.00941 0.00348
Zn1 -0.00041 0.00030 0.00006
Zn2 0.00009 0.00016 -0.00015
Zn3 -0.00025 0.00038 0.00005
Zn4 -0.00029 0.00013 -0.00037
Zn5 -0.00052 -0.00025 0.00090
Zn6 -0.00985 -0.00749 -0.00352
Zn7 0.00011 0.00007 0.00013
Zn8 0.00009 -0.00006 0.00072
Zn9 -0.00030 0.00008 0.00035
Zn10 0.00014 -0.00018 0.00054
Zn11 0.00008 0.00109 -0.00136
Zn12 -0.00019 -0.00038 -0.00053
Te1 0.00009 0.00037 -0.00025
Te2 0.00045 -0.00040 0.00062
Te3 0.00005 -0.00021 0.00047
Te4 0.00012 -0.00029 0.00018
Te5 0.00004 0.00005 0.00054
Te6 -0.00014 0.00024 -0.00009
Te7 0.00018 0.00020 0.00031
Te8 0.00016 -0.00031 0.00011
Te9 -0.00051 -0.00069 -0.00011
Te10 0.00032 -0.00047 -0.00051
Te11 -0.00548 -0.00455 -0.00165
Te12 0.00062 0.00020 -0.00103
Te13 0.00008 0.00037 -0.00051
Te14 -0.00043 -0.00035 -0.00002
Te15 0.00060 0.00053 -0.00017
Te16 -0.00007 0.00017 0.00020
Ce1 0.00207 0.00062 -0.00060
Ce2 -0.00123 -0.00017 -0.00087
Ce3 -0.00076 -0.00025 0.00075
Ce4 0.01205 -0.00030 -0.00078
Ce5 0.00112 0.00031 0.00074
Ce6 -0.01082 -0.00106 0.00410
Ce7 -0.00881 0.00368 -0.00360
Ce8 -0.00050 0.00046 0.00190

F24 moved by 0.00000 0.01500 -0.00007; energy -223980.456193
F1 -0.00102 -0.00060 0.00204
F2 -0.00024 0.00046 -0.00834
F3 -0.00008 -0.00095 -0.00062
F4 0.00464 0.00021 -0.00155
F5 -0.00684 0.00165 -0.00336
F6 0.00109 0.00028 -0.00252
F7 -0.01050 0.00923 0.01185
F8 0.00119 -0.00006 -0.00185
F9 0.00066 0.00009 -0.00087
F10 -0.00052 0.00118 -0.00089
F11 -0.00020 -0.00269 -0.00042
F12 0.00006 0.00101 -0.00069
F13 0.00392 0.00419 -0.00356
F14 0.00034 0.00003 -0.00030
F15 0.00005 0.00241 0.00094
F16 -0.00023 -0.00024 -0.00100
F17 -0.00018 -0.00286 0.00002
F18 0.00037 -0.00248 0.00058
F19 0.00006 0.00023 -0.00011
F20 0.00171 -0.00003 0.00194
F21 0.00853 0.00673 0.00947
F22 -0.00025 -0.00028 0.00264
F23 -0.00364 0.00411 -0.00412
F24 -0.00996 -0.08583 -0.01979
Zn1 -0.00027 -0.00090 -0.00028
Zn2 -0.00029 -0.00247 -0.00055
Zn3 -0.00087 -0.00149 -0.00034
Zn4 -0.00159 -0.00372 -0.00179
Zn5 0.00040 -0.00032 -0.00152
Zn6 0.00776 0.02000 0.00548
Zn7 0.00013 -0.00087 -0.00004
Zn8 0.00011 -0.00013 -0.00021
Zn9 -0.00012 -0.00001 -0.00088
Zn10 -0.00013 -0.00090 0.00005
Zn11 0.00242 -0.00060 0.00012
Zn12 -0.00065 0.00066 0.00246
Te1 0.00011 0.00158 0.00009
Te2 0.00059 0.01287 0.00006
Te3 0.00086 0.00097 0.00006
Te4 0.00028 0.00064 0.00011
Te5 0.00015 0.00005 0.00114
Te6 -0.00028 0.00093 0.00098
Te7 0.00009 0.00127 0.00088
Te8 -0.00010 0.00106 0.00021
Te9 -0.00045 -0.00059 -0.00076
Te10 0.00030 -0.00085 0.00036
Te11 0.00216 0.00089 0.00100
Te12 0.00077 0.00382 0.00388
Te13 0.00011 0.00080 -0.00016
Te14 -0.00040 0.00457 0.00235
Te15 0.00045 0.00087 -0.00025
Te16 0.00018 0.00018 0.00019
Ce1 0.00049 -0.00354 0.00419
Ce2 -0.00109 -0.00437 0.00568
Ce3 -0.00078 0.00018 -0.00031
Ce4 0.00091 0.00602 -0.00282
Ce5 0.00000 0.00322 -0.00110
Ce6 0.00057 0.01291 -0.00583
Ce7 -0.00020 0.01130 0.00465
Ce8 -0.00063 0.00022 0.00342

F24 moved by 0.00000 -0.01500 0.00007; energy -223980.456184
F1 0.00039 -0.00040 -0.00126
F2 -0.00008 -0.00031 0.00833
F3 -0.00020 -0.00015 -0.00039
F4 -0.00673 0.00002 0.00199
F5 0.00698 -0.00105 0.00187
F6 0.00123 0.00038 0.00081
F7 0.00934 -0.01095 -0.01140
F8 0.00077 -0.00032 0.00149
F9 0.00042 -0.00114 -0.00013
F10 -0.00001 -0.00264 0.00027
F11 0.00022 0.00258 0.00018
F12 0.00035 -0.00009 0.00015
F13 -0.00399 -0.00479 0.00436
F14 0.00040 0.00101 0.00000
F15 0.00094 -0.00270 -0.00069
F16 -0.00015 0.00034 0.00089
F17 0.00071 0.00284 0.00030
F18 -0.00021 0.00222 0.00020
F19 0.00010 -0.00036 -0.00059
F20 0.00016 -0.00014 -0.00161
F21 -0.00816 -0.00653 -0.00842
F22 0.00041 0.00075 -0.00191
F23 0.00329 -0.00422 0.00353
F24 0.00860 0.08641 0.01872
Zn1 -0.00068 0.00101 0.00032
Zn2 0.00009 0.00184 0.00029
Zn3 0.00056 0.00206 0.00028
Zn4 0.00128 0.00367 0.00143
Zn5 -0.00056 -0.00011 0.00095
Zn6 -0.00754 -0.01753 -0.00449
Zn7 0.00001 0.00066 0.00020
Zn8 -0.00004 -0.00007 0.00115
Zn9 -0.00035 0.00014 0.00116
Zn10 0.00034 0.00032 0.00062
Zn11 -0.00217 0.00126 -0.00052
Zn12 0.00054 -0.00085 -0.00273
Te1 0.00021 -0.00042 -0.00040
Te2 -0.00045 -0.01269 0.00037
Te3 -0.00039 -0.00097 0.00096
Te4 0.00002 -0.00105 0.00034
Te5 -0.00006 0.00008 0.00014
Te6 -0.00006 -0.00034 -0.00094
Te7 0.00024 -0.00072 -0.00023
Te8 0.00026 -0.00104 -0.00015
Te9 -0.00039 -0.00072 0.00013
Te10 0.00035 -0.00021 -0.00106
Te11 -0.00289 -0.00250 -0.00095
Te12 0.00016 -0.00336 -0.00529
Te13 -0.00006 0.00032 -0.00051
Te14 -0.00036 -0.00431 -0.00184
Te15 0.00074 0.00027 -0.00001
Te16 -0.00023 0.00008 0.00026
Ce1 0.00038 0.00393 -0.00442
Ce2 -0.00125 0.00333 -0.00585
Ce3 -0.00078 -0.00026 0.00040
Ce4 -0.00143 -0.00505 0.00308
Ce5 0.00001 -0.00129 0.00187
Ce6 -0.00071 -0.01279 0.00439
Ce7 0.00094 -0.01445 -0.00568
Ce8 -0.00053 0.00100 0.00005

F24 moved by 0.00000 -0.00591 0.01379; energy -223980.456392
F1 -0.00472 -0.00069 0.00720
F2 -0.00011 -0.00218 0.00555
F3 0.00021 -0.00140 0.00076
F4 -0.00587 -0.00102 -0.00051
F5 0.00638 -0.00249 -0.00109
F6 0.00141 -0.00005 0.00047
F7 -0.00299 0.00615 -0.00633
F8 0.00069 -0.00058 0.00115
F9 0.00056 -0.00091 0.00070
F10 -0.00018 -0.00163 0.00034
F11 -0.00829 -0.00020 0.00193
F12 0.00020 0.00011 0.00097
F13 -0.00249 -0.00287 0.00252
F14 0.00003 -0.00030 0.00111
F15 0.00064 -0.00041 -0.00142
F16 -0.00020 -0.00074 0.00174
F17 -0.00038 -0.00433 0.00264
F18 0.00625 0.00007 0.00057
F19 0.00004 -0.00019 0.00156
F20 0.00573 -0.00045 0.00714
F21 0.00243 0.00599 -0.00604
F22 -0.00017 0.00160 -0.00065
F23 0.00195 -0.00264 0.00191
F24 0.00067 0.01703 -0.05672
Zn1 -0.00043 0.00028 0.00042
Zn2 -0.00001 0.00021 0.00018
Zn3 -0.00098 -0.00134 -0.00064
Zn4 0.00098 0.00218 0.00114
Zn5 -0.00029 -0.00041 0.00001
Zn6 -0.00189 -0.00667 0.00567
Zn7 0.00007 0.00034 -0.00066
Zn8 -0.00004 -0.00029 -0.00007
Zn9 -0.00014 -0.00007 0.00084
Zn10 0.00029 -0.00031 -0.00055
Zn11 -0.00112 -0.00006 0.00108
Zn12 0.00049 0.00205 -0.00057
Te1 -0.00049 0.00061 -0.00144
Te2 -0.00002 -0.00769 -0.00130
Te3 0.00076 0.00046 0.00036
Te4 0.00014 -0.00093 0.00031
Te5 -0.00007 0.00002 0.00077
Te6 -0.00027 0.00106 0.00089
Te7 0.00013 0.00003 -0.00020
Te8 0.00015 -0.00041 -0.00040
Te9 -0.00042 -0.00117 -0.00040
Te10 0.00041 -0.00065 0.00006
Te11 0.00028 0.00002 -0.00129
Te12 0.00096 0.00389 0.00329
Te13 0.00015 0.00067 -0.00036
Te14 -0.00038 -0.00287 -0.00182
Te15 0.00050 0.00059 0.00005
Te16 0.00019 -0.00013 0.00012
Ce1 0.00019 0.00300 -0.00195
Ce2 -0.00122 0.00296 -0.00534
Ce3 -0.00084 0.00217 -0.00657
Ce4 -0.00018 -0.00402 0.01099
Ce5 0.00017 0.00181 -0.00336
Ce6 0.00035 0.00055 0.02621
Ce7 0.00139 -0.00583 0.01075
Ce8 -0.00061 0.00209 -0.00174

F24 moved by 0.00000 0.00591 -0.01379; energy -223980.456380
F1 0.00427 -0.00030 -0.00674
F2 -0.00023 0.00223 -0.00557
F3 -0.00052 0.00033 -0.00184
F4 0.00382 0.00126 0.00094
F5 -0.00623 0.00306 -0.00041
F6 0.00088 0.00072 -0.00218
F7 0.00157 -0.00769 0.00726
F8 0.00128 0.00018 -0.00151
F9 0.00051 -0.00019 -0.00168
F10 -0.00034 0.00022 -0.00103
F11 0.00861 0.00006 -0.00229
F12 0.00021 0.00080 -0.00152
F13 0.00257 0.00239 -0.00181
F14 0.00075 0.00139 -0.00148
F15 0.00035 0.00010 0.00170
F16 -0.00021 0.00086 -0.00187
F17 0.00094 0.00445 -0.00235
F18 -0.00629 -0.00036 0.00015
F19 0.00010 0.00004 -0.00235
F20 -0.00404 0.00028 -0.00714
F21 -0.00192 -0.00578 0.00748
F22 0.00034 -0.00118 0.00141
F23 -0.00237 0.00262 -0.00256
F24 -0.00052 -0.01488 0.05967
Zn1 -0.00051 -0.00018 -0.00036
Zn2 -0.00020 -0.00084 -0.00045
Zn3 0.00068 0.00192 0.00058
Zn4 -0.00128 -0.00221 -0.00148
Zn5 0.00013 -0.00002 -0.00056
Zn6 0.00065 0.00657 -0.00594
Zn7 0.00007 -0.00055 0.00083
Zn8 0.00011 0.00010 0.00102
Zn9 -0.00033 0.00021 -0.00058
Zn10 -0.00008 -0.00027 0.00122
Zn11 0.00135 0.00071 -0.00149
Zn12 -0.00060 -0.00232 0.00024
Te1 0.00081 0.00054 0.00111
Te2 0.00020 0.00760 0.00184
Te3 -0.00030 -0.00049 0.00066
Te4 0.00015 0.00052 0.00016
Te5 0.00016 0.00011 0.00051
Te6 -0.00006 -0.00048 -0.00086
Te7 0.00021 0.00053 0.00084
Te8 0.00001 0.00043 0.00047
Te9 -0.00040 -0.00014 -0.00023
Te10 0.00024 -0.00041 -0.00078
Te11 -0.00107 -0.00167 0.00130
Te12 -0.00003 -0.00347 -0.00481
Te13 -0.00009 0.00045 -0.00032
Te14 -0.00036 0.00310 0.00233
Te15 0.00068 0.00056 -0.00032
Te16 -0.00024 0.00040 0.00033
Ce1 0.00059 -0.00276 0.00180
Ce2 -0.00106 -0.00387 0.00507
Ce3 -0.00068 -0.00245 0.00677
Ce4 -0.00034 0.00516 -0.01098
Ce5 -0.00012 0.00008 0.00443
Ce6 -0.00067 -0.00071 -0.02994
Ce7 -0.00058 0.00404 -0.01212
Ce8 -0.00058 -0.00083 0.00543

Zn1 moved by 0.01500 0.00000 0.00000; energy -223980.456069
F1 -0.00055 -0.00051 0.00035
F2 -0.00013 -0.00079 0.00050
F3 0.00056 -0.00063 -0.00034
F4 -0.00026 0.00025 -0.00001
F5 -0.00073 0.00042 -0.00097
F6 -0.00069 0.00112 -0.00066
F7 -0.00100 -0.00087 0.00043
F8 0.00298 0.00065 0.00012
F9 0.00205 -0.00133 -0.00194
F10 0.00762 -0.00627 -0.00319
F11 -0.00020 -0.00007 -0.00012
F12 -0.00171 0.00020 -0.00127
F13 0.00183 -0.00170 0.00079
F14 -0.00033 0.00042 0.00005
F15 0.00066 0.00041 -0.00021
F16 -0.00021 -0.00010 -0.00127
F17 0.00020 0.00029 0.00056
F18 0.00030 -0.00008 0.00042
F19 0.00017 -0.00008 0.00031
F20 0.00118 -0.00012 0.00005
F21 0.00058 0.00002 0.00072
F22 0.00005 0.00016 0.00044
F23 -0.00238 -0.00157 0.00031
F24 -0.00007 0.00055 0.00045
Zn1 -0.10221 -0.01330 0.00552
Zn2 -0.00270 -0.00240 0.00042
Zn3 0.00421 -0.00439 0.00407
Zn4 0.00318 -0.00065 -0.00750
Zn5 0.00010 0.00164 0.00095
Zn6 0.00014 -0.00044 -0.00023
Zn7 -0.00019 -0.00007 0.00030
Zn8 -0.00325 0.00068 -0.00099
Zn9 -0.00042 0.00007 -0.00065
Zn10 0.00027 -0.00026 0.00042
Zn11 -0.00178 0.00237 -0.00004
Zn12 0.00072 0.00009 -0.00074
Te1 0.00028 0.00093 0.00029
Te2 -0.00014 0.00064 0.00140
Te3 0.00061 -0.00154 0.00084
Te4 0.00001 -0.00021 0.00038
Te5 0.00038 0.00104 -0.00041
Te6 -0.00024 0.00072 -0.00049
Te7 0.06498 0.01179 -0.00331
Te8 0.01250 -0.00042 0.02261
Te9 -0.00047 -0.00156 -0.00122
Te10 0.00035 -0.00037 -0.00079
Te11 -0.00050 -0.00148 -0.00036
Te12 0.00029 0.00025 -0.00124
Te13 0.01472 0.01689 -0.01834
Te14 -0.00030 0.00006 0.00150
Te15 0.00152 0.00002 0.00040
Te16 -0.00021 -0.00043 0.00061
Ce1 0.00020 -0.00586 0.00349
Ce2 -0.00078 0.00561 0.00288
Ce3 -0.00045 -0.00003 0.00125
Ce4 -0.00030 0.00051 0.00030
Ce5 -0.00011 0.00129 -0.00012
Ce6 0.00002 -0.00032 -0.00090
Ce7 0.00055 0.00059 -0.00155
Ce8 -0.00098 -0.00179 -0.00423

Zn1 moved by -0.01500 0.00000 0.00000; energy -223980.456108
F1 0.00001 -0.00050 0.00035
F2 -0.00019 0.00092 -0.00076
F3 -0.00080 -0.00047 -0.00069
F4 -0.00176 -0.00009 0.00045
F5 0.00076 0.00014 -0.00053
F6 0.00299 -0.00043 -0.00110
F7 -0.00042 -0.00069 0.00033
F8 -0.00099 -0.00099 -0.00052
F9 -0.00096 0.00033 0.00088
F10 -0.00814 0.00515 0.00268
F11 0.00037 -0.00005 -0.00014
F12 0.00212 0.00074 0.00067
F13 -0.00176 0.00120 -0.00013
F14 0.00106 0.00062 -0.00036
F15 0.00034 -0.00073 0.00049
F16 -0.00014 0.00018 0.00110
F17 0.00035 -0.00022 -0.00029
F18 -0.00026 -0.00017 0.00036
F19 -0.00001 0.00003 -0.00100
F20 0.00062 -0.00004 0.00020
F21 -0.00001 0.00026 0.00054
F22 0.00013 0.00023 0.00034
F23 0.00192 0.00157 -0.00106
F24 0.00008 0.00013 0.00016
Zn1 0.09633 0.01272 -0.00499
Zn2 0.00248 0.00178 -0.00068
Zn3 -0.00450 0.00493 -0.00412
Zn4 -0.00341 0.00061 0.00712
Zn5 -0.00026 -0.00207 -0.00154
Zn6 -0.00144 0.00015 -0.00015
Zn7 0.00032 -0.00015 -0.00014
Zn8 0.00333 -0.00089 0.00195
Zn9 -0.00004 0.00007 0.00092
Zn10 -0.00007 -0.00033 0.00025
Zn11 0.00202 -0.00175 -0.00034
Zn12 -0.00082 -0.00033 0.00045
Te1 0.00003 0.00023 -0.00060
Te2 0.00033 -0.00074 -0.00089
Te3 -0.00015 0.00155 0.00017
Te4 0.00029 -0.00019 0.00008
Te5 -0.00029 -0.00091 0.00169
Te6 -0.00010 -0.00012 0.00052
Te7 -0.06004 -0.01059 0.00355
Te8 -0.01234 0.00046 -0.02308
Te9 -0.00038 0.00025 0.00059
Te10 0.00031 -0.00069 0.00009
Te11 -0.00025 -0.00012 0.00039
Te12 0.00064 0.00020 -0.00024
Te13 -0.01452 -0.01607 0.01799
Te14 -0.00045 0.00020 -0.00097
Te15 -0.00033 0.00113 -0.00066
Te16 0.00017 0.00070 -0.00015
Ce1 0.00069 0.00624 -0.00372
Ce2 -0.00161 -0.00674 -0.00269
Ce3 -0.00115 0.00002 -0.00102
Ce4 -0.00027 0.00071 -0.00022
Ce5 0.00003 0.00064 0.00080
Ce6 -0.00015 0.00039 -0.00027
Ce7 0.00036 -0.00126 0.00015
Ce8 -0.00012 0.00286 0.00777

Zn1 moved by 0.00000 0.01500 -0.00007; energy -223980.456314
F1 -0.00020 0.00007 0.00002
F2 -0.00050 -0.00158 0.00006
F3 -0.00099 -0.00065 -0.00253
F4 -0.00196 -0.00206 0.00205
F5 0.00113 -0.00172 0.00092
F6 0.00374 -0.00298 -0.00224
F7 -0.00079 -0.00092 0.00104
F8 -0.00116 -0.00384 -0.00175
F9 -0.00266 -0.00039 -0.00359
F10 -0.00775 0.01651 0.00586
F11 0.00002 -0.00031 -0.00051
F12 0.00252 0.00133 -0.00177
F13 -0.00342 -0.00215 0.00255
F14 0.00131 0.00039 -0.00199
F15 0.00021 0.00059 0.00286
F16 -0.00033 -0.00074 -0.00111
F17 0.00019 -0.00039 -0.00039
F18 0.00008 -0.00028 0.00015
F19 0.00018 0.00246 -0.00228
F20 0.00084 0.00062 -0.00016
F21 0.00038 0.00006 0.00134
F22 0.00001 0.00080 0.00054
F23 0.00242 0.00026 0.00090
F24 -0.00024 -0.00066 0.00014
Zn1 -0.01230 -0.06942 0.01697
Zn2 -0.00106 -0.00139 -0.00219
Zn3 0.00296 -0.00240 0.00339
Zn4 -0.00064 0.00127 -0.00129
Zn5 0.00050 0.00419 0.00036
Zn6 -0.00020 -0.00005 0.00064
Zn7 0.00013 0.00039 0.00005
Zn8 -0.00364 0.00233 -0.00104
Zn9 -0.00017 0.00103 -0.00080
Zn10 -0.00004 0.00045 0.00010
Zn11 0.00102 -0.00123 0.00135
Zn12 -0.00027 0.00049 -0.00026
Te1 0.00014 0.00097 -0.00054
Te2 0.00033 0.00047 0.00041
Te3 0.00079 -0.00042 0.00015
Te4 0.00013 -0.00057 0.00057
Te5 0.00006 -0.00001 0.00079
Te6 -0.00139 0.00005 0.00112
Te7 0.01072 0.00672 0.00035
Te8 -0.00174 0.00286 -0.00268
Te9 -0.00041 -0.00013 0.00052
Te10 0.00058 -0.00143 -0.00028
Te11 -0.00048 -0.00125 -0.00137
Te12 -0.00043 0.00010 -0.00069
Te13 0.01589 0.02286 -0.02591
Te14 -0.00080 0.00027 0.00099
Te15 0.00028 0.00041 0.00018
Te16 0.00064 -0.00042 0.00008
Ce1 -0.00291 0.01942 -0.01336
Ce2 0.00180 0.00168 0.00048
Ce3 -0.00029 -0.00144 0.00361
Ce4 -0.00041 0.00226 -0.00168
Ce5 -0.00006 -0.00021 0.00237
Ce6 -0.00006 0.00001 -0.00049
Ce7 0.00112 0.00184 -0.00409
Ce8 -0.00288 0.00590 0.02210

Zn1 moved by 0.00000 -0.01500 0.00007; energy -223980.456322
F1 -0.00033 -0.00108 0.00065
F2 0.00016 0.00172 -0.00025
F3 0.00072 -0.00044 0.00146
F4 -0.00005 0.00222 -0.00159
F5 -0.00108 0.00226 -0.00239
F6 -0.00141 0.00368 0.00051
F7 -0.00061 -0.00066 -0.00026
F8 0.00308 0.00346 0.00133
F9 0.00369 -0.00062 0.00253
F10 0.00594 -0.01527 -0.00543
F11 0.00013 0.00020 0.00022
F12 -0.00210 -0.00036 0.00119
F13 0.00346 0.00164 -0.00181
F14 -0.00054 0.00066 0.00164
F15 0.00078 -0.00089 -0.00255
F16 -0.00006 0.00082 0.00104
F17 0.00036 0.00047 0.00069
F18 -0.00002 0.00003 0.00063
F19 -0.00002 -0.00252 0.00154
F20 0.00095 -0.00077 0.00042
F21 0.00019 0.00021 -0.00006
F22 0.00016 -0.00036 0.00023
F23 -0.00287 -0.00028 -0.00150
F24 0.00025 0.00129 0.00046
Zn1 0.01370 0.06781 -0.01964
Zn2 0.00084 0.00072 0.00191
Zn3 -0.00326 0.00295 -0.00345
Zn4 0.00037 -0.00131 0.00095
Zn5 -0.00068 -0.00465 -0.00090
Zn6 -0.00111 -0.00022 -0.00101
Zn7 0.00001 -0.00061 0.00011
Zn8 0.00367 -0.00252 0.00197
Zn9 -0.00030 -0.00089 0.00106
Zn10 0.00024 -0.00103 0.00057
Zn11 -0.00077 0.00186 -0.00175
Zn12 0.00016 -0.00072 -0.00004
Te1 0.00017 0.00018 0.00022
Te2 -0.00013 -0.00058 0.00009
Te3 -0.00030 0.00039 0.00085
Te4 0.00017 0.00017 -0.00011
Te5 0.00003 0.00013 0.00050
Te6 0.00106 0.00055 -0.00109
Te7 -0.01075 -0.00638 0.00028
Te8 0.00205 -0.00286 0.00306
Te9 -0.00043 -0.00119 -0.00115
Te10 0.00008 0.00036 -0.00043
Te11 -0.00026 -0.00036 0.00140
Te12 0.00136 0.00034 -0.00080
Te13 -0.01659 -0.02255 0.02653
Te14 0.00005 0.00000 -0.00045
Te15 0.00090 0.00074 -0.00043
Te16 -0.00068 0.00068 0.00038
Ce1 0.00367 -0.01884 0.01303
Ce2 -0.00405 -0.00289 -0.00069
Ce3 -0.00130 0.00141 -0.00353
Ce4 -0.00015 -0.00105 0.00175
Ce5 0.00001 0.00205 -0.00162
Ce6 -0.00012 0.00012 -0.00060
Ce7 -0.00021 -0.00243 0.00253
Ce8 0.00173 -0.00472 -0.01818

Zn1 moved by 0.00000 -0.00591 0.01379; energy -223980.456097
F1 -0.00034 -0.00070 -0.00020
F2 0.00009 0.00109 0.00093
F3 0.00007 -0.00076 -0.00108
F4 -0.00091 0.00059 0.00022
F5 -0.00015 0.00063 -0.00071
F6 0.00095 0.00066 -0.00003
F7 -0.00064 -0.00041 0.00012
F8 0.00113 0.00011 0.00080
F9 -0.00035 -0.00172 -0.00056
F10 0.00061 -0.00490 0.00625
F11 0.00020 -0.00001 -0.00010
F12 0.00050 0.00012 0.00027
F13 0.00116 0.00090 0.00085
F14 0.00021 0.00032 -0.00077
F15 0.00026 0.00193 -0.00035
F16 -0.00029 0.00012 0.00023
F17 0.00014 -0.00033 -0.00064
F18 -0.00010 -0.00023 0.00027
F19 0.00024 -0.00120 -0.00196
F20 0.00095 -0.00031 -0.00047
F21 0.00024 0.00058 0.00031
F22 0.00010 0.00011 -0.00009
F23 -0.00105 0.00030 0.00019
F24 0.00007 0.00044 0.00065
Zn1 0.01115 0.04483 -0.08772
Zn2 -0.00147 -0.00306 0.00412
Zn3 -0.00510 0.00419 -0.00304
Zn4 0.00587 -0.00114 -0.00321
Zn5 0.00091 -0.00651 -0.00421
Zn6 -0.00068 0.00052 -0.00201
Zn7 -0.00018 -0.00041 0.00113
Zn8 0.00328 -0.00160 0.00365
Zn9 -0.00033 -0.00057 0.00192
Zn10 -0.00031 -0.00091 0.00139
Zn11 -0.00140 0.00628 0.00147
Zn12 0.00058 -0.00045 0.00109
Te1 0.00095 0.00160 0.00040
Te2 -0.00073 -0.00128 0.00012
Te3 -0.00070 0.00151 0.00011
Te4 0.00027 0.00024 -0.00059
Te5 -0.00004 0.00092 -0.00118
Te6 0.00136 0.00069 -0.00173
Te7 -0.00814 -0.00233 0.00523
Te8 0.01739 -0.00312 0.04049
Te9 -0.00052 -0.00199 -0.00245
Te10 0.00015 -0.00046 -0.00088
Te11 -0.00057 -0.00124 0.00198
Te12 0.00119 0.00104 -0.00073
Te13 -0.02358 -0.03236 0.04135
Te14 -0.00143 0.00099 -0.00091
Te15 0.00161 -0.00011 0.00064
Te16 -0.00106 0.00002 -0.00033
Ce1 0.00181 -0.00536 -0.00253
Ce2 -0.00113 -0.00159 -0.00273
Ce3 -0.00034 0.00087 0.00138
Ce4 -0.00016 -0.00089 0.00094
Ce5 -0.00004 0.00215 0.00236
Ce6 -0.00018 0.00039 0.00051
Ce7 0.00012 -0.00208 -0.00134
Ce8 -0.00168 0.00390 0.00124

Zn1 moved by 0.00000 0.00591 -0.01379; energy -223980.456100
F1 -0.00017 -0.00033 0.00089
F2 -0.00041 -0.00091 -0.00111
F3 -0.00029 -0.00032 0.00006
F4 -0.00110 -0.00040 0.00020
F5 0.00019 -0.00006 -0.00080
F6 0.00138 0.00009 -0.00168
F7 -0.00077 -0.00118 0.00065
F8 0.00080 -0.00042 -0.00121
F9 0.00141 0.00072 -0.00046
F10 -0.00102 0.00319 -0.00698
F11 -0.00005 -0.00008 -0.00021
F12 -0.00010 0.00085 -0.00084
F13 -0.00108 -0.00140 -0.00012
F14 0.00053 0.00073 0.00047
F15 0.00072 -0.00222 0.00061
F16 -0.00009 -0.00005 -0.00025
F17 0.00041 0.00042 0.00095
F18 0.00019 0.00000 0.00050
F19 -0.00008 0.00115 0.00126
F20 0.00084 0.00015 0.00075
F21 0.00032 -0.00033 0.00095
F22 0.00005 0.00031 0.00080
F23 0.00056 -0.00031 -0.00079
F24 -0.00006 0.00019 -0.00005
Zn1 -0.00875 -0.04210 0.08816
Zn2 0.00124 0.00242 -0.00445
Zn3 0.00478 -0.00366 0.00299
Zn4 -0.00617 0.00109 0.00283
Zn5 -0.00106 0.00603 0.00364
Zn6 -0.00061 -0.00079 0.00165
Zn7 0.00031 0.00019 -0.00097
Zn8 -0.00325 0.00140 -0.00270
Zn9 -0.00014 0.00071 -0.00167
Zn10 0.00053 0.00033 -0.00071
Zn11 0.00165 -0.00569 -0.00188
Zn12 -0.00069 0.00021 -0.00139
Te1 -0.00063 -0.00043 -0.00072
Te2 0.00092 0.00119 0.00039
Te3 0.00118 -0.00153 0.00091
Te4 0.00003 -0.00064 0.00106
Te5 0.00013 -0.00078 0.00246
Te6 -0.00170 -0.00009 0.00177
Te7 0.00801 0.00283 -0.00444
Te8 -0.01863 0.00308 -0.04275
Te9 -0.00033 0.00068 0.00182
Te10 0.00051 -0.00060 0.00017
Te11 -0.00017 -0.00034 -0.00195
Te12 -0.00025 -0.00060 -0.00075
Te13 0.02211 0.03135 -0.04006
Te14 0.00066 -0.00074 0.00146
Te15 -0.00042 0.00125 -0.00088
Te16 0.00102 0.00025 0.00078
Ce1 -0.00094 0.00573 0.00241
Ce2 -0.00116 0.00024 0.00248
Ce3 -0.00129 -0.00077 -0.00139
Ce4 -0.00036 0.00197 -0.00062
Ce5 -0.00004 -0.00039 -0.00168
Ce6 0.00000 -0.00022 -0.00158
Ce7 0.00077 0.00151 -0.00027
Ce8 0.00058 -0.00284 0.00234

Zn2 moved by 0.01500 0.00000 0.00000; energy -223980.455996
F1 -0.00051 -0.00057 0.00048
F2 -0.00019 -0.00003 -0.00130
F3 0.00010 -0.00054 -0.00047
F4 0.00121 0.00100 0.00071
F5 -0.00191 0.00081 -0.00050
F6 0.00034 0.00020 -0.00046
F7 -0.00262 -0.00232 0.00049
F8 0.00180 -0.00033 0.00011
F9 0.00081 -0.00061 -0.00063
F10 -0.00004 -0.00068 0.00039
F11 -0.00071 0.00006 -0.00037
F12 -0.00004 0.00043 -0.00034
F13 0.00189 -0.00105 -0.00140
F14 0.00014 0.00049 -0.00012
F15 0.00944 -0.00747 -0.00166
F16 -0.00019 0.00020 0.00001
F17 0.00020 0.00023 0.00039
F18 0.00079 0.00001 0.00021
F19 0.00008 -0.00010 -0.00027
F20 0.00114 -0.00010 0.00023
F21 0.00189 -0.00137 0.00074
F22 0.00008 0.00055 -0.00045
F23 -0.00232 0.00000 -0.00130
F24 -0.00020 0.00014 0.00032
Zn1 -0.00306 -0.00091 -0.00185
Zn2 -0.11233 -0.01665 0.00639
Zn3 0.00048 -0.00019 0.00032
Zn4 0.00416 -0.00522 0.00468
Zn5 0.00001 0.00002 -0.00058
Zn6 0.00040 -0.00027 0.00066
Zn7 -0.00206 0.00208 0.00005
Zn8 -0.00005 0.00018 0.00018
Zn9 -0.00070 0.00027 -0.00825
Zn10 0.00068 -0.00034 0.00006
Zn11 -0.00189 0.00191 0.00147
Zn12 0.00074 -0.00056 -0.00030
Te1 0.00020 0.00055 -0.00006
Te2 0.00003 0.00131 -0.00024
Te3 0.00009 -0.00008 0.00060
Te4 0.00035 0.00077 0.00145
Te5 0.01534 0.00156 0.02616
Te6 -0.00009 0.00082 -0.00073
Te7 0.00041 0.00086 -0.00049
Te8 0.01726 0.01977 -0.01737
Te9 -0.00044 -0.00113 -0.00066
Te10 0.00025 -0.00139 -0.00139
Te11 -0.00049 -0.00189 0.00001
Te12 0.00032 0.00030 -0.00084
Te13 0.00056 -0.00004 0.00082
Te14 0.07033 0.00939 -0.00588
Te15 0.00155 -0.00019 0.00070
Te16 -0.00174 -0.00086 0.00056
Ce1 -0.00044 -0.00126 -0.00786
Ce2 -0.00081 -0.00006 0.00109
Ce3 -0.00075 -0.00033 -0.00009
Ce4 -0.00025 -0.00527 0.00266
Ce5 -0.00007 0.00100 0.00060
Ce6 0.00013 0.00087 -0.00148
Ce7 0.00134 0.00524 0.00356
Ce8 -0.00067 0.00082 0.00125

Zn2 moved by -0.01500 0.00000 0.00000; energy -223980.456024
F1 -0.00004 -0.00044 0.00020
F2 -0.00013 0.00011 0.00111
F3 -0.00035 -0.00055 -0.00058
F4 -0.00320 -0.00083 -0.00025
F5 0.00193 -0.00025 -0.00098
F6 0.00194 0.00046 -0.00132
F7 0.00120 0.00073 0.00028
F8 0.00021 -0.00004 -0.00050
F9 0.00025 -0.00042 -0.00040
F10 -0.00049 -0.00076 -0.00105
F11 0.00086 -0.00019 0.00009
F12 0.00047 0.00050 -0.00024
F13 -0.00185 0.00052 0.00207
F14 0.00060 0.00056 -0.00020
F15 -0.00843 0.00752 0.00212
F16 -0.00017 -0.00012 -0.00017
F17 0.00034 -0.00017 -0.00011
F18 -0.00074 -0.00028 0.00057
F19 0.00008 0.00004 -0.00044
F20 0.00066 -0.00007 0.00001
F21 -0.00131 0.00161 0.00056
F22 0.00010 -0.00013 0.00123
F23 0.00188 -0.00003 0.00058
F24 0.00021 0.00051 0.00028
Zn1 0.00211 0.00103 0.00192
Zn2 0.10709 0.01568 -0.00611
Zn3 -0.00079 0.00075 -0.00038
Zn4 -0.00442 0.00514 -0.00498
Zn5 -0.00017 -0.00046 -0.00001
Zn6 -0.00169 -0.00001 -0.00103
Zn7 0.00219 -0.00231 0.00012
Zn8 0.00012 -0.00037 0.00076
Zn9 0.00026 -0.00012 0.00847
Zn10 -0.00047 -0.00024 0.00061
Zn11 0.00213 -0.00129 -0.00187
Zn12 -0.00084 0.00033 0.00000
Te1 0.00012 0.00062 -0.00026
Te2 0.00016 -0.00141 0.00074
Te3 0.00038 0.00008 0.00042
Te4 -0.00005 -0.00117 -0.00098
Te5 -0.01526 -0.00149 -0.02548
Te6 -0.00027 -0.00021 0.00076
Te7 -0.00009 -0.00029 0.00113
Te8 -0.01713 -0.02024 0.01786
Te9 -0.00041 -0.00019 0.00003
Te10 0.00041 0.00033 0.00068
Te11 -0.00025 0.00029 0.00002
Te12 0.00061 0.00014 -0.00065
Te13 -0.00052 0.00118 -0.00149
Te14 -0.06614 -0.00858 0.00586
Te15 -0.00033 0.00130 -0.00093
Te16 0.00170 0.00115 -0.00007
Ce1 0.00131 0.00159 0.00758
Ce2 -0.00156 -0.00089 -0.00100
Ce3 -0.00084 0.00029 0.00028
Ce4 -0.00031 0.00647 -0.00263
Ce5 0.00002 0.00089 0.00015
Ce6 -0.00025 -0.00067 0.00034
Ce7 -0.00044 -0.00582 -0.00510
Ce8 -0.00045 0.00026 0.00240

Zn2 moved by 0.00000 0.01500 -0.00007; energy -223980.456316
F1 -0.00024 -0.00063 0.00116
F2 -0.00043 -0.00029 -0.00161
F3 -0.00016 -0.00076 -0.00054
F4 -0.00292 -0.00336 -0.00175
F5 0.00225 -0.00256 -0.00239
F6 0.00239 0.00068 -0.00312
F7 0.00141 -0.00110 0.00146
F8 -0.00003 0.00015 -0.00250
F9 0.00044 0.00024 -0.00046
F10 -0.00071 0.00304 -0.00002
F11 0.00079 -0.00173 0.00082
F12 0.00027 0.00109 -0.00037
F13 -0.00287 0.00084 -0.00268
F14 0.00041 0.00023 -0.00027
F15 -0.00767 0.02020 0.00178
F16 -0.00020 0.00000 -0.00055
F17 0.00007 -0.00108 0.00020
F18 -0.00063 -0.00196 0.00156
F19 0.00005 0.00039 -0.00005
F20 0.00093 -0.00021 0.00099
F21 -0.00300 -0.00264 0.00196
F22 0.00021 -0.00124 0.00388
F23 0.00171 0.00144 -0.00139
F24 -0.00049 -0.00190 -0.00005
Zn1 -0.00257 -0.00102 -0.00344
Zn2 -0.01494 -0.06879 0.00444
Zn3 0.00024 0.00105 -0.00013
Zn4 0.00314 -0.00241 0.00314
Zn5 -0.00003 0.00046 0.00004
Zn6 -0.00050 0.00149 -0.00023
Zn7 0.00104 -0.00105 0.00132
Zn8 -0.00055 0.00115 -0.00008
Zn9 -0.00028 0.00043 -0.00073
Zn10 -0.00005 -0.00004 0.00050
Zn11 -0.00014 0.00513 0.00013
Zn12 0.00023 -0.00004 0.00062
Te1 0.00014 0.00071 -0.00002
Te2 -0.00026 -0.00048 -0.00005
Te3 0.00050 -0.00016 0.00039
Te4 0.00023 0.00032 0.00036
Te5 0.00132 0.00278 0.00559
Te6 -0.00058 0.00063 -0.00077
Te7 -0.00101 0.00038 0.00108
Te8 0.01555 0.02576 -0.02131
Te9 -0.00062 -0.00128 -0.00127
Te10 0.00044 -0.00016 0.00044
Te11 -0.00045 -0.00249 -0.00055
Te12 0.00034 0.00003 -0.00081
Te13 0.00036 -0.00097 0.00108
Te14 0.00893 0.00636 -0.00067
Te15 0.00117 -0.00040 0.00135
Te16 -0.00020 0.00012 -0.00322
Ce1 -0.00265 -0.00147 0.02190
Ce2 -0.00071 -0.00281 0.00271
Ce3 -0.00082 -0.00025 -0.00046
Ce4 -0.00322 0.02065 -0.00576
Ce5 -0.00013 0.00335 -0.00207
Ce6 0.00074 0.00359 -0.00314
Ce7 0.00422 0.00160 0.00068
Ce8 -0.00049 -0.00095 0.00290

Zn2 moved by 0.00000 -0.01500 0.00007; energy -223980.456334
F1 -0.00028 -0.00042 -0.00047
F2 0.00011 0.00036 0.00157
F3 -0.00009 -0.00033 -0.00046
F4 0.00092 0.00350 0.00220
F5 -0.00223 0.00308 0.00091
F6 -0.00008 0.00005 0.00146
F7 -0.00280 -0.00053 -0.00065
F8 0.00194 -0.00051 0.00212
F9 0.00060 -0.00129 -0.00049
F10 0.00019 -0.00446 -0.00065
F11 -0.00063 0.00161 -0.00113
F12 0.00015 -0.00014 -0.00014
F13 0.00286 -0.00136 0.00345
F14 0.00035 0.00080 0.00000
F15 0.00727 -0.01787 -0.00030
F16 -0.00020 0.00007 0.00056
F17 0.00048 0.00116 0.00013
F18 0.00074 0.00171 -0.00078
F19 0.00012 -0.00044 -0.00063
F20 0.00089 0.00004 -0.00069
F21 0.00355 0.00282 -0.00061
F22 -0.00004 0.00162 -0.00308
F23 -0.00216 -0.00150 0.00088
F24 0.00048 0.00242 0.00067
Zn1 0.00161 0.00110 0.00347
Zn2 0.01739 0.06664 -0.00755
Zn3 -0.00055 -0.00048 0.00006
Zn4 -0.00342 0.00235 -0.00347
Zn5 -0.00012 -0.00089 -0.00062
Zn6 -0.00078 -0.00173 -0.00013
Zn7 -0.00091 0.00084 -0.00117
Zn8 0.00062 -0.00134 0.00102
Zn9 -0.00017 -0.00030 0.00101
Zn10 0.00026 -0.00054 0.00017
Zn11 0.00036 -0.00455 -0.00050
Zn12 -0.00034 -0.00019 -0.00092
Te1 0.00018 0.00045 -0.00030
Te2 0.00044 0.00037 0.00055
Te3 -0.00003 0.00015 0.00063
Te4 0.00007 -0.00073 0.00010
Te5 -0.00109 -0.00259 -0.00402
Te6 0.00023 -0.00003 0.00080
Te7 0.00137 0.00018 -0.00042
Te8 -0.01637 -0.02668 0.02255
Te9 -0.00024 -0.00004 0.00065
Te10 0.00022 -0.00091 -0.00115
Te11 -0.00028 0.00086 0.00056
Te12 0.00059 0.00040 -0.00068
Te13 -0.00031 0.00210 -0.00175
Te14 -0.01011 -0.00629 0.00122
Te15 0.00004 0.00152 -0.00159
Te16 0.00017 0.00014 0.00369
Ce1 0.00351 0.00172 -0.02201
Ce2 -0.00150 0.00175 -0.00323
Ce3 -0.00079 0.00030 0.00039
Ce4 0.00262 -0.01934 0.00597
Ce5 0.00003 -0.00141 0.00265
Ce6 -0.00093 -0.00331 0.00204
Ce7 -0.00329 -0.00189 -0.00263
Ce8 -0.00064 0.00204 0.00073

Zn2 moved by 0.00000 -0.00591 0.01379; energy -223980.456179
F1 -0.00026 -0.00017 0.00054
F2 -0.00035 -0.00053 -0.00019
F3 -0.00024 -0.00053 -0.00058
F4 -0.00123 -0.00010 0.00083
F5 0.00028 0.00029 -0.00029
F6 0.00112 0.00001 -0.00177
F7 -0.00085 -0.00081 0.00094
F8 0.00109 -0.00054 -0.00119
F9 0.00044 -0.00018 -0.00148
F10 0.00002 -0.00180 -0.00262
F11 0.00004 -0.00006 0.00040
F12 0.00023 0.00067 -0.00103
F13 -0.00139 -0.00180 -0.00050
F14 0.00051 0.00061 -0.00008
F15 0.00041 -0.00311 0.00752
F16 -0.00019 -0.00011 -0.00087
F17 0.00032 0.00021 0.00078
F18 0.00007 0.00017 0.00088
F19 0.00001 0.00041 -0.00067
F20 0.00101 0.00051 0.00033
F21 0.00083 0.00084 0.00150
F22 -0.00007 0.00156 0.00096
F23 0.00045 -0.00059 -0.00006
F24 0.00021 0.00079 0.00059
Zn1 0.00084 -0.00140 0.00488
Zn2 0.01350 0.03280 -0.08081
Zn3 -0.00066 -0.00051 0.00205
Zn4 -0.00563 0.00344 -0.00294
Zn5 0.00001 -0.00072 0.00083
Zn6 -0.00147 -0.00081 0.00074
Zn7 -0.00188 0.00528 0.00116
Zn8 0.00124 -0.00028 0.00259
Zn9 -0.00204 0.00011 -0.00118
Zn10 0.00053 0.00039 0.00179
Zn11 0.00214 -0.00503 -0.00341
Zn12 -0.00014 0.00059 -0.00196
Te1 0.00061 0.00048 -0.00057
Te2 0.00096 0.00072 0.00099
Te3 -0.00042 -0.00035 0.00067
Te4 0.00056 -0.00090 0.00059
Te5 0.02023 0.00305 0.03341
Te6 -0.00095 0.00167 -0.00245
Te7 0.00122 0.00053 -0.00104
Te8 -0.01975 -0.02962 0.03061
Te9 -0.00044 -0.00087 0.00122
Te10 0.00021 -0.00188 -0.00267
Te11 -0.00008 0.00155 -0.00026
Te12 0.00078 0.00045 -0.00166
Te13 -0.00032 0.00195 -0.00234
Te14 -0.01040 -0.00350 0.00584
Te15 0.00331 -0.00339 0.00284
Te16 -0.00141 -0.00269 0.00556
Ce1 -0.00178 0.00574 0.00298
Ce2 -0.00065 0.00035 0.00230
Ce3 -0.00100 -0.00088 0.00049
Ce4 0.00047 -0.00196 -0.00357
Ce5 0.00005 -0.00058 0.00017
Ce6 -0.00043 -0.00134 -0.00182
Ce7 0.00091 0.00068 -0.00308
Ce8 -0.00060 0.00123 0.00412

Zn2 moved by 0.00000 0.00591 -0.01379; energy -223980.456181
F1 -0.00023 -0.00088 0.00016
F2 0.00003 0.00059 0.00004
F3 0.00002 -0.00054 -0.00043
F4 -0.00075 0.00028 -0.00036
F5 -0.00027 0.00026 -0.00118
F6 0.00117 0.00071 0.00008
F7 -0.00056 -0.00079 -0.00017
F8 0.00085 0.00019 0.00080
F9 0.00060 -0.00083 0.00049
F10 -0.00054 0.00034 0.00195
F11 0.00014 -0.00009 -0.00069
F12 0.00017 0.00030 0.00048
F13 0.00142 0.00124 0.00123
F14 0.00024 0.00043 -0.00019
F15 0.00072 0.00255 -0.00734
F16 -0.00019 0.00019 0.00087
F17 0.00023 -0.00012 -0.00046
F18 0.00002 -0.00041 -0.00009
F19 0.00016 -0.00039 0.00000
F20 0.00080 -0.00068 -0.00002
F21 -0.00025 -0.00059 -0.00020
F22 0.00025 -0.00118 -0.00018
F23 -0.00092 0.00056 -0.00053
F24 -0.00021 -0.00017 -0.00001
Zn1 -0.00181 0.00147 -0.00480
Zn2 -0.01071 -0.03086 0.08134
Zn3 0.00036 0.00106 -0.00212
Zn4 0.00532 -0.00351 0.00261
Zn5 -0.00017 0.00029 -0.00142
Zn6 0.00018 0.00054 -0.00110
Zn7 0.00203 -0.00551 -0.00102
Zn8 -0.00116 0.00010 -0.00166
Zn9 0.00160 0.00002 0.00141
Zn10 -0.00032 -0.00096 -0.00112
Zn11 -0.00190 0.00562 0.00302
Zn12 0.00003 -0.00084 0.00166
Te1 -0.00030 0.00068 0.00025
Te2 -0.00076 -0.00082 -0.00048
Te3 0.00090 0.00034 0.00034
Te4 -0.00027 0.00049 -0.00013
Te5 -0.02149 -0.00337 -0.03412
Te6 0.00059 -0.00106 0.00248
Te7 -0.00088 0.00004 0.00170
Te8 0.01851 0.02791 -0.02930
Te9 -0.00042 -0.00043 -0.00184
Te10 0.00045 0.00081 0.00197
Te11 -0.00066 -0.00316 0.00030
Te12 0.00015 -0.00002 0.00017
Te13 0.00037 -0.00081 0.00169
Te14 0.00925 0.00371 -0.00513
Te15 -0.00209 0.00450 -0.00305
Te16 0.00139 0.00302 -0.00522
Ce1 0.00262 -0.00539 -0.00334
Ce2 -0.00158 -0.00149 -0.00263
Ce3 -0.00064 0.00098 -0.00056
Ce4 -0.00105 0.00309 0.00369
Ce5 -0.00019 0.00244 0.00040
Ce6 0.00024 0.00154 0.00079
Ce7 -0.00001 -0.00119 0.00141
Ce8 -0.00049 -0.00022 -0.00043

Zn3 moved by 0.01500 0.00000 0.00000; energy -223980.456162
F1 0.00019 -0.00028 0.00053
F2 -0.00009 0.00025 0.00023
F3 -0.00043 -0.00058 -0.00063
F4 -0.00132 0.00012 0.00020
F5 0.00031 0.00035 -0.00079
F6 0.00154 0.00005 -0.00069
F7 -0.00048 -0.00079 0.00035
F8 0.00070 -0.00014 0.00001
F9 -0.00020 -0.00048 -0.00039
F10 -0.00028 -0.00285 0.00024
F11 0.00042 -0.00002 0.00011
F12 0.00112 -0.00004 -0.00031
F13 -0.00088 0.00054 0.00021
F14 0.00067 0.00047 -0.00029
F15 0.00046 -0.00025 0.00012
F16 -0.00019 0.00018 0.00014
F17 0.00031 0.00006 0.00002
F18 -0.00032 -0.00011 0.00056
F19 -0.00009 -0.00095 -0.00146
F20 0.00045 0.00037 0.00057
F21 0.00005 0.00014 0.00057
F22 0.00013 0.00017 0.00049
F23 0.00054 0.00057 -0.00043
F24 0.00011 -0.00040 -0.00089
Zn1 0.00389 0.00316 -0.00404
Zn2 0.00053 0.00009 -0.00052
Zn3 -0.08999 0.01021 -0.01119
Zn4 -0.00189 0.00093 0.00146
Zn5 0.00062 -0.00758 -0.00240
Zn6 -0.00278 -0.00109 0.00154
Zn7 0.00010 0.00008 0.00021
Zn8 0.00562 -0.00409 0.00555
Zn9 0.00027 0.00001 0.00077
Zn10 -0.00001 -0.00021 0.00056
Zn11 0.00069 0.00033 -0.00049
Zn12 -0.00031 -0.00017 0.00010
Te1 -0.00018 0.00025 -0.00143
Te2 0.00039 -0.00003 -0.00020
Te3 -0.00014 0.00223 0.00002
Te4 0.00035 -0.00017 0.00005
Te5 0.00015 -0.00090 0.00128
Te6 0.00930 -0.00405 -0.02109
Te7 0.01238 -0.02227 0.01558
Te8 0.00006 -0.00039 0.00100
Te9 -0.00043 -0.00068 -0.00025
Te10 0.00039 -0.00096 -0.00007
Te11 0.00018 0.00033 0.00125
Te12 0.01295 0.02052 0.00717
Te13 0.05008 0.00305 0.00697
Te14 -0.00031 0.00029 -0.00075
Te15 -0.00276 0.00135 0.00067
Te16 0.00027 0.00148 -0.00058
Ce1 0.00038 0.00091 -0.00084
Ce2 -0.00128 -0.00153 -0.00151
Ce3 -0.00123 -0.00096 0.00064
Ce4 -0.00026 0.00017 -0.00019
Ce5 0.00006 0.00115 0.00101
Ce6 -0.00011 -0.00002 -0.00049
Ce7 0.00046 -0.00020 -0.00051
Ce8 -0.00022 0.00238 0.00226

Zn3 moved by -0.01500 0.00000 0.00000; energy -223980.456187
F1 -0.00073 -0.00075 0.00020
F2 -0.00023 -0.00010 -0.00044
F3 0.00019 -0.00052 -0.00039
F4 -0.00068 0.00002 0.00026
F5 -0.00027 0.00017 -0.00070
F6 0.00079 0.00064 -0.00108
F7 -0.00095 -0.00081 0.00042
F8 0.00129 -0.00020 -0.00041
F9 0.00126 -0.00053 -0.00066
F10 -0.00027 0.00139 -0.00086
F11 -0.00026 -0.00012 -0.00034
F12 -0.00068 0.00098 -0.00029
F13 0.00094 -0.00105 0.00047
F14 0.00007 0.00056 0.00000
F15 0.00055 -0.00009 0.00016
F16 -0.00017 -0.00012 -0.00028
F17 0.00023 0.00001 0.00025
F18 0.00035 -0.00016 0.00025
F19 0.00026 0.00089 0.00076
F20 0.00135 -0.00053 -0.00029
F21 0.00053 0.00013 0.00071
F22 0.00005 0.00021 0.00030
F23 -0.00101 -0.00062 -0.00027
F24 -0.00010 0.00105 0.00151
Zn1 -0.00482 -0.00302 0.00406
Zn2 -0.00075 -0.00071 0.00025
Zn3 0.08558 -0.00961 0.01034
Zn4 0.00159 -0.00099 -0.00181
Zn5 -0.00076 0.00707 0.00180
Zn6 0.00147 0.00082 -0.00192
Zn7 0.00003 -0.00030 -0.00005
Zn8 -0.00554 0.00392 -0.00461
Zn9 -0.00074 0.00012 -0.00051
Zn10 0.00022 -0.00038 0.00011
Zn11 -0.00045 0.00029 0.00009
Zn12 0.00020 -0.00007 -0.00039
Te1 0.00049 0.00095 0.00113
Te2 -0.00019 -0.00006 0.00071
Te3 0.00062 -0.00225 0.00099
Te4 -0.00006 -0.00024 0.00041
Te5 -0.00008 0.00101 0.00002
Te6 -0.00960 0.00474 0.02159
Te7 -0.01196 0.02323 -0.01522
Te8 0.00010 0.00041 -0.00093
Te9 -0.00042 -0.00063 -0.00037
Te10 0.00027 -0.00010 -0.00063
Te11 -0.00093 -0.00192 -0.00120
Te12 -0.01200 -0.02047 -0.00887
Te13 -0.04615 -0.00204 -0.00677
Te14 -0.00044 -0.00004 0.00129
Te15 0.00397 -0.00022 -0.00096
Te16 -0.00030 -0.00119 0.00100
Ce1 0.00051 -0.00043 0.00059
Ce2 -0.00112 0.00037 0.00158
Ce3 -0.00039 0.00099 -0.00046
Ce4 -0.00031 0.00113 0.00022
Ce5 -0.00015 0.00079 -0.00037
Ce6 -0.00002 0.00009 -0.00071
Ce7 0.00045 -0.00038 -0.00100
Ce8 -0.00088 -0.00131 0.00131

Zn3 moved by 0.00000 0.01500 -0.00007; energy -223980.456222
F1 -0.00007 -0.00031 0.00021
F2 -0.00021 -0.00222 0.00021
F3 -0.00005 -0.00079 -0.00089
F4 -0.00123 -0.00104 0.00031
F5 0.00017 -0.00059 -0.00068
F6 0.00090 -0.00060 -0.00104
F7 -0.00076 -0.00135 0.00032
F8 0.00129 -0.00088 -0.00046
F9 0.00105 -0.00103 -0.00181
F10 0.00041 -0.00177 -0.00104
F11 0.00014 -0.00017 -0.00054
F12 -0.00011 -0.00091 -0.00184
F13 0.00040 -0.00251 0.00089
F14 0.00029 0.00014 -0.00059
F15 0.00068 -0.00092 0.00030
F16 -0.00017 -0.00050 -0.00088
F17 0.00025 0.00020 0.00020
F18 0.00003 -0.00016 0.00009
F19 -0.00015 0.00010 -0.00083
F20 0.00070 0.00016 0.00022
F21 0.00033 -0.00044 0.00057
F22 0.00010 0.00012 0.00015
F23 -0.00048 -0.00115 0.00004
F24 -0.00010 -0.00146 -0.00224
Zn1 -0.00516 -0.00262 0.00316
Zn2 -0.00058 0.00045 -0.00067
Zn3 0.01112 -0.08155 0.00944
Zn4 0.00149 -0.00177 -0.00458
Zn5 -0.00211 -0.00098 -0.00045
Zn6 -0.00284 -0.00108 0.00528
Zn7 -0.00012 -0.00102 -0.00124
Zn8 0.00101 -0.00208 -0.00028
Zn9 -0.00062 -0.00093 -0.00103
Zn10 0.00047 -0.00097 -0.00190
Zn11 0.00006 -0.00196 -0.00025
Zn12 -0.00009 0.00038 -0.00027
Te1 -0.00193 0.00749 -0.00251
Te2 0.00017 0.00163 0.00046
Te3 0.00145 0.00338 -0.00182
Te4 0.00012 0.00023 0.00074
Te5 0.00017 0.00062 0.00008
Te6 -0.00439 0.00369 0.00947
Te7 -0.01886 0.04253 -0.02832
Te8 0.00166 0.00087 0.00116
Te9 -0.00031 -0.00019 0.00025
Te10 0.00040 -0.00139 0.00208
Te11 0.00018 -0.00011 -0.00070
Te12 0.01794 0.03001 0.01395
Te13 -0.00198 0.00410 -0.00370
Te14 -0.00029 -0.00006 0.00221
Te15 0.00185 0.00138 -0.00191
Te16 0.00009 0.00064 0.00225
Ce1 0.00003 0.00335 -0.00061
Ce2 -0.00128 0.00499 0.00084
Ce3 -0.00139 -0.00037 0.00244
Ce4 -0.00027 0.00218 0.00067
Ce5 0.00000 0.00095 0.00110
Ce6 0.00001 0.00027 0.00061
Ce7 0.00052 0.00362 -0.00056
Ce8 0.00006 0.00239 0.00397

Zn3 moved by 0.00000 -0.01500 0.00007; energy -223980.456211
F1 -0.00048 -0.00071 0.00048
F2 -0.00009 0.00240 -0.00043
F3 -0.00020 -0.00030 -0.00013
F4 -0.00078 0.00120 0.00015
F5 -0.00015 0.00113 -0.00079
F6 0.00144 0.00129 -0.00069
F7 -0.00065 -0.00024 0.00046
F8 0.00068 0.00055 0.00007
F9 0.00003 0.00005 0.00075
F10 -0.00096 0.00033 0.00042
F11 0.00003 0.00003 0.00027
F12 0.00053 0.00185 0.00123
F13 -0.00037 0.00205 -0.00020
F14 0.00045 0.00089 0.00029
F15 0.00031 0.00061 -0.00002
F16 -0.00019 0.00059 0.00075
F17 0.00029 -0.00013 0.00008
F18 0.00001 -0.00009 0.00069
F19 0.00031 -0.00016 0.00012
F20 0.00112 -0.00032 0.00004
F21 0.00025 0.00070 0.00072
F22 0.00009 0.00028 0.00065
F23 0.00004 0.00113 -0.00071
F24 0.00011 0.00209 0.00284
Zn1 0.00421 0.00273 -0.00312
Zn2 0.00037 -0.00108 0.00041
Zn3 -0.00880 0.08264 -0.00645
Zn4 -0.00178 0.00173 0.00422
Zn5 0.00198 0.00053 -0.00015
Zn6 0.00154 0.00078 -0.00566
Zn7 0.00025 0.00080 0.00140
Zn8 -0.00094 0.00190 0.00121
Zn9 0.00015 0.00107 0.00130
Zn10 -0.00026 0.00038 0.00258
Zn11 0.00017 0.00258 -0.00013
Zn12 -0.00002 -0.00061 -0.00002
Te1 0.00226 -0.00645 0.00223
Te2 0.00002 -0.00173 0.00005
Te3 -0.00098 -0.00338 0.00280
Te4 0.00018 -0.00064 -0.00028
Te5 -0.00009 -0.00051 0.00121
Te6 0.00419 -0.00322 -0.00970
Te7 0.01800 -0.04052 0.02742
Te8 -0.00149 -0.00084 -0.00109
Te9 -0.00054 -0.00112 -0.00088
Te10 0.00025 0.00032 -0.00278
Te11 -0.00094 -0.00149 0.00074
Te12 -0.01828 -0.03144 -0.01661
Te13 0.00168 -0.00289 0.00301
Te14 -0.00046 0.00032 -0.00168
Te15 -0.00065 -0.00022 0.00165
Te16 -0.00012 -0.00035 -0.00181
Ce1 0.00087 -0.00299 0.00033
Ce2 -0.00114 -0.00631 -0.00078
Ce3 -0.00022 0.00035 -0.00223
Ce4 -0.00030 -0.00096 -0.00064
Ce5 -0.00006 0.00102 -0.00038
Ce6 -0.00016 -0.00016 -0.00175
Ce7 0.00037 -0.00417 -0.00100
Ce8 -0.00116 -0.00125 -0.00043

Zn3 moved by 0.00000 -0.00591 0.01379; energy -223980.456172
F1 -0.00072 -0.00124 -0.00045
F2 -0.00004 0.00127 -0.00076
F3 0.00018 -0.00083 -0.00011
F4 -0.00112 0.00061 -0.00029
F5 0.00003 0.00076 -0.00119
F6 0.00177 0.00053 -0.00028
F7 -0.00062 -0.00049 -0.00020
F8 0.00040 0.00020 0.00046
F9 0.00046 -0.00094 0.00172
F10 -0.00156 0.00007 0.00093
F11 0.00007 -0.00005 -0.00055
F12 0.00034 -0.00007 0.00164
F13 -0.00084 0.00277 -0.00095
F14 0.00007 0.00020 0.00018
F15 0.00047 0.00004 -0.00074
F16 -0.00021 -0.00036 0.00210
F17 0.00019 -0.00048 -0.00070
F18 0.00006 -0.00020 -0.00011
F19 0.00023 -0.00105 0.00009
F20 0.00135 -0.00144 -0.00132
F21 0.00020 0.00045 -0.00002
F22 0.00013 -0.00002 -0.00044
F23 0.00030 0.00106 -0.00103
F24 -0.00002 0.00075 0.00058
Zn1 0.00511 0.00425 -0.00289
Zn2 0.00040 -0.00070 0.00212
Zn3 -0.01264 0.03801 -0.07935
Zn4 -0.00078 -0.00072 0.00464
Zn5 0.00007 -0.00098 -0.00087
Zn6 0.00025 0.00136 -0.00078
Zn7 0.00002 -0.00097 -0.00035
Zn8 -0.00487 -0.00123 -0.00133
Zn9 -0.00037 -0.00057 0.00181
Zn10 -0.00020 -0.00213 -0.00015
Zn11 0.00031 0.00127 0.00030
Zn12 -0.00024 -0.00033 0.00093
Te1 0.00038 -0.00295 0.00012
Te2 0.00006 -0.00093 -0.00084
Te3 0.00143 0.00035 -0.00086
Te4 0.00016 0.00041 -0.00025
Te5 -0.00006 0.00166 -0.00166
Te6 -0.01637 0.00774 0.03552
Te7 0.01732 -0.04160 0.03156
Te8 -0.00127 -0.00027 -0.00157
Te9 -0.00038 -0.00044 -0.00071
Te10 -0.00019 -0.00001 0.00070
Te11 -0.00053 -0.00097 0.00040
Te12 -0.00017 0.00326 0.00331
Te13 0.01207 -0.00360 0.00626
Te14 -0.00070 0.00058 -0.00162
Te15 0.00313 -0.00034 0.00516
Te16 -0.00120 -0.00149 0.00232
Ce1 0.00117 -0.00161 0.00064
Ce2 -0.00189 -0.00494 -0.00383
Ce3 -0.00031 0.00432 -0.00175
Ce4 -0.00021 0.00018 0.00190
Ce5 -0.00035 0.00207 0.00110
Ce6 0.00005 0.00063 0.00153
Ce7 0.00013 -0.00212 0.00137
Ce8 -0.00049 0.00129 -0.00143

Zn3 moved by 0.00000 0.00591 -0.01379; energy -223980.456173
F1 0.00017 0.00022 0.00115
F2 -0.00028 -0.00114 0.00048
F3 -0.00042 -0.00027 -0.00093
F4 -0.00090 -0.00047 0.00074
F5 0.00000 -0.00022 -0.00030
F6 0.00055 0.00015 -0.00151
F7 -0.00079 -0.00108 0.00096
F8 0.00159 -0.00054 -0.00087
F9 0.00063 -0.00004 -0.00282
F10 0.00102 -0.00154 -0.00155
F11 0.00010 -0.00008 0.00029
F12 0.00007 0.00104 -0.00225
F13 0.00087 -0.00327 0.00161
F14 0.00066 0.00084 -0.00048
F15 0.00053 -0.00037 0.00102
F16 -0.00013 0.00045 -0.00227
F17 0.00035 0.00055 0.00096
F18 -0.00003 -0.00005 0.00088
F19 -0.00007 0.00100 -0.00081
F20 0.00044 0.00128 0.00157
F21 0.00036 -0.00018 0.00129
F22 0.00005 0.00043 0.00122
F23 -0.00075 -0.00107 0.00028
F24 0.00004 -0.00008 0.00003
Zn1 -0.00607 -0.00413 0.00292
Zn2 -0.00062 0.00007 -0.00239
Zn3 0.01493 -0.04055 0.07855
Zn4 0.00046 0.00070 -0.00503
Zn5 -0.00022 0.00056 0.00028
Zn6 -0.00155 -0.00165 0.00040
Zn7 0.00011 0.00075 0.00052
Zn8 0.00493 0.00104 0.00228
Zn9 -0.00009 0.00071 -0.00153
Zn10 0.00041 0.00153 0.00083
Zn11 -0.00007 -0.00065 -0.00069
Zn12 0.00014 0.00011 -0.00122
Te1 -0.00006 0.00412 -0.00045
Te2 0.00013 0.00083 0.00134
Te3 -0.00095 -0.00037 0.00186
Te4 0.00014 -0.00083 0.00070
Te5 0.00014 -0.00156 0.00296
Te6 0.01489 -0.00662 -0.03350
Te7 -0.01839 0.04436 -0.03218
Te8 0.00142 0.00030 0.00163
Te9 -0.00047 -0.00087 0.00008
Te10 0.00085 -0.00106 -0.00141
Te11 -0.00021 -0.00063 -0.00036
Te12 0.00122 -0.00252 -0.00465
Te13 -0.01222 0.00476 -0.00706
Te14 -0.00004 -0.00032 0.00214
Te15 -0.00193 0.00146 -0.00529
Te16 0.00118 0.00180 -0.00191
Ce1 -0.00026 0.00209 -0.00090
Ce2 -0.00052 0.00372 0.00408
Ce3 -0.00130 -0.00429 0.00201
Ce4 -0.00036 0.00103 -0.00184
Ce5 0.00030 -0.00014 -0.00037
Ce6 -0.00018 -0.00055 -0.00271
Ce7 0.00078 0.00147 -0.00279
Ce8 -0.00062 -0.00023 0.00501

Zn4 moved by 0.01500 0.00000 0.00000; energy -223980.456410
F1 0.00002 -0.00051 0.00013
F2 -0.00015 0.00013 0.00003
F3 -0.00045 -0.00044 -0.00046
F4 -0.00160 -0.00005 0.00044
F5 0.00058 0.00016 -0.00048
F6 0.00161 0.00027 -0.00121
F7 0.00009 -0.00030 0.00070
F8 0.00051 -0.00021 -0.00049
F9 -0.00020 -0.00016 -0.00008
F10 -0.00021 -0.00226 -0.00247
F11 0.00081 -0.00020 -0.00016
F12 0.00084 0.00080 0.00006
F13 -0.00113 -0.00037 0.00040
F14 0.00073 0.00067 -0.00003
F15 0.00051 -0.00245 0.00050
F16 -0.00020 0.00007 0.00005
F17 0.00046 -0.00046 -0.00133
F18 -0.00066 -0.00026 0.00036
F19 0.00008 -0.00001 -0.00044
F20 0.00061 -0.00008 -0.00004
F21 -0.00048 0.00039 0.00091
F22 0.00016 0.00020 0.00051
F23 0.00102 -0.00074 -0.00053
F24 0.00015 -0.00113 0.00092
Zn1 0.00284 -0.00043 0.00639
Zn2 0.00419 0.00295 -0.00470
Zn3 -0.00190 0.00191 -0.00001
Zn4 -0.05683 0.00125 -0.00096
Zn5 -0.00009 -0.00063 -0.00002
Zn6 -0.00265 0.00013 -0.00228
Zn7 0.00064 -0.00006 -0.00011
Zn8 0.00064 -0.00036 0.00098
Zn9 0.00013 0.00115 0.00216
Zn10 -0.00010 -0.00023 0.00052
Zn11 0.00329 -0.00509 -0.00284
Zn12 -0.00197 -0.00101 0.00112
Te1 0.00012 0.00056 -0.00033
Te2 0.00848 0.01478 0.00725
Te3 0.00030 0.00020 0.00040
Te4 0.00033 -0.00019 -0.00018
Te5 -0.00045 -0.00039 0.00132
Te6 0.00023 -0.00035 0.00075
Te7 0.00527 -0.00239 -0.01716
Te8 0.03167 0.00079 0.00254
Te9 -0.00008 0.00022 0.00076
Te10 0.00030 -0.00054 -0.00017
Te11 0.00001 0.00049 0.00019
Te12 0.00084 0.00017 -0.00056
Te13 -0.00051 0.00142 -0.00140
Te14 0.00408 -0.01344 0.00823
Te15 -0.00027 0.00082 -0.00039
Te16 0.00030 0.00061 -0.00049
Ce1 0.00091 0.00298 0.00116
Ce2 -0.00134 -0.00199 0.00047
Ce3 -0.00081 0.00001 0.00024
Ce4 -0.00040 0.00122 -0.00121
Ce5 -0.00004 0.00038 0.00051
Ce6 -0.00004 0.00133 0.00041
Ce7 0.00035 -0.00003 -0.00279
Ce8 -0.00056 0.00067 0.00290

Zn4 moved by -0.01500 0.00000 0.00000; energy -223980.456431
F1 -0.00054 -0.00053 0.00056
F2 -0.00016 -0.00002 -0.00013
F3 0.00020 -0.00065 -0.00056
F4 -0.00039 0.00021 0.00003
F5 -0.00056 0.00036 -0.00099
F6 0.00071 0.00045 -0.00047
F7 -0.00150 -0.00133 0.00011
F8 0.00142 -0.00013 0.00011
F9 0.00125 -0.00085 -0.00090
F10 -0.00032 0.00081 0.00179
F11 -0.00064 0.00007 -0.00013
F12 -0.00044 0.00016 -0.00060
F13 0.00116 -0.00016 0.00036
F14 0.00003 0.00036 -0.00025
F15 0.00047 0.00214 -0.00022
F16 -0.00020 -0.00001 -0.00007
F17 0.00009 0.00055 0.00165
F18 0.00074 0.00001 0.00042
F19 0.00008 -0.00003 -0.00025
F20 0.00121 -0.00008 0.00032
F21 0.00108 -0.00014 0.00042
F22 0.00002 0.00021 0.00028
F23 -0.00147 0.00068 -0.00002
F24 -0.00014 0.00171 -0.00031
Zn1 -0.00375 0.00053 -0.00629
Zn2 -0.00438 -0.00357 0.00441
Zn3 0.00158 -0.00136 -0.00006
Zn4 0.05324 -0.00119 0.00026
Zn5 -0.00007 0.00019 -0.00056
Zn6 0.00135 -0.00038 0.00193
Zn7 -0.00050 -0.00017 0.00026
Zn8 -0.00057 0.00016 -0.00003
Zn9 -0.00061 -0.00102 -0.00189
Zn10 0.00030 -0.00036 0.00014
Zn11 -0.00302 0.00565 0.00243
Zn12 0.00185 0.00077 -0.00142
Te1 0.00019 0.00060 0.00001
Te2 -0.00817 -0.01508 -0.00684
Te3 0.00017 -0.00021 0.00062
Te4 -0.00003 -0.00022 0.00063
Te5 0.00054 0.00052 -0.00003
Te6 -0.00057 0.00094 -0.00071
Te7 -0.00478 0.00298 0.01795
Te8 -0.02868 -0.00072 -0.00214
Te9 -0.00078 -0.00152 -0.00138
Te10 0.00037 -0.00052 -0.00053
Te11 -0.00076 -0.00208 -0.00016
Te12 0.00009 0.00027 -0.00093
Te13 0.00056 -0.00028 0.00072
Te14 -0.00466 0.01373 -0.00772
Te15 0.00146 0.00034 0.00013
Te16 -0.00035 -0.00034 0.00093
Ce1 -0.00003 -0.00265 -0.00140
Ce2 -0.00093 0.00078 -0.00085
Ce3 -0.00080 0.00003 -0.00027
Ce4 -0.00016 -0.00005 0.00132
Ce5 -0.00005 0.00152 0.00010
Ce6 -0.00016 -0.00114 -0.00149
Ce7 0.00053 -0.00035 0.00094
Ce8 -0.00055 0.00042 0.00076

Zn4 moved by 0.00000 0.01500 -0.00007; energy -223980.456236
F1 -0.00013 -0.00103 -0.00013
F2 -0.00008 -0.00007 -0.00122
F3 -0.00015 -0.00064 -0.00108
F4 -0.00064 -0.00090 0.00031
F5 -0.00038 -0.00080 -0.00059
F6 0.00126 0.00030 -0.00153
F7 -0.00096 -0.00258 0.00082
F8 0.00088 -0.00012 -0.00073
F9 0.00033 -0.00049 -0.00040
F10 -0.00049 -0.00047 -0.00039
F11 0.00072 -0.00102 -0.00025
F12 0.00035 0.00045 -0.00049
F13 0.00068 -0.00059 -0.00091
F14 0.00046 0.00033 -0.00082
F15 0.00133 -0.00109 -0.00072
F16 -0.00023 0.00019 -0.00024
F17 0.00038 -0.00183 -0.00325
F18 -0.00098 -0.00183 0.00008
F19 0.00013 -0.00036 -0.00077
F20 0.00075 -0.00067 -0.00038
F21 0.00056 -0.00238 0.00107
F22 0.00010 -0.00077 0.00039
F23 -0.00069 -0.00118 -0.00191
F24 -0.00015 -0.00337 0.00113
Zn1 -0.00108 0.00136 -0.00062
Zn2 -0.00531 -0.00269 0.00264
Zn3 0.00080 -0.00146 -0.00157
Zn4 0.00209 -0.07942 0.00493
Zn5 -0.00001 -0.00094 -0.00163
Zn6 -0.00222 0.00465 -0.00391
Zn7 0.00004 -0.00238 0.00015
Zn8 0.00037 -0.00097 -0.00098
Zn9 0.00040 -0.00284 -0.00631
Zn10 -0.00044 -0.00162 -0.00024
Zn11 0.00548 -0.00296 -0.00266
Zn12 -0.00212 -0.00166 0.00568
Te1 -0.00015 0.00129 0.00076
Te2 0.01268 0.03412 0.01529
Te3 0.00048 0.00085 0.00025
Te4 0.00031 0.00234 -0.00010
Te5 0.00137 0.00031 0.00188
Te6 -0.00028 0.00071 0.00037
Te7 -0.00240 0.00342 0.00728
Te8 0.00086 0.00550 -0.00041
Te9 -0.00104 0.00027 -0.00128
Te10 0.00029 -0.00039 0.00047
Te11 -0.00075 -0.00111 0.00114
Te12 0.00046 0.00021 0.00000
Te13 0.00075 0.00116 -0.00003
Te14 -0.01276 0.03975 -0.02322
Te15 0.00073 0.00161 -0.00016
Te16 0.00058 0.00097 0.00271
Ce1 0.00139 0.00111 0.00151
Ce2 -0.00179 -0.00130 0.00252
Ce3 -0.00069 0.00092 0.00211
Ce4 -0.00032 0.00444 -0.00042
Ce5 0.00005 0.00282 0.00166
Ce6 -0.00055 0.00651 0.00045
Ce7 0.00022 0.00576 0.00076
Ce8 -0.00052 0.00060 0.00298

Zn4 moved by 0.00000 -0.01500 0.00007; energy -223980.456233
F1 -0.00041 0.00003 0.00084
F2 -0.00024 0.00020 0.00097
F3 -0.00008 -0.00045 0.00004
F4 -0.00138 0.00101 0.00015
F5 0.00041 0.00132 -0.00089
F6 0.00107 0.00038 -0.00024
F7 -0.00045 0.00102 -0.00004
F8 0.00110 -0.00023 0.00032
F9 0.00075 -0.00049 -0.00066
F10 -0.00006 -0.00100 -0.00024
F11 -0.00053 0.00090 0.00000
F12 0.00007 0.00051 -0.00010
F13 -0.00062 0.00005 0.00160
F14 0.00027 0.00071 0.00051
F15 -0.00034 0.00077 0.00100
F16 -0.00013 -0.00011 0.00009
F17 0.00017 0.00191 0.00350
F18 0.00100 0.00158 0.00070
F19 0.00003 0.00032 0.00008
F20 0.00105 0.00052 0.00065
F21 0.00000 0.00268 0.00021
F22 0.00008 0.00118 0.00038
F23 0.00021 0.00114 0.00119
F24 0.00016 0.00400 -0.00048
Zn1 0.00013 -0.00124 0.00067
Zn2 0.00509 0.00207 -0.00291
Zn3 -0.00110 0.00202 0.00151
Zn4 -0.00035 0.08009 -0.00213
Zn5 -0.00014 0.00050 0.00104
Zn6 0.00091 -0.00500 0.00351
Zn7 0.00009 0.00216 0.00001
Zn8 -0.00030 0.00078 0.00193
Zn9 -0.00086 0.00300 0.00656
Zn10 0.00065 0.00104 0.00091
Zn11 -0.00524 0.00356 0.00226
Zn12 0.00202 0.00141 -0.00599
Te1 0.00047 -0.00012 -0.00108
Te2 -0.01355 -0.03642 -0.01594
Te3 -0.00001 -0.00086 0.00076
Te4 -0.00002 -0.00274 0.00057
Te5 -0.00127 -0.00019 -0.00059
Te6 -0.00005 -0.00012 -0.00033
Te7 0.00284 -0.00298 -0.00702
Te8 -0.00098 -0.00547 0.00047
Te9 0.00019 -0.00158 0.00065
Te10 0.00037 -0.00067 -0.00118
Te11 0.00001 -0.00048 -0.00110
Te12 0.00047 0.00023 -0.00148
Te13 -0.00069 -0.00002 -0.00064
Te14 0.01118 -0.03789 0.02220
Te15 0.00046 -0.00046 -0.00011
Te16 -0.00063 -0.00069 -0.00226
Ce1 -0.00044 -0.00057 -0.00176
Ce2 -0.00061 0.00010 -0.00237
Ce3 -0.00092 -0.00091 -0.00186
Ce4 -0.00025 -0.00324 0.00048
Ce5 -0.00013 -0.00095 -0.00097
Ce6 0.00042 -0.00645 -0.00166
Ce7 0.00067 -0.00631 -0.00230
Ce8 -0.00059 0.00048 0.00055

Zn4 moved by 0.00000 -0.00591 0.01379; energy -223980.456163
F1 -0.00027 -0.00020 -0.00036
F2 -0.00014 -0.00106 0.00291
F3 0.00002 -0.00061 -0.00120
F4 -0.00158 0.00005 0.00114
F5 0.00062 0.00016 0.00011
F6 0.00049 -0.00004 -0.00049
F7 0.00010 0.00072 0.00035
F8 0.00157 -0.00073 0.00016
F9 0.00125 -0.00164 -0.00316
F10 0.00104 -0.00217 -0.00014
F11 0.00027 0.00035 -0.00039
F12 -0.00039 0.00007 -0.00160
F13 0.00005 -0.00174 0.00301
F14 0.00027 0.00050 -0.00075
F15 -0.00095 0.00053 0.00188
F16 -0.00021 -0.00035 -0.00137
F17 0.00019 0.00076 0.00062
F18 -0.00014 0.00039 0.00004
F19 0.00012 0.00029 -0.00124
F20 0.00095 0.00024 -0.00058
F21 -0.00050 0.00302 0.00052
F22 0.00007 0.00072 -0.00014
F23 -0.00025 -0.00140 0.00214
F24 0.00024 0.00026 0.00069
Zn1 -0.00695 -0.00150 -0.00317
Zn2 0.00636 0.00364 -0.00271
Zn3 0.00097 -0.00306 0.00371
Zn4 -0.00012 0.03269 -0.08293
Zn5 0.00017 -0.00101 -0.00083
Zn6 -0.00155 -0.00174 -0.00182
Zn7 0.00035 0.00073 0.00053
Zn8 0.00017 -0.00052 0.00235
Zn9 -0.00064 0.00073 0.00565
Zn10 -0.00023 -0.00027 0.00118
Zn11 0.00044 -0.00066 -0.00006
Zn12 0.00063 0.00191 -0.00017
Te1 0.00045 0.00123 0.00003
Te2 0.00008 0.00008 0.00294
Te3 -0.00012 0.00005 0.00047
Te4 0.00016 -0.00113 -0.00082
Te5 -0.00169 0.00037 -0.00141
Te6 -0.00037 0.00090 -0.00118
Te7 -0.01308 0.00627 0.04954
Te8 0.00343 -0.00252 0.00581
Te9 -0.00027 -0.00088 -0.00010
Te10 0.00025 -0.00070 -0.00117
Te11 -0.00071 -0.00053 0.00056
Te12 0.00033 0.00048 -0.00099
Te13 0.00089 0.00228 -0.00104
Te14 0.00925 -0.03652 0.02697
Te15 0.00182 -0.00011 -0.00022
Te16 -0.00077 -0.00063 -0.00036
Ce1 0.00046 0.00222 -0.00397
Ce2 -0.00049 0.00535 -0.00054
Ce3 -0.00063 -0.00015 0.00261
Ce4 0.00016 -0.00140 -0.00034
Ce5 -0.00003 0.00002 0.00200
Ce6 -0.00040 -0.00241 0.00159
Ce7 -0.00016 -0.00280 -0.00798
Ce8 -0.00100 0.00150 0.00373

Zn4 moved by 0.00000 0.00591 -0.01379; energy -223980.456168
F1 -0.00022 -0.00082 0.00106
F2 -0.00017 0.00118 -0.00308
F3 -0.00022 -0.00046 0.00017
F4 -0.00042 0.00010 -0.00067
F5 -0.00060 0.00036 -0.00159
F6 0.00184 0.00079 -0.00121
F7 -0.00150 -0.00231 0.00045
F8 0.00033 0.00040 -0.00057
F9 -0.00021 0.00067 0.00213
F10 -0.00156 0.00069 -0.00053
F11 -0.00008 -0.00047 0.00011
F12 0.00079 0.00094 0.00103
F13 -0.00001 0.00120 -0.00224
F14 0.00047 0.00055 0.00044
F15 0.00193 -0.00084 -0.00161
F16 -0.00018 0.00043 0.00138
F17 0.00037 -0.00065 -0.00032
F18 0.00021 -0.00061 0.00077
F19 0.00004 -0.00025 0.00058
F20 0.00085 -0.00038 0.00090
F21 0.00109 -0.00274 0.00078
F22 0.00010 -0.00031 0.00090
F23 -0.00023 0.00137 -0.00269
F24 -0.00024 0.00035 -0.00007
Zn1 0.00599 0.00160 0.00324
Zn2 -0.00659 -0.00428 0.00243
Zn3 -0.00128 0.00361 -0.00372
Zn4 0.00195 -0.03589 0.08122
Zn5 -0.00033 0.00057 0.00025
Zn6 0.00027 0.00147 0.00145
Zn7 -0.00021 -0.00095 -0.00037
Zn8 -0.00010 0.00032 -0.00140
Zn9 0.00016 -0.00054 -0.00538
Zn10 0.00044 -0.00030 -0.00051
Zn11 -0.00020 0.00129 -0.00033
Zn12 -0.00072 -0.00216 -0.00014
Te1 -0.00014 -0.00007 -0.00037
Te2 0.00024 0.00015 -0.00228
Te3 0.00059 -0.00006 0.00054
Te4 0.00014 0.00073 0.00129
Te5 0.00179 -0.00024 0.00271
Te6 0.00003 -0.00030 0.00122
Te7 0.01236 -0.00515 -0.04633
Te8 -0.00353 0.00255 -0.00580
Te9 -0.00059 -0.00044 -0.00052
Te10 0.00041 -0.00037 0.00046
Te11 -0.00003 -0.00108 -0.00053
Te12 0.00059 -0.00005 -0.00051
Te13 -0.00085 -0.00113 0.00036
Te14 -0.01092 0.03900 -0.02779
Te15 -0.00063 0.00126 -0.00002
Te16 0.00071 0.00091 0.00079
Ce1 0.00043 -0.00181 0.00373
Ce2 -0.00175 -0.00671 0.00020
Ce3 -0.00101 0.00028 -0.00264
Ce4 -0.00073 0.00255 0.00048
Ce5 -0.00010 0.00173 -0.00144
Ce6 0.00019 0.00250 -0.00267
Ce7 0.00105 0.00235 0.00625
Ce8 -0.00008 -0.00050 0.00000

Zn5 moved by 0.01500 0.00000 0.00000; energy -223980.456343
F1 -0.00026 -0.00039 0.00038
F2 -0.00117 -0.00120 -0.00185
F3 -0.00019 -0.00048 -0.00040
F4 -0.00108 0.00042 0.00035
F5 0.00021 0.00019 -0.00131
F6 0.00168 -0.00021 -0.00073
F7 -0.00070 -0.00064 0.00021
F8 0.00083 0.00023 -0.00008
F9 0.00056 -0.00044 -0.00037
F10 -0.00036 -0.00034 -0.00046
F11 0.00010 0.00031 0.00031
F12 0.00027 0.00024 -0.00012
F13 -0.00009 -0.00028 0.00020
F14 0.00047 0.00074 -0.00010
F15 0.00057 -0.00026 -0.00003
F16 -0.00043 -0.00037 0.00050
F17 0.00033 0.00013 0.00018
F18 0.00014 -0.00018 -0.00002
F19 -0.00003 0.00001 -0.00012
F20 0.00086 -0.00014 0.00014
F21 0.00023 0.00018 0.00045
F22 0.00020 0.00021 0.00020
F23 -0.00015 -0.00010 -0.00052
F24 0.00045 0.00082 0.00029
Zn1 -0.00031 0.00065 0.00136
Zn2 -0.00002 -0.00027 -0.00001
Zn3 0.00054 -0.00174 -0.00073
Zn4 -0.00016 0.00004 0.00011
Zn5 -0.06497 -0.01122 -0.00412
Zn6 -0.00112 -0.00008 0.00177
Zn7 0.00058 0.00028 0.00040
Zn8 0.00013 0.00396 0.00285
Zn9 0.00019 0.00024 0.00013
Zn10 -0.00037 0.00018 -0.00552
Zn11 0.00047 -0.00033 -0.00003
Zn12 -0.00024 -0.00018 -0.00008
Te1 0.03561 0.02332 -0.00753
Te2 0.00062 -0.00014 -0.00015
Te3 0.02079 -0.01400 0.01632
Te4 -0.00002 -0.00020 0.00015
Te5 -0.00004 0.00013 0.00057
Te6 -0.00004 -0.00031 -0.00023
Te7 0.00044 0.00061 0.00009
Te8 0.00015 -0.00016 -0.00001
Te9 -0.00061 -0.00051 -0.00104
Te10 -0.00264 -0.00101 -0.00167
Te11 0.00111 -0.00081 -0.00003
Te12 0.00784 0.00090 -0.00056
Te13 0.00142 -0.00046 -0.00179
Te14 -0.00040 0.00006 0.00014
Te15 0.00064 0.00102 0.00121
Te16 -0.00033 -0.00037 -0.00019
Ce1 -0.00027 0.00037 0.00026
Ce2 -0.00055 0.00062 -0.00024
Ce3 -0.00091 0.00029 -0.00039
Ce4 -0.00004 0.00037 0.00045
Ce5 0.00008 0.00061 0.00026
Ce6 -0.00036 -0.00018 -0.00060
Ce7 0.00087 -0.00038 0.00066
Ce8 -0.00054 0.00028 0.00113

Zn5 moved by -0.01500 0.00000 0.00000; energy -223980.456337
F1 -0.00026 -0.00064 0.00032
F2 0.00086 0.00137 0.00166
F3 -0.00004 -0.00060 -0.00063
F4 -0.00093 -0.00024 0.00007
F5 -0.00017 0.00036 -0.00020
F6 0.00066 0.00095 -0.00098
F7 -0.00072 -0.00094 0.00057
F8 0.00108 -0.00055 -0.00033
F9 0.00051 -0.00055 -0.00067
F10 -0.00017 -0.00112 -0.00020
F11 0.00005 -0.00041 -0.00063
F12 0.00013 0.00075 -0.00047
F13 0.00015 -0.00022 0.00055
F14 0.00027 0.00030 -0.00020
F15 0.00041 -0.00002 0.00030
F16 0.00005 0.00043 -0.00052
F17 0.00023 -0.00004 0.00013
F18 -0.00005 -0.00005 0.00079
F19 0.00020 -0.00002 -0.00056
F20 0.00094 -0.00002 0.00014
F21 0.00034 0.00007 0.00083
F22 -0.00005 0.00021 0.00050
F23 -0.00033 0.00007 -0.00007
F24 -0.00044 -0.00019 0.00033
Zn1 -0.00067 -0.00054 -0.00129
Zn2 -0.00020 -0.00037 -0.00025
Zn3 -0.00084 0.00236 0.00070
Zn4 -0.00013 -0.00009 -0.00047
Zn5 0.06652 0.01332 0.00152
Zn6 -0.00016 -0.00020 -0.00223
Zn7 -0.00044 -0.00050 -0.00024
Zn8 -0.00007 -0.00417 -0.00191
Zn9 -0.00066 -0.00012 0.00013
Zn10 0.00056 -0.00079 0.00620
Zn11 -0.00025 0.00094 -0.00036
Zn12 0.00014 -0.00006 -0.00023
Te1 -0.03729 -0.02386 0.00827
Te2 -0.00043 0.00004 0.00067
Te3 -0.01984 0.01329 -0.01434
Te4 0.00030 -0.00020 0.00032
Te5 0.00013 0.00000 0.00071
Te6 -0.00029 0.00089 0.00025
Te7 -0.00010 -0.00007 0.00056
Te8 0.00002 0.00020 0.00008
Te9 -0.00025 -0.00078 0.00041
Te10 0.00329 -0.00002 0.00095
Te11 -0.00185 -0.00075 0.00034
Te12 -0.00706 -0.00038 -0.00103
Te13 -0.00132 0.00134 0.00100
Te14 -0.00036 0.00020 0.00040
Te15 0.00055 0.00013 -0.00147
Te16 0.00027 0.00063 0.00064
Ce1 0.00119 0.00003 -0.00049
Ce2 -0.00175 -0.00199 0.00002
Ce3 -0.00072 -0.00016 0.00038
Ce4 -0.00049 0.00073 -0.00007
Ce5 -0.00018 0.00118 0.00040
Ce6 0.00018 0.00035 -0.00048
Ce7 0.00001 -0.00018 -0.00236
Ce8 -0.00056 0.00076 0.00255

Zn5 moved by 0.00000 0.01500 -0.00007; energy -223980.456256
F1 -0.00015 -0.00054 0.00010
F2 -0.00004 -0.00072 -0.00036
F3 -0.00020 -0.00122 -0.00083
F4 -0.00101 -0.00049 -0.00057
F5 0.00007 -0.00022 -0.00154
F6 0.00117 -0.00069 -0.00086
F7 -0.00053 -0.00080 0.00024
F8 0.00101 -0.00128 -0.00019
F9 0.00003 -0.00130 -0.00082
F10 -0.00009 -0.00399 0.00063
F11 0.00036 -0.00026 0.00017
F12 0.00081 -0.00056 -0.00067
F13 0.00001 -0.00079 0.00045
F14 0.00046 -0.00020 -0.00049
F15 0.00051 -0.00023 -0.00005
F16 -0.00020 -0.00096 -0.00016
F17 0.00015 -0.00054 -0.00001
F18 -0.00019 -0.00030 0.00060
F19 -0.00002 -0.00202 -0.00264
F20 0.00077 -0.00020 -0.00015
F21 0.00011 0.00013 0.00051
F22 0.00004 0.00034 0.00060
F23 -0.00026 -0.00059 -0.00021
F24 0.00005 0.00023 0.00004
Zn1 0.00136 0.00447 -0.00488
Zn2 0.00013 0.00036 -0.00040
Zn3 -0.00749 -0.00047 -0.00119
Zn4 -0.00056 -0.00074 -0.00134
Zn5 -0.01203 -0.07714 -0.00280
Zn6 -0.00087 0.00023 0.00003
Zn7 0.00012 -0.00112 -0.00105
Zn8 0.00490 -0.00770 0.00452
Zn9 -0.00041 -0.00128 -0.00021
Zn10 -0.00177 -0.00201 -0.00352
Zn11 -0.00096 -0.00258 -0.00080
Zn12 -0.00005 0.00084 -0.00044
Te1 0.02882 0.01964 -0.00617
Te2 -0.00005 0.00044 0.00043
Te3 -0.01182 0.00997 -0.00590
Te4 0.00002 -0.00026 0.00120
Te5 -0.00007 0.00056 0.00033
Te6 0.00101 0.00156 -0.00076
Te7 -0.00032 0.00058 0.00112
Te8 0.00004 0.00003 0.00120
Te9 -0.00019 0.00015 -0.00067
Te10 0.00110 0.00119 -0.00111
Te11 0.00051 0.00419 0.00234
Te12 -0.00009 0.00214 -0.00161
Te13 -0.00213 0.04589 0.01808
Te14 -0.00037 0.00032 0.00066
Te15 0.00077 0.00105 0.00090
Te16 -0.00042 0.00107 0.00177
Ce1 0.00041 0.00362 -0.00003
Ce2 -0.00132 0.00203 0.00014
Ce3 -0.00083 0.00149 0.00101
Ce4 -0.00019 -0.00001 0.00063
Ce5 -0.00008 0.00204 0.00194
Ce6 -0.00007 0.00039 -0.00022
Ce7 0.00042 0.00056 0.00010
Ce8 -0.00042 0.00572 0.00293

Zn5 moved by 0.00000 -0.01500 0.00007; energy -223980.456277
F1 -0.00035 -0.00049 0.00059
F2 -0.00027 0.00088 0.00018
F3 -0.00001 0.00015 -0.00019
F4 -0.00100 0.00065 0.00104
F5 -0.00003 0.00076 0.00005
F6 0.00118 0.00143 -0.00086
F7 -0.00087 -0.00081 0.00056
F8 0.00090 0.00097 -0.00023
F9 0.00103 0.00032 -0.00022
F10 -0.00044 0.00255 -0.00130
F11 -0.00019 0.00015 -0.00046
F12 -0.00041 0.00154 0.00009
F13 0.00004 0.00027 0.00030
F14 0.00028 0.00125 0.00019
F15 0.00047 -0.00007 0.00031
F16 -0.00018 0.00102 0.00014
F17 0.00041 0.00064 0.00031
F18 0.00028 0.00007 0.00020
F19 0.00018 0.00204 0.00200
F20 0.00102 0.00005 0.00046
F21 0.00048 0.00013 0.00079
F22 0.00013 0.00008 0.00013
F23 -0.00021 0.00054 -0.00037
F24 -0.00004 0.00036 0.00057
Zn1 -0.00233 -0.00432 0.00497
Zn2 -0.00034 -0.00100 0.00013
Zn3 0.00715 0.00104 0.00112
Zn4 0.00026 0.00069 0.00099
Zn5 0.01246 0.07388 -0.00017
Zn6 -0.00042 -0.00049 -0.00039
Zn7 0.00001 0.00089 0.00120
Zn8 -0.00485 0.00749 -0.00360
Zn9 -0.00005 0.00140 0.00048
Zn10 0.00200 0.00141 0.00419
Zn11 0.00120 0.00321 0.00039
Zn12 -0.00005 -0.00109 0.00014
Te1 -0.02929 -0.01866 0.00616
Te2 0.00024 -0.00054 0.00008
Te3 0.01261 -0.01010 0.00725
Te4 0.00028 -0.00014 -0.00074
Te5 0.00016 -0.00043 0.00096
Te6 -0.00135 -0.00098 0.00078
Te7 0.00064 -0.00002 -0.00048
Te8 0.00012 -0.00001 -0.00113
Te9 -0.00068 -0.00145 0.00005
Te10 -0.00043 -0.00225 0.00045
Te11 -0.00127 -0.00576 -0.00187
Te12 0.00102 -0.00170 0.00011
Te13 0.00212 -0.04163 -0.01742
Te14 -0.00039 -0.00006 -0.00011
Te15 0.00042 0.00010 -0.00116
Te16 0.00037 -0.00081 -0.00132
Ce1 0.00049 -0.00325 -0.00020
Ce2 -0.00098 -0.00341 -0.00035
Ce3 -0.00081 -0.00136 -0.00103
Ce4 -0.00036 0.00117 -0.00042
Ce5 -0.00004 -0.00029 -0.00135
Ce6 -0.00014 -0.00026 -0.00085
Ce7 0.00046 -0.00102 -0.00187
Ce8 -0.00068 -0.00471 0.00075

Zn5 moved by 0.00000 -0.00591 0.01379; energy -223980.456214
F1 -0.00050 -0.00067 -0.00067
F2 0.00020 0.00131 0.00232
F3 0.00004 -0.00004 -0.00118
F4 -0.00028 -0.00147 0.00146
F5 -0.00065 -0.00122 0.00057
F6 0.00090 0.00098 -0.00032
F7 -0.00156 -0.00142 0.00031
F8 0.00121 0.00061 0.00045
F9 0.00056 -0.00028 -0.00055
F10 -0.00025 -0.00137 0.00049
F11 -0.00100 -0.00054 -0.00304
F12 0.00018 0.00067 -0.00036
F13 0.00026 -0.00049 0.00098
F14 0.00021 0.00099 -0.00091
F15 0.00070 -0.00108 0.00051
F16 -0.00025 0.00122 -0.00040
F17 0.00022 0.00058 -0.00079
F18 0.00095 -0.00043 -0.00172
F19 0.00013 0.00069 -0.00062
F20 0.00107 -0.00018 -0.00082
F21 0.00109 -0.00052 0.00047
F22 0.00019 -0.00026 -0.00174
F23 -0.00050 -0.00016 0.00030
F24 -0.00112 -0.00076 0.00024
Zn1 -0.00005 -0.00112 -0.00172
Zn2 -0.00046 -0.00027 0.00123
Zn3 0.00080 0.00044 -0.00021
Zn4 0.00026 -0.00097 -0.00078
Zn5 0.00186 0.02887 -0.07690
Zn6 0.00708 -0.00111 -0.00195
Zn7 -0.00055 -0.00079 0.00174
Zn8 0.00059 0.00675 0.00375
Zn9 -0.00016 0.00028 0.00097
Zn10 -0.00037 -0.00038 0.00374
Zn11 -0.00133 -0.00444 0.00299
Zn12 0.00068 -0.00134 0.00140
Te1 -0.02447 -0.01459 0.00673
Te2 -0.00065 0.00122 -0.00010
Te3 0.02167 -0.01447 0.01585
Te4 0.00028 0.00049 -0.00113
Te5 0.00002 -0.00010 0.00012
Te6 -0.00069 -0.00054 -0.00007
Te7 0.00029 0.00027 0.00091
Te8 0.00010 0.00159 -0.00018
Te9 -0.00043 0.00056 -0.00250
Te10 -0.00087 -0.00269 0.00141
Te11 -0.00219 0.00130 0.04354
Te12 -0.00002 -0.00105 0.00179
Te13 -0.00120 0.00020 0.00207
Te14 -0.00048 0.00026 -0.00029
Te15 0.00094 0.00017 -0.00061
Te16 -0.00043 -0.00020 -0.00077
Ce1 0.00037 0.00069 -0.00370
Ce2 -0.00110 -0.00244 -0.00134
Ce3 -0.00078 -0.00079 0.00199
Ce4 -0.00065 0.00668 0.00289
Ce5 -0.00016 0.00074 0.00331
Ce6 0.00033 0.00064 0.00210
Ce7 0.00055 0.00157 -0.00355
Ce8 -0.00063 -0.00158 0.00231

Zn5 moved by 0.00000 0.00591 -0.01379; energy -223980.456213
F1 -0.00005 -0.00034 0.00139
F2 -0.00052 -0.00115 -0.00255
F3 -0.00027 -0.00106 0.00014
F4 -0.00174 0.00161 -0.00103
F5 0.00068 0.00176 -0.00207
F6 0.00143 -0.00030 -0.00145
F7 0.00014 -0.00015 0.00047
F8 0.00077 -0.00096 -0.00085
F9 0.00051 -0.00072 -0.00050
F10 -0.00029 -0.00009 -0.00111
F11 0.00117 0.00041 0.00279
F12 0.00026 0.00027 -0.00025
F13 -0.00019 -0.00003 -0.00029
F14 0.00052 0.00003 0.00061
F15 0.00030 0.00077 -0.00024
F16 -0.00012 -0.00118 0.00025
F17 0.00032 -0.00051 0.00106
F18 -0.00091 0.00017 0.00251
F19 0.00003 -0.00074 -0.00006
F20 0.00073 0.00002 0.00110
F21 -0.00051 0.00079 0.00080
F22 -0.00002 0.00066 0.00251
F23 0.00002 0.00014 -0.00099
F24 0.00114 0.00142 0.00040
Zn1 -0.00089 0.00124 0.00176
Zn2 0.00025 -0.00036 -0.00149
Zn3 -0.00111 0.00012 0.00015
Zn4 -0.00056 0.00092 0.00043
Zn5 -0.00260 -0.02751 0.07857
Zn6 -0.00842 0.00083 0.00154
Zn7 0.00067 0.00054 -0.00158
Zn8 -0.00050 -0.00691 -0.00278
Zn9 -0.00031 -0.00015 -0.00070
Zn10 0.00056 -0.00023 -0.00305
Zn11 0.00155 0.00502 -0.00343
Zn12 -0.00077 0.00111 -0.00169
Te1 0.02424 0.01549 -0.00712
Te2 0.00084 -0.00132 0.00061
Te3 -0.02000 0.01367 -0.01382
Te4 0.00001 -0.00090 0.00159
Te5 0.00007 0.00023 0.00116
Te6 0.00035 0.00113 0.00010
Te7 0.00002 0.00029 -0.00027
Te8 0.00006 -0.00156 0.00025
Te9 -0.00042 -0.00185 0.00186
Te10 0.00155 0.00159 -0.00203
Te11 0.00144 -0.00318 -0.04656
Te12 0.00092 0.00149 -0.00327
Te13 0.00125 0.00055 -0.00289
Te14 -0.00027 -0.00001 0.00082
Te15 0.00025 0.00098 0.00036
Te16 0.00038 0.00047 0.00122
Ce1 0.00051 -0.00020 0.00349
Ce2 -0.00129 0.00123 0.00140
Ce3 -0.00083 0.00084 -0.00176
Ce4 0.00008 -0.00545 -0.00278
Ce5 0.00007 0.00116 -0.00266
Ce6 -0.00043 -0.00058 -0.00334
Ce7 0.00036 -0.00216 0.00204
Ce8 -0.00048 0.00266 0.00123

Zn6 moved by 0.01500 0.00000 0.00000; energy -223980.455991
F1 0.00054 -0.00042 -0.00001
F2 -0.00017 -0.00037 0.00083
F3 -0.00039 -0.00054 -0.00044
F4 -0.00297 0.00162 0.00008
F5 0.00159 0.00175 -0.00076
F6 0.00135 0.00035 -0.00097
F7 0.00150 -0.00165 -0.00005
F8 0.00076 -0.00013 -0.00031
F9 0.00029 -0.00051 -0.00049
F10 -0.00032 -0.00092 -0.00059
F11 0.00202 0.00070 0.00165
F12 0.00044 0.00045 -0.00029
F13 -0.00077 -0.00039 0.00059
F14 0.00066 0.00058 0.00000
F15 0.00026 0.00003 0.00013
F16 -0.00019 0.00008 -0.00010
F17 0.00052 0.00005 -0.00054
F18 -0.00207 -0.00015 0.00121
F19 0.00005 -0.00017 -0.00048
F20 0.00015 0.00002 -0.00027
F21 -0.00168 -0.00052 0.00038
F22 0.00007 0.00022 0.00163
F23 0.00056 -0.00018 -0.00011
F24 0.00921 0.00776 0.00209
Zn1 0.00032 0.00050 0.00018
Zn2 0.00094 -0.00019 -0.00098
Zn3 -0.00228 -0.00191 0.00000
Zn4 -0.00215 -0.00160 -0.00183
Zn5 -0.00055 -0.00040 0.00808
Zn6 -0.11248 0.01597 -0.00678
Zn7 0.00071 0.00037 -0.00027
Zn8 0.00062 -0.00005 0.00075
Zn9 -0.00014 -0.00017 0.00041
Zn10 0.00002 -0.00056 0.00063
Zn11 0.00440 0.00549 -0.00502
Zn12 -0.00264 0.00083 0.00171
Te1 -0.00155 0.00158 -0.00049
Te2 0.01710 -0.01984 0.01758
Te3 0.00119 0.00074 -0.00032
Te4 0.00069 0.00040 -0.00091
Te5 -0.00010 -0.00002 0.00074
Te6 -0.00025 0.00115 0.00105
Te7 0.00016 0.00075 0.00067
Te8 0.00001 -0.00135 0.00052
Te9 -0.00018 -0.00123 0.00050
Te10 0.00041 -0.00105 0.00039
Te11 0.06997 -0.00992 0.00610
Te12 0.01562 -0.00137 -0.02615
Te13 0.00022 -0.00040 -0.00156
Te14 -0.00049 0.00121 0.00027
Te15 0.00045 0.00065 -0.00022
Te16 0.00001 0.00017 0.00013
Ce1 0.00054 -0.00063 0.00074
Ce2 -0.00115 -0.00037 -0.00045
Ce3 -0.00091 -0.00025 0.00047
Ce4 0.00078 -0.00493 -0.00435
Ce5 0.00034 0.00077 -0.00066
Ce6 -0.00108 0.00152 0.00737
Ce7 0.00049 0.00571 -0.00355
Ce8 -0.00050 0.00078 0.00208

Zn6 moved by -0.01500 0.00000 0.00000; energy -223980.456035
F1 -0.00105 -0.00062 0.00070
F2 -0.00017 0.00045 -0.00098
F3 0.00014 -0.00055 -0.00059
F4 0.00097 -0.00142 0.00033
F5 -0.00155 -0.00119 -0.00073
F6 0.00094 0.00036 -0.00073
F7 -0.00290 0.00005 0.00082
F8 0.00119 -0.00022 -0.00007
F9 0.00076 -0.00053 -0.00049
F10 -0.00020 -0.00050 -0.00009
F11 -0.00186 -0.00083 -0.00196
F12 -0.00003 0.00050 -0.00025
F13 0.00081 -0.00010 0.00013
F14 0.00009 0.00045 -0.00029
F15 0.00072 -0.00033 0.00016
F16 -0.00020 -0.00002 0.00007
F17 0.00003 0.00003 0.00086
F18 0.00215 -0.00011 -0.00043
F19 0.00011 0.00014 -0.00022
F20 0.00165 -0.00019 0.00055
F21 0.00223 0.00076 0.00091
F22 0.00010 0.00019 -0.00086
F23 -0.00101 0.00018 -0.00049
F24 -0.00920 -0.00753 -0.00170
Zn1 -0.00126 -0.00040 -0.00013
Zn2 -0.00115 -0.00045 0.00071
Zn3 0.00197 0.00247 -0.00007
Zn4 0.00185 0.00155 0.00150
Zn5 0.00041 -0.00004 -0.00862
Zn6 0.10617 -0.01587 0.00590
Zn7 -0.00057 -0.00059 0.00043
Zn8 -0.00054 -0.00015 0.00020
Zn9 -0.00032 0.00031 -0.00015
Zn10 0.00019 -0.00002 0.00004
Zn11 -0.00413 -0.00483 0.00459
Zn12 0.00254 -0.00108 -0.00202
Te1 0.00188 -0.00043 0.00014
Te2 -0.01693 0.02024 -0.01749
Te3 -0.00068 -0.00072 0.00131
Te4 -0.00039 -0.00081 0.00138
Te5 0.00019 0.00014 0.00054
Te6 -0.00009 -0.00056 -0.00101
Te7 0.00018 -0.00019 -0.00001
Te8 0.00015 0.00138 -0.00044
Te9 -0.00068 -0.00008 -0.00113
Te10 0.00023 -0.00002 -0.00108
Te11 -0.06580 0.00779 -0.00551
Te12 -0.01469 0.00186 0.02526
Te13 -0.00017 0.00154 0.00088
Te14 -0.00026 -0.00095 0.00026
Te15 0.00074 0.00050 -0.00004
Te16 -0.00006 0.00010 0.00032
Ce1 0.00030 0.00083 -0.00099
Ce2 -0.00111 -0.00070 0.00011
Ce3 -0.00071 0.00030 -0.00052
Ce4 -0.00133 0.00608 0.00447
Ce5 -0.00044 0.00112 0.00131
Ce6 0.00094 -0.00125 -0.00837
Ce7 0.00041 -0.00627 0.00197
Ce8 -0.00060 0.00028 0.00165

Zn6 moved by 0.00000 0.01500 -0.00007; energy -223980.456329
F1 0.00078 -0.00020 -0.00206
F2 -0.00026 -0.00140 0.00348
F3 -0.00018 0.00008 -0.00062
F4 -0.00319 -0.00023 0.00129
F5 0.00319 -0.00240 0.00050
F6 0.00114 0.00025 0.00002
F7 0.00119 -0.00410 -0.00153
F8 0.00093 -0.00029 0.00062
F9 0.00048 -0.00081 -0.00063
F10 -0.00006 -0.00184 -0.00030
F11 0.00291 0.00106 -0.00313
F12 0.00026 0.00026 -0.00030
F13 -0.00074 -0.00193 0.00140
F14 0.00043 0.00127 -0.00014
F15 0.00094 -0.00228 -0.00022
F16 -0.00017 0.00043 0.00031
F17 0.00073 0.00378 0.00047
F18 -0.00185 0.00133 -0.00084
F19 0.00009 -0.00003 -0.00090
F20 -0.00029 0.00023 -0.00207
F21 -0.00195 -0.00287 -0.00102
F22 0.00033 -0.00010 -0.00123
F23 0.00037 -0.00185 0.00091
F24 0.00689 0.01776 0.00055
Zn1 -0.00077 0.00012 0.00079
Zn2 -0.00023 0.00127 -0.00019
Zn3 -0.00112 -0.00068 0.00121
Zn4 0.00011 0.00483 0.00015
Zn5 -0.00002 0.00015 -0.00119
Zn6 0.01662 -0.06686 0.00738
Zn7 -0.00033 0.00065 -0.00001
Zn8 0.00020 0.00015 0.00064
Zn9 -0.00028 0.00074 0.00046
Zn10 0.00069 0.00095 -0.00021
Zn11 -0.00315 -0.00209 0.00312
Zn12 0.00207 -0.00116 -0.00360
Te1 0.00034 0.00054 -0.00363
Te2 -0.01640 0.02682 -0.02239
Te3 -0.00033 -0.00098 0.00198
Te4 -0.00019 -0.00175 0.00165
Te5 0.00017 -0.00010 0.00059
Te6 -0.00028 0.00068 0.00082
Te7 0.00036 -0.00033 -0.00063
Te8 0.00042 -0.00039 -0.00026
Te9 0.00076 -0.00056 0.00044
Te10 0.00074 -0.00020 -0.00115
Te11 -0.00985 0.00563 -0.00092
Te12 -0.00072 0.00290 0.00401
Te13 -0.00006 0.00110 -0.00020
Te14 -0.00030 -0.00153 -0.00027
Te15 0.00033 0.00043 -0.00024
Te16 -0.00001 0.00027 0.00037
Ce1 -0.00026 0.00358 -0.00273
Ce2 -0.00103 0.00184 -0.00266
Ce3 -0.00086 -0.00142 0.00105
Ce4 -0.00366 0.00220 0.00185
Ce5 -0.00042 -0.00140 0.00330
Ce6 0.00269 -0.00137 0.02141
Ce7 0.00333 0.01964 -0.00686
Ce8 -0.00055 0.00023 0.00142

Zn6 moved by 0.00000 -0.01500 0.00007; energy -223980.456325
F1 -0.00130 -0.00085 0.00277
F2 -0.00006 0.00148 -0.00355
F3 -0.00007 -0.00117 -0.00038
F4 0.00121 0.00042 -0.00083
F5 -0.00323 0.00299 -0.00199
F6 0.00115 0.00047 -0.00168
F7 -0.00260 0.00253 0.00237
F8 0.00099 -0.00009 -0.00099
F9 0.00055 -0.00025 -0.00032
F10 -0.00047 0.00042 -0.00037
F11 -0.00278 -0.00118 0.00284
F12 0.00016 0.00068 -0.00022
F13 0.00077 0.00141 -0.00061
F14 0.00033 -0.00026 -0.00012
F15 0.00002 0.00204 0.00050
F16 -0.00023 -0.00037 -0.00030
F17 -0.00019 -0.00370 -0.00014
F18 0.00198 -0.00158 0.00162
F19 0.00008 -0.00002 0.00022
F20 0.00212 -0.00040 0.00238
F21 0.00255 0.00311 0.00236
F22 -0.00017 0.00049 0.00201
F23 -0.00084 0.00180 -0.00143
F24 -0.00827 -0.01975 -0.00111
Zn1 -0.00019 -0.00003 -0.00073
Zn2 0.00003 -0.00194 -0.00009
Zn3 0.00081 0.00123 -0.00126
Zn4 -0.00042 -0.00485 -0.00051
Zn5 -0.00013 -0.00059 0.00059
Zn6 -0.01523 0.06804 -0.00492
Zn7 0.00047 -0.00088 0.00017
Zn8 -0.00011 -0.00035 0.00030
Zn9 -0.00019 -0.00061 -0.00020
Zn10 -0.00049 -0.00155 0.00088
Zn11 0.00341 0.00272 -0.00352
Zn12 -0.00218 0.00095 0.00332
Te1 -0.00001 0.00062 0.00328
Te2 0.01561 -0.02596 0.02170
Te3 0.00083 0.00099 -0.00099
Te4 0.00049 0.00135 -0.00120
Te5 -0.00008 0.00025 0.00071
Te6 -0.00006 -0.00006 -0.00077
Te7 -0.00001 0.00092 0.00130
Te8 -0.00027 0.00046 0.00034
Te9 -0.00161 -0.00076 -0.00107
Te10 -0.00009 -0.00088 0.00044
Te11 0.00871 -0.00705 0.00094
Te12 0.00178 -0.00255 -0.00579
Te13 0.00011 0.00005 -0.00046
Te14 -0.00047 0.00184 0.00084
Te15 0.00086 0.00074 0.00000
Te16 -0.00004 0.00001 0.00010
Ce1 0.00116 -0.00332 0.00250
Ce2 -0.00117 -0.00289 0.00213
Ce3 -0.00075 0.00147 -0.00114
Ce4 0.00318 -0.00117 -0.00162
Ce5 0.00031 0.00334 -0.00271
Ce6 -0.00291 0.00162 -0.02268
Ce7 -0.00251 -0.02019 0.00491
Ce8 -0.00058 0.00086 0.00222

Zn6 moved by 0.00000 -0.00591 0.01379; energy -223980.456178
F1 -0.00041 -0.00091 -0.00066
F2 0.00001 0.00143 0.00047
F3 -0.00017 -0.00038 -0.00124
F4 -0.00083 0.00005 0.00080
F5 -0.00053 0.00097 0.00016
F6 0.00104 0.00092 -0.00069
F7 -0.00046 -0.00102 0.00101
F8 0.00101 0.00017 -0.00001
F9 0.00040 -0.00043 -0.00044
F10 -0.00031 -0.00056 0.00032
F11 0.00150 -0.00161 -0.00095
F12 0.00035 0.00047 -0.00036
F13 0.00008 -0.00025 0.00087
F14 0.00045 0.00080 -0.00109
F15 0.00029 0.00028 0.00045
F16 -0.00012 0.00044 -0.00041
F17 -0.00001 -0.00102 -0.00215
F18 -0.00070 -0.00073 0.00060
F19 0.00009 -0.00020 -0.00123
F20 0.00095 -0.00045 -0.00080
F21 -0.00001 0.00012 0.00109
F22 0.00030 -0.00043 0.00034
F23 -0.00024 0.00027 0.00014
F24 0.00025 -0.00233 0.00781
Zn1 -0.00039 0.00077 -0.00178
Zn2 0.00072 -0.00098 0.00079
Zn3 0.00182 0.00569 0.00105
Zn4 -0.00218 -0.00533 -0.00340
Zn5 0.00175 -0.00017 -0.00159
Zn6 -0.01124 0.03041 -0.08178
Zn7 0.00058 -0.00089 0.00216
Zn8 -0.00039 0.00058 0.00193
Zn9 -0.00033 -0.00044 0.00126
Zn10 -0.00110 -0.00050 0.00246
Zn11 0.00556 0.00380 -0.00297
Zn12 -0.00142 -0.00155 0.00467
Te1 0.00158 -0.00229 0.00529
Te2 0.01853 -0.02814 0.02968
Te3 -0.00245 -0.00392 0.00343
Te4 0.00050 0.00119 -0.00180
Te5 -0.00027 0.00030 -0.00027
Te6 -0.00004 -0.00105 -0.00231
Te7 0.00017 0.00006 0.00186
Te8 -0.00077 0.00078 0.00077
Te9 -0.00147 -0.00041 -0.00169
Te10 0.00108 0.00083 -0.00282
Te11 0.00909 -0.00438 0.00541
Te12 -0.02095 0.00374 0.03399
Te13 -0.00039 -0.00013 0.00003
Te14 -0.00066 0.00250 -0.00002
Te15 0.00125 0.00023 0.00003
Te16 -0.00048 0.00003 -0.00018
Ce1 0.00074 -0.00121 -0.00144
Ce2 -0.00130 -0.00200 -0.00011
Ce3 -0.00073 0.00071 0.00238
Ce4 -0.00078 0.00169 -0.00240
Ce5 -0.00051 0.00209 0.00279
Ce6 0.00217 0.00560 0.00271
Ce7 -0.00032 -0.00281 -0.00441
Ce8 -0.00038 -0.00038 0.00226

Zn6 moved by 0.00000 0.00591 -0.01379; energy -223980.456180
F1 -0.00012 -0.00011 0.00135
F2 -0.00033 -0.00130 -0.00068
F3 -0.00007 -0.00072 0.00022
F4 -0.00116 0.00011 -0.00034
F5 0.00056 -0.00042 -0.00162
F6 0.00128 -0.00022 -0.00103
F7 -0.00095 -0.00059 -0.00025
F8 0.00095 -0.00051 -0.00039
F9 0.00067 -0.00058 -0.00060
F10 -0.00022 -0.00088 -0.00098
F11 -0.00133 0.00147 0.00070
F12 0.00007 0.00049 -0.00022
F13 -0.00003 -0.00025 -0.00017
F14 0.00029 0.00024 0.00079
F15 0.00071 -0.00062 -0.00014
F16 -0.00026 -0.00035 0.00032
F17 0.00056 0.00109 0.00244
F18 0.00072 0.00046 0.00019
F19 0.00007 0.00015 0.00053
F20 0.00085 0.00028 0.00105
F21 0.00056 0.00012 0.00020
F22 -0.00011 0.00081 0.00048
F23 -0.00021 -0.00027 -0.00080
F24 -0.00009 0.00324 -0.00711
Zn1 -0.00056 -0.00067 0.00183
Zn2 -0.00094 0.00036 -0.00106
Zn3 -0.00212 -0.00511 -0.00110
Zn4 0.00189 0.00532 0.00306
Zn5 -0.00188 -0.00026 0.00103
Zn6 0.01293 -0.03329 0.08062
Zn7 -0.00044 0.00067 -0.00201
Zn8 0.00046 -0.00078 -0.00098
Zn9 -0.00014 0.00057 -0.00099
Zn10 0.00131 -0.00011 -0.00178
Zn11 -0.00534 -0.00317 0.00257
Zn12 0.00129 0.00135 -0.00500
Te1 -0.00124 0.00339 -0.00550
Te2 -0.01974 0.02980 -0.03043
Te3 0.00295 0.00396 -0.00245
Te4 -0.00020 -0.00159 0.00224
Te5 0.00036 -0.00017 0.00156
Te6 -0.00030 0.00166 0.00235
Te7 0.00015 0.00049 -0.00121
Te8 0.00093 -0.00076 -0.00070
Te9 0.00062 -0.00090 0.00106
Te10 -0.00045 -0.00191 0.00212
Te11 -0.01024 0.00284 -0.00554
Te12 0.02054 -0.00286 -0.03348
Te13 0.00044 0.00127 -0.00070
Te14 -0.00008 -0.00224 0.00055
Te15 -0.00006 0.00092 -0.00028
Te16 0.00043 0.00025 0.00064
Ce1 0.00011 0.00152 0.00117
Ce2 -0.00102 0.00082 0.00000
Ce3 -0.00087 -0.00070 -0.00223
Ce4 0.00020 -0.00037 0.00230
Ce5 0.00044 -0.00014 -0.00210
Ce6 -0.00233 -0.00548 -0.00376
Ce7 0.00123 0.00224 0.00292
Ce8 -0.00074 0.00146 0.00138

Zn7 moved by 0.01500 0.00000 0.00000; energy -223980.456166
F1 -0.00060 -0.00055 0.00019
F2 -0.00013 0.00003 -0.00016
F3 0.00077 -0.00007 -0.00047
F4 -0.00075 0.00005 0.00028
F5 -0.00024 0.00024 -0.00067
F6 0.00068 -0.00014 -0.00132
F7 -0.00104 -0.00088 0.00044
F8 0.00148 -0.00043 -0.00031
F9 0.00084 -0.00049 -0.00034
F10 -0.00023 -0.00074 -0.00019
F11 -0.00082 -0.00090 0.00002
F12 -0.00009 0.00047 -0.00014
F13 0.00034 -0.00034 0.00015
F14 -0.00036 0.00047 -0.00025
F15 0.00062 0.00054 0.00135
F16 -0.00036 0.00095 0.00104
F17 0.00025 0.00215 -0.00039
F18 0.00076 -0.00075 0.00047
F19 0.00007 -0.00019 -0.00057
F20 0.00130 0.00018 -0.00007
F21 0.00059 0.00001 0.00071
F22 0.00016 -0.00003 0.00008
F23 -0.00054 -0.00006 -0.00051
F24 -0.00004 0.00038 0.00035
Zn1 -0.00073 0.00010 -0.00022
Zn2 -0.00224 0.00064 -0.00185
Zn3 -0.00012 0.00009 -0.00016
Zn4 0.00042 -0.00005 0.00013
Zn5 0.00043 -0.00016 -0.00093
Zn6 -0.00001 -0.00054 0.00020
Zn7 -0.08974 -0.01003 0.01127
Zn8 -0.00008 -0.00018 0.00025
Zn9 0.00047 0.00744 0.00224
Zn10 0.00570 0.00371 -0.00474
Zn11 -0.00162 -0.00064 -0.00183
Zn12 0.00432 -0.00322 0.00392
Te1 0.00045 -0.00076 0.00064
Te2 0.00008 0.00036 -0.00072
Te3 -0.00312 -0.00077 -0.00030
Te4 0.05018 -0.00272 -0.00712
Te5 0.01252 -0.02023 -0.00730
Te6 -0.00010 0.00073 -0.00026
Te7 0.00015 0.00031 0.00026
Te8 0.00037 -0.00001 0.00049
Te9 0.01179 0.02190 -0.01556
Te10 0.00979 0.00382 0.02076
Te11 -0.00031 -0.00097 0.00104
Te12 0.00058 0.00118 -0.00137
Te13 0.00023 0.00053 -0.00016
Te14 0.00018 -0.00099 -0.00096
Te15 0.00021 -0.00166 0.00037
Te16 -0.00036 0.00047 0.00150
Ce1 0.00039 0.00023 -0.00032
Ce2 -0.00106 -0.00054 -0.00068
Ce3 -0.00050 -0.00186 -0.00043
Ce4 -0.00029 0.00061 -0.00028
Ce5 -0.00011 0.00210 0.00191
Ce6 -0.00010 -0.00060 0.00003
Ce7 0.00047 0.00029 -0.00066
Ce8 -0.00098 0.00154 0.00119

Zn7 moved by -0.01500 0.00000 0.00000; energy -223980.456184
F1 0.00005 -0.00047 0.00053
F2 -0.00019 0.00011 -0.00005
F3 -0.00101 -0.00103 -0.00056
F4 -0.00125 0.00010 0.00017
F5 0.00027 0.00030 -0.00082
F6 0.00164 0.00082 -0.00044
F7 -0.00038 -0.00071 0.00034
F8 0.00051 0.00008 -0.00009
F9 0.00023 -0.00052 -0.00071
F10 -0.00031 -0.00071 -0.00044
F11 0.00098 0.00076 -0.00027
F12 0.00051 0.00048 -0.00045
F13 -0.00029 -0.00017 0.00054
F14 0.00110 0.00056 -0.00004
F15 0.00038 -0.00087 -0.00107
F16 -0.00001 -0.00087 -0.00117
F17 0.00028 -0.00207 0.00066
F18 -0.00073 0.00050 0.00032
F19 0.00009 0.00014 -0.00012
F20 0.00050 -0.00035 0.00034
F21 -0.00001 0.00025 0.00058
F22 0.00002 0.00042 0.00069
F23 0.00008 0.00004 -0.00018
F24 0.00005 0.00027 0.00027
Zn1 -0.00022 0.00000 0.00027
Zn2 0.00201 -0.00129 0.00158
Zn3 -0.00019 0.00047 0.00010
Zn4 -0.00072 0.00000 -0.00047
Zn5 -0.00059 -0.00027 0.00035
Zn6 -0.00129 0.00026 -0.00057
Zn7 0.08578 0.00978 -0.01032
Zn8 0.00015 -0.00002 0.00069
Zn9 -0.00092 -0.00723 -0.00196
Zn10 -0.00548 -0.00431 0.00542
Zn11 0.00185 0.00128 0.00145
Zn12 -0.00440 0.00296 -0.00419
Te1 -0.00011 0.00191 -0.00093
Te2 0.00011 -0.00045 0.00122
Te3 0.00362 0.00079 0.00134
Te4 -0.04600 0.00244 0.00671
Te5 -0.01242 0.02075 0.00880
Te6 -0.00023 -0.00013 0.00029
Te7 0.00016 0.00025 0.00038
Te8 -0.00021 0.00003 -0.00042
Te9 -0.01253 -0.02360 0.01521
Te10 -0.00909 -0.00498 -0.02193
Te11 -0.00044 -0.00063 -0.00101
Te12 0.00034 -0.00072 -0.00012
Te13 -0.00018 0.00060 -0.00051
Te14 -0.00093 0.00124 0.00149
Te15 0.00098 0.00282 -0.00061
Te16 0.00030 -0.00024 -0.00106
Ce1 0.00050 0.00019 0.00007
Ce2 -0.00132 -0.00062 0.00071
Ce3 -0.00111 0.00187 0.00061
Ce4 -0.00028 0.00064 0.00033
Ce5 0.00002 -0.00019 -0.00125
Ce6 -0.00001 0.00070 -0.00121
Ce7 0.00043 -0.00088 -0.00087
Ce8 -0.00013 -0.00045 0.00237

Zn7 moved by 0.00000 0.01500 -0.00007; energy -223980.456214
F1 -0.00057 -0.00123 0.00009
F2 -0.00017 -0.00009 -0.00022
F3 0.00019 -0.00192 -0.00204
F4 -0.00094 -0.00048 0.00016
F5 -0.00004 -0.00030 -0.00081
F6 0.00134 0.00059 -0.00073
F7 -0.00049 -0.00190 0.00048
F8 0.00078 0.00000 -0.00031
F9 0.00059 -0.00093 -0.00085
F10 -0.00023 -0.00057 -0.00027
F11 -0.00032 -0.00232 0.00036
F12 0.00015 0.00021 -0.00061
F13 -0.00004 -0.00039 0.00001
F14 -0.00013 -0.00001 -0.00141
F15 0.00058 -0.00191 -0.00238
F16 0.00002 0.00013 -0.00047
F17 -0.00044 -0.00098 -0.00058
F18 0.00029 -0.00127 0.00074
F19 0.00008 -0.00056 -0.00120
F20 0.00118 -0.00104 -0.00001
F21 0.00013 -0.00076 0.00072
F22 0.00012 -0.00210 0.00067
F23 -0.00025 -0.00008 -0.00056
F24 -0.00018 -0.00049 0.00047
Zn1 -0.00044 0.00055 -0.00009
Zn2 0.00209 -0.00125 0.00533
Zn3 0.00003 -0.00063 -0.00135
Zn4 -0.00010 -0.00229 -0.00023
Zn5 0.00031 -0.00122 -0.00146
Zn6 -0.00017 0.00064 -0.00072
Zn7 -0.00856 -0.08252 0.00642
Zn8 -0.00032 -0.00077 -0.00178
Zn9 0.00183 -0.00068 -0.00002
Zn10 -0.00088 -0.00228 -0.00040
Zn11 -0.00151 -0.00145 -0.00460
Zn12 0.00463 -0.00280 0.00300
Te1 0.00007 0.00106 0.00188
Te2 -0.00146 0.00080 0.00137
Te3 -0.00101 0.00079 -0.00127
Te4 0.00178 0.00325 -0.00312
Te5 -0.01869 0.03176 0.01653
Te6 -0.00026 -0.00056 0.00244
Te7 0.00007 0.00074 0.00089
Te8 0.00001 0.00169 0.00023
Te9 0.01744 0.04021 -0.02738
Te10 0.00469 0.00298 0.00938
Te11 -0.00044 -0.00098 0.00196
Te12 0.00034 0.00079 -0.00131
Te13 0.00006 0.00100 0.00018
Te14 -0.00095 0.00082 -0.00044
Te15 -0.00062 0.00394 -0.00241
Te16 0.00208 0.00716 -0.00215
Ce1 0.00033 0.00037 0.00101
Ce2 -0.00111 -0.00037 0.00039
Ce3 -0.00142 0.00189 0.00202
Ce4 -0.00033 0.00442 0.00039
Ce5 0.00003 0.00656 0.00128
Ce6 0.00035 0.00324 -0.00101
Ce7 0.00044 0.00143 -0.00040
Ce8 0.00002 0.00014 0.00419

Zn7 moved by 0.00000 -0.01500 0.00007; energy -223980.456219
F1 0.00006 0.00022 0.00059
F2 -0.00015 0.00020 0.00009
F3 -0.00041 0.00088 0.00103
F4 -0.00107 0.00064 0.00028
F5 0.00006 0.00084 -0.00068
F6 0.00098 0.00013 -0.00097
F7 -0.00091 0.00032 0.00031
F8 0.00114 -0.00035 -0.00008
F9 0.00045 -0.00008 -0.00015
F10 -0.00029 -0.00090 -0.00038
F11 0.00047 0.00219 -0.00066
F12 0.00026 0.00076 0.00006
F13 0.00009 -0.00015 0.00075
F14 0.00088 0.00107 0.00110
F15 0.00040 0.00164 0.00265
F16 -0.00042 -0.00006 0.00046
F17 0.00099 0.00109 0.00087
F18 -0.00019 0.00105 0.00004
F19 0.00009 0.00055 0.00052
F20 0.00061 0.00090 0.00030
F21 0.00045 0.00102 0.00056
F22 0.00004 0.00253 0.00003
F23 -0.00023 0.00004 -0.00001
F24 0.00019 0.00109 0.00014
Zn1 -0.00052 -0.00044 0.00014
Zn2 -0.00231 0.00062 -0.00560
Zn3 -0.00034 0.00119 0.00128
Zn4 -0.00021 0.00224 -0.00012
Zn5 -0.00047 0.00078 0.00087
Zn6 -0.00113 -0.00090 0.00035
Zn7 0.01133 0.08176 -0.00931
Zn8 0.00040 0.00058 0.00271
Zn9 -0.00228 0.00082 0.00030
Zn10 0.00108 0.00168 0.00108
Zn11 0.00175 0.00205 0.00421
Zn12 -0.00474 0.00254 -0.00329
Te1 0.00026 0.00009 -0.00219
Te2 0.00167 -0.00089 -0.00087
Te3 0.00149 -0.00080 0.00229
Te4 -0.00184 -0.00373 0.00361
Te5 0.01752 -0.02975 -0.01406
Te6 -0.00009 0.00115 -0.00241
Te7 0.00027 -0.00018 -0.00024
Te8 0.00014 -0.00167 -0.00017
Te9 -0.01946 -0.04296 0.02830
Te10 -0.00389 -0.00391 -0.00983
Te11 -0.00029 -0.00061 -0.00192
Te12 0.00059 -0.00034 -0.00018
Te13 -0.00001 0.00014 -0.00085
Te14 0.00018 -0.00056 0.00098
Te15 0.00180 -0.00280 0.00219
Te16 -0.00211 -0.00676 0.00258
Ce1 0.00056 0.00003 -0.00124
Ce2 -0.00114 -0.00085 -0.00077
Ce3 -0.00019 -0.00181 -0.00204
Ce4 -0.00022 -0.00336 -0.00011
Ce5 -0.00016 -0.00485 -0.00059
Ce6 -0.00054 -0.00310 -0.00005
Ce7 0.00045 -0.00188 -0.00134
Ce8 -0.00113 0.00091 -0.00056

Zn7 moved by 0.00000 -0.00591 0.01379; energy -223980.456173
F1 0.00024 -0.00018 0.00104
F2 -0.00022 -0.00028 -0.00089
F3 -0.00026 -0.00117 0.00149
F4 -0.00107 0.00036 -0.00034
F5 0.00009 0.00057 -0.00137
F6 0.00066 -0.00108 -0.00242
F7 -0.00063 -0.00025 -0.00013
F8 0.00148 -0.00094 -0.00093
F9 0.00084 -0.00087 -0.00016
F10 -0.00018 -0.00123 -0.00115
F11 0.00097 0.00287 -0.00144
F12 -0.00007 0.00016 0.00015
F13 0.00003 -0.00030 -0.00009
F14 0.00049 0.00003 0.00214
F15 0.00054 0.00024 0.00042
F16 -0.00031 -0.00098 0.00033
F17 0.00159 0.00087 0.00140
F18 -0.00053 0.00092 -0.00031
F19 0.00009 -0.00046 0.00179
F20 0.00034 0.00005 0.00072
F21 0.00027 0.00060 0.00024
F22 -0.00001 0.00128 -0.00016
F23 -0.00023 -0.00011 -0.00089
F24 0.00003 0.00051 -0.00055
Zn1 -0.00028 -0.00017 0.00111
Zn2 -0.00101 0.00121 -0.00070
Zn3 -0.00011 -0.00057 -0.00047
Zn4 -0.00034 0.00094 0.00033
Zn5 0.00006 -0.00086 0.00137
Zn6 -0.00116 -0.00052 0.00207
Zn7 0.01519 0.04067 -0.07850
Zn8 0.00034 -0.00191 -0.00002
Zn9 -0.00037 -0.00071 -0.00044
Zn10 0.00500 -0.00144 -0.00147
Zn11 0.00072 -0.00041 0.00467
Zn12 -0.00566 0.00406 -0.00305
Te1 0.00136 -0.00109 0.00197
Te2 0.00144 -0.00034 -0.00134
Te3 -0.00229 -0.00089 0.00567
Te4 -0.01214 -0.00440 0.00698
Te5 0.00077 0.00283 0.00458
Te6 0.00035 0.00083 0.00107
Te7 0.00011 0.00049 -0.00008
Te8 0.00011 -0.00087 -0.00106
Te9 -0.01896 -0.04473 0.03213
Te10 0.01540 0.00640 0.03318
Te11 -0.00005 -0.00035 -0.00185
Te12 0.00055 0.00184 -0.00306
Te13 0.00002 0.00119 -0.00081
Te14 -0.00021 -0.00004 0.00064
Te15 -0.00060 0.00094 -0.00148
Te16 -0.00024 -0.00340 0.00050
Ce1 0.00024 0.00077 0.00195
Ce2 -0.00085 0.00092 0.00086
Ce3 -0.00088 0.00070 -0.00308
Ce4 0.00005 -0.00112 0.00199
Ce5 0.00066 -0.00288 -0.00355
Ce6 -0.00072 -0.00184 0.00011
Ce7 0.00039 -0.00064 0.00100
Ce8 -0.00108 0.00482 -0.00007

Zn7 moved by 0.00000 0.00591 -0.01379; energy -223980.456172
F1 -0.00080 -0.00083 -0.00034
F2 -0.00010 0.00042 0.00064
F3 0.00000 0.00006 -0.00254
F4 -0.00095 -0.00021 0.00079
F5 -0.00006 -0.00002 -0.00012
F6 0.00167 0.00176 0.00064
F7 -0.00078 -0.00131 0.00090
F8 0.00050 0.00059 0.00053
F9 0.00024 -0.00012 -0.00090
F10 -0.00036 -0.00023 0.00051
F11 -0.00082 -0.00301 0.00116
F12 0.00048 0.00080 -0.00075
F13 0.00004 -0.00022 0.00076
F14 0.00025 0.00102 -0.00244
F15 0.00045 -0.00055 -0.00014
F16 -0.00005 0.00108 -0.00048
F17 -0.00105 -0.00081 -0.00112
F18 0.00058 -0.00117 0.00107
F19 0.00007 0.00037 -0.00251
F20 0.00145 -0.00022 -0.00048
F21 0.00029 -0.00035 0.00105
F22 0.00019 -0.00086 0.00093
F23 -0.00023 0.00009 0.00017
F24 -0.00002 0.00015 0.00117
Zn1 -0.00067 0.00027 -0.00105
Zn2 0.00078 -0.00183 0.00044
Zn3 -0.00020 0.00113 0.00041
Zn4 0.00004 -0.00098 -0.00067
Zn5 -0.00021 0.00041 -0.00197
Zn6 -0.00014 0.00023 -0.00244
Zn7 -0.01245 -0.03779 0.07940
Zn8 -0.00027 0.00173 0.00096
Zn9 -0.00008 0.00083 0.00071
Zn10 -0.00480 0.00085 0.00213
Zn11 -0.00051 0.00100 -0.00501
Zn12 0.00554 -0.00430 0.00277
Te1 -0.00102 0.00222 -0.00225
Te2 -0.00125 0.00024 0.00185
Te3 0.00277 0.00092 -0.00478
Te4 0.01223 0.00397 -0.00638
Te5 -0.00055 -0.00300 -0.00343
Te6 -0.00068 -0.00023 -0.00103
Te7 0.00020 0.00007 0.00072
Te8 0.00004 0.00091 0.00112
Te9 0.01675 0.04123 -0.03149
Te10 -0.01589 -0.00798 -0.03586
Te11 -0.00069 -0.00125 0.00190
Te12 0.00036 -0.00138 0.00156
Te13 0.00004 -0.00005 0.00014
Te14 -0.00053 0.00030 -0.00011
Te15 0.00178 0.00022 0.00123
Te16 0.00019 0.00366 -0.00004
Ce1 0.00064 -0.00031 -0.00217
Ce2 -0.00154 -0.00212 -0.00071
Ce3 -0.00071 -0.00072 0.00331
Ce4 -0.00061 0.00229 -0.00189
Ce5 -0.00070 0.00483 0.00434
Ce6 0.00062 0.00197 -0.00129
Ce7 0.00052 0.00001 -0.00247
Ce8 -0.00004 -0.00372 0.00363

Zn8 moved by 0.01500 0.00000 0.00000; energy -223980.456536
F1 -0.00090 -0.00097 -0.00124
F2 -0.00021 -0.00015 -0.00009
F3 0.00054 -0.00069 -0.00050
F4 -0.00096 0.00015 0.00029
F5 -0.00003 0.00030 -0.00077
F6 0.00104 0.00028 -0.00037
F7 -0.00076 -0.00061 0.00019
F8 0.00104 -0.00004 0.00016
F9 0.00134 -0.00094 0.00056
F10 -0.00045 0.00139 0.00010
F11 -0.00008 -0.00010 -0.00060
F12 -0.00075 -0.00099 0.00108
F13 0.00010 -0.00002 0.00042
F14 -0.00026 0.00046 -0.00028
F15 0.00047 0.00006 0.00005
F16 -0.00005 -0.00072 0.00098
F17 0.00016 -0.00029 -0.00080
F18 0.00015 -0.00013 -0.00003
F19 -0.00011 0.00066 0.00020
F20 0.00142 -0.00017 -0.00085
F21 0.00040 0.00046 0.00063
F22 0.00012 0.00009 -0.00020
F23 -0.00029 0.00023 -0.00029
F24 -0.00005 0.00040 0.00028
Zn1 -0.00375 -0.00358 0.00200
Zn2 -0.00020 -0.00090 0.00093
Zn3 0.00546 0.00125 -0.00497
Zn4 0.00045 0.00031 0.00012
Zn5 0.00003 0.00467 0.00240
Zn6 -0.00008 0.00001 -0.00059
Zn7 -0.00005 -0.00047 0.00025
Zn8 -0.03975 -0.01640 -0.00603
Zn9 -0.00071 0.00194 0.00147
Zn10 0.00123 -0.00047 -0.00032
Zn11 -0.00008 0.00086 0.00041
Zn12 0.00012 0.00003 0.00038
Te1 0.00022 -0.00023 -0.00001
Te2 0.00003 -0.00029 0.00009
Te3 0.00436 -0.00263 -0.00317
Te4 0.00012 -0.00006 0.00018
Te5 -0.00004 0.00082 -0.00259
Te6 0.02102 0.01785 -0.00376
Te7 -0.00039 0.00061 0.00037
Te8 0.00031 0.00101 -0.00239
Te9 -0.00041 -0.00079 -0.00064
Te10 0.00058 0.00230 0.00059
Te11 -0.00051 -0.00160 -0.00044
Te12 0.00008 -0.00013 -0.00042
Te13 0.00783 -0.00391 0.00559
Te14 -0.00033 -0.00038 0.00040
Te15 0.00605 -0.00139 0.00371
Te16 -0.00101 -0.00095 0.00660
Ce1 0.00044 -0.00093 -0.00052
Ce2 -0.00138 -0.00016 -0.00173
Ce3 -0.00167 0.00452 0.00110
Ce4 -0.00018 0.00063 0.00079
Ce5 0.00024 0.00109 0.00104
Ce6 -0.00030 -0.00039 0.00108
Ce7 0.00043 -0.00065 -0.00075
Ce8 -0.00006 -0.00023 -0.00009

Zn8 moved by -0.01500 0.00000 0.00000; energy -223980.456541
F1 0.00035 -0.00004 0.00195
F2 -0.00009 0.00030 -0.00016
F3 -0.00079 -0.00041 -0.00053
F4 -0.00105 -0.00001 0.00016
F5 0.00006 0.00024 -0.00072
F6 0.00129 0.00040 -0.00142
F7 -0.00066 -0.00096 0.00059
F8 0.00096 -0.00031 -0.00057
F9 -0.00025 -0.00005 -0.00163
F10 -0.00010 -0.00284 -0.00072
F11 0.00026 -0.00002 0.00036
F12 0.00117 0.00195 -0.00169
F13 -0.00005 -0.00050 0.00026
F14 0.00099 0.00058 -0.00002
F15 0.00053 -0.00038 0.00023
F16 -0.00030 0.00080 -0.00115
F17 0.00039 0.00036 0.00106
F18 -0.00013 -0.00012 0.00081
F19 0.00028 -0.00072 -0.00089
F20 0.00038 0.00002 0.00112
F21 0.00019 -0.00019 0.00065
F22 0.00006 0.00032 0.00097
F23 -0.00017 -0.00026 -0.00044
F24 0.00006 0.00025 0.00035
Zn1 0.00281 0.00371 -0.00198
Zn2 -0.00002 0.00026 -0.00119
Zn3 -0.00570 -0.00065 0.00488
Zn4 -0.00075 -0.00036 -0.00047
Zn5 -0.00017 -0.00510 -0.00298
Zn6 -0.00122 -0.00029 0.00021
Zn7 0.00018 0.00025 -0.00009
Zn8 0.03875 0.01432 0.00765
Zn9 0.00019 -0.00184 -0.00117
Zn10 -0.00103 -0.00017 0.00098
Zn11 0.00032 -0.00024 -0.00079
Zn12 -0.00022 -0.00026 -0.00066
Te1 0.00009 0.00138 -0.00031
Te2 0.00017 0.00019 0.00041
Te3 -0.00393 0.00292 0.00432
Te4 0.00018 -0.00035 0.00027
Te5 0.00014 -0.00068 0.00388
Te6 -0.02015 -0.01591 0.00381
Te7 0.00067 -0.00005 0.00027
Te8 -0.00015 -0.00099 0.00246
Te9 -0.00044 -0.00053 0.00002
Te10 0.00009 -0.00335 -0.00129
Te11 -0.00024 0.00000 0.00048
Te12 0.00084 0.00056 -0.00107
Te13 -0.00809 0.00536 -0.00671
Te14 -0.00041 0.00063 0.00014
Te15 -0.00473 0.00256 -0.00399
Te16 0.00103 0.00117 -0.00650
Ce1 0.00046 0.00139 0.00027
Ce2 -0.00105 -0.00103 0.00197
Ce3 0.00008 -0.00452 -0.00085
Ce4 -0.00038 0.00061 -0.00070
Ce5 -0.00031 0.00081 -0.00037
Ce6 0.00016 0.00042 -0.00230
Ce7 0.00048 0.00009 -0.00079
Ce8 -0.00105 0.00132 0.00363

Zn8 moved by 0.00000 0.01500 -0.00007; energy -223980.456256
F1 -0.00035 -0.00087 -0.00040
F2 0.00044 -0.00097 -0.00102
F3 0.00015 -0.00126 -0.00046
F4 -0.00105 -0.00025 -0.00035
F5 0.00000 0.00011 -0.00103
F6 0.00098 -0.00041 -0.00107
F7 -0.00072 -0.00093 0.00023
F8 0.00083 -0.00233 -0.00055
F9 0.00064 -0.00155 -0.00034
F10 -0.00009 -0.00198 -0.00058
F11 0.00005 -0.00013 -0.00034
F12 -0.00003 -0.00084 -0.00005
F13 0.00015 -0.00095 0.00013
F14 0.00010 -0.00055 0.00000
F15 0.00061 -0.00077 -0.00013
F16 -0.00004 -0.00135 0.00038
F17 0.00018 -0.00032 -0.00007
F18 0.00008 -0.00013 0.00021
F19 0.00029 -0.00212 -0.00088
F20 0.00098 -0.00021 -0.00065
F21 0.00042 0.00020 0.00079
F22 -0.00066 0.00106 0.00038
F23 -0.00034 -0.00058 -0.00048
F24 -0.00003 0.00031 0.00008
Zn1 0.00030 0.00248 -0.00058
Zn2 0.00017 0.00093 0.00018
Zn3 -0.00418 -0.00171 -0.00212
Zn4 -0.00041 -0.00091 -0.00101
Zn5 0.00398 -0.00780 0.00388
Zn6 -0.00060 0.00012 0.00065
Zn7 -0.00001 -0.00078 -0.00219
Zn8 -0.01585 -0.07658 -0.02845
Zn9 -0.00074 -0.00163 -0.00069
Zn10 0.00026 -0.00246 -0.00106
Zn11 0.00005 -0.00101 -0.00075
Zn12 -0.00009 0.00062 -0.00050
Te1 -0.00005 0.00209 0.00003
Te2 0.00008 0.00035 0.00030
Te3 -0.00516 0.04573 0.01987
Te4 -0.00033 0.00047 0.00057
Te5 -0.00105 0.00105 -0.00249
Te6 0.02453 0.02497 -0.00202
Te7 0.00063 0.00056 0.00095
Te8 0.00003 -0.00014 0.00081
Te9 -0.00024 -0.00035 0.00048
Te10 0.00171 0.00202 -0.00225
Te11 -0.00032 0.00057 0.00048
Te12 0.00086 0.00098 -0.00057
Te13 -0.00358 0.00680 -0.00684
Te14 -0.00063 0.00056 0.00000
Te15 -0.00001 -0.00078 0.00244
Te16 0.00053 0.00353 0.02050
Ce1 0.00095 0.00254 0.00125
Ce2 -0.00192 0.00288 0.00024
Ce3 -0.00093 0.00331 0.00045
Ce4 0.00001 0.00075 0.00030
Ce5 -0.00002 0.00189 0.00206
Ce6 -0.00033 -0.00004 0.00032
Ce7 0.00016 0.00078 0.00051
Ce8 -0.00039 0.00506 0.00147

Zn8 moved by 0.00000 -0.01500 0.00007; energy -223980.456246
F1 -0.00015 -0.00015 0.00110
F2 -0.00076 0.00110 0.00078
F3 -0.00038 0.00018 -0.00059
F4 -0.00096 0.00041 0.00078
F5 0.00003 0.00045 -0.00045
F6 0.00135 0.00114 -0.00065
F7 -0.00067 -0.00064 0.00053
F8 0.00109 0.00198 0.00013
F9 0.00040 0.00054 -0.00070
F10 -0.00043 0.00052 -0.00009
F11 0.00014 0.00001 0.00007
F12 0.00043 0.00184 -0.00053
F13 -0.00009 0.00044 0.00059
F14 0.00066 0.00160 -0.00031
F15 0.00038 0.00046 0.00041
F16 -0.00034 0.00143 -0.00040
F17 0.00037 0.00042 0.00037
F18 -0.00002 -0.00010 0.00060
F19 -0.00012 0.00209 0.00020
F20 0.00081 0.00005 0.00095
F21 0.00015 0.00010 0.00047
F22 0.00085 -0.00065 0.00038
F23 -0.00013 0.00058 -0.00014
F24 0.00004 0.00035 0.00052
Zn1 -0.00127 -0.00238 0.00063
Zn2 -0.00039 -0.00157 -0.00045
Zn3 0.00386 0.00228 0.00205
Zn4 0.00012 0.00085 0.00067
Zn5 -0.00413 0.00739 -0.00444
Zn6 -0.00070 -0.00040 -0.00102
Zn7 0.00015 0.00056 0.00235
Zn8 0.01479 0.07885 0.03160
Zn9 0.00029 0.00176 0.00095
Zn10 -0.00005 0.00188 0.00173
Zn11 0.00018 0.00164 0.00036
Zn12 -0.00002 -0.00086 0.00021
Te1 0.00038 -0.00095 -0.00035
Te2 0.00012 -0.00045 0.00020
Te3 0.00588 -0.04871 -0.02049
Te4 0.00063 -0.00088 -0.00011
Te5 0.00111 -0.00092 0.00378
Te6 -0.02377 -0.02365 0.00206
Te7 -0.00030 0.00001 -0.00030
Te8 0.00013 0.00018 -0.00075
Te9 -0.00062 -0.00096 -0.00111
Te10 -0.00107 -0.00315 0.00155
Te11 -0.00042 -0.00216 -0.00044
Te12 0.00007 -0.00054 -0.00091
Te13 0.00344 -0.00558 0.00592
Te14 -0.00012 -0.00029 0.00053
Te15 0.00119 0.00191 -0.00266
Te16 -0.00056 -0.00349 -0.02042
Ce1 -0.00007 -0.00217 -0.00147
Ce2 -0.00036 -0.00418 -0.00047
Ce3 -0.00068 -0.00324 -0.00046
Ce4 -0.00058 0.00044 -0.00024
Ce5 -0.00010 -0.00010 -0.00143
Ce6 0.00015 0.00012 -0.00141
Ce7 0.00075 -0.00140 -0.00194
Ce8 -0.00071 -0.00399 0.00226

Zn8 moved by 0.00000 -0.00591 0.01379; energy -223980.456345
F1 0.00003 -0.00059 0.00136
F2 -0.00038 0.00016 -0.00078
F3 -0.00014 -0.00052 0.00007
F4 -0.00090 0.00010 -0.00018
F5 -0.00005 0.00025 -0.00119
F6 0.00133 0.00061 -0.00094
F7 -0.00072 -0.00100 -0.00008
F8 0.00086 0.00045 -0.00025
F9 0.00066 -0.00016 -0.00025
F10 -0.00040 0.00127 -0.00065
F11 0.00009 -0.00031 -0.00052
F12 0.00004 0.00109 -0.00003
F13 0.00009 0.00025 -0.00033
F14 0.00041 0.00049 0.00042
F15 0.00065 -0.00018 -0.00075
F16 -0.00024 0.00033 0.00042
F17 0.00030 0.00034 0.00037
F18 0.00009 -0.00046 0.00010
F19 0.00018 0.00041 0.00133
F20 0.00040 -0.00119 0.00109
F21 -0.00001 -0.00063 -0.00081
F22 0.00150 -0.00228 -0.00077
F23 -0.00032 0.00038 -0.00092
F24 -0.00021 -0.00029 -0.00042
Zn1 -0.00216 -0.00227 0.00284
Zn2 -0.00049 -0.00131 0.00164
Zn3 0.00608 0.00038 -0.00132
Zn4 0.00042 -0.00101 0.00146
Zn5 0.00050 0.00649 0.00292
Zn6 -0.00042 -0.00008 0.00100
Zn7 -0.00011 -0.00191 -0.00039
Zn8 0.00021 0.00175 -0.07085
Zn9 0.00536 -0.00279 0.00234
Zn10 0.00064 -0.00073 -0.00131
Zn11 -0.00003 0.00031 0.00064
Zn12 -0.00012 -0.00063 0.00095
Te1 -0.00034 0.00007 -0.00039
Te2 0.00009 0.00016 -0.00045
Te3 -0.00169 0.00605 0.00545
Te4 -0.00011 0.00064 0.00007
Te5 -0.00185 -0.00205 0.00237
Te6 -0.00890 -0.00749 0.00317
Te7 -0.00105 0.00079 -0.00052
Te8 0.00007 0.00110 -0.00263
Te9 -0.00037 0.00001 -0.00077
Te10 0.00008 -0.00301 0.00042
Te11 -0.00032 -0.00166 -0.00115
Te12 -0.00097 -0.00031 0.00000
Te13 0.00719 -0.01080 0.01115
Te14 -0.00087 0.00118 -0.00146
Te15 -0.00055 0.00246 -0.00037
Te16 -0.00181 0.01439 0.04646
Ce1 0.00026 -0.00113 0.00129
Ce2 -0.00090 -0.00196 0.00003
Ce3 -0.00032 -0.00120 -0.00196
Ce4 -0.00093 0.00236 0.00284
Ce5 -0.00072 0.00276 -0.00174
Ce6 0.00085 0.00195 -0.00001
Ce7 0.00077 0.00012 0.00133
Ce8 -0.00082 -0.00110 0.00068

Zn8 moved by 0.00000 0.00591 -0.01379; energy -223980.456338
F1 -0.00056 -0.00045 -0.00063
F2 0.00005 -0.00002 0.00055
F3 -0.00008 -0.00058 -0.00106
F4 -0.00110 0.00004 0.00062
F5 0.00007 0.00028 -0.00031
F6 0.00098 0.00009 -0.00080
F7 -0.00071 -0.00058 0.00085
F8 0.00113 -0.00078 -0.00014
F9 0.00039 -0.00084 -0.00079
F10 -0.00014 -0.00271 0.00004
F11 0.00009 0.00017 0.00029
F12 0.00041 -0.00014 -0.00057
F13 -0.00004 -0.00077 0.00102
F14 0.00031 0.00053 -0.00069
F15 0.00034 -0.00015 0.00104
F16 -0.00012 -0.00027 -0.00054
F17 0.00024 -0.00026 -0.00010
F18 -0.00006 0.00021 0.00071
F19 -0.00001 -0.00043 -0.00200
F20 0.00142 0.00103 -0.00080
F21 0.00059 0.00091 0.00207
F22 -0.00131 0.00263 0.00155
F23 -0.00015 -0.00040 0.00025
F24 0.00023 0.00096 0.00106
Zn1 0.00117 0.00237 -0.00282
Zn2 0.00026 0.00067 -0.00192
Zn3 -0.00641 0.00019 0.00123
Zn4 -0.00071 0.00097 -0.00181
Zn5 -0.00067 -0.00698 -0.00352
Zn6 -0.00089 -0.00020 -0.00139
Zn7 0.00023 0.00170 0.00057
Zn8 0.00071 -0.00364 0.06934
Zn9 -0.00580 0.00293 -0.00204
Zn10 -0.00043 0.00015 0.00199
Zn11 0.00027 0.00032 -0.00103
Zn12 0.00001 0.00039 -0.00124
Te1 0.00066 0.00110 0.00007
Te2 0.00010 -0.00026 0.00096
Te3 0.00213 -0.00572 -0.00419
Te4 0.00041 -0.00104 0.00038
Te5 0.00194 0.00216 -0.00098
Te6 0.00850 0.00803 -0.00299
Te7 0.00136 -0.00023 0.00117
Te8 0.00010 -0.00107 0.00269
Te9 -0.00050 -0.00132 0.00015
Te10 0.00057 0.00193 -0.00114
Te11 -0.00043 0.00007 0.00120
Te12 0.00191 0.00074 -0.00150
Te13 -0.00794 0.01266 -0.01265
Te14 0.00013 -0.00094 0.00201
Te15 0.00177 -0.00134 0.00010
Te16 0.00185 -0.01333 -0.04317
Ce1 0.00064 0.00153 -0.00161
Ce2 -0.00147 0.00081 -0.00003
Ce3 -0.00131 0.00128 0.00216
Ce4 0.00037 -0.00110 -0.00279
Ce5 0.00058 -0.00078 0.00228
Ce6 -0.00098 -0.00191 -0.00117
Ce7 0.00014 -0.00071 -0.00278
Ce8 -0.00027 0.00211 0.00285

Zn9 moved by 0.01500 0.00000 0.00000; energy -223980.456340
F1 -0.00039 -0.00088 0.00019
F2 -0.00003 0.00019 0.00000
F3 -0.00005 -0.00028 -0.00075
F4 -0.00102 -0.00006 0.00038
F5 -0.00003 0.00025 -0.00059
F6 0.00118 0.00043 -0.00091
F7 -0.00076 -0.00111 0.00025
F8 0.00097 -0.00025 -0.00026
F9 0.00065 -0.00068 -0.00063
F10 -0.00022 -0.00084 -0.00036
F11 -0.00007 0.00002 0.00001
F12 0.00013 0.00044 -0.00046
F13 0.00008 -0.00057 -0.00009
F14 0.00038 0.00050 -0.00037
F15 0.00095 -0.00064 0.00015
F16 -0.00030 -0.00001 -0.00029
F17 0.00019 -0.00038 0.00028
F18 0.00012 -0.00002 0.00055
F19 -0.00016 0.00038 -0.00092
F20 0.00136 0.00051 -0.00003
F21 0.00047 0.00023 0.00120
F22 -0.00095 0.00158 0.00203
F23 -0.00014 0.00007 0.00007
F24 0.00008 0.00044 0.00047
Zn1 -0.00067 0.00012 -0.00005
Zn2 -0.00058 -0.00038 -0.00210
Zn3 0.00036 -0.00011 -0.00035
Zn4 0.00021 0.00061 -0.00034
Zn5 0.00035 -0.00039 -0.00029
Zn6 -0.00056 -0.00018 -0.00031
Zn7 0.00077 0.00191 0.00079
Zn8 -0.00042 -0.00057 0.00633
Zn9 -0.06512 0.01101 0.00403
Zn10 0.00020 -0.00436 -0.00205
Zn11 0.00011 0.00025 -0.00049
Zn12 0.00012 -0.00071 -0.00148
Te1 -0.00015 0.00108 0.00026
Te2 0.00016 0.00013 0.00030
Te3 0.00028 -0.00045 -0.00083
Te4 0.00155 0.00081 0.00167
Te5 0.00745 -0.00058 0.00041
Te6 -0.00315 0.00077 0.00133
Te7 -0.00004 0.00016 0.00105
Te8 0.00061 0.00011 0.00044
Te9 -0.00013 -0.00099 -0.00009
Te10 0.00045 0.00009 -0.00012
Te11 -0.00040 -0.00074 0.00014
Te12 0.00038 0.00014 -0.00066
Te13 -0.00013 0.00057 -0.00025
Te14 0.00106 0.00018 0.00040
Te15 0.02119 0.01461 -0.01596
Te16 0.03536 -0.02259 0.00753
Ce1 0.00019 0.00051 -0.00005
Ce2 -0.00113 -0.00062 0.00021
Ce3 -0.00078 0.00032 0.00078
Ce4 0.00014 0.00056 -0.00122
Ce5 0.00067 -0.00064 0.00072
Ce6 -0.00081 -0.00003 -0.00090
Ce7 0.00068 -0.00016 -0.00106
Ce8 -0.00068 0.00030 0.00229

Zn9 moved by -0.01500 0.00000 0.00000; energy -223980.456339
F1 -0.00017 -0.00013 0.00052
F2 -0.00028 -0.00005 -0.00025
F3 -0.00020 -0.00083 -0.00030
F4 -0.00100 0.00020 0.00008
F5 0.00006 0.00029 -0.00090
F6 0.00114 0.00024 -0.00088
F7 -0.00064 -0.00046 0.00052
F8 0.00102 -0.00009 -0.00014
F9 0.00043 -0.00030 -0.00044
F10 -0.00032 -0.00061 -0.00027
F11 0.00024 -0.00014 -0.00026
F12 0.00029 0.00051 -0.00014
F13 -0.00004 0.00005 0.00077
F14 0.00036 0.00054 0.00007
F15 0.00005 0.00031 0.00011
F16 -0.00005 0.00008 0.00011
F17 0.00035 0.00042 -0.00001
F18 -0.00009 -0.00024 0.00022
F19 0.00032 -0.00044 0.00020
F20 0.00043 -0.00068 0.00029
F21 0.00009 0.00002 0.00010
F22 0.00114 -0.00115 -0.00123
F23 -0.00031 -0.00009 -0.00081
F24 -0.00007 0.00021 0.00015
Zn1 -0.00027 -0.00002 0.00010
Zn2 0.00038 -0.00025 0.00192
Zn3 -0.00066 0.00068 0.00028
Zn4 -0.00053 -0.00064 0.00000
Zn5 -0.00051 -0.00003 -0.00029
Zn6 -0.00074 -0.00010 -0.00007
Zn7 -0.00062 -0.00220 -0.00066
Zn8 0.00048 0.00040 -0.00539
Zn9 0.06636 -0.01342 -0.00175
Zn10 -0.00001 0.00378 0.00272
Zn11 0.00013 0.00037 0.00011
Zn12 -0.00025 0.00049 0.00118
Te1 0.00046 0.00009 -0.00057
Te2 0.00003 -0.00024 0.00021
Te3 0.00020 0.00044 0.00184
Te4 -0.00120 -0.00097 -0.00111
Te5 -0.00752 0.00065 0.00096
Te6 0.00279 -0.00020 -0.00127
Te7 0.00034 0.00040 -0.00039
Te8 -0.00045 -0.00007 -0.00039
Te9 -0.00071 -0.00030 -0.00054
Te10 0.00021 -0.00113 -0.00058
Te11 -0.00035 -0.00087 -0.00010
Te12 0.00054 0.00028 -0.00081
Te13 0.00018 0.00057 -0.00042
Te14 -0.00182 0.00006 -0.00017
Te15 -0.01952 -0.01275 0.01474
Te16 -0.03741 0.02457 -0.00814
Ce1 0.00071 -0.00005 -0.00019
Ce2 -0.00129 -0.00054 0.00002
Ce3 -0.00083 -0.00031 -0.00054
Ce4 -0.00071 0.00067 0.00125
Ce5 -0.00071 0.00253 0.00001
Ce6 0.00071 0.00015 -0.00032
Ce7 0.00023 -0.00044 -0.00042
Ce8 -0.00043 0.00076 0.00128

Zn9 moved by 0.00000 0.01500 -0.00007; energy -223980.456275
F1 -0.00030 -0.00169 0.00039
F2 -0.00010 0.00017 0.00020
F3 -0.00073 -0.00160 -0.00085
F4 -0.00116 0.00007 0.00011
F5 0.00018 0.00024 -0.00087
F6 0.00127 0.00023 -0.00113
F7 -0.00071 -0.00137 -0.00038
F8 0.00084 -0.00022 -0.00043
F9 0.00044 -0.00126 -0.00081
F10 -0.00013 -0.00131 -0.00048
F11 0.00012 -0.00062 -0.00003
F12 0.00030 -0.00018 -0.00057
F13 -0.00025 -0.00047 0.00068
F14 0.00091 -0.00032 -0.00040
F15 0.00045 -0.00025 -0.00012
F16 -0.00010 -0.00198 -0.00231
F17 0.00011 -0.00323 0.00113
F18 0.00007 -0.00070 0.00053
F19 0.00011 -0.00102 -0.00045
F20 0.00093 -0.00112 0.00020
F21 0.00025 -0.00039 -0.00014
F22 -0.00004 -0.00065 0.00020
F23 0.00000 -0.00022 -0.00005
F24 -0.00002 0.00021 0.00013
Zn1 -0.00048 0.00102 -0.00027
Zn2 0.00013 0.00005 0.00008
Zn3 -0.00021 -0.00072 -0.00116
Zn4 0.00093 -0.00293 -0.00074
Zn5 0.00010 -0.00156 -0.00064
Zn6 -0.00088 0.00055 -0.00045
Zn7 0.00738 -0.00087 -0.00108
Zn8 0.00193 -0.00180 -0.00339
Zn9 0.01226 -0.07403 0.00008
Zn10 -0.00479 -0.00788 0.00441
Zn11 0.00053 -0.00041 -0.00136
Zn12 -0.00191 0.00426 -0.00509
Te1 0.00056 0.00152 0.00139
Te2 0.00013 -0.00003 0.00142
Te3 0.00006 0.00047 0.00154
Te4 0.00225 0.04195 0.01729
Te5 0.00058 0.00198 -0.00020
Te6 -0.00093 0.00203 -0.00078
Te7 -0.00007 0.00108 -0.00003
Te8 0.00022 0.00051 0.00020
Te9 0.00004 -0.00036 0.00049
Te10 -0.00084 0.00073 -0.00113
Te11 -0.00038 -0.00061 0.00041
Te12 0.00058 0.00071 -0.00106
Te13 0.00015 0.00051 0.00064
Te14 -0.00127 0.00507 0.00209
Te15 0.01300 0.01071 -0.00693
Te16 -0.02946 0.01943 -0.00602
Ce1 0.00041 0.00052 0.00020
Ce2 -0.00107 0.00058 0.00137
Ce3 -0.00096 0.00527 0.00103
Ce4 -0.00025 0.00148 0.00086
Ce5 0.00004 0.00380 0.00034
Ce6 -0.00007 0.00349 -0.00050
Ce7 0.00032 -0.00080 -0.00036
Ce8 -0.00052 0.00201 0.00278

Zn9 moved by 0.00000 -0.01500 0.00007; energy -223980.456259
F1 -0.00021 0.00065 0.00032
F2 -0.00022 -0.00003 -0.00036
F3 0.00049 0.00052 -0.00019
F4 -0.00084 0.00009 0.00035
F5 -0.00016 0.00029 -0.00061
F6 0.00106 0.00050 -0.00059
F7 -0.00069 -0.00023 0.00116
F8 0.00108 -0.00012 0.00002
F9 0.00061 0.00025 -0.00021
F10 -0.00039 -0.00016 -0.00019
F11 0.00006 0.00050 -0.00024
F12 0.00011 0.00116 0.00000
F13 0.00030 -0.00005 0.00006
F14 -0.00015 0.00136 0.00010
F15 0.00054 -0.00006 0.00039
F16 -0.00029 0.00205 0.00227
F17 0.00045 0.00329 -0.00080
F18 0.00001 0.00048 0.00027
F19 0.00006 0.00101 -0.00023
F20 0.00088 0.00097 0.00010
F21 0.00034 0.00065 0.00143
F22 0.00021 0.00107 0.00059
F23 -0.00048 0.00018 -0.00054
F24 0.00002 0.00040 0.00048
Zn1 -0.00048 -0.00091 0.00032
Zn2 -0.00034 -0.00069 -0.00035
Zn3 -0.00010 0.00128 0.00110
Zn4 -0.00122 0.00287 0.00042
Zn5 -0.00026 0.00113 0.00005
Zn6 -0.00041 -0.00082 0.00008
Zn7 -0.00727 0.00064 0.00125
Zn8 -0.00184 0.00162 0.00433
Zn9 -0.01214 0.07699 0.00256
Zn10 0.00497 0.00732 -0.00371
Zn11 -0.00029 0.00103 0.00097
Zn12 0.00179 -0.00454 0.00476
Te1 -0.00024 -0.00036 -0.00170
Te2 0.00006 -0.00005 -0.00091
Te3 0.00041 -0.00047 -0.00052
Te4 -0.00202 -0.04547 -0.01816
Te5 -0.00050 -0.00185 0.00150
Te6 0.00060 -0.00143 0.00078
Te7 0.00040 -0.00051 0.00068
Te8 -0.00006 -0.00048 -0.00014
Te9 -0.00089 -0.00095 -0.00112
Te10 0.00150 -0.00179 0.00043
Te11 -0.00037 -0.00099 -0.00038
Te12 0.00035 -0.00027 -0.00043
Te13 -0.00010 0.00062 -0.00131
Te14 0.00050 -0.00484 -0.00199
Te15 -0.01149 -0.00943 0.00634
Te16 0.02862 -0.01896 0.00617
Ce1 0.00047 -0.00012 -0.00041
Ce2 -0.00119 -0.00187 -0.00166
Ce3 -0.00066 -0.00516 -0.00104
Ce4 -0.00031 -0.00030 -0.00076
Ce5 -0.00015 -0.00198 0.00026
Ce6 -0.00013 -0.00335 -0.00061
Ce7 0.00057 0.00030 -0.00130
Ce8 -0.00058 -0.00096 0.00094

Zn9 moved by 0.00000 -0.00591 0.01379; energy -223980.456211
F1 -0.00045 0.00032 0.00099
F2 -0.00029 -0.00034 -0.00229
F3 -0.00004 -0.00030 -0.00059
F4 -0.00018 -0.00055 0.00013
F5 -0.00079 -0.00037 -0.00091
F6 0.00103 0.00027 -0.00185
F7 -0.00142 -0.00229 0.00159
F8 0.00117 -0.00030 -0.00127
F9 0.00067 0.00004 -0.00134
F10 -0.00023 -0.00018 -0.00125
F11 -0.00016 -0.00026 0.00049
F12 0.00003 0.00101 -0.00098
F13 0.00108 -0.00071 -0.00248
F14 0.00034 0.00078 -0.00022
F15 0.00166 -0.00128 0.00003
F16 -0.00022 0.00077 -0.00032
F17 0.00026 -0.00060 0.00092
F18 0.00027 -0.00025 0.00107
F19 0.00015 0.00122 -0.00063
F20 0.00114 0.00059 0.00070
F21 0.00096 -0.00135 0.00199
F22 -0.00028 0.00148 0.00278
F23 -0.00121 -0.00027 -0.00252
F24 -0.00019 -0.00058 0.00067
Zn1 -0.00120 -0.00117 0.00157
Zn2 -0.00789 -0.00126 -0.00184
Zn3 0.00045 -0.00038 0.00163
Zn4 0.00128 -0.00475 0.00306
Zn5 -0.00015 -0.00001 0.00054
Zn6 -0.00030 -0.00010 0.00117
Zn7 -0.00088 0.00003 -0.00011
Zn8 0.00049 -0.00016 0.00385
Zn9 -0.00267 0.02743 -0.07880
Zn10 -0.00044 0.00651 0.00359
Zn11 -0.00029 -0.00064 -0.00081
Zn12 -0.00047 -0.00131 -0.00189
Te1 0.00056 0.00025 -0.00116
Te2 0.00007 0.00152 0.00003
Te3 -0.00011 -0.00041 0.00002
Te4 0.00137 -0.00021 0.00278
Te5 0.00052 -0.00121 0.00317
Te6 0.00105 -0.00181 0.00171
Te7 0.00016 0.00148 -0.00185
Te8 0.00082 0.00128 -0.00032
Te9 -0.00056 -0.00067 0.00027
Te10 0.00085 -0.00137 -0.00044
Te11 -0.00027 -0.00067 -0.00054
Te12 0.00049 0.00005 -0.00126
Te13 -0.00011 0.00127 -0.00170
Te14 0.00152 0.00254 0.04694
Te15 -0.01967 -0.01314 0.01425
Te16 0.02394 -0.01472 0.00714
Ce1 0.00012 0.00083 0.00269
Ce2 -0.00110 -0.00106 0.00303
Ce3 -0.00073 -0.00208 0.00069
Ce4 -0.00038 0.00241 -0.00271
Ce5 -0.00016 -0.00116 -0.00109
Ce6 0.00005 0.00046 -0.00413
Ce7 0.00084 0.00570 0.00213
Ce8 -0.00057 -0.00029 0.00367

Zn9 moved by 0.00000 0.00591 -0.01379; energy -223980.456215
F1 -0.00010 -0.00132 -0.00030
F2 -0.00002 0.00049 0.00205
F3 -0.00020 -0.00078 -0.00045
F4 -0.00183 0.00072 0.00032
F5 0.00082 0.00092 -0.00058
F6 0.00131 0.00041 0.00007
F7 0.00000 0.00072 -0.00081
F8 0.00081 -0.00004 0.00086
F9 0.00041 -0.00102 0.00027
F10 -0.00031 -0.00126 0.00061
F11 0.00033 0.00014 -0.00076
F12 0.00039 -0.00006 0.00038
F13 -0.00103 0.00022 0.00316
F14 0.00039 0.00028 -0.00009
F15 -0.00067 0.00097 0.00023
F16 -0.00014 -0.00068 0.00015
F17 0.00028 0.00065 -0.00065
F18 -0.00023 0.00001 -0.00030
F19 0.00002 -0.00127 -0.00006
F20 0.00065 -0.00075 -0.00045
F21 -0.00039 0.00160 -0.00070
F22 0.00045 -0.00106 -0.00201
F23 0.00077 0.00026 0.00179
F24 0.00019 0.00123 -0.00006
Zn1 0.00026 0.00127 -0.00152
Zn2 0.00763 0.00063 0.00161
Zn3 -0.00077 0.00096 -0.00169
Zn4 -0.00159 0.00474 -0.00335
Zn5 0.00000 -0.00042 -0.00113
Zn6 -0.00100 -0.00018 -0.00154
Zn7 0.00103 -0.00026 0.00027
Zn8 -0.00044 -0.00001 -0.00292
Zn9 0.00161 -0.02907 0.07680
Zn10 0.00066 -0.00713 -0.00294
Zn11 0.00053 0.00126 0.00042
Zn12 0.00037 0.00107 0.00160
Te1 -0.00025 0.00091 0.00084
Te2 0.00012 -0.00162 0.00046
Te3 0.00059 0.00040 0.00099
Te4 -0.00107 0.00018 -0.00217
Te5 -0.00046 0.00134 -0.00188
Te6 -0.00135 0.00247 -0.00175
Te7 0.00015 -0.00093 0.00251
Te8 -0.00066 -0.00124 0.00038
Te9 -0.00029 -0.00065 -0.00091
Te10 -0.00020 0.00031 -0.00027
Te11 -0.00048 -0.00094 0.00057
Te12 0.00044 0.00039 -0.00022
Te13 0.00016 -0.00013 0.00102
Te14 -0.00227 -0.00199 -0.04334
Te15 0.02206 0.01510 -0.01551
Te16 -0.02453 0.01525 -0.00661
Ce1 0.00074 -0.00046 -0.00289
Ce2 -0.00131 -0.00018 -0.00283
Ce3 -0.00086 0.00203 -0.00043
Ce4 -0.00019 -0.00124 0.00281
Ce5 0.00010 0.00305 0.00181
Ce6 -0.00017 -0.00036 0.00294
Ce7 0.00006 -0.00630 -0.00366
Ce8 -0.00055 0.00140 -0.00011

Zn10 moved by 0.01500 0.00000 0.00000; energy -223980.456538
F1 -0.00028 -0.00069 0.00003
F2 -0.00013 0.00011 0.00048
F3 -0.00113 0.00092 -0.00191
F4 -0.00105 -0.00013 0.00043
F5 0.00011 -0.00006 -0.00074
F6 0.00165 0.00041 0.00013
F7 -0.00069 -0.00086 0.00033
F8 0.00041 0.00027 0.00137
F9 -0.00008 -0.00047 -0.00037
F10 -0.00039 -0.00039 0.00063
F11 0.00019 -0.00033 -0.00020
F12 0.00088 0.00059 -0.00028
F13 -0.00018 -0.00026 0.00081
F14 0.00113 0.00092 -0.00116
F15 0.00044 -0.00024 0.00019
F16 -0.00039 -0.00065 -0.00065
F17 0.00010 -0.00206 -0.00028
F18 -0.00007 -0.00038 0.00029
F19 0.00021 0.00071 -0.00144
F20 0.00082 -0.00003 -0.00040
F21 0.00025 0.00009 0.00065
F22 0.00004 0.00033 0.00039
F23 -0.00007 -0.00001 0.00002
F24 -0.00003 0.00010 0.00042
Zn1 -0.00030 -0.00009 -0.00050
Zn2 0.00047 -0.00047 0.00026
Zn3 -0.00027 0.00065 -0.00020
Zn4 -0.00035 -0.00057 -0.00077
Zn5 -0.00057 -0.00210 -0.00163
Zn6 -0.00074 0.00044 -0.00125
Zn7 0.00569 -0.00109 0.00501
Zn8 0.00116 0.00009 0.00113
Zn9 -0.00012 -0.00482 -0.00257
Zn10 -0.03955 0.01596 0.00680
Zn11 0.00072 -0.00003 -0.00048
Zn12 -0.00334 0.00350 -0.00214
Te1 -0.00083 0.00167 -0.00653
Te2 0.00031 -0.00106 0.00268
Te3 0.00571 0.00195 -0.00334
Te4 0.00793 0.00427 -0.00565
Te5 -0.00034 0.00042 0.00032
Te6 0.00008 -0.00254 -0.00093
Te7 0.00017 0.00041 0.00065
Te8 0.00001 0.00025 0.00019
Te9 -0.00098 -0.00099 -0.00037
Te10 0.02141 -0.01800 0.00344
Te11 -0.00032 -0.00029 -0.00011
Te12 0.00039 -0.00053 0.00250
Te13 -0.00001 0.00042 -0.00028
Te14 -0.00051 0.00093 0.00073
Te15 0.00472 0.00321 0.00355
Te16 0.00003 0.00095 0.00008
Ce1 0.00024 0.00063 -0.00189
Ce2 -0.00095 -0.00049 -0.00055
Ce3 -0.00026 0.00076 0.00198
Ce4 -0.00031 0.00103 -0.00001
Ce5 -0.00026 0.00083 0.00218
Ce6 -0.00003 0.00115 -0.00030
Ce7 0.00057 -0.00027 -0.00150
Ce8 -0.00136 -0.00403 0.00076

Zn10 moved by -0.01500 0.00000 0.00000; energy -223980.456541
F1 -0.00027 -0.00032 0.00069
F2 -0.00019 0.00002 -0.00074
F3 0.00090 -0.00203 0.00088
F4 -0.00097 0.00026 0.00001
F5 -0.00008 0.00059 -0.00077
F6 0.00068 0.00027 -0.00191
F7 -0.00074 -0.00070 0.00044
F8 0.00158 -0.00061 -0.00178
F9 0.00116 -0.00052 -0.00070
F10 -0.00016 -0.00107 -0.00126
F11 -0.00001 0.00021 -0.00005
F12 -0.00046 0.00036 -0.00032
F13 0.00023 -0.00027 -0.00014
F14 -0.00040 0.00012 0.00086
F15 0.00056 -0.00007 0.00009
F16 0.00003 0.00073 0.00049
F17 0.00044 0.00214 0.00054
F18 0.00010 0.00014 0.00050
F19 -0.00004 -0.00076 0.00075
F20 0.00098 -0.00012 0.00067
F21 0.00033 0.00018 0.00061
F22 0.00014 0.00007 0.00038
F23 -0.00040 0.00000 -0.00075
F24 0.00004 0.00056 0.00020
Zn1 -0.00065 0.00020 0.00054
Zn2 -0.00068 -0.00016 -0.00053
Zn3 -0.00004 -0.00008 0.00014
Zn4 0.00005 0.00053 0.00043
Zn5 0.00036 0.00169 0.00100
Zn6 -0.00057 -0.00072 0.00087
Zn7 -0.00548 0.00083 -0.00482
Zn8 -0.00109 -0.00022 -0.00018
Zn9 -0.00033 0.00496 0.00283
Zn10 0.03869 -0.01466 -0.00680
Zn11 -0.00048 0.00064 0.00009
Zn12 0.00325 -0.00376 0.00186
Te1 0.00122 -0.00046 0.00656
Te2 -0.00013 0.00096 -0.00218
Te3 -0.00510 -0.00199 0.00437
Te4 -0.00795 -0.00499 0.00656
Te5 0.00041 -0.00028 0.00097
Te6 -0.00041 0.00314 0.00097
Te7 0.00014 0.00016 -0.00001
Te8 0.00015 -0.00022 -0.00012
Te9 0.00010 -0.00032 -0.00027
Te10 -0.01956 0.01559 -0.00416
Te11 -0.00041 -0.00131 0.00014
Te12 0.00056 0.00097 -0.00399
Te13 0.00006 0.00072 -0.00038
Te14 -0.00024 -0.00066 -0.00020
Te15 -0.00357 -0.00234 -0.00394
Te16 -0.00009 -0.00066 0.00038
Ce1 0.00066 -0.00014 0.00165
Ce2 -0.00145 -0.00069 0.00073
Ce3 -0.00135 -0.00075 -0.00173
Ce4 -0.00026 0.00018 0.00013
Ce5 0.00017 0.00108 -0.00153
Ce6 -0.00009 -0.00110 -0.00092
Ce7 0.00036 -0.00034 0.00005
Ce8 0.00026 0.00510 0.00280

Zn10 moved by 0.00000 0.01500 -0.00007; energy -223980.456240
F1 -0.00010 -0.00268 -0.00001
F2 0.00060 0.00097 -0.00009
F3 0.00013 -0.00191 -0.00026
F4 -0.00097 -0.00006 0.00008
F5 -0.00012 0.00031 -0.00059
F6 0.00108 0.00024 -0.00168
F7 -0.00066 -0.00112 -0.00016
F8 0.00107 -0.00053 -0.00094
F9 0.00083 -0.00159 -0.00035
F10 -0.00017 -0.00110 -0.00056
F11 -0.00003 -0.00076 -0.00037
F12 -0.00006 -0.00022 -0.00025
F13 0.00008 -0.00032 0.00016
F14 0.00027 -0.00051 0.00001
F15 0.00054 -0.00019 -0.00008
F16 -0.00038 -0.00204 -0.00055
F17 0.00010 -0.00121 -0.00010
F18 0.00013 -0.00070 0.00024
F19 -0.00006 -0.00141 0.00004
F20 0.00108 -0.00085 -0.00005
F21 0.00030 -0.00004 0.00035
F22 -0.00053 -0.00085 -0.00052
F23 -0.00028 -0.00002 -0.00050
F24 -0.00011 -0.00029 0.00003
Zn1 -0.00044 0.00080 -0.00033
Zn2 -0.00016 -0.00006 0.00071
Zn3 -0.00008 -0.00039 -0.00230
Zn4 -0.00008 -0.00135 -0.00073
Zn5 0.00044 -0.00191 -0.00112
Zn6 -0.00092 0.00111 0.00012
Zn7 0.00409 -0.00211 -0.00200
Zn8 -0.00010 -0.00227 -0.00093
Zn9 -0.00429 -0.00754 0.00427
Zn10 0.01481 -0.07934 -0.03099
Zn11 0.00039 -0.00057 -0.00104
Zn12 -0.00085 0.00231 -0.00076
Te1 -0.00038 0.00414 0.02055
Te2 0.00014 -0.00021 0.00105
Te3 0.00082 -0.00134 0.00305
Te4 0.00355 0.00595 -0.00600
Te5 -0.00035 0.00082 0.00081
Te6 -0.00158 0.00291 -0.00190
Te7 -0.00003 0.00058 0.00112
Te8 0.00010 0.00042 0.00008
Te9 -0.00090 -0.00038 0.00031
Te10 -0.02322 0.02338 -0.00239
Te11 -0.00011 -0.00037 -0.00024
Te12 0.00153 0.00121 -0.00388
Te13 0.00051 0.00124 0.00000
Te14 -0.00042 0.00149 0.00072
Te15 0.00623 0.04946 0.02100
Te16 0.00020 0.00166 0.00042
Ce1 0.00066 0.00011 0.00074
Ce2 -0.00119 0.00031 0.00164
Ce3 -0.00101 0.00456 -0.00038
Ce4 0.00001 0.00171 0.00123
Ce5 0.00073 0.00446 0.00066
Ce6 -0.00061 0.00240 0.00083
Ce7 0.00016 -0.00013 -0.00050
Ce8 -0.00044 0.00384 0.00234

Zn10 moved by 0.00000 -0.01500 0.00007; energy -223980.456261
F1 -0.00041 0.00169 0.00071
F2 -0.00092 -0.00080 -0.00013
F3 -0.00035 0.00082 -0.00078
F4 -0.00103 0.00022 0.00037
F5 0.00014 0.00023 -0.00089
F6 0.00125 0.00050 -0.00005
F7 -0.00074 -0.00046 0.00094
F8 0.00086 0.00021 0.00050
F9 0.00023 0.00061 -0.00071
F10 -0.00036 -0.00037 -0.00012
F11 0.00022 0.00064 0.00010
F12 0.00045 0.00121 -0.00035
F13 -0.00002 -0.00019 0.00056
F14 0.00047 0.00157 -0.00034
F15 0.00045 -0.00013 0.00036
F16 0.00001 0.00215 0.00051
F17 0.00045 0.00131 0.00039
F18 -0.00007 0.00048 0.00057
F19 0.00022 0.00139 -0.00073
F20 0.00071 0.00071 0.00034
F21 0.00027 0.00032 0.00093
F22 0.00072 0.00127 0.00130
F23 -0.00019 0.00001 -0.00012
F24 0.00012 0.00093 0.00058
Zn1 -0.00052 -0.00069 0.00038
Zn2 -0.00006 -0.00057 -0.00097
Zn3 -0.00024 0.00095 0.00224
Zn4 -0.00021 0.00130 0.00038
Zn5 -0.00058 0.00147 0.00053
Zn6 -0.00038 -0.00139 -0.00050
Zn7 -0.00397 0.00188 0.00217
Zn8 0.00018 0.00207 0.00187
Zn9 0.00383 0.00765 -0.00404
Zn10 -0.01573 0.07627 0.02944
Zn11 -0.00015 0.00118 0.00065
Zn12 0.00073 -0.00255 0.00046
Te1 0.00071 -0.00274 -0.02049
Te2 0.00005 0.00011 -0.00053
Te3 -0.00036 0.00136 -0.00207
Te4 -0.00345 -0.00644 0.00672
Te5 0.00044 -0.00070 0.00047
Te6 0.00122 -0.00225 0.00192
Te7 0.00035 -0.00002 -0.00046
Te8 0.00006 -0.00039 -0.00001
Te9 0.00004 -0.00093 -0.00094
Te10 0.02498 -0.02517 0.00168
Te11 -0.00064 -0.00123 0.00028
Te12 -0.00063 -0.00077 0.00239
Te13 -0.00045 -0.00010 -0.00067
Te14 -0.00032 -0.00123 -0.00019
Te15 -0.00480 -0.04533 -0.01960
Te16 -0.00024 -0.00137 0.00004
Ce1 0.00023 0.00028 -0.00096
Ce2 -0.00112 -0.00169 -0.00182
Ce3 -0.00061 -0.00452 0.00044
Ce4 -0.00058 -0.00051 -0.00119
Ce5 -0.00083 -0.00269 -0.00002
Ce6 0.00043 -0.00233 -0.00193
Ce7 0.00074 -0.00046 -0.00100
Ce8 -0.00064 -0.00276 0.00143

Zn10 moved by 0.00000 -0.00591 0.01379; energy -223980.456351
F1 -0.00020 0.00009 0.00034
F2 -0.00158 -0.00247 -0.00129
F3 0.00003 0.00003 -0.00024
F4 -0.00099 -0.00014 -0.00025
F5 0.00030 -0.00049 -0.00218
F6 0.00166 -0.00079 0.00008
F7 -0.00083 -0.00077 -0.00004
F8 0.00074 -0.00026 0.00079
F9 0.00050 -0.00055 0.00006
F10 -0.00031 -0.00041 -0.00008
F11 0.00003 0.00042 -0.00082
F12 0.00026 0.00048 0.00029
F13 0.00001 -0.00052 -0.00005
F14 0.00021 0.00083 0.00017
F15 0.00072 -0.00078 -0.00058
F16 -0.00028 0.00044 0.00156
F17 0.00041 0.00202 -0.00019
F18 0.00008 0.00025 -0.00023
F19 0.00013 0.00025 0.00009
F20 0.00075 0.00014 0.00004
F21 0.00035 0.00010 0.00019
F22 0.00031 0.00025 -0.00027
F23 -0.00029 -0.00035 -0.00070
F24 -0.00014 0.00030 -0.00057
Zn1 -0.00041 -0.00045 0.00112
Zn2 -0.00034 -0.00026 0.00107
Zn3 0.00001 -0.00152 -0.00051
Zn4 0.00000 -0.00003 0.00066
Zn5 -0.00565 -0.00308 0.00189
Zn6 -0.00029 -0.00112 0.00160
Zn7 -0.00619 -0.00001 -0.00118
Zn8 -0.00051 -0.00054 -0.00118
Zn9 -0.00083 0.00684 0.00337
Zn10 0.00076 0.00311 -0.06878
Zn11 -0.00045 -0.00068 0.00144
Zn12 0.00159 -0.00243 0.00269
Te1 0.00207 0.01418 0.04357
Te2 0.00013 0.00104 -0.00241
Te3 0.00141 0.00191 0.00027
Te4 -0.00778 -0.01229 0.01247
Te5 0.00148 -0.00045 0.00141
Te6 0.00007 -0.00218 0.00080
Te7 0.00009 0.00095 -0.00014
Te8 0.00009 0.00023 -0.00067
Te9 0.00078 -0.00015 -0.00117
Te10 0.00895 -0.00822 0.00267
Te11 0.00013 0.00026 -0.00172
Te12 0.00234 -0.00189 0.00087
Te13 0.00029 0.00141 -0.00049
Te14 -0.00043 -0.00073 -0.00092
Te15 0.00248 0.00629 0.00455
Te16 0.00047 -0.00039 0.00000
Ce1 -0.00047 0.00211 0.00039
Ce2 -0.00056 0.00136 -0.00191
Ce3 -0.00052 -0.00161 -0.00100
Ce4 -0.00059 0.00107 0.00214
Ce5 -0.00028 -0.00021 0.00048
Ce6 0.00015 -0.00127 0.00075
Ce7 0.00111 0.00145 0.00208
Ce8 -0.00105 -0.00071 -0.00030

Zn10 moved by 0.00000 0.00591 -0.01379; energy -223980.456330
F1 -0.00035 -0.00113 0.00039
F2 0.00126 0.00258 0.00111
F3 -0.00027 -0.00114 -0.00076
F4 -0.00101 0.00030 0.00069
F5 -0.00027 0.00102 0.00068
F6 0.00065 0.00148 -0.00181
F7 -0.00060 -0.00082 0.00082
F8 0.00124 -0.00009 -0.00118
F9 0.00056 -0.00046 -0.00108
F10 -0.00023 -0.00102 -0.00055
F11 0.00015 -0.00056 0.00056
F12 0.00017 0.00046 -0.00087
F13 0.00004 -0.00001 0.00075
F14 0.00053 0.00017 -0.00043
F15 0.00028 0.00046 0.00086
F16 -0.00009 -0.00037 -0.00167
F17 0.00014 -0.00195 0.00046
F18 -0.00004 -0.00050 0.00101
F19 0.00004 -0.00031 -0.00077
F20 0.00107 -0.00031 0.00024
F21 0.00024 0.00016 0.00109
F22 -0.00012 0.00011 0.00107
F23 -0.00018 0.00032 0.00003
F24 0.00015 0.00033 0.00119
Zn1 -0.00054 0.00055 -0.00108
Zn2 0.00012 -0.00037 -0.00131
Zn3 -0.00034 0.00207 0.00043
Zn4 -0.00030 -0.00004 -0.00101
Zn5 0.00551 0.00264 -0.00251
Zn6 -0.00103 0.00086 -0.00196
Zn7 0.00630 -0.00021 0.00136
Zn8 0.00058 0.00034 0.00211
Zn9 0.00034 -0.00666 -0.00309
Zn10 0.00030 -0.00199 0.07192
Zn11 0.00069 0.00130 -0.00182
Zn12 -0.00173 0.00220 -0.00296
Te1 -0.00167 -0.01380 -0.04674
Te2 0.00007 -0.00114 0.00292
Te3 -0.00090 -0.00189 0.00075
Te4 0.00728 0.01116 -0.01118
Te5 -0.00139 0.00058 -0.00010
Te6 -0.00042 0.00278 -0.00075
Te7 0.00023 -0.00038 0.00078
Te8 0.00007 -0.00019 0.00074
Te9 -0.00165 -0.00116 0.00054
Te10 -0.00836 0.00723 -0.00351
Te11 -0.00087 -0.00184 0.00175
Te12 -0.00142 0.00235 -0.00246
Te13 -0.00024 -0.00027 -0.00018
Te14 -0.00033 0.00098 0.00144
Te15 -0.00133 -0.00548 -0.00505
Te16 -0.00051 0.00065 0.00045
Ce1 0.00134 -0.00171 -0.00065
Ce2 -0.00178 -0.00248 0.00185
Ce3 -0.00109 0.00164 0.00118
Ce4 0.00002 0.00017 -0.00203
Ce5 0.00018 0.00224 0.00012
Ce6 -0.00027 0.00137 -0.00195
Ce7 -0.00020 -0.00197 -0.00366
Ce8 -0.00006 0.00180 0.00382

Zn11 moved by 0.01500 0.00000 0.00000; energy -223980.456414
F1 -0.00071 -0.00046 0.00066
F2 -0.00010 0.00008 -0.00020
F3 0.00053 -0.00086 -0.00085
F4 -0.00019 -0.00043 -0.00005
F5 -0.00077 -0.00001 -0.00100
F6 0.00087 0.00038 -0.00065
F7 -0.00130 -0.00069 0.00018
F8 0.00124 -0.00017 0.00001
F9 0.00087 -0.00065 -0.00064
F10 -0.00009 -0.00023 0.00116
F11 -0.00106 0.00004 -0.00019
F12 -0.00013 0.00039 -0.00034
F13 0.00073 -0.00014 0.00042
F14 -0.00035 0.00018 -0.00055
F15 0.00066 0.00126 -0.00048
F16 -0.00019 0.00004 0.00010
F17 0.00032 0.00159 0.00229
F18 0.00128 0.00059 0.00065
F19 0.00009 -0.00003 -0.00039
F20 0.00136 0.00000 0.00051
F21 0.00087 0.00024 0.00041
F22 0.00009 0.00012 0.00028
F23 -0.00094 0.00012 -0.00026
F24 0.00003 0.00260 -0.00006
Zn1 -0.00238 0.00094 -0.00126
Zn2 -0.00212 -0.00056 0.00196
Zn3 0.00042 0.00023 0.00015
Zn4 0.00303 0.00537 0.00248
Zn5 0.00027 -0.00131 -0.00233
Zn6 0.00363 -0.00341 0.00436
Zn7 -0.00167 -0.00174 0.00005
Zn8 -0.00016 -0.00016 0.00028
Zn9 -0.00024 0.00048 -0.00014
Zn10 0.00071 -0.00003 -0.00018
Zn11 -0.05647 -0.00110 0.00064
Zn12 0.00328 0.00037 -0.00652
Te1 0.00048 0.00011 0.00056
Te2 0.03159 -0.00085 -0.00219
Te3 -0.00063 -0.00025 0.00077
Te4 -0.00039 -0.00106 0.00130
Te5 0.00042 0.00011 0.00045
Te6 -0.00021 0.00031 -0.00016
Te7 0.00051 -0.00059 -0.00075
Te8 0.00840 -0.01474 -0.00690
Te9 0.00455 0.00198 0.01710
Te10 0.00073 0.00011 -0.00108
Te11 0.00427 0.01288 -0.00802
Te12 -0.00003 0.00067 -0.00142
Te13 0.00020 0.00056 0.00007
Te14 0.00000 -0.00116 0.00010
Te15 0.00066 0.00037 -0.00001
Te16 -0.00006 0.00015 0.00040
Ce1 0.00052 -0.00107 -0.00109
Ce2 -0.00112 -0.00014 -0.00036
Ce3 -0.00083 -0.00008 -0.00108
Ce4 -0.00040 0.00042 0.00197
Ce5 -0.00026 0.00228 -0.00035
Ce6 0.00039 -0.00274 -0.00182
Ce7 0.00032 -0.00083 0.00038
Ce8 -0.00055 0.00054 0.00161

Zn11 moved by -0.01500 0.00000 0.00000; energy -223980.456427
F1 0.00019 -0.00058 0.00004
F2 -0.00022 0.00005 0.00006
F3 -0.00076 -0.00022 -0.00016
F4 -0.00181 0.00060 0.00052
F5 0.00078 0.00053 -0.00048
F6 0.00146 0.00035 -0.00103
F7 -0.00010 -0.00091 0.00061
F8 0.00068 -0.00016 -0.00040
F9 0.00018 -0.00036 -0.00038
F10 -0.00043 -0.00123 -0.00182
F11 0.00123 -0.00018 -0.00010
F12 0.00053 0.00058 -0.00022
F13 -0.00069 -0.00039 0.00035
F14 0.00110 0.00084 0.00025
F15 0.00032 -0.00156 0.00075
F16 -0.00020 0.00003 -0.00010
F17 0.00023 -0.00148 -0.00196
F18 -0.00118 -0.00083 0.00014
F19 0.00008 0.00002 -0.00028
F20 0.00046 -0.00016 -0.00021
F21 -0.00028 0.00001 0.00090
F22 0.00009 0.00027 0.00050
F23 0.00046 -0.00016 -0.00030
F24 -0.00003 -0.00199 0.00066
Zn1 0.00142 -0.00083 0.00130
Zn2 0.00190 -0.00009 -0.00224
Zn3 -0.00072 0.00034 -0.00021
Zn4 -0.00329 -0.00536 -0.00281
Zn5 -0.00044 0.00086 0.00174
Zn6 -0.00490 0.00311 -0.00471
Zn7 0.00180 0.00152 0.00011
Zn8 0.00024 -0.00003 0.00066
Zn9 -0.00022 -0.00033 0.00041
Zn10 -0.00050 -0.00056 0.00084
Zn11 0.05342 0.00161 -0.00068
Zn12 -0.00334 -0.00062 0.00617
Te1 -0.00017 0.00105 -0.00088
Te2 -0.02857 0.00073 0.00236
Te3 0.00110 0.00023 0.00024
Te4 0.00068 0.00065 -0.00083
Te5 -0.00033 0.00002 0.00083
Te6 -0.00013 0.00029 0.00020
Te7 -0.00018 0.00115 0.00140
Te8 -0.00813 0.01498 0.00707
Te9 -0.00527 -0.00333 -0.01786
Te10 -0.00007 -0.00118 0.00037
Te11 -0.00482 -0.01452 0.00808
Te12 0.00096 -0.00024 -0.00008
Te13 -0.00015 0.00058 -0.00074
Te14 -0.00077 0.00142 0.00045
Te15 0.00053 0.00078 -0.00024
Te16 0.00001 0.00013 0.00007
Ce1 0.00036 0.00142 0.00083
Ce2 -0.00113 -0.00115 0.00001
Ce3 -0.00079 0.00017 0.00104
Ce4 -0.00017 0.00074 -0.00186
Ce5 0.00013 -0.00039 0.00092
Ce6 -0.00059 0.00288 0.00073
Ce7 0.00058 0.00039 -0.00214
Ce8 -0.00055 0.00052 0.00209

Zn11 moved by 0.00000 0.01500 -0.00007; energy -223980.456238
F1 -0.00020 -0.00048 -0.00011
F2 -0.00018 -0.00096 -0.00004
F3 -0.00028 -0.00061 -0.00064
F4 -0.00072 -0.00179 0.00070
F5 -0.00026 -0.00226 -0.00032
F6 0.00129 -0.00029 -0.00141
F7 -0.00111 -0.00175 0.00047
F8 0.00091 -0.00072 -0.00063
F9 0.00044 -0.00073 -0.00114
F10 -0.00036 -0.00258 -0.00369
F11 -0.00056 -0.00042 -0.00139
F12 0.00029 0.00033 -0.00082
F13 -0.00062 -0.00126 0.00022
F14 0.00058 0.00048 0.00002
F15 0.00065 -0.00386 0.00094
F16 -0.00022 -0.00033 -0.00052
F17 0.00048 0.00032 0.00007
F18 0.00040 -0.00131 -0.00112
F19 0.00013 0.00011 -0.00053
F20 0.00084 -0.00015 -0.00050
F21 0.00070 -0.00094 0.00082
F22 0.00002 -0.00001 -0.00064
F23 0.00076 -0.00174 -0.00067
F24 -0.00080 -0.00061 -0.00051
Zn1 0.00159 -0.00148 0.00588
Zn2 0.00147 0.00454 -0.00383
Zn3 -0.00014 -0.00199 0.00003
Zn4 -0.00551 -0.00327 -0.00262
Zn5 -0.00072 -0.00315 -0.00670
Zn6 0.00453 -0.00256 0.00259
Zn7 -0.00088 -0.00184 -0.00146
Zn8 0.00059 -0.00143 -0.00010
Zn9 -0.00030 -0.00065 -0.00120
Zn10 -0.00023 -0.00117 -0.00113
Zn11 -0.00021 -0.07972 0.00184
Zn12 0.00054 0.00118 -0.00078
Te1 -0.00045 0.00142 0.00233
Te2 -0.00089 0.00544 -0.00019
Te3 0.00011 0.00103 0.00048
Te4 -0.00057 0.00038 0.00054
Te5 0.00005 0.00004 0.00138
Te6 -0.00013 0.00044 0.00084
Te7 0.00076 0.00120 -0.00064
Te8 -0.01354 0.03637 0.01615
Te9 0.00224 0.00259 0.00697
Te10 0.00044 -0.00012 0.00000
Te11 0.01123 0.03719 -0.02186
Te12 -0.00085 0.00048 0.00051
Te13 -0.00014 0.00310 -0.00067
Te14 0.00001 -0.00020 0.00140
Te15 0.00034 0.00143 -0.00038
Te16 0.00029 0.00084 0.00114
Ce1 0.00093 0.00671 0.00085
Ce2 -0.00131 0.00159 0.00134
Ce3 -0.00084 0.00008 0.00127
Ce4 -0.00009 0.00673 0.00143
Ce5 0.00052 0.00054 0.00273
Ce6 -0.00090 0.00078 0.00095
Ce7 0.00049 0.00362 -0.00132
Ce8 -0.00069 0.00143 0.00369

Zn11 moved by 0.00000 -0.01500 0.00007; energy -223980.456232
F1 -0.00034 -0.00053 0.00085
F2 -0.00013 0.00114 -0.00019
F3 0.00004 -0.00049 -0.00037
F4 -0.00127 0.00191 -0.00024
F5 0.00028 0.00276 -0.00117
F6 0.00104 0.00098 -0.00035
F7 -0.00031 0.00017 0.00031
F8 0.00108 0.00038 0.00024
F9 0.00063 -0.00026 0.00008
F10 -0.00018 0.00112 0.00309
F11 0.00074 0.00028 0.00116
F12 0.00015 0.00060 0.00022
F13 0.00069 0.00074 0.00047
F14 0.00015 0.00055 -0.00031
F15 0.00036 0.00355 -0.00067
F16 -0.00014 0.00040 0.00038
F17 0.00006 -0.00025 0.00020
F18 -0.00039 0.00108 0.00194
F19 0.00003 -0.00017 -0.00015
F20 0.00095 0.00000 0.00079
F21 -0.00012 0.00122 0.00046
F22 0.00017 0.00042 0.00143
F23 -0.00125 0.00172 -0.00003
F24 0.00080 0.00127 0.00113
Zn1 -0.00254 0.00159 -0.00582
Zn2 -0.00170 -0.00511 0.00359
Zn3 -0.00018 0.00255 -0.00010
Zn4 0.00521 0.00324 0.00228
Zn5 0.00056 0.00268 0.00613
Zn6 -0.00583 0.00227 -0.00296
Zn7 0.00103 0.00162 0.00161
Zn8 -0.00051 0.00123 0.00104
Zn9 -0.00017 0.00079 0.00147
Zn10 0.00044 0.00058 0.00179
Zn11 0.00249 0.07962 -0.00536
Zn12 -0.00064 -0.00142 0.00050
Te1 0.00076 -0.00026 -0.00264
Te2 0.00080 -0.00554 0.00070
Te3 0.00036 -0.00104 0.00054
Te4 0.00087 -0.00079 -0.00008
Te5 0.00003 0.00008 -0.00009
Te6 -0.00021 0.00016 -0.00080
Te7 -0.00045 -0.00063 0.00128
Te8 0.01263 -0.03413 -0.01493
Te9 -0.00296 -0.00378 -0.00721
Te10 0.00022 -0.00095 -0.00070
Te11 -0.01282 -0.04039 0.02345
Te12 0.00179 -0.00004 -0.00200
Te13 0.00019 -0.00196 0.00000
Te14 -0.00076 0.00045 -0.00086
Te15 0.00084 -0.00027 0.00013
Te16 -0.00033 -0.00057 -0.00069
Ce1 -0.00003 -0.00624 -0.00115
Ce2 -0.00111 -0.00283 -0.00125
Ce3 -0.00077 -0.00004 -0.00107
Ce4 -0.00051 -0.00547 -0.00137
Ce5 -0.00061 0.00136 -0.00211
Ce6 0.00080 -0.00078 -0.00218
Ce7 0.00042 -0.00421 -0.00019
Ce8 -0.00043 -0.00032 -0.00021

Zn11 moved by 0.00000 -0.00591 0.01379; energy -223980.456160
F1 -0.00087 -0.00107 0.00070
F2 -0.00014 0.00059 -0.00062
F3 0.00049 -0.00098 -0.00187
F4 -0.00180 0.00163 0.00011
F5 0.00078 0.00313 -0.00084
F6 0.00112 0.00068 -0.00161
F7 -0.00010 -0.00081 0.00129
F8 0.00099 0.00015 -0.00091
F9 0.00063 -0.00051 -0.00111
F10 -0.00017 -0.00003 0.00015
F11 0.00007 -0.00152 0.00250
F12 0.00007 0.00041 -0.00101
F13 -0.00014 0.00016 0.00011
F14 -0.00036 -0.00063 -0.00278
F15 0.00024 -0.00015 0.00050
F16 -0.00022 0.00032 -0.00093
F17 -0.00105 -0.00140 0.00034
F18 0.00005 -0.00148 0.00273
F19 0.00011 -0.00038 -0.00173
F20 0.00159 -0.00049 0.00048
F21 -0.00031 0.00005 0.00148
F22 0.00010 -0.00091 0.00331
F23 -0.00003 0.00049 -0.00065
F24 0.00140 0.00099 0.00204
Zn1 -0.00115 0.00209 0.00001
Zn2 0.00080 -0.00193 -0.00176
Zn3 -0.00043 0.00112 0.00041
Zn4 -0.00046 -0.00100 -0.00004
Zn5 0.00032 0.00037 0.00520
Zn6 -0.00711 0.00385 -0.00274
Zn7 -0.00107 -0.00345 0.00376
Zn8 0.00037 -0.00009 0.00131
Zn9 -0.00048 -0.00072 -0.00041
Zn10 -0.00003 -0.00072 0.00220
Zn11 0.00232 0.03619 -0.08175
Zn12 0.00643 -0.00165 -0.00336
Te1 0.00090 -0.00019 -0.00070
Te2 -0.00363 -0.00258 0.00609
Te3 -0.00100 -0.00069 0.00042
Te4 -0.00072 0.00151 -0.00047
Te5 0.00017 0.00033 0.00040
Te6 -0.00009 0.00012 -0.00080
Te7 0.00001 0.00006 0.00054
Te8 0.00025 -0.00025 0.00252
Te9 0.01178 0.00475 0.04655
Te10 0.00053 0.00009 -0.00155
Te11 -0.01098 -0.03962 0.02803
Te12 0.00220 0.00052 -0.00282
Te13 0.00002 -0.00036 -0.00139
Te14 -0.00003 0.00040 0.00082
Te15 0.00094 0.00063 -0.00017
Te16 -0.00032 0.00078 0.00043
Ce1 0.00067 -0.00228 0.00201
Ce2 -0.00118 -0.00156 0.00163
Ce3 -0.00036 0.00102 0.00190
Ce4 0.00031 -0.00203 -0.00687
Ce5 -0.00066 0.00694 0.00001
Ce6 -0.00012 0.00206 -0.00438
Ce7 0.00004 -0.00223 -0.00123
Ce8 -0.00073 0.00032 0.00452

Zn11 moved by 0.00000 0.00591 -0.01379; energy -223980.456169
F1 0.00036 0.00004 0.00000
F2 -0.00017 -0.00046 0.00046
F3 -0.00072 -0.00012 0.00084
F4 -0.00019 -0.00148 0.00036
F5 -0.00077 -0.00262 -0.00064
F6 0.00121 0.00005 -0.00010
F7 -0.00130 -0.00079 -0.00050
F8 0.00093 -0.00048 0.00050
F9 0.00043 -0.00049 0.00008
F10 -0.00035 -0.00145 -0.00081
F11 0.00011 0.00140 -0.00277
F12 0.00033 0.00057 0.00044
F13 0.00019 -0.00068 0.00064
F14 0.00111 0.00165 0.00247
F15 0.00075 -0.00016 -0.00023
F16 -0.00017 -0.00025 0.00091
F17 0.00160 0.00150 -0.00003
F18 0.00002 0.00124 -0.00194
F19 0.00006 0.00037 0.00105
F20 0.00022 0.00034 -0.00018
F21 0.00090 0.00022 -0.00016
F22 0.00009 0.00132 -0.00252
F23 -0.00044 -0.00052 0.00008
F24 -0.00139 -0.00037 -0.00143
Zn1 0.00020 -0.00197 0.00005
Zn2 -0.00101 0.00131 0.00150
Zn3 0.00012 -0.00057 -0.00048
Zn4 0.00016 0.00095 -0.00031
Zn5 -0.00049 -0.00087 -0.00580
Zn6 0.00580 -0.00413 0.00238
Zn7 0.00120 0.00323 -0.00366
Zn8 -0.00029 -0.00012 -0.00037
Zn9 0.00001 0.00086 0.00067
Zn10 0.00024 0.00012 -0.00155
Zn11 0.00005 -0.03244 0.08275
Zn12 -0.00654 0.00140 0.00303
Te1 -0.00059 0.00136 0.00042
Te2 0.00357 0.00250 -0.00552
Te3 0.00147 0.00071 0.00060
Te4 0.00101 -0.00189 0.00095
Te5 -0.00009 -0.00021 0.00089
Te6 -0.00025 0.00046 0.00084
Te7 0.00033 0.00050 0.00011
Te8 0.00004 -0.00005 -0.00261
Te9 -0.01371 -0.00661 -0.04975
Te10 0.00013 -0.00113 0.00085
Te11 0.00932 0.03582 -0.02663
Te12 -0.00127 -0.00007 0.00132
Te13 0.00003 0.00148 0.00070
Te14 -0.00073 -0.00014 -0.00028
Te15 0.00025 0.00051 -0.00009
Te16 0.00027 -0.00052 0.00004
Ce1 0.00020 0.00267 -0.00224
Ce2 -0.00110 0.00022 -0.00193
Ce3 -0.00126 -0.00093 -0.00192
Ce4 -0.00088 0.00321 0.00695
Ce5 0.00055 -0.00507 0.00058
Ce6 -0.00008 -0.00194 0.00328
Ce7 0.00086 0.00177 -0.00047
Ce8 -0.00037 0.00075 -0.00082

Zn12 moved by 0.01500 0.00000 0.00000; energy -223980.456073
F1 0.00164 -0.00143 0.00004
F2 -0.00020 0.00005 -0.00012
F3 -0.00199 -0.00030 0.00054
F4 -0.00128 0.00014 0.00017
F5 0.00031 0.00037 -0.00083
F6 0.00142 0.00035 -0.00081
F7 -0.00002 -0.00093 0.00060
F8 0.00075 -0.00019 -0.00017
F9 -0.00015 -0.00044 -0.00069
F10 -0.00034 -0.00098 -0.00072
F11 0.00189 0.00132 -0.00058
F12 0.00093 0.00052 -0.00040
F13 -0.00025 -0.00028 0.00033
F14 0.00191 0.00130 0.00127
F15 0.00042 -0.00038 0.00001
F16 -0.00010 0.00005 -0.00074
F17 0.00799 0.00551 0.00297
F18 -0.00214 0.00144 -0.00035
F19 0.00003 0.00010 0.00080
F20 -0.00089 -0.00081 -0.00004
F21 -0.00046 -0.00004 0.00086
F22 0.00013 0.00098 -0.00022
F23 0.00006 -0.00008 -0.00039
F24 0.00014 -0.00027 0.00067
Zn1 0.00030 -0.00016 0.00062
Zn2 0.00068 -0.00003 -0.00009
Zn3 -0.00041 0.00024 -0.00025
Zn4 -0.00206 -0.00209 -0.00033
Zn5 -0.00027 -0.00022 0.00049
Zn6 -0.00324 0.00197 -0.00076
Zn7 0.00444 0.00457 -0.00402
Zn8 0.00020 -0.00013 0.00039
Zn9 -0.00005 -0.00179 -0.00112
Zn10 -0.00319 -0.00107 0.00179
Zn11 0.00347 0.00093 0.00715
Zn12 -0.10209 0.01341 -0.00562
Te1 -0.00003 0.00115 -0.00054
Te2 0.01260 0.00042 -0.02232
Te3 0.00117 0.00055 -0.00003
Te4 0.01489 -0.01647 0.01827
Te5 -0.00014 0.00004 0.00114
Te6 -0.00015 0.00014 0.00046
Te7 0.00011 0.00119 0.00124
Te8 -0.00016 -0.00067 -0.00111
Te9 0.06477 -0.01227 0.00329
Te10 0.00026 -0.00097 0.00016
Te11 -0.00030 -0.00075 -0.00122
Te12 0.00080 -0.00076 0.00031
Te13 -0.00012 0.00058 -0.00048
Te14 -0.00050 0.00082 0.00064
Te15 0.00097 0.00211 -0.00047
Te16 0.00010 -0.00021 -0.00022
Ce1 0.00050 0.00062 0.00011
Ce2 -0.00128 -0.00066 0.00047
Ce3 -0.00121 0.00236 0.00596
Ce4 -0.00017 -0.00022 0.00089
Ce5 0.00028 -0.00498 -0.00238
Ce6 -0.00024 0.00597 -0.00419
Ce7 0.00044 -0.00016 -0.00106
Ce8 -0.00023 0.00052 0.00060

Zn12 moved by -0.01500 0.00000 0.00000; energy -223980.456099
F1 -0.00217 0.00040 0.00068
F2 -0.00012 0.00010 -0.00013
F3 0.00175 -0.00079 -0.00157
F4 -0.00073 -0.00001 0.00027
F5 -0.00027 0.00016 -0.00067
F6 0.00092 0.00034 -0.00097
F7 -0.00141 -0.00064 0.00017
F8 0.00122 -0.00015 -0.00024
F9 0.00121 -0.00054 -0.00037
F10 -0.00020 -0.00048 0.00010
F11 -0.00169 -0.00145 0.00034
F12 -0.00049 0.00043 -0.00020
F13 0.00032 -0.00025 0.00035
F14 -0.00117 -0.00027 -0.00155
F15 0.00058 0.00005 0.00026
F16 -0.00026 0.00001 0.00060
F17 -0.00740 -0.00572 -0.00280
F18 0.00215 -0.00169 0.00114
F19 0.00014 -0.00014 -0.00149
F20 0.00269 0.00065 0.00032
F21 0.00104 0.00032 0.00040
F22 0.00004 -0.00060 0.00098
F23 -0.00054 0.00006 -0.00031
F24 -0.00013 0.00093 -0.00004
Zn1 -0.00125 0.00027 -0.00058
Zn2 -0.00090 -0.00060 -0.00016
Zn3 0.00010 0.00032 0.00019
Zn4 0.00176 0.00205 -0.00003
Zn5 0.00011 -0.00022 -0.00108
Zn6 0.00194 -0.00228 0.00037
Zn7 -0.00428 -0.00478 0.00416
Zn8 -0.00013 -0.00006 0.00056
Zn9 -0.00042 0.00192 0.00139
Zn10 0.00340 0.00049 -0.00114
Zn11 -0.00316 -0.00032 -0.00750
Zn12 0.09703 -0.01299 0.00483
Te1 0.00035 0.00001 0.00021
Te2 -0.01240 -0.00053 0.02336
Te3 -0.00069 -0.00056 0.00104
Te4 -0.01445 0.01637 -0.01814
Te5 0.00022 0.00008 0.00015
Te6 -0.00019 0.00046 -0.00042
Te7 0.00020 -0.00062 -0.00059
Te8 0.00032 0.00070 0.00118
Te9 -0.06098 0.01030 -0.00353
Te10 0.00040 -0.00011 -0.00086
Te11 -0.00044 -0.00086 0.00124
Te12 0.00013 0.00120 -0.00180
Te13 0.00017 0.00056 -0.00019
Te14 -0.00025 -0.00055 -0.00011
Te15 0.00021 -0.00097 0.00021
Te16 -0.00015 0.00049 0.00067
Ce1 0.00040 -0.00010 -0.00034
Ce2 -0.00112 -0.00059 -0.00038
Ce3 -0.00040 -0.00229 -0.00572
Ce4 -0.00039 0.00147 -0.00076
Ce5 -0.00037 0.00688 0.00302
Ce6 0.00009 -0.00591 0.00298
Ce7 0.00048 -0.00045 -0.00040
Ce8 -0.00088 0.00052 0.00294

Zn12 moved by 0.00000 0.01500 -0.00007; energy -223980.456318
F1 0.00185 -0.00425 -0.00125
F2 -0.00009 0.00066 0.00003
F3 -0.00234 0.00035 -0.00194
F4 -0.00091 -0.00004 0.00084
F5 -0.00008 0.00021 -0.00004
F6 0.00122 0.00105 -0.00115
F7 0.00022 -0.00281 0.00213
F8 0.00091 0.00040 -0.00053
F9 -0.00038 -0.00065 -0.00234
F10 -0.00017 -0.00117 -0.00087
F11 0.00353 -0.00195 0.00204
F12 0.00106 0.00038 -0.00227
F13 0.00009 -0.00050 0.00000
F14 0.00361 0.00059 -0.00326
F15 0.00074 -0.00112 -0.00003
F16 -0.00030 0.00252 -0.00192
F17 0.00640 0.01488 0.00528
F18 -0.00262 0.00021 0.00154
F19 0.00021 -0.00079 -0.00144
F20 -0.00166 -0.00325 -0.00114
F21 -0.00086 -0.00187 0.00230
F22 0.00044 -0.00143 0.00052
F23 -0.00029 -0.00016 -0.00057
F24 0.00027 0.00108 0.00299
Zn1 -0.00027 0.00066 -0.00008
Zn2 -0.00056 -0.00025 0.00069
Zn3 -0.00021 0.00077 -0.00007
Zn4 -0.00104 -0.00158 0.00139
Zn5 -0.00014 0.00074 -0.00123
Zn6 0.00030 -0.00118 -0.00223
Zn7 -0.00303 -0.00277 0.00349
Zn8 0.00018 0.00064 0.00024
Zn9 -0.00084 0.00450 0.00073
Zn10 0.00372 0.00214 -0.00115
Zn11 0.00065 0.00160 -0.00129
Zn12 0.01431 -0.06813 0.01938
Te1 -0.00050 0.00003 -0.00031
Te2 0.00210 0.00284 -0.00279
Te3 0.00055 -0.00016 0.00080
Te4 -0.01645 0.02283 -0.02662
Te5 0.00095 -0.00005 0.00070
Te6 -0.00042 -0.00059 0.00010
Te7 0.00016 0.00082 0.00116
Te8 -0.00015 0.00055 0.00020
Te9 -0.01153 0.00600 -0.00031
Te10 0.00156 -0.00078 0.00075
Te11 0.00004 -0.00067 0.00073
Te12 0.00045 0.00014 -0.00058
Te13 0.00004 0.00020 0.00000
Te14 -0.00027 -0.00030 -0.00112
Te15 0.00006 0.00020 -0.00046
Te16 -0.00001 0.00054 -0.00016
Ce1 0.00040 0.00015 -0.00005
Ce2 -0.00112 -0.00177 0.00189
Ce3 0.00151 0.00531 0.02010
Ce4 -0.00098 0.00268 -0.00318
Ce5 -0.00316 0.00320 0.00098
Ce6 0.00332 0.01894 -0.01364
Ce7 0.00058 0.00133 -0.00241
Ce8 -0.00106 -0.00089 0.00545

Zn12 moved by 0.00000 -0.01500 0.00007; energy -223980.456313
F1 -0.00237 0.00326 0.00196
F2 -0.00025 -0.00053 -0.00027
F3 0.00213 -0.00144 0.00090
F4 -0.00109 0.00020 -0.00041
F5 0.00010 0.00034 -0.00145
F6 0.00110 -0.00033 -0.00058
F7 -0.00162 0.00126 -0.00139
F8 0.00102 -0.00074 0.00012
F9 0.00144 -0.00035 0.00131
F10 -0.00035 -0.00029 0.00020
F11 -0.00339 0.00186 -0.00235
F12 -0.00067 0.00061 0.00171
F13 -0.00002 0.00000 0.00071
F14 -0.00289 0.00045 0.00297
F15 0.00025 0.00081 0.00030
F16 -0.00009 -0.00245 0.00191
F17 -0.00712 -0.01751 -0.00611
F18 0.00271 -0.00044 -0.00076
F19 -0.00006 0.00079 0.00076
F20 0.00347 0.00312 0.00144
F21 0.00144 0.00218 -0.00105
F22 -0.00026 0.00186 0.00025
F23 -0.00018 0.00016 -0.00006
F24 -0.00026 -0.00043 -0.00242
Zn1 -0.00069 -0.00055 0.00013
Zn2 0.00034 -0.00039 -0.00095
Zn3 -0.00010 -0.00022 0.00000
Zn4 0.00075 0.00152 -0.00172
Zn5 -0.00001 -0.00119 0.00064
Zn6 -0.00160 0.00092 0.00187
Zn7 0.00318 0.00255 -0.00334
Zn8 -0.00010 -0.00084 0.00070
Zn9 0.00035 -0.00434 -0.00051
Zn10 -0.00356 -0.00273 0.00183
Zn11 -0.00039 -0.00099 0.00089
Zn12 -0.01208 0.06965 -0.01693
Te1 0.00082 0.00114 -0.00001
Te2 -0.00176 -0.00289 0.00299
Te3 -0.00007 0.00016 0.00020
Te4 0.01600 -0.02241 0.02579
Te5 -0.00085 0.00019 0.00060
Te6 0.00009 0.00119 -0.00006
Te7 0.00018 -0.00025 -0.00050
Te8 0.00031 -0.00051 -0.00012
Te9 0.01032 -0.00708 -0.00031
Te10 -0.00089 -0.00028 -0.00146
Te11 -0.00079 -0.00093 -0.00069
Te12 0.00048 0.00029 -0.00090
Te13 0.00001 0.00094 -0.00067
Te14 -0.00048 0.00057 0.00165
Te15 0.00114 0.00099 0.00023
Te16 -0.00004 -0.00025 0.00062
Ce1 0.00047 0.00021 -0.00017
Ce2 -0.00116 0.00047 -0.00213
Ce3 -0.00316 -0.00530 -0.02026
Ce4 0.00043 -0.00153 0.00329
Ce5 0.00311 -0.00141 -0.00036
Ce6 -0.00359 -0.01907 0.01270
Ce7 0.00033 -0.00197 0.00099
Ce8 -0.00003 0.00194 -0.00171

Zn12 moved by 0.00000 -0.00591 0.01379; energy -223980.456101
F1 -0.00041 -0.00028 0.00137
F2 -0.00019 -0.00012 -0.00049
F3 -0.00041 -0.00091 0.00010
F4 -0.00104 0.00047 -0.00004
F5 0.00005 0.00070 -0.00104
F6 0.00108 0.00013 -0.00143
F7 -0.00082 -0.00033 0.00041
F8 0.00103 -0.00037 -0.00072
F9 0.00067 -0.00073 -0.00108
F10 -0.00013 -0.00109 -0.00111
F11 -0.00102 0.00106 0.00036
F12 0.00001 0.00028 -0.00081
F13 -0.00012 -0.00027 0.00042
F14 0.00126 -0.00073 -0.00013
F15 0.00042 -0.00004 0.00049
F16 -0.00034 -0.00110 -0.00155
F17 -0.00047 -0.00390 0.00682
F18 0.00083 0.00017 0.00094
F19 0.00018 0.00010 -0.00006
F20 0.00114 0.00019 0.00100
F21 0.00046 0.00045 0.00072
F22 -0.00016 0.00110 0.00147
F23 -0.00008 -0.00014 -0.00037
F24 0.00025 0.00238 -0.00016
Zn1 -0.00111 -0.00029 0.00126
Zn2 -0.00007 0.00034 -0.00197
Zn3 0.00009 -0.00003 0.00101
Zn4 0.00138 0.00596 0.00151
Zn5 0.00001 -0.00087 0.00151
Zn6 0.00068 -0.00288 0.00413
Zn7 0.00500 0.00383 -0.00295
Zn8 0.00046 -0.00072 0.00152
Zn9 -0.00122 -0.00619 -0.00380
Zn10 -0.00319 -0.00179 0.00350
Zn11 -0.00591 -0.00080 -0.00319
Zn12 -0.00837 0.04200 -0.08801
Te1 0.00121 0.00046 -0.00071
Te2 -0.01858 -0.00315 0.04280
Te3 -0.00078 -0.00069 0.00126
Te4 0.02227 -0.03089 0.03996
Te5 -0.00067 0.00089 0.00066
Te6 0.00000 0.00038 -0.00050
Te7 0.00028 -0.00104 -0.00179
Te8 0.00091 -0.00122 -0.00010
Te9 0.00736 -0.00323 0.00444
Te10 -0.00120 -0.00015 -0.00211
Te11 0.00067 0.00005 -0.00117
Te12 0.00055 0.00106 -0.00257
Te13 -0.00010 0.00102 -0.00116
Te14 -0.00018 -0.00032 0.00225
Te15 0.00154 0.00211 -0.00053
Te16 -0.00080 0.00115 0.00081
Ce1 0.00052 0.00047 0.00093
Ce2 -0.00106 0.00077 0.00168
Ce3 0.00027 0.00338 -0.00058
Ce4 0.00006 -0.00116 -0.00055
Ce5 -0.00015 0.00022 -0.00252
Ce6 -0.00144 -0.00544 -0.00309
Ce7 0.00032 -0.00162 -0.00014
Ce8 -0.00098 0.00136 0.00314

Zn12 moved by 0.00000 0.00591 -0.01379; energy -223980.456100
F1 -0.00009 -0.00077 -0.00067
F2 -0.00013 0.00028 0.00028
F3 0.00016 -0.00017 -0.00113
F4 -0.00097 -0.00030 0.00048
F5 -0.00001 -0.00015 -0.00046
F6 0.00128 0.00060 -0.00028
F7 -0.00058 -0.00125 0.00037
F8 0.00089 0.00005 0.00031
F9 0.00039 -0.00025 0.00005
F10 -0.00040 -0.00038 0.00046
F11 0.00119 -0.00116 -0.00064
F12 0.00040 0.00071 0.00022
F13 0.00018 -0.00024 0.00031
F14 -0.00051 0.00177 -0.00016
F15 0.00056 -0.00024 -0.00022
F16 -0.00004 0.00119 0.00153
F17 0.00114 0.00423 -0.00643
F18 -0.00076 -0.00041 -0.00016
F19 -0.00002 -0.00013 -0.00064
F20 0.00065 -0.00036 -0.00072
F21 0.00011 -0.00020 0.00058
F22 0.00032 -0.00068 -0.00072
F23 -0.00040 0.00013 -0.00024
F24 -0.00024 -0.00175 0.00076
Zn1 0.00015 0.00039 -0.00121
Zn2 -0.00014 -0.00099 0.00170
Zn3 -0.00040 0.00058 -0.00107
Zn4 -0.00166 -0.00599 -0.00184
Zn5 -0.00017 0.00042 -0.00208
Zn6 -0.00199 0.00261 -0.00444
Zn7 -0.00488 -0.00403 0.00309
Zn8 -0.00038 0.00051 -0.00058
Zn9 0.00076 0.00636 0.00405
Zn10 0.00334 0.00121 -0.00284
Zn11 0.00615 0.00142 0.00284
Zn12 0.01162 -0.04486 0.08735
Te1 -0.00088 0.00070 0.00040
Te2 0.01736 0.00312 -0.03998
Te3 0.00125 0.00069 -0.00026
Te4 -0.02350 0.03262 -0.04148
Te5 0.00077 -0.00076 0.00063
Te6 -0.00034 0.00022 0.00054
Te7 0.00005 0.00161 0.00244
Te8 -0.00075 0.00126 0.00017
Te9 -0.00867 0.00197 -0.00521
Te10 0.00186 -0.00092 0.00140
Te11 -0.00142 -0.00165 0.00118
Te12 0.00038 -0.00063 0.00108
Te13 0.00015 0.00013 0.00049
Te14 -0.00058 0.00058 -0.00171
Te15 -0.00034 -0.00094 0.00028
Te16 0.00076 -0.00088 -0.00035
Ce1 0.00039 -0.00004 -0.00116
Ce2 -0.00125 -0.00217 -0.00189
Ce3 -0.00191 -0.00330 0.00066
Ce4 -0.00061 0.00226 0.00079
Ce5 0.00006 0.00160 0.00319
Ce6 0.00124 0.00563 0.00193
Ce7 0.00058 0.00106 -0.00149
Ce8 -0.00012 -0.00029 0.00049

Te1 moved by 0.01500 0.00000 0.00000; energy -223980.455922
F1 -0.00012 -0.00065 0.00034
F2 0.00334 0.00500 0.00513
F3 -0.00008 -0.00050 -0.00037
F4 -0.00128 0.00001 0.00002
F5 0.00025 0.00018 -0.00130
F6 0.00170 -0.00136 -0.00025
F7 -0.00065 -0.00085 0.00013
F8 0.00061 -0.00015 0.00002
F9 0.00052 -0.00056 -0.00033
F10 -0.00024 -0.00070 -0.00040
F11 0.00017 0.00009 -0.00024
F12 0.00022 0.00039 -0.00008
F13 -0.00001 -0.00041 0.00021
F14 0.00035 0.00058 -0.00005
F15 0.00055 -0.00037 -0.00018
F16 -0.00005 0.00010 0.00046
F17 0.00035 0.00026 0.00001
F18 -0.00001 -0.00010 0.00010
F19 0.00002 -0.00002 -0.00006
F20 0.00081 -0.00006 0.00015
F21 0.00023 0.00010 0.00042
F22 0.00000 0.00006 0.00004
F23 -0.00013 -0.00020 -0.00049
F24 0.00007 0.00026 -0.00043
Zn1 -0.00035 0.00004 0.00087
Zn2 -0.00007 -0.00033 0.00036
Zn3 -0.00050 -0.00185 -0.00072
Zn4 -0.00018 -0.00034 0.00002
Zn5 0.03731 0.02962 -0.01487
Zn6 -0.00237 0.00004 0.00146
Zn7 0.00035 -0.00021 0.00134
Zn8 0.00010 -0.00028 -0.00016
Zn9 -0.00054 0.00047 0.00075
Zn10 -0.00090 -0.00085 0.00200
Zn11 0.00045 -0.00029 0.00037
Zn12 -0.00024 -0.00078 0.00072
Te1 -0.12176 0.01395 -0.02071
Te2 0.00048 0.00053 -0.00123
Te3 0.02984 0.00369 -0.00403
Te4 0.00124 0.00077 -0.00156
Te5 0.00021 -0.00029 0.00039
Te6 -0.00041 0.00080 0.00086
Te7 0.00036 0.00054 0.00008
Te8 0.00013 0.00008 -0.00015
Te9 -0.00039 -0.00037 -0.00113
Te10 0.00576 -0.00900 0.00715
Te11 0.00256 0.00141 -0.00263
Te12 0.04243 -0.04600 0.02872
Te13 0.00246 0.00299 -0.00139
Te14 -0.00039 0.00000 -0.00011
Te15 -0.00064 -0.00022 -0.00184
Te16 0.00028 0.00037 0.00022
Ce1 0.00023 0.00047 0.00012
Ce2 -0.00092 0.00109 -0.00117
Ce3 -0.00088 -0.00004 -0.00038
Ce4 -0.00013 0.00080 0.00076
Ce5 0.00010 0.00082 0.00029
Ce6 -0.00026 0.00008 0.00019
Ce7 0.00053 0.00101 0.00138
Ce8 -0.00055 0.00022 0.00124

Te1 moved by -0.01500 0.00000 0.00000; energy -223980.455921
F1 -0.00039 -0.00039 0.00035
F2 -0.00366 -0.00502 -0.00531
F3 -0.00014 -0.00057 -0.00065
F4 -0.00071 0.00015 0.00044
F5 -0.00023 0.00035 -0.00020
F6 0.00058 0.00207 -0.00142
F7 -0.00076 -0.00074 0.00065
F8 0.00132 -0.00020 -0.00040
F9 0.00051 -0.00048 -0.00065
F10 -0.00028 -0.00077 -0.00026
F11 0.00001 -0.00021 -0.00006
F12 0.00020 0.00057 -0.00046
F13 0.00006 -0.00012 0.00055
F14 0.00039 0.00047 -0.00026
F15 0.00044 0.00007 0.00046
F16 -0.00035 -0.00001 -0.00046
F17 0.00021 -0.00015 0.00030
F18 0.00008 -0.00013 0.00066
F19 0.00014 0.00001 -0.00063
F20 0.00099 -0.00009 0.00014
F21 0.00035 0.00016 0.00086
F22 0.00017 0.00035 0.00069
F23 -0.00036 0.00017 -0.00007
F24 -0.00007 0.00033 0.00102
Zn1 -0.00060 0.00006 -0.00083
Zn2 -0.00015 -0.00031 -0.00062
Zn3 0.00016 0.00234 0.00060
Zn4 -0.00012 0.00028 -0.00036
Zn5 -0.03558 -0.02839 0.01328
Zn6 0.00106 -0.00031 -0.00176
Zn7 -0.00021 -0.00002 -0.00117
Zn8 -0.00003 0.00015 0.00111
Zn9 0.00007 -0.00034 -0.00049
Zn10 0.00115 0.00024 -0.00159
Zn11 -0.00020 0.00091 -0.00074
Zn12 0.00013 0.00052 -0.00099
Te1 0.12138 -0.01590 0.02264
Te2 -0.00029 -0.00061 0.00172
Te3 -0.02940 -0.00377 0.00529
Te4 -0.00099 -0.00116 0.00200
Te5 -0.00012 0.00042 0.00090
Te6 0.00005 -0.00021 -0.00082
Te7 -0.00001 0.00003 0.00058
Te8 0.00003 -0.00005 0.00021
Te9 -0.00047 -0.00093 0.00049
Te10 -0.00522 0.00783 -0.00762
Te11 -0.00329 -0.00298 0.00262
Te12 -0.04250 0.04826 -0.03151
Te13 -0.00239 -0.00186 0.00074
Te14 -0.00037 0.00026 0.00064
Te15 0.00184 0.00137 0.00156
Te16 -0.00032 -0.00010 0.00023
Ce1 0.00063 -0.00006 -0.00037
Ce2 -0.00129 -0.00227 0.00069
Ce3 -0.00075 0.00014 0.00036
Ce4 -0.00043 0.00035 -0.00057
Ce5 -0.00019 0.00097 0.00041
Ce6 0.00005 0.00005 -0.00124
Ce7 0.00039 -0.00150 -0.00309
Ce8 -0.00056 0.00080 0.00243

Te1 moved by 0.00000 0.01500 -0.00007; energy -223980.456095
F1 -0.00040 -0.00023 0.00040
F2 0.00547 0.00560 0.00538
F3 -0.00019 -0.00015 -0.00028
F4 -0.00115 0.00067 -0.00019
F5 0.00040 0.00095 -0.00089
F6 0.00112 0.00188 -0.00104
F7 -0.00064 -0.00053 0.00027
F8 0.00085 -0.00016 0.00019
F9 0.00049 -0.00069 0.00010
F10 -0.00023 -0.00042 -0.00049
F11 0.00000 0.00011 0.00009
F12 0.00026 0.00017 0.00034
F13 -0.00032 0.00009 -0.00017
F14 0.00039 0.00080 0.00014
F15 0.00053 -0.00010 -0.00015
F16 -0.00045 0.00012 0.00084
F17 0.00029 0.00033 0.00037
F18 0.00007 0.00002 0.00053
F19 0.00009 0.00001 0.00013
F20 0.00093 -0.00016 0.00011
F21 0.00016 0.00031 0.00044
F22 0.00024 0.00037 0.00052
F23 0.00007 0.00003 -0.00092
F24 0.00021 0.00131 0.00074
Zn1 -0.00012 0.00043 0.00131
Zn2 -0.00014 -0.00020 -0.00019
Zn3 -0.00051 0.00730 -0.00089
Zn4 -0.00017 0.00068 0.00084
Zn5 0.02399 0.01901 -0.00866
Zn6 0.00035 -0.00017 -0.00331
Zn7 -0.00126 0.00036 -0.00150
Zn8 -0.00077 0.00143 0.00056
Zn9 0.00026 0.00100 0.00018
Zn10 0.00120 0.00300 0.01669
Zn11 -0.00035 0.00114 -0.00068
Zn12 0.00052 -0.00066 -0.00050
Te1 0.01575 -0.09917 0.01970
Te2 -0.00012 -0.00083 0.00091
Te3 -0.00497 -0.00307 -0.00154
Te4 0.00054 0.00009 -0.00050
Te5 0.00018 0.00020 0.00090
Te6 0.00016 -0.00133 -0.00106
Te7 0.00013 0.00304 -0.00005
Te8 0.00005 -0.00040 -0.00013
Te9 -0.00029 -0.00073 0.00006
Te10 -0.00371 0.00307 -0.00152
Te11 0.00064 -0.00092 0.00035
Te12 -0.03983 0.04751 -0.02982
Te13 0.00202 0.00508 -0.00182
Te14 -0.00039 -0.00022 -0.00004
Te15 0.00077 0.00335 0.00460
Te16 -0.00026 -0.00025 0.00003
Ce1 -0.00056 -0.00032 0.00145
Ce2 0.00014 0.00214 -0.00213
Ce3 -0.00062 0.00023 -0.00098
Ce4 -0.00038 -0.00058 0.00008
Ce5 -0.00015 0.00045 0.00006
Ce6 0.00008 -0.00044 -0.00109
Ce7 0.00083 -0.00086 0.00259
Ce8 -0.00122 0.00040 -0.00033

Te1 moved by 0.00000 -0.01500 0.00007; energy -223980.456083
F1 -0.00017 -0.00079 0.00027
F2 -0.00601 -0.00570 -0.00572
F3 -0.00004 -0.00093 -0.00070
F4 -0.00086 -0.00051 0.00060
F5 -0.00038 -0.00042 -0.00066
F6 0.00120 -0.00130 -0.00065
F7 -0.00077 -0.00104 0.00049
F8 0.00112 -0.00024 -0.00055
F9 0.00054 -0.00039 -0.00102
F10 -0.00030 -0.00098 -0.00012
F11 0.00016 -0.00021 -0.00043
F12 0.00020 0.00074 -0.00084
F13 0.00039 -0.00062 0.00088
F14 0.00032 0.00029 -0.00045
F15 0.00046 -0.00019 0.00039
F16 0.00004 -0.00007 -0.00088
F17 0.00026 -0.00026 -0.00007
F18 -0.00002 -0.00027 0.00015
F19 0.00005 -0.00006 -0.00089
F20 0.00087 -0.00004 0.00009
F21 0.00040 -0.00006 0.00081
F22 -0.00009 0.00007 0.00017
F23 -0.00056 -0.00004 0.00031
F24 -0.00020 -0.00069 -0.00015
Zn1 -0.00083 -0.00035 -0.00123
Zn2 -0.00007 -0.00046 -0.00008
Zn3 0.00018 -0.00664 0.00082
Zn4 -0.00013 -0.00073 -0.00117
Zn5 -0.02323 -0.01927 0.00772
Zn6 -0.00166 -0.00011 0.00295
Zn7 0.00142 -0.00058 0.00172
Zn8 0.00084 -0.00160 0.00038
Zn9 -0.00073 -0.00086 0.00008
Zn10 -0.00100 -0.00385 -0.01621
Zn11 0.00060 -0.00050 0.00030
Zn12 -0.00064 0.00043 0.00022
Te1 -0.01433 0.09910 -0.01775
Te2 0.00032 0.00074 -0.00042
Te3 0.00539 0.00315 0.00246
Te4 -0.00026 -0.00050 0.00096
Te5 -0.00009 -0.00008 0.00037
Te6 -0.00050 0.00191 0.00109
Te7 0.00023 -0.00244 0.00069
Te8 0.00011 0.00043 0.00019
Te9 -0.00054 -0.00057 -0.00070
Te10 0.00429 -0.00408 0.00071
Te11 -0.00139 -0.00069 -0.00030
Te12 0.03901 -0.04593 0.02693
Te13 -0.00188 -0.00375 0.00113
Te14 -0.00035 0.00048 0.00058
Te15 0.00040 -0.00216 -0.00482
Te16 0.00021 0.00052 0.00042
Ce1 0.00137 0.00079 -0.00160
Ce2 -0.00237 -0.00305 0.00169
Ce3 -0.00100 -0.00020 0.00107
Ce4 -0.00016 0.00164 0.00020
Ce5 0.00017 0.00143 0.00100
Ce6 -0.00022 0.00068 -0.00003
Ce7 0.00010 0.00027 -0.00414
Ce8 0.00010 0.00059 0.00374

Te1 moved by 0.00000 -0.00591 0.01379; energy -223980.455900
F1 -0.00018 0.00000 0.00054
F2 0.00229 0.00240 -0.00077
F3 -0.00025 -0.00032 -0.00032
F4 -0.00134 0.00003 0.00006
F5 0.00016 0.00083 0.00021
F6 0.00192 -0.00106 -0.00082
F7 -0.00053 -0.00072 0.00040
F8 0.00082 -0.00022 -0.00017
F9 0.00043 -0.00043 -0.00054
F10 -0.00030 -0.00091 -0.00033
F11 0.00038 0.00032 0.00003
F12 0.00032 0.00056 -0.00029
F13 -0.00008 -0.00037 0.00037
F14 0.00044 0.00059 0.00003
F15 0.00046 -0.00021 0.00012
F16 -0.00011 -0.00004 0.00025
F17 0.00036 0.00033 0.00033
F18 -0.00027 0.00024 0.00057
F19 0.00012 0.00010 -0.00038
F20 0.00073 0.00013 0.00025
F21 0.00013 0.00019 0.00058
F22 0.00017 0.00053 0.00062
F23 -0.00004 -0.00009 -0.00042
F24 0.00001 0.00016 -0.00106
Zn1 -0.00018 -0.00046 -0.00007
Zn2 0.00000 -0.00024 -0.00045
Zn3 -0.00123 -0.00466 -0.00036
Zn4 -0.00030 0.00054 0.00000
Zn5 -0.01624 -0.01317 0.00742
Zn6 -0.00137 -0.00326 0.00506
Zn7 0.00133 0.00161 0.00372
Zn8 0.00049 -0.00050 0.00028
Zn9 -0.00005 0.00113 -0.00027
Zn10 -0.00643 0.01788 0.04847
Zn11 0.00098 0.00225 0.00043
Zn12 -0.00064 -0.00004 -0.00059
Te1 -0.02488 0.05449 -0.11147
Te2 0.00000 -0.00076 0.00191
Te3 0.00598 0.00201 0.00013
Te4 0.00010 -0.00134 0.00016
Te5 0.00013 -0.00023 0.00073
Te6 0.00028 -0.00026 0.00081
Te7 0.00052 -0.00035 0.00010
Te8 0.00000 -0.00028 -0.00004
Te9 -0.00071 -0.00132 -0.00054
Te10 0.00549 -0.00857 0.00000
Te11 -0.00348 -0.00473 0.00580
Te12 0.03619 -0.04226 0.03372
Te13 -0.00060 -0.00101 0.00042
Te14 -0.00031 -0.00007 0.00039
Te15 0.00098 0.00164 0.00356
Te16 0.00008 0.00012 0.00050
Ce1 0.00069 0.00020 -0.00003
Ce2 -0.00122 0.00048 0.00010
Ce3 -0.00068 -0.00081 0.00000
Ce4 -0.00021 -0.00029 -0.00017
Ce5 -0.00020 -0.00005 -0.00010
Ce6 0.00009 -0.00065 -0.00054
Ce7 0.00024 0.00062 0.00015
Ce8 -0.00051 0.00034 0.00152

Te1 moved by 0.00000 0.00591 -0.01379; energy -223980.455909
F1 -0.00037 -0.00102 0.00014
F2 -0.00257 -0.00227 0.00063
F3 -0.00002 -0.00075 -0.00070
F4 -0.00067 0.00015 0.00038
F5 -0.00011 -0.00030 -0.00172
F6 0.00044 0.00173 -0.00092
F7 -0.00088 -0.00085 0.00036
F8 0.00115 -0.00012 -0.00021
F9 0.00064 -0.00057 -0.00048
F10 -0.00025 -0.00052 -0.00029
F11 -0.00021 -0.00044 -0.00033
F12 0.00011 0.00038 -0.00027
F13 0.00012 -0.00011 0.00030
F14 0.00031 0.00045 -0.00032
F15 0.00054 -0.00010 0.00015
F16 -0.00026 0.00010 -0.00036
F17 0.00019 -0.00026 -0.00007
F18 0.00032 -0.00049 0.00017
F19 0.00005 -0.00017 -0.00033
F20 0.00108 -0.00030 -0.00001
F21 0.00044 0.00007 0.00071
F22 0.00000 -0.00014 0.00015
F23 -0.00040 0.00008 -0.00029
F24 0.00000 0.00048 0.00165
Zn1 -0.00073 0.00056 0.00011
Zn2 -0.00021 -0.00039 0.00021
Zn3 0.00085 0.00519 0.00026
Zn4 -0.00001 -0.00060 -0.00033
Zn5 0.01685 0.01319 -0.00802
Zn6 0.00000 0.00302 -0.00547
Zn7 -0.00117 -0.00178 -0.00337
Zn8 -0.00042 0.00034 0.00065
Zn9 -0.00042 -0.00097 0.00055
Zn10 0.00643 -0.01757 -0.04505
Zn11 -0.00072 -0.00165 -0.00078
Zn12 0.00050 -0.00021 0.00035
Te1 0.02673 -0.05699 0.11004
Te2 0.00020 0.00069 -0.00149
Te3 -0.00540 -0.00194 0.00065
Te4 0.00015 0.00090 0.00029
Te5 -0.00004 0.00034 0.00055
Te6 -0.00062 0.00085 -0.00075
Te7 -0.00020 0.00098 0.00055
Te8 0.00015 0.00031 0.00009
Te9 -0.00015 0.00002 -0.00016
Te10 -0.00482 0.00739 -0.00091
Te11 0.00281 0.00320 -0.00595
Te12 -0.03744 0.04486 -0.03636
Te13 0.00064 0.00213 -0.00105
Te14 -0.00044 0.00033 0.00013
Te15 0.00021 -0.00047 -0.00379
Te16 -0.00012 0.00016 -0.00005
Ce1 0.00016 0.00013 -0.00021
Ce2 -0.00115 -0.00161 -0.00005
Ce3 -0.00090 0.00073 0.00019
Ce4 -0.00035 0.00147 0.00030
Ce5 0.00013 0.00205 0.00084
Ce6 -0.00022 0.00081 -0.00057
Ce7 0.00067 -0.00118 -0.00167
Ce8 -0.00063 0.00074 0.00195

Te2 moved by 0.01500 0.00000 0.00000; energy -223980.456043
F1 -0.00045 -0.00051 0.00044
F2 -0.00011 0.00003 -0.00012
F3 0.00006 -0.00077 -0.00099
F4 -0.00082 -0.00038 0.00021
F5 -0.00014 0.00040 -0.00074
F6 0.00108 0.00039 -0.00084
F7 -0.00094 -0.00080 0.00032
F8 0.00102 -0.00017 -0.00018
F9 0.00065 -0.00056 -0.00068
F10 -0.00030 -0.00062 -0.00015
F11 -0.00002 -0.00036 -0.00025
F12 0.00009 0.00048 -0.00035
F13 0.00021 -0.00024 0.00042
F14 0.00029 0.00068 -0.00002
F15 0.00042 0.00003 0.00013
F16 -0.00016 0.00005 -0.00005
F17 -0.00010 0.00010 0.00018
F18 0.00083 0.00000 0.00065
F19 0.00007 0.00003 -0.00046
F20 0.00111 -0.00011 0.00024
F21 0.00053 0.00014 0.00055
F22 0.00011 0.00011 0.00037
F23 -0.00030 -0.00002 -0.00030
F24 -0.00034 0.00088 0.00040
Zn1 -0.00072 0.00028 -0.00078
Zn2 -0.00018 -0.00067 0.00066
Zn3 0.00014 0.00035 -0.00004
Zn4 0.00810 0.01325 0.00544
Zn5 0.00045 -0.00037 -0.00118
Zn6 0.01639 -0.01639 0.01406
Zn7 0.00006 -0.00168 0.00088
Zn8 -0.00003 -0.00012 0.00045
Zn9 -0.00017 0.00010 0.00012
Zn10 0.00033 -0.00025 0.00038
Zn11 0.02887 -0.00054 -0.00430
Zn12 0.01246 0.00172 -0.01926
Te1 0.00055 0.00036 -0.00037
Te2 -0.10499 0.00579 0.00390
Te3 0.00018 -0.00030 0.00104
Te4 0.00130 -0.00145 0.00100
Te5 0.00005 0.00006 0.00057
Te6 -0.00016 0.00024 -0.00012
Te7 0.00081 -0.00033 -0.00085
Te8 0.00901 0.00228 0.00141
Te9 0.01520 0.00012 -0.00358
Te10 0.00039 -0.00027 -0.00068
Te11 0.00874 -0.00283 0.00291
Te12 0.00088 0.00013 -0.00204
Te13 0.00021 0.00064 -0.00020
Te14 -0.00023 -0.00079 0.00081
Te15 0.00065 0.00050 -0.00015
Te16 0.00003 0.00017 0.00032
Ce1 0.00072 0.00020 -0.00033
Ce2 -0.00116 -0.00048 -0.00015
Ce3 -0.00108 0.00014 -0.00005
Ce4 -0.00006 0.00101 0.00041
Ce5 0.00033 0.00153 0.00051
Ce6 0.00034 -0.00120 -0.00115
Ce7 0.00018 -0.00040 -0.00043
Ce8 -0.00041 0.00043 0.00201

Te2 moved by -0.01500 0.00000 0.00000; energy -223980.456027
F1 -0.00004 -0.00050 0.00027
F2 -0.00021 0.00009 -0.00015
F3 -0.00025 -0.00030 -0.00006
F4 -0.00119 0.00052 0.00023
F5 0.00015 0.00014 -0.00075
F6 0.00125 0.00036 -0.00089
F7 -0.00045 -0.00075 0.00044
F8 0.00089 -0.00014 -0.00024
F9 0.00041 -0.00041 -0.00038
F10 -0.00022 -0.00085 -0.00052
F11 0.00022 0.00024 -0.00001
F12 0.00029 0.00053 -0.00023
F13 -0.00017 -0.00028 0.00030
F14 0.00045 0.00039 -0.00031
F15 0.00057 -0.00034 0.00015
F16 -0.00021 0.00004 0.00004
F17 0.00067 0.00006 0.00017
F18 -0.00078 -0.00024 0.00015
F19 0.00009 0.00003 -0.00020
F20 0.00068 -0.00002 0.00008
F21 0.00005 0.00017 0.00071
F22 0.00007 0.00031 0.00039
F23 -0.00019 0.00003 -0.00032
F24 0.00037 -0.00015 0.00019
Zn1 -0.00025 -0.00017 0.00082
Zn2 -0.00004 0.00003 -0.00091
Zn3 -0.00044 0.00021 -0.00002
Zn4 -0.00855 -0.01301 -0.00565
Zn5 -0.00061 -0.00007 0.00057
Zn6 -0.01763 0.01547 -0.01390
Zn7 0.00008 0.00145 -0.00071
Zn8 0.00011 -0.00008 0.00049
Zn9 -0.00030 0.00003 0.00014
Zn10 -0.00011 -0.00034 0.00028
Zn11 -0.03128 0.00118 0.00427
Zn12 -0.01254 -0.00196 0.01823
Te1 -0.00023 0.00080 0.00004
Te2 0.10784 -0.00561 -0.00367
Te3 0.00030 0.00029 -0.00002
Te4 -0.00101 0.00103 -0.00050
Te5 0.00004 0.00007 0.00072
Te6 -0.00018 0.00036 0.00016
Te7 -0.00045 0.00087 0.00148
Te8 -0.00884 -0.00214 -0.00129
Te9 -0.01606 -0.00145 0.00280
Te10 0.00027 -0.00078 -0.00002
Te11 -0.00948 0.00115 -0.00279
Te12 0.00005 0.00034 0.00047
Te13 -0.00015 0.00050 -0.00046
Te14 -0.00050 0.00101 -0.00028
Te15 0.00053 0.00065 -0.00010
Te16 -0.00008 0.00011 0.00013
Ce1 0.00017 0.00019 0.00007
Ce2 -0.00110 -0.00092 -0.00007
Ce3 -0.00056 0.00000 0.00006
Ce4 -0.00051 0.00018 -0.00037
Ce5 -0.00046 0.00016 0.00008
Ce6 -0.00059 0.00124 0.00007
Ce7 0.00074 -0.00023 -0.00096
Ce8 -0.00066 0.00055 0.00177

Te2 moved by 0.00000 0.01500 -0.00007; energy -223980.456081
F1 -0.00072 -0.00029 0.00124
F2 -0.00017 0.00055 -0.00025
F3 0.00007 -0.00068 -0.00002
F4 -0.00107 0.00092 -0.00011
F5 0.00004 0.00121 -0.00112
F6 0.00129 0.00050 -0.00073
F7 -0.00065 0.00103 0.00001
F8 0.00087 -0.00002 -0.00001
F9 0.00038 -0.00022 0.00050
F10 -0.00042 -0.00034 0.00020
F11 -0.00129 0.00070 0.00046
F12 0.00035 0.00061 0.00051
F13 -0.00004 0.00020 0.00034
F14 0.00016 0.00038 0.00033
F15 0.00017 0.00087 0.00015
F16 -0.00013 -0.00018 0.00055
F17 -0.00020 0.00323 0.00838
F18 0.00174 0.00125 0.00107
F19 0.00005 0.00002 0.00016
F20 0.00136 0.00013 0.00097
F21 0.00023 0.00223 0.00021
F22 0.00008 0.00071 0.00072
F23 -0.00018 0.00063 -0.00034
F24 0.00033 0.01294 -0.00248
Zn1 0.00021 0.00057 -0.00109
Zn2 0.00125 -0.00072 0.00052
Zn3 -0.00014 0.00195 -0.00027
Zn4 0.01532 0.03633 0.01550
Zn5 -0.00017 0.00029 0.00130
Zn6 -0.02028 0.02586 -0.01994
Zn7 0.00047 0.00074 0.00014
Zn8 -0.00020 0.00030 0.00087
Zn9 -0.00005 0.00008 0.00185
Zn10 -0.00091 -0.00045 0.00146
Zn11 -0.00059 0.00581 -0.00062
Zn12 0.00048 0.00276 -0.00235
Te1 0.00073 -0.00021 -0.00128
Te2 0.00468 -0.10040 0.00930
Te3 -0.00032 -0.00066 0.00050
Te4 0.00084 0.00105 -0.00413
Te5 -0.00024 0.00002 0.00040
Te6 -0.00009 0.00011 -0.00041
Te7 0.00036 0.00360 0.00440
Te8 -0.00215 0.00259 0.00151
Te9 -0.00096 -0.00259 -0.00040
Te10 0.00030 -0.00031 -0.00105
Te11 0.00226 0.00069 -0.00354
Te12 -0.00046 0.00165 -0.00456
Te13 -0.00007 -0.00012 -0.00031
Te14 -0.00086 0.00997 0.00025
Te15 0.00075 0.00038 0.00001
Te16 -0.00009 -0.00028 -0.00027
Ce1 0.00043 -0.00162 -0.00019
Ce2 -0.00130 -0.00199 -0.00062
Ce3 -0.00094 0.00003 -0.00297
Ce4 -0.00010 -0.00226 0.00034
Ce5 -0.00009 0.00094 -0.00139
Ce6 -0.00008 -0.00544 -0.00326
Ce7 0.00013 -0.00529 -0.00082
Ce8 -0.00042 0.00028 0.00044

Te2 moved by 0.00000 -0.01500 0.00007; energy -223980.456089
F1 0.00017 -0.00072 -0.00054
F2 -0.00015 -0.00043 -0.00001
F3 -0.00030 -0.00042 -0.00104
F4 -0.00095 -0.00079 0.00056
F5 0.00000 -0.00067 -0.00037
F6 0.00102 0.00018 -0.00109
F7 -0.00076 -0.00262 0.00077
F8 0.00115 -0.00032 -0.00040
F9 0.00070 -0.00076 -0.00159
F10 -0.00012 -0.00112 -0.00083
F11 0.00149 -0.00084 -0.00072
F12 0.00007 0.00034 -0.00113
F13 0.00008 -0.00075 0.00032
F14 0.00057 0.00066 -0.00064
F15 0.00083 -0.00121 0.00012
F16 -0.00021 0.00026 -0.00073
F17 0.00075 -0.00311 -0.00821
F18 -0.00177 -0.00156 -0.00031
F19 0.00010 -0.00006 -0.00089
F20 0.00043 -0.00030 -0.00074
F21 0.00033 -0.00198 0.00107
F22 0.00010 -0.00031 0.00005
F23 -0.00027 -0.00065 -0.00042
F24 -0.00032 -0.01258 0.00319
Zn1 -0.00117 -0.00047 0.00115
Zn2 -0.00148 0.00011 -0.00079
Zn3 -0.00017 -0.00141 0.00021
Zn4 -0.01450 -0.03421 -0.01465
Zn5 0.00001 -0.00072 -0.00189
Zn6 0.01997 -0.02693 0.02076
Zn7 -0.00034 -0.00096 0.00003
Zn8 0.00027 -0.00050 0.00007
Zn9 -0.00042 0.00005 -0.00159
Zn10 0.00112 -0.00014 -0.00080
Zn11 0.00098 -0.00517 0.00025
Zn12 -0.00069 -0.00299 0.00241
Te1 -0.00042 0.00137 0.00098
Te2 -0.00669 0.09894 -0.01159
Te3 0.00080 0.00067 0.00052
Te4 -0.00054 -0.00145 0.00456
Te5 0.00033 0.00010 0.00088
Te6 -0.00024 0.00049 0.00045
Te7 -0.00006 -0.00303 -0.00374
Te8 0.00228 -0.00254 -0.00142
Te9 0.00020 0.00128 -0.00020
Te10 0.00036 -0.00075 0.00035
Te11 -0.00299 -0.00228 0.00361
Te12 0.00138 -0.00120 0.00309
Te13 0.00012 0.00126 -0.00036
Te14 0.00010 -0.00951 0.00024
Te15 0.00044 0.00076 -0.00027
Te16 0.00004 0.00055 0.00073
Ce1 0.00046 0.00208 -0.00006
Ce2 -0.00112 0.00086 0.00089
Ce3 -0.00068 0.00001 0.00327
Ce4 -0.00047 0.00350 -0.00029
Ce5 0.00003 0.00097 0.00215
Ce6 -0.00005 0.00557 0.00209
Ce7 0.00079 0.00471 -0.00066
Ce8 -0.00067 0.00075 0.00319

Te2 moved by 0.00000 -0.00591 0.01379; energy -223980.455928
F1 -0.00020 -0.00033 0.00041
F2 -0.00018 -0.00003 -0.00059
F3 -0.00006 -0.00045 0.00013
F4 -0.00084 -0.00027 0.00000
F5 -0.00008 -0.00028 -0.00097
F6 0.00134 0.00027 -0.00075
F7 -0.00101 -0.00129 0.00001
F8 0.00082 -0.00020 -0.00009
F9 0.00036 -0.00033 0.00036
F10 -0.00036 -0.00065 -0.00038
F11 -0.00004 0.00016 -0.00079
F12 0.00034 0.00061 0.00041
F13 -0.00001 -0.00019 -0.00005
F14 0.00023 0.00070 0.00069
F15 0.00069 -0.00040 -0.00023
F16 -0.00021 0.00001 0.00082
F17 0.00056 0.00479 0.00459
F18 0.00011 0.00009 -0.00009
F19 0.00006 -0.00001 0.00021
F20 0.00084 0.00008 0.00021
F21 0.00060 -0.00050 0.00034
F22 0.00007 0.00029 -0.00016
F23 -0.00023 0.00000 -0.00063
F24 -0.00046 -0.00492 -0.00020
Zn1 0.00031 -0.00001 0.00040
Zn2 -0.00109 -0.00043 0.00022
Zn3 -0.00058 -0.00019 -0.00095
Zn4 0.00041 0.00031 0.00257
Zn5 -0.00042 -0.00026 -0.00120
Zn6 0.02409 -0.03155 0.02979
Zn7 -0.00098 0.00058 -0.00110
Zn8 -0.00001 -0.00021 -0.00037
Zn9 -0.00026 0.00114 -0.00030
Zn10 0.00272 0.00047 -0.00246
Zn11 -0.00164 -0.00224 0.00558
Zn12 -0.02051 -0.00378 0.03989
Te1 -0.00143 0.00151 0.00227
Te2 -0.00013 0.04944 -0.11037
Te3 0.00188 0.00116 0.00016
Te4 -0.00210 -0.00460 0.00859
Te5 0.00030 -0.00006 0.00100
Te6 -0.00021 0.00062 0.00049
Te7 -0.00019 0.00448 0.00476
Te8 -0.00029 0.00035 -0.00084
Te9 0.00227 -0.00051 0.00469
Te10 0.00044 -0.00135 0.00152
Te11 -0.00518 -0.00357 0.00217
Te12 0.00199 -0.00527 0.00826
Te13 0.00008 0.00066 -0.00011
Te14 0.00012 -0.00575 0.00016
Te15 -0.00001 0.00010 -0.00017
Te16 0.00016 0.00015 0.00030
Ce1 0.00034 0.00042 0.00028
Ce2 -0.00115 -0.00138 -0.00070
Ce3 -0.00100 -0.00065 -0.00218
Ce4 -0.00048 0.00148 0.00187
Ce5 0.00005 -0.00018 -0.00002
Ce6 -0.00008 -0.00025 0.00102
Ce7 0.00067 0.00160 0.00088
Ce8 -0.00050 0.00066 0.00066

Te2 moved by 0.00000 0.00591 -0.01379; energy -223980.455918
F1 -0.00034 -0.00069 0.00027
F2 -0.00016 0.00009 0.00046
F3 -0.00022 -0.00065 -0.00117
F4 -0.00118 0.00045 0.00044
F5 0.00011 0.00085 -0.00052
F6 0.00099 0.00045 -0.00090
F7 -0.00038 -0.00029 0.00078
F8 0.00106 -0.00016 -0.00029
F9 0.00070 -0.00071 -0.00134
F10 -0.00016 -0.00080 -0.00028
F11 0.00020 -0.00024 0.00046
F12 0.00003 0.00038 -0.00093
F13 0.00006 -0.00034 0.00083
F14 0.00053 0.00035 -0.00099
F15 0.00028 0.00013 0.00049
F16 -0.00021 0.00015 -0.00076
F17 -0.00001 -0.00475 -0.00434
F18 -0.00004 -0.00034 0.00083
F19 0.00010 -0.00009 -0.00095
F20 0.00094 -0.00025 0.00002
F21 -0.00005 0.00074 0.00097
F22 0.00009 0.00018 0.00089
F23 -0.00026 -0.00003 0.00010
F24 0.00048 0.00547 0.00083
Zn1 -0.00127 0.00011 -0.00034
Zn2 0.00088 -0.00022 -0.00050
Zn3 0.00027 0.00076 0.00089
Zn4 -0.00077 -0.00062 -0.00308
Zn5 0.00026 -0.00018 0.00063
Zn6 -0.02396 0.02948 -0.02898
Zn7 0.00111 -0.00080 0.00125
Zn8 0.00009 0.00002 0.00132
Zn9 -0.00020 -0.00100 0.00056
Zn10 -0.00254 -0.00108 0.00313
Zn11 0.00192 0.00285 -0.00603
Zn12 0.02188 0.00342 -0.04249
Te1 0.00174 -0.00035 -0.00254
Te2 -0.00259 -0.04727 0.11218
Te3 -0.00138 -0.00115 0.00084
Te4 0.00241 0.00428 -0.00831
Te5 -0.00021 0.00019 0.00030
Te6 -0.00013 -0.00003 -0.00046
Te7 0.00056 -0.00389 -0.00409
Te8 0.00050 -0.00033 0.00090
Te9 -0.00311 -0.00082 -0.00533
Te10 0.00021 0.00028 -0.00221
Te11 0.00441 0.00194 -0.00215
Te12 -0.00107 0.00559 -0.00955
Te13 -0.00003 0.00048 -0.00056
Te14 -0.00087 0.00606 0.00040
Te15 0.00120 0.00106 -0.00009
Te16 -0.00021 0.00012 0.00017
Ce1 0.00053 -0.00002 -0.00045
Ce2 -0.00099 0.00010 0.00008
Ce3 -0.00060 0.00068 0.00218
Ce4 -0.00006 -0.00045 -0.00162
Ce5 -0.00007 0.00200 0.00083
Ce6 -0.00010 0.00052 -0.00211
Ce7 0.00023 -0.00213 -0.00261
Ce8 -0.00064 0.00048 0.00296

Te3 moved by 0.01500 0.00000 0.00000; energy -223980.456034
F1 -0.00039 -0.00063 0.00086
F2 -0.00001 0.00112 0.00044
F3 0.00036 -0.00125 -0.00030
F4 -0.00073 0.00027 0.00010
F5 -0.00023 0.00046 -0.00074
F6 0.00036 0.00013 -0.00178
F7 -0.00080 -0.00082 0.00067
F8 0.00192 -0.00073 -0.00124
F9 0.00080 -0.00054 -0.00102
F10 -0.00020 -0.00163 -0.00069
F11 -0.00009 -0.00032 0.00042
F12 0.00001 0.00047 -0.00087
F13 0.00030 -0.00038 0.00026
F14 -0.00022 -0.00101 0.00025
F15 0.00049 -0.00003 0.00031
F16 -0.00022 0.00061 -0.00093
F17 0.00019 -0.00006 0.00063
F18 0.00013 -0.00031 0.00093
F19 0.00013 -0.00048 -0.00033
F20 0.00103 -0.00030 0.00049
F21 0.00036 0.00006 0.00086
F22 0.00012 0.00000 0.00092
F23 -0.00047 0.00000 -0.00048
F24 0.00019 0.00095 0.00118
Zn1 -0.00008 0.00059 -0.00078
Zn2 -0.00025 -0.00005 -0.00074
Zn3 -0.00055 0.00150 0.00179
Zn4 -0.00008 0.00023 -0.00045
Zn5 0.01995 -0.01202 0.01673
Zn6 0.00029 -0.00073 -0.00339
Zn7 -0.00327 -0.00136 -0.00322
Zn8 0.00422 -0.00576 -0.00403
Zn9 -0.00019 -0.00013 -0.00032
Zn10 0.00551 0.00029 0.00191
Zn11 -0.00074 0.00019 -0.00160
Zn12 0.00088 0.00021 -0.00113
Te1 0.02981 -0.00461 0.00372
Te2 0.00004 -0.00061 0.00180
Te3 -0.10646 -0.00730 0.01495
Te4 0.00217 -0.00178 0.00258
Te5 0.00070 0.00047 0.00081
Te6 0.00135 0.00353 0.00027
Te7 0.00061 -0.00045 0.00039
Te8 0.00014 -0.00014 0.00063
Te9 0.00007 -0.00092 0.00221
Te10 0.04035 0.02514 -0.02827
Te11 0.00022 -0.00073 -0.00028
Te12 0.00449 0.00721 -0.00635
Te13 0.00207 -0.00310 0.00261
Te14 -0.00029 0.00002 0.00052
Te15 -0.00074 0.00061 -0.00095
Te16 -0.00126 -0.00009 -0.00029
Ce1 0.00061 0.00060 0.00112
Ce2 -0.00131 -0.00161 0.00156
Ce3 -0.00047 -0.00005 0.00031
Ce4 -0.00032 0.00028 -0.00094
Ce5 -0.00027 0.00225 -0.00083
Ce6 0.00004 0.00021 -0.00218
Ce7 0.00043 -0.00102 -0.00171
Ce8 -0.00074 0.00357 0.00362

Te3 moved by -0.01500 0.00000 0.00000; energy -223980.456019
F1 -0.00015 -0.00040 -0.00012
F2 -0.00027 -0.00099 -0.00068
F3 -0.00058 0.00015 -0.00071
F4 -0.00127 -0.00013 0.00033
F5 0.00026 0.00006 -0.00077
F6 0.00196 0.00056 0.00000
F7 -0.00063 -0.00076 0.00011
F8 0.00006 0.00037 0.00082
F9 0.00027 -0.00045 -0.00004
F10 -0.00035 0.00016 0.00006
F11 0.00027 0.00018 -0.00065
F12 0.00042 0.00048 0.00026
F13 -0.00026 -0.00016 0.00043
F14 0.00094 0.00199 -0.00051
F15 0.00051 -0.00030 -0.00003
F16 -0.00014 -0.00056 0.00078
F17 0.00035 0.00013 -0.00035
F18 -0.00010 0.00006 -0.00012
F19 0.00003 0.00043 -0.00035
F20 0.00078 0.00014 -0.00019
F21 0.00022 0.00020 0.00042
F22 0.00006 0.00037 -0.00014
F23 0.00001 -0.00003 -0.00023
F24 -0.00018 -0.00030 -0.00055
Zn1 -0.00086 -0.00047 0.00081
Zn2 0.00004 -0.00058 0.00047
Zn3 0.00021 -0.00095 -0.00185
Zn4 -0.00022 -0.00027 0.00010
Zn5 -0.02069 0.01225 -0.01820
Zn6 -0.00159 0.00045 0.00301
Zn7 0.00346 0.00116 0.00337
Zn8 -0.00407 0.00531 0.00486
Zn9 -0.00028 0.00024 0.00059
Zn10 -0.00530 -0.00092 -0.00111
Zn11 0.00099 0.00045 0.00119
Zn12 -0.00098 -0.00042 0.00081
Te1 -0.02944 0.00570 -0.00425
Te2 0.00016 0.00050 -0.00127
Te3 0.10860 0.00812 -0.01403
Te4 -0.00193 0.00135 -0.00204
Te5 -0.00062 -0.00032 0.00048
Te6 -0.00165 -0.00290 -0.00023
Te7 -0.00030 0.00100 0.00026
Te8 0.00002 0.00017 -0.00056
Te9 -0.00093 -0.00040 -0.00284
Te10 -0.04091 -0.02742 0.02888
Te11 -0.00095 -0.00091 0.00035
Te12 -0.00364 -0.00658 0.00466
Te13 -0.00195 0.00418 -0.00326
Te14 -0.00046 0.00024 0.00002
Te15 0.00192 0.00054 0.00067
Te16 0.00121 0.00032 0.00073
Ce1 0.00030 -0.00016 -0.00134
Ce2 -0.00111 0.00044 -0.00140
Ce3 -0.00114 0.00015 -0.00012
Ce4 -0.00024 0.00097 0.00105
Ce5 0.00015 -0.00029 0.00139
Ce6 -0.00017 -0.00015 0.00096
Ce7 0.00047 0.00047 0.00014
Ce8 -0.00036 -0.00246 -0.00006

Te3 moved by 0.00000 0.01500 -0.00007; energy -223980.456072
F1 -0.00021 -0.00026 0.00057
F2 -0.00070 0.00081 -0.00016
F3 -0.00042 -0.00043 -0.00044
F4 -0.00100 0.00074 0.00051
F5 -0.00001 0.00065 -0.00077
F6 0.00095 0.00037 -0.00088
F7 -0.00070 -0.00057 0.00058
F8 0.00139 0.00120 -0.00104
F9 0.00050 -0.00032 -0.00051
F10 -0.00029 0.00063 -0.00057
F11 -0.00001 0.00011 0.00034
F12 0.00018 0.00083 -0.00019
F13 0.00010 0.00002 0.00016
F14 0.00078 0.00154 -0.00048
F15 0.00045 0.00015 0.00028
F16 0.00011 0.00007 -0.00016
F17 0.00032 0.00019 0.00046
F18 0.00004 0.00002 0.00080
F19 0.00005 0.00032 -0.00015
F20 0.00090 0.00030 0.00035
F21 0.00034 0.00045 0.00105
F22 -0.00029 0.00098 0.00097
F23 -0.00025 0.00021 -0.00045
F24 0.00021 0.00131 0.00125
Zn1 -0.00203 -0.00032 0.00152
Zn2 -0.00019 -0.00048 -0.00058
Zn3 0.00210 0.00370 0.00183
Zn4 0.00006 0.00083 0.00025
Zn5 -0.01399 0.00983 -0.01158
Zn6 0.00009 -0.00115 -0.00495
Zn7 -0.00072 0.00068 -0.00062
Zn8 -0.00284 0.04859 0.02791
Zn9 -0.00067 0.00051 -0.00010
Zn10 0.00211 -0.00168 0.00182
Zn11 -0.00013 0.00135 -0.00052
Zn12 0.00052 -0.00027 -0.00098
Te1 0.00393 -0.00253 0.00070
Te2 -0.00021 -0.00071 0.00124
Te3 -0.00679 -0.10177 0.00919
Te4 -0.00163 -0.00056 0.00033
Te5 0.00042 0.00022 -0.00006
Te6 -0.00098 0.00161 0.00027
Te7 -0.00041 -0.00009 -0.00024
Te8 0.00015 -0.00018 -0.00057
Te9 -0.00060 -0.00114 -0.00037
Te10 0.02519 0.02742 -0.02195
Te11 -0.00155 -0.00068 0.00126
Te12 0.00217 0.00189 0.00121
Te13 -0.00586 0.00951 -0.00588
Te14 -0.00029 -0.00014 0.00041
Te15 0.00054 0.00004 -0.00060
Te16 0.00075 0.00288 0.00249
Ce1 0.00054 -0.00142 0.00067
Ce2 -0.00163 -0.00137 0.00058
Ce3 -0.00118 -0.00050 -0.00051
Ce4 -0.00030 -0.00057 -0.00131
Ce5 0.00028 -0.00008 0.00010
Ce6 -0.00033 -0.00074 -0.00192
Ce7 0.00055 -0.00164 -0.00091
Ce8 0.00048 -0.00034 0.00039

Te3 moved by 0.00000 -0.01500 0.00007; energy -223980.456086
F1 -0.00032 -0.00075 0.00010
F2 0.00044 -0.00063 0.00002
F3 0.00018 -0.00066 -0.00062
F4 -0.00098 -0.00055 -0.00006
F5 0.00001 -0.00011 -0.00073
F6 0.00139 0.00033 -0.00087
F7 -0.00070 -0.00105 0.00024
F8 0.00056 -0.00165 0.00061
F9 0.00060 -0.00067 -0.00054
F10 -0.00024 -0.00209 -0.00011
F11 0.00016 -0.00020 -0.00065
F12 0.00021 0.00013 -0.00040
F13 -0.00009 -0.00055 0.00059
F14 -0.00004 -0.00054 0.00017
F15 0.00052 -0.00039 -0.00003
F16 -0.00047 -0.00003 0.00006
F17 0.00022 -0.00013 -0.00013
F18 0.00005 -0.00026 -0.00005
F19 0.00010 -0.00041 -0.00056
F20 0.00089 -0.00048 -0.00009
F21 0.00026 -0.00024 0.00029
F22 0.00045 -0.00053 -0.00026
F23 -0.00019 -0.00031 -0.00015
F24 -0.00022 -0.00077 -0.00061
Zn1 0.00107 0.00045 -0.00147
Zn2 -0.00001 -0.00017 0.00031
Zn3 -0.00239 -0.00310 -0.00189
Zn4 -0.00035 -0.00088 -0.00059
Zn5 0.01345 -0.01019 0.01060
Zn6 -0.00136 0.00091 0.00453
Zn7 0.00083 -0.00093 0.00071
Zn8 0.00268 -0.04591 -0.02535
Zn9 0.00022 -0.00041 0.00037
Zn10 -0.00187 0.00103 -0.00115
Zn11 0.00036 -0.00072 0.00010
Zn12 -0.00061 0.00005 0.00066
Te1 -0.00357 0.00365 -0.00097
Te2 0.00040 0.00060 -0.00071
Te3 0.00874 0.09905 -0.01014
Te4 0.00193 0.00017 0.00015
Te5 -0.00034 -0.00008 0.00134
Te6 0.00066 -0.00097 -0.00022
Te7 0.00071 0.00064 0.00087
Te8 0.00001 0.00021 0.00063
Te9 -0.00023 -0.00016 -0.00022
Te10 -0.02543 -0.02885 0.02207
Te11 0.00083 -0.00092 -0.00121
Te12 -0.00116 -0.00139 -0.00271
Te13 0.00578 -0.00816 0.00515
Te14 -0.00049 0.00041 0.00015
Te15 0.00064 0.00111 0.00035
Te16 -0.00081 -0.00261 -0.00206
Ce1 0.00036 0.00175 -0.00084
Ce2 -0.00075 0.00005 -0.00053
Ce3 -0.00041 0.00054 0.00053
Ce4 -0.00024 0.00160 0.00165
Ce5 -0.00031 0.00187 0.00068
Ce6 0.00015 0.00101 0.00079
Ce7 0.00032 0.00138 -0.00110
Ce8 -0.00163 0.00154 0.00333

Te3 moved by 0.00000 -0.00591 0.01379; energy -223980.456200
F1 -0.00015 -0.00032 -0.00027
F2 0.00012 -0.00050 0.00066
F3 -0.00029 -0.00001 -0.00124
F4 -0.00123 -0.00060 0.00024
F5 0.00010 -0.00003 -0.00044
F6 0.00142 0.00062 0.00022
F7 -0.00068 -0.00090 0.00035
F8 0.00053 0.00004 0.00115
F9 0.00020 -0.00028 -0.00033
F10 -0.00040 -0.00122 0.00053
F11 0.00020 -0.00010 -0.00048
F12 0.00058 0.00057 -0.00011
F13 -0.00014 -0.00032 0.00071
F14 0.00065 0.00215 -0.00114
F15 0.00047 -0.00038 0.00021
F16 0.00007 0.00078 0.00042
F17 0.00027 -0.00014 -0.00060
F18 -0.00005 -0.00010 0.00001
F19 -0.00003 0.00041 -0.00114
F20 0.00087 0.00044 -0.00043
F21 0.00036 0.00018 0.00082
F22 -0.00034 0.00082 0.00018
F23 -0.00009 -0.00010 0.00006
F24 -0.00004 -0.00046 -0.00037
Zn1 0.00043 -0.00010 -0.00111
Zn2 0.00000 -0.00036 0.00015
Zn3 -0.00148 -0.00312 -0.00298
Zn4 -0.00033 -0.00059 -0.00049
Zn5 0.01878 -0.00975 0.01584
Zn6 -0.00168 0.00161 0.00510
Zn7 -0.00040 -0.00207 0.00487
Zn8 -0.00233 -0.00025 0.00269
Zn9 -0.00129 0.00082 0.00015
Zn10 -0.00418 0.00254 0.00056
Zn11 0.00045 -0.00013 -0.00021
Zn12 -0.00076 0.00024 0.00103
Te1 -0.00553 -0.00008 -0.00147
Te2 0.00069 0.00019 -0.00044
Te3 0.01829 0.04860 -0.07164
Te4 0.00221 -0.00176 0.00228
Te5 0.00025 -0.00065 0.00005
Te6 -0.00085 -0.00117 0.00014
Te7 0.00027 0.00100 0.00092
Te8 0.00008 0.00022 0.00029
Te9 -0.00015 -0.00088 0.00114
Te10 -0.03308 -0.02979 0.03724
Te11 0.00234 -0.00230 -0.00098
Te12 0.00062 -0.00109 -0.00068
Te13 0.00470 -0.00431 0.00304
Te14 -0.00037 0.00011 0.00007
Te15 0.00136 0.00035 -0.00015
Te16 0.00122 0.00343 0.00487
Ce1 0.00078 0.00112 -0.00195
Ce2 -0.00135 -0.00082 -0.00231
Ce3 -0.00134 -0.00115 0.00155
Ce4 0.00008 0.00108 0.00025
Ce5 0.00033 -0.00005 0.00241
Ce6 -0.00035 -0.00014 0.00073
Ce7 0.00012 0.00084 -0.00117
Ce8 0.00004 -0.00210 0.00119

Te3 moved by 0.00000 0.00591 -0.01379; energy -223980.456191
F1 -0.00037 -0.00072 0.00100
F2 -0.00042 0.00064 -0.00084
F3 0.00009 -0.00108 0.00023
F4 -0.00077 0.00075 0.00025
F5 -0.00008 0.00056 -0.00103
F6 0.00090 0.00011 -0.00195
F7 -0.00073 -0.00068 0.00046
F8 0.00139 -0.00042 -0.00158
F9 0.00086 -0.00073 -0.00070
F10 -0.00012 -0.00029 -0.00120
F11 -0.00002 -0.00003 0.00024
F12 -0.00019 0.00039 -0.00046
F13 0.00020 -0.00022 0.00004
F14 0.00008 -0.00116 0.00086
F15 0.00052 0.00007 0.00007
F16 -0.00046 -0.00073 -0.00044
F17 0.00028 0.00023 0.00092
F18 0.00012 -0.00013 0.00083
F19 0.00020 -0.00043 0.00048
F20 0.00094 -0.00059 0.00075
F21 0.00023 0.00010 0.00049
F22 0.00052 -0.00042 0.00061
F23 -0.00040 0.00006 -0.00065
F24 0.00005 0.00110 0.00103
Zn1 -0.00140 0.00024 0.00115
Zn2 -0.00022 -0.00026 -0.00043
Zn3 0.00119 0.00381 0.00302
Zn4 0.00004 0.00055 0.00013
Zn5 -0.02016 0.01010 -0.01738
Zn6 0.00039 -0.00193 -0.00566
Zn7 0.00048 0.00179 -0.00470
Zn8 0.00238 -0.00016 -0.00186
Zn9 0.00081 -0.00071 0.00011
Zn10 0.00446 -0.00323 0.00020
Zn11 -0.00023 0.00074 -0.00025
Zn12 0.00067 -0.00045 -0.00138
Te1 0.00598 0.00117 0.00128
Te2 -0.00051 -0.00031 0.00101
Te3 -0.01444 -0.04766 0.07197
Te4 -0.00188 0.00131 -0.00168
Te5 -0.00016 0.00080 0.00123
Te6 0.00051 0.00175 -0.00014
Te7 0.00009 -0.00047 -0.00027
Te8 0.00008 -0.00019 -0.00020
Te9 -0.00070 -0.00045 -0.00167
Te10 0.03155 0.02735 -0.03657
Te11 -0.00316 0.00074 0.00102
Te12 0.00034 0.00148 -0.00082
Te13 -0.00472 0.00552 -0.00372
Te14 -0.00038 0.00015 0.00049
Te15 -0.00016 0.00080 -0.00010
Te16 -0.00128 -0.00313 -0.00436
Ce1 0.00015 -0.00066 0.00173
Ce2 -0.00093 -0.00046 0.00206
Ce3 -0.00027 0.00132 -0.00156
Ce4 -0.00066 0.00011 -0.00024
Ce5 -0.00046 0.00189 -0.00186
Ce6 0.00016 0.00020 -0.00190
Ce7 0.00077 -0.00137 -0.00053
Ce8 -0.00115 0.00324 0.00250

Te4 moved by 0.01500 0.00000 0.00000; energy -223980.456002
F1 -0.00045 -0.00032 0.00050
F2 -0.00009 0.00003 -0.00015
F3 0.00004 -0.00088 -0.00056
F4 -0.00098 0.00004 0.00021
F5 -0.00002 0.00024 -0.00073
F6 0.00115 0.00064 -0.00070
F7 -0.00070 -0.00089 0.00042
F8 0.00095 -0.00024 -0.00044
F9 0.00061 -0.00048 -0.00062
F10 -0.00026 -0.00069 -0.00044
F11 0.00001 -0.00002 -0.00009
F12 0.00011 0.00053 -0.00036
F13 0.00002 -0.00025 0.00039
F14 0.00022 0.00049 -0.00016
F15 0.00043 -0.00023 -0.00002
F16 -0.00006 0.00020 -0.00002
F17 0.00025 0.00076 0.00060
F18 0.00029 -0.00070 0.00060
F19 0.00018 0.00008 -0.00041
F20 0.00100 -0.00019 0.00022
F21 0.00034 0.00003 0.00068
F22 0.00027 -0.00037 0.00038
F23 -0.00025 -0.00004 -0.00031
F24 0.00002 0.00042 0.00036
Zn1 -0.00062 0.00003 0.00015
Zn2 0.00009 -0.00024 0.00035
Zn3 0.00005 0.00024 -0.00004
Zn4 0.00003 0.00014 -0.00009
Zn5 -0.00023 -0.00035 -0.00019
Zn6 -0.00010 -0.00047 0.00006
Zn7 0.04631 0.00158 -0.01197
Zn8 0.00001 -0.00059 -0.00002
Zn9 0.00110 0.00207 0.00231
Zn10 0.00821 0.00338 -0.00662
Zn11 -0.00042 -0.00041 -0.00145
Zn12 0.01455 -0.01648 0.01802
Te1 0.00128 0.00097 0.00000
Te2 0.00125 0.00064 -0.00193
Te3 0.00230 -0.00177 0.00195
Te4 -0.11029 0.01041 -0.00198
Te5 0.00444 -0.00155 0.00044
Te6 0.00040 -0.00010 0.00081
Te7 0.00018 0.00016 0.00018
Te8 0.00026 0.00011 0.00002
Te9 0.00862 -0.00399 0.00399
Te10 0.01612 0.00083 -0.00123
Te11 -0.00008 -0.00069 -0.00008
Te12 0.00125 0.00027 -0.00042
Te13 0.00002 0.00075 -0.00045
Te14 -0.00087 0.00005 0.00069
Te15 0.00258 0.00635 -0.00276
Te16 0.00237 -0.00177 0.00006
Ce1 0.00062 0.00015 0.00001
Ce2 -0.00137 -0.00065 -0.00008
Ce3 -0.00103 -0.00018 -0.00011
Ce4 -0.00014 0.00102 0.00004
Ce5 0.00010 0.00164 0.00024
Ce6 -0.00028 -0.00004 -0.00074
Ce7 0.00034 -0.00018 -0.00079
Ce8 -0.00014 0.00053 0.00228

Te4 moved by -0.01500 0.00000 0.00000; energy -223980.455979
F1 -0.00004 -0.00073 0.00021
F2 -0.00022 0.00010 -0.00005
F3 -0.00025 -0.00020 -0.00046
F4 -0.00101 0.00011 0.00025
F5 0.00004 0.00028 -0.00074
F6 0.00119 0.00010 -0.00101
F7 -0.00070 -0.00070 0.00037
F8 0.00095 -0.00007 0.00001
F9 0.00044 -0.00050 -0.00043
F10 -0.00026 -0.00078 -0.00023
F11 0.00019 -0.00011 -0.00017
F12 0.00028 0.00047 -0.00022
F13 0.00001 -0.00027 0.00035
F14 0.00052 0.00055 -0.00013
F15 0.00056 -0.00008 0.00030
F16 -0.00032 -0.00014 0.00000
F17 0.00031 -0.00064 -0.00029
F18 -0.00022 0.00048 0.00021
F19 -0.00001 -0.00004 -0.00024
F20 0.00081 0.00005 0.00011
F21 0.00025 0.00024 0.00062
F22 -0.00009 0.00077 0.00040
F23 -0.00023 0.00002 -0.00027
F24 -0.00002 0.00020 0.00026
Zn1 -0.00034 0.00007 -0.00010
Zn2 -0.00031 -0.00041 -0.00063
Zn3 -0.00036 0.00031 -0.00003
Zn4 -0.00032 -0.00019 -0.00025
Zn5 0.00009 -0.00009 -0.00038
Zn6 -0.00119 0.00020 -0.00041
Zn7 -0.04987 -0.00193 0.01305
Zn8 0.00007 0.00038 0.00097
Zn9 -0.00165 -0.00222 -0.00218
Zn10 -0.00767 -0.00357 0.00678
Zn11 0.00065 0.00103 0.00105
Zn12 -0.01478 0.01578 -0.01791
Te1 -0.00096 0.00016 -0.00029
Te2 -0.00105 -0.00072 0.00240
Te3 -0.00180 0.00177 -0.00098
Te4 0.11424 -0.01034 0.00196
Te5 -0.00443 0.00179 0.00087
Te6 -0.00074 0.00070 -0.00077
Te7 0.00016 0.00040 0.00047
Te8 -0.00010 -0.00007 0.00006
Te9 -0.00946 0.00262 -0.00456
Te10 -0.01546 -0.00192 0.00031
Te11 -0.00066 -0.00091 0.00012
Te12 -0.00034 0.00018 -0.00109
Te13 0.00003 0.00040 -0.00023
Te14 0.00012 0.00017 -0.00018
Te15 -0.00142 -0.00525 0.00252
Te16 -0.00244 0.00208 0.00041
Ce1 0.00028 0.00022 -0.00027
Ce2 -0.00089 -0.00076 -0.00017
Ce3 -0.00062 0.00038 0.00009
Ce4 -0.00044 0.00015 0.00002
Ce5 -0.00025 0.00016 0.00029
Ce6 0.00007 0.00012 -0.00035
Ce7 0.00056 -0.00029 -0.00086
Ce8 -0.00093 0.00048 0.00143

Te4 moved by 0.00000 0.01500 -0.00007; energy -223980.456020
F1 -0.00062 0.00067 0.00073
F2 -0.00020 -0.00017 0.00043
F3 0.00059 0.00022 0.00029
F4 -0.00121 0.00034 0.00019
F5 0.00024 0.00051 -0.00083
F6 0.00105 0.00020 -0.00060
F7 -0.00083 -0.00005 0.00012
F8 0.00113 -0.00030 0.00011
F9 0.00066 -0.00006 -0.00017
F10 -0.00031 -0.00068 -0.00022
F11 -0.00022 0.00094 -0.00047
F12 0.00009 0.00082 0.00011
F13 -0.00027 -0.00011 0.00113
F14 -0.00026 0.00112 0.00062
F15 0.00029 0.00006 0.00037
F16 -0.00034 0.00242 0.00383
F17 0.00080 0.01099 -0.00215
F18 0.00020 0.00081 0.00006
F19 0.00013 0.00089 -0.00002
F20 0.00121 0.00091 0.00037
F21 0.00043 0.00089 0.00031
F22 -0.00013 0.00179 0.00107
F23 0.00004 0.00002 0.00026
F24 0.00009 0.00116 -0.00009
Zn1 -0.00048 -0.00032 0.00035
Zn2 0.00085 0.00020 -0.00066
Zn3 -0.00012 0.00071 0.00083
Zn4 -0.00013 0.00250 -0.00009
Zn5 -0.00008 -0.00028 0.00045
Zn6 -0.00004 -0.00168 0.00067
Zn7 -0.00232 0.00338 -0.00302
Zn8 0.00018 0.00058 0.00167
Zn9 0.00070 0.04532 0.01931
Zn10 0.00486 0.00588 -0.00995
Zn11 -0.00074 0.00091 0.00192
Zn12 -0.01618 0.02220 -0.02454
Te1 0.00113 0.00088 -0.00124
Te2 -0.00115 0.00120 -0.00405
Te3 -0.00134 -0.00038 -0.00134
Te4 0.00984 -0.10851 0.02483
Te5 0.00051 0.00182 0.00043
Te6 0.00002 0.00051 -0.00053
Te7 0.00023 -0.00011 -0.00025
Te8 0.00001 -0.00068 -0.00016
Te9 0.00124 0.00043 -0.00369
Te10 0.00202 -0.00210 -0.00156
Te11 -0.00032 -0.00057 -0.00082
Te12 0.00017 0.00042 -0.00109
Te13 -0.00015 0.00041 -0.00064
Te14 -0.00082 0.00380 0.00487
Te15 0.00429 0.00951 -0.00170
Te16 -0.00247 0.00460 0.00044
Ce1 0.00055 0.00024 -0.00069
Ce2 -0.00125 -0.00052 -0.00173
Ce3 -0.00082 -0.00395 -0.00275
Ce4 -0.00027 -0.00104 0.00005
Ce5 -0.00009 -0.00272 -0.00046
Ce6 -0.00016 -0.00394 0.00071
Ce7 0.00032 -0.00224 -0.00133
Ce8 -0.00058 0.00015 0.00032

Te4 moved by 0.00000 -0.01500 0.00007; energy -223980.456038
F1 0.00007 -0.00168 -0.00001
F2 -0.00010 0.00037 -0.00070
F3 -0.00085 -0.00134 -0.00132
F4 -0.00080 -0.00022 0.00028
F5 -0.00021 0.00001 -0.00067
F6 0.00131 0.00049 -0.00119
F7 -0.00060 -0.00154 0.00067
F8 0.00085 -0.00002 -0.00054
F9 0.00042 -0.00091 -0.00093
F10 -0.00024 -0.00079 -0.00040
F11 0.00038 -0.00106 0.00023
F12 0.00033 0.00013 -0.00073
F13 0.00033 -0.00042 -0.00047
F14 0.00100 -0.00009 -0.00094
F15 0.00071 -0.00039 -0.00011
F16 0.00000 -0.00239 -0.00411
F17 -0.00027 -0.01118 0.00249
F18 -0.00018 -0.00106 0.00074
F19 0.00003 -0.00096 -0.00068
F20 0.00057 -0.00107 -0.00010
F21 0.00015 -0.00064 0.00098
F22 0.00031 -0.00138 -0.00031
F23 -0.00051 -0.00006 -0.00098
F24 -0.00008 -0.00052 0.00074
Zn1 -0.00047 0.00043 -0.00030
Zn2 -0.00109 -0.00083 0.00041
Zn3 -0.00019 -0.00016 -0.00089
Zn4 -0.00016 -0.00258 -0.00025
Zn5 -0.00008 -0.00017 -0.00104
Zn6 -0.00126 0.00141 -0.00104
Zn7 0.00278 -0.00360 0.00316
Zn8 -0.00011 -0.00078 -0.00074
Zn9 -0.00107 -0.04211 -0.01771
Zn10 -0.00446 -0.00647 0.01037
Zn11 0.00099 -0.00029 -0.00232
Zn12 0.01684 -0.02307 0.02554
Te1 -0.00082 0.00029 0.00094
Te2 0.00134 -0.00130 0.00462
Te3 0.00181 0.00037 0.00234
Te4 -0.01095 0.10564 -0.02681
Te5 -0.00040 -0.00169 0.00086
Te6 -0.00035 0.00009 0.00057
Te7 0.00007 0.00069 0.00089
Te8 0.00015 0.00071 0.00023
Te9 -0.00211 -0.00175 0.00309
Te10 -0.00132 0.00104 0.00089
Te11 -0.00042 -0.00103 0.00086
Te12 0.00076 0.00002 -0.00038
Te13 0.00020 0.00072 -0.00002
Te14 0.00006 -0.00354 -0.00436
Te15 -0.00302 -0.00815 0.00145
Te16 0.00235 -0.00418 0.00002
Ce1 0.00037 0.00030 0.00046
Ce2 -0.00119 -0.00083 0.00200
Ce3 -0.00079 0.00401 0.00302
Ce4 -0.00030 0.00228 0.00006
Ce5 0.00002 0.00459 0.00115
Ce6 0.00005 0.00402 -0.00198
Ce7 0.00058 0.00172 -0.00021
Ce8 -0.00052 0.00095 0.00322

Te4 moved by 0.00000 -0.00591 0.01379; energy -223980.456048
F1 -0.00004 -0.00134 -0.00024
F2 -0.00009 0.00038 0.00057
F3 -0.00030 -0.00067 -0.00115
F4 -0.00117 0.00007 0.00042
F5 0.00017 0.00027 -0.00048
F6 0.00129 0.00072 -0.00049
F7 -0.00048 -0.00090 0.00026
F8 0.00079 0.00003 0.00008
F9 0.00039 -0.00079 -0.00048
F10 -0.00028 -0.00080 0.00006
F11 0.00030 -0.00089 -0.00002
F12 0.00037 0.00025 -0.00032
F13 -0.00017 -0.00022 0.00089
F14 0.00047 0.00047 -0.00077
F15 0.00041 -0.00009 0.00009
F16 -0.00017 0.00006 -0.00004
F17 0.00011 -0.00519 0.00002
F18 -0.00010 -0.00081 0.00046
F19 -0.00001 -0.00067 -0.00077
F20 0.00077 -0.00062 -0.00032
F21 0.00004 0.00005 0.00048
F22 0.00021 -0.00087 -0.00051
F23 -0.00004 0.00005 0.00014
F24 0.00002 -0.00010 0.00049
Zn1 -0.00034 0.00050 -0.00079
Zn2 0.00062 -0.00041 0.00049
Zn3 -0.00034 0.00057 -0.00065
Zn4 -0.00053 -0.00135 -0.00139
Zn5 -0.00015 0.00069 -0.00156
Zn6 -0.00195 0.00178 -0.00197
Zn7 -0.00525 -0.00453 0.00660
Zn8 -0.00007 -0.00006 -0.00003
Zn9 0.00071 -0.00098 0.00223
Zn10 -0.00692 -0.00820 0.01327
Zn11 0.00143 0.00035 -0.00160
Zn12 0.02395 -0.03401 0.04106
Te1 -0.00184 -0.00019 -0.00009
Te2 0.00127 -0.00454 0.00879
Te3 0.00295 0.00023 0.00321
Te4 -0.00700 0.06620 -0.08609
Te5 -0.00220 0.00033 0.00054
Te6 -0.00035 0.00041 -0.00021
Te7 0.00014 0.00038 0.00100
Te8 -0.00001 0.00031 0.00034
Te9 -0.00436 -0.00294 0.00163
Te10 0.00128 -0.00067 0.00551
Te11 -0.00061 -0.00128 0.00121
Te12 0.00098 -0.00095 0.00129
Te13 0.00020 0.00035 0.00007
Te14 -0.00070 0.00362 0.00400
Te15 -0.00350 -0.00789 0.00171
Te16 0.00189 -0.00293 0.00029
Ce1 0.00052 -0.00016 -0.00112
Ce2 -0.00125 -0.00083 -0.00022
Ce3 -0.00086 0.00161 0.00130
Ce4 -0.00028 0.00117 0.00033
Ce5 0.00011 0.00362 0.00212
Ce6 -0.00003 0.00219 0.00007
Ce7 0.00038 -0.00099 -0.00179
Ce8 -0.00046 0.00020 0.00209

Te4 moved by 0.00000 0.00591 -0.01379; energy -223980.456047
F1 -0.00048 0.00032 0.00093
F2 -0.00024 -0.00029 -0.00069
F3 0.00005 -0.00042 0.00012
F4 -0.00084 0.00011 0.00000
F5 -0.00015 0.00028 -0.00102
F6 0.00102 0.00000 -0.00119
F7 -0.00093 -0.00069 0.00052
F8 0.00113 -0.00039 -0.00046
F9 0.00066 -0.00026 -0.00051
F10 -0.00024 -0.00065 -0.00073
F11 -0.00014 0.00080 -0.00029
F12 0.00005 0.00069 -0.00023
F13 0.00021 -0.00030 -0.00014
F14 0.00029 0.00056 0.00048
F15 0.00057 -0.00019 0.00018
F16 -0.00023 -0.00002 -0.00002
F17 0.00045 0.00523 0.00031
F18 0.00019 0.00058 0.00030
F19 0.00017 0.00064 0.00009
F20 0.00103 0.00046 0.00061
F21 0.00054 0.00020 0.00081
F22 -0.00005 0.00130 0.00124
F23 -0.00043 -0.00008 -0.00070
F24 -0.00001 0.00070 0.00011
Zn1 -0.00062 -0.00041 0.00085
Zn2 -0.00084 -0.00025 -0.00076
Zn3 0.00002 -0.00002 0.00058
Zn4 0.00023 0.00129 0.00105
Zn5 -0.00001 -0.00114 0.00097
Zn6 0.00064 -0.00202 0.00163
Zn7 0.00543 0.00435 -0.00654
Zn8 0.00014 -0.00014 0.00096
Zn9 -0.00116 0.00086 -0.00211
Zn10 0.00796 0.00826 -0.01337
Zn11 -0.00120 0.00026 0.00123
Zn12 -0.02249 0.03163 -0.03946
Te1 0.00220 0.00138 -0.00026
Te2 -0.00109 0.00435 -0.00810
Te3 -0.00253 -0.00023 -0.00228
Te4 0.00482 -0.06486 0.08557
Te5 0.00232 -0.00022 0.00074
Te6 0.00002 0.00017 0.00026
Te7 0.00020 0.00018 -0.00035
Te8 0.00017 -0.00028 -0.00027
Te9 0.00345 0.00160 -0.00224
Te10 -0.00060 -0.00038 -0.00620
Te11 -0.00013 -0.00031 -0.00120
Te12 -0.00005 0.00139 -0.00280
Te13 -0.00014 0.00079 -0.00074
Te14 -0.00005 -0.00336 -0.00346
Te15 0.00476 0.00916 -0.00196
Te16 -0.00195 0.00322 0.00017
Ce1 0.00038 0.00049 0.00087
Ce2 -0.00100 -0.00029 -0.00017
Ce3 -0.00075 -0.00150 -0.00132
Ce4 -0.00026 -0.00010 -0.00004
Ce5 -0.00020 -0.00182 -0.00148
Ce6 -0.00016 -0.00202 -0.00115
Ce7 0.00051 0.00053 0.00006
Ce8 -0.00066 0.00087 0.00159

Te5 moved by 0.01500 0.00000 0.00000; energy -223980.456062
F1 -0.00017 -0.00055 0.00012
F2 -0.00019 0.00010 0.00026
F3 -0.00019 -0.00084 -0.00058
F4 -0.00127 0.00013 0.00015
F5 0.00030 0.00037 -0.00078
F6 0.00129 0.00036 -0.00062
F7 -0.00041 -0.00008 0.00018
F8 0.00086 -0.00011 0.00003
F9 0.00056 -0.00108 -0.00026
F10 -0.00027 -0.00079 -0.00016
F11 0.00039 0.00000 -0.00034
F12 0.00021 0.00038 -0.00013
F13 -0.00010 -0.00014 0.00081
F14 0.00047 0.00036 -0.00021
F15 0.00032 -0.00046 -0.00051
F16 -0.00021 -0.00027 -0.00001
F17 0.00016 -0.00050 -0.00008
F18 -0.00022 -0.00006 0.00016
F19 0.00030 -0.00043 -0.00013
F20 0.00054 -0.00064 -0.00014
F21 -0.00017 0.00040 0.00022
F22 0.00044 -0.00052 -0.00002
F23 -0.00001 0.00010 0.00027
F24 0.00002 0.00045 0.00021
Zn1 -0.00014 0.00007 -0.00006
Zn2 0.01521 0.00105 0.02351
Zn3 -0.00005 0.00041 -0.00008
Zn4 -0.00065 0.00130 -0.00150
Zn5 -0.00016 -0.00034 -0.00038
Zn6 -0.00080 -0.00002 -0.00047
Zn7 0.01251 -0.01850 -0.00709
Zn8 -0.00004 -0.00119 -0.00207
Zn9 0.00731 0.00063 0.00088
Zn10 -0.00027 -0.00068 0.00174
Zn11 0.00050 0.00031 -0.00005
Zn12 -0.00023 0.00078 -0.00055
Te1 0.00032 0.00071 -0.00002
Te2 0.00010 -0.00033 0.00041
Te3 0.00090 0.00037 0.00089
Te4 0.00464 0.00022 -0.00208
Te5 -0.10305 -0.02366 0.00753
Te6 0.00527 -0.00283 0.00314
Te7 0.00016 0.00025 0.00080
Te8 0.00051 0.00095 -0.00129
Te9 -0.00124 0.00109 -0.00096
Te10 0.00045 -0.00010 0.00105
Te11 -0.00040 -0.00079 0.00002
Te12 0.00063 0.00020 -0.00060
Te13 0.00081 0.00087 -0.00077
Te14 0.00932 0.00117 0.00307
Te15 0.00468 -0.00108 -0.00102
Te16 0.04290 0.04027 -0.02354
Ce1 0.00035 0.00009 -0.00045
Ce2 -0.00102 -0.00052 -0.00077
Ce3 -0.00054 0.00135 0.00036
Ce4 -0.00054 0.00095 0.00116
Ce5 -0.00039 0.00177 0.00049
Ce6 0.00018 -0.00002 0.00021
Ce7 0.00080 -0.00185 -0.00150
Ce8 -0.00069 0.00095 0.00155

Te5 moved by -0.01500 0.00000 0.00000; energy -223980.456067
F1 -0.00032 -0.00047 0.00057
F2 -0.00014 0.00001 -0.00047
F3 -0.00001 -0.00022 -0.00045
F4 -0.00074 0.00002 0.00028
F5 -0.00027 0.00017 -0.00072
F6 0.00103 0.00038 -0.00108
F7 -0.00100 -0.00148 0.00059
F8 0.00105 -0.00022 -0.00044
F9 0.00048 0.00010 -0.00078
F10 -0.00025 -0.00069 -0.00050
F11 -0.00020 -0.00010 0.00006
F12 0.00020 0.00061 -0.00044
F13 0.00014 -0.00039 -0.00008
F14 0.00027 0.00070 -0.00010
F15 0.00068 0.00012 0.00075
F16 -0.00018 0.00034 0.00001
F17 0.00040 0.00061 0.00038
F18 0.00029 -0.00016 0.00064
F19 -0.00014 0.00046 -0.00053
F20 0.00125 0.00050 0.00045
F21 0.00073 -0.00011 0.00104
F22 -0.00026 0.00095 0.00075
F23 -0.00047 -0.00011 -0.00086
F24 -0.00001 0.00020 0.00039
Zn1 -0.00081 0.00004 0.00012
Zn2 -0.01538 -0.00158 -0.02298
Zn3 -0.00028 0.00015 0.00002
Zn4 0.00034 -0.00134 0.00115
Zn5 0.00000 -0.00010 -0.00021
Zn6 -0.00050 -0.00025 0.00011
Zn7 -0.01242 0.01776 0.00700
Zn8 0.00014 0.00100 0.00298
Zn9 -0.00767 -0.00046 -0.00067
Zn10 0.00048 0.00010 -0.00105
Zn11 -0.00026 0.00030 -0.00034
Zn12 0.00013 -0.00101 0.00025
Te1 0.00000 0.00044 -0.00031
Te2 0.00009 0.00023 0.00009
Te3 -0.00042 -0.00039 0.00012
Te4 -0.00423 -0.00066 0.00245
Te5 0.10179 0.02241 -0.00539
Te6 -0.00571 0.00350 -0.00317
Te7 0.00019 0.00032 -0.00015
Te8 -0.00034 -0.00088 0.00127
Te9 0.00041 -0.00233 0.00033
Te10 0.00023 -0.00093 -0.00174
Te11 -0.00034 -0.00081 0.00001
Te12 0.00031 0.00023 -0.00089
Te13 -0.00077 0.00028 0.00009
Te14 -0.00998 -0.00086 -0.00238
Te15 -0.00341 0.00221 0.00074
Te16 -0.04197 -0.03842 0.02285
Ce1 0.00055 0.00032 0.00020
Ce2 -0.00123 -0.00078 0.00046
Ce3 -0.00110 -0.00123 -0.00037
Ce4 -0.00002 0.00019 -0.00099
Ce5 0.00026 -0.00004 0.00010
Ce6 -0.00039 0.00010 -0.00126
Ce7 0.00012 0.00127 -0.00004
Ce8 -0.00039 0.00006 0.00218

Te5 moved by 0.00000 0.01500 -0.00007; energy -223980.456068
F1 0.00003 -0.00024 0.00059
F2 -0.00013 0.00008 -0.00012
F3 -0.00029 -0.00028 -0.00050
F4 -0.00083 0.00029 0.00028
F5 -0.00014 0.00044 -0.00069
F6 0.00123 0.00056 -0.00048
F7 -0.00074 -0.00078 0.00032
F8 0.00092 0.00000 0.00015
F9 0.00032 -0.00001 -0.00060
F10 -0.00032 -0.00082 -0.00034
F11 0.00048 0.00068 -0.00044
F12 0.00043 0.00075 -0.00031
F13 0.00006 -0.00022 0.00023
F14 0.00050 0.00073 -0.00004
F15 0.00055 0.00343 0.00566
F16 -0.00010 0.00041 -0.00003
F17 0.00054 0.00055 0.00021
F18 -0.00026 0.00010 0.00034
F19 -0.00005 0.00048 -0.00024
F20 0.00090 0.00099 0.00031
F21 0.00022 0.00007 0.00069
F22 0.00012 -0.00050 -0.00002
F23 -0.00030 0.00000 -0.00050
F24 0.00002 0.00031 0.00026
Zn1 0.00051 -0.00002 0.00092
Zn2 0.00127 0.00231 0.00422
Zn3 -0.00111 0.00086 0.00199
Zn4 -0.00061 0.00023 0.00028
Zn5 -0.00001 0.00028 -0.00026
Zn6 -0.00074 -0.00033 0.00000
Zn7 -0.01976 0.02978 0.01584
Zn8 0.00081 0.00091 -0.00139
Zn9 -0.00089 0.00199 -0.00045
Zn10 0.00046 0.00047 0.00009
Zn11 0.00017 0.00030 0.00011
Zn12 -0.00010 -0.00023 0.00070
Te1 -0.00020 0.00072 -0.00042
Te2 0.00010 -0.00009 0.00009
Te3 0.00064 0.00013 -0.00022
Te4 -0.00153 0.00153 0.00127
Te5 -0.02438 -0.10187 0.01494
Te6 0.00008 0.00031 -0.00566
Te7 0.00042 0.00024 -0.00079
Te8 0.00018 0.00144 -0.00532
Te9 0.00078 0.00830 -0.00115
Te10 0.00005 0.00243 0.00371
Te11 -0.00041 -0.00094 -0.00001
Te12 0.00048 -0.00015 -0.00092
Te13 -0.00002 0.00076 -0.00153
Te14 0.00072 -0.00130 -0.00022
Te15 -0.00630 0.00216 -0.00080
Te16 0.04812 0.04758 -0.02801
Ce1 0.00052 0.00019 -0.00145
Ce2 -0.00134 -0.00093 0.00013
Ce3 -0.00114 -0.00178 -0.00012
Ce4 -0.00017 -0.00058 0.00088
Ce5 0.00077 -0.00011 -0.00078
Ce6 -0.00062 -0.00080 -0.00123
Ce7 0.00039 -0.00008 -0.00073
Ce8 -0.00038 -0.00071 0.00158

Te5 moved by 0.00000 -0.01500 0.00007; energy -223980.456062
F1 -0.00056 -0.00078 0.00008
F2 -0.00016 -0.00001 0.00002
F3 0.00004 -0.00081 -0.00050
F4 -0.00115 -0.00007 0.00016
F5 0.00015 0.00013 -0.00080
F6 0.00104 0.00010 -0.00127
F7 -0.00067 -0.00084 0.00049
F8 0.00111 -0.00036 -0.00051
F9 0.00074 -0.00101 -0.00041
F10 -0.00022 -0.00057 -0.00032
F11 -0.00034 -0.00078 0.00011
F12 0.00001 0.00015 -0.00026
F13 -0.00010 -0.00030 0.00047
F14 0.00024 0.00031 -0.00023
F15 0.00040 -0.00367 -0.00531
F16 -0.00024 -0.00034 -0.00017
F17 0.00000 -0.00051 0.00010
F18 0.00035 -0.00034 0.00040
F19 0.00021 -0.00052 -0.00045
F20 0.00091 -0.00114 -0.00006
F21 0.00034 0.00012 0.00066
F22 0.00005 0.00094 0.00075
F23 -0.00008 -0.00007 -0.00020
F24 -0.00002 0.00025 0.00034
Zn1 -0.00145 0.00011 -0.00087
Zn2 -0.00154 -0.00309 -0.00473
Zn3 0.00079 -0.00029 -0.00202
Zn4 0.00031 -0.00026 -0.00062
Zn5 -0.00014 -0.00070 -0.00031
Zn6 -0.00056 0.00007 -0.00035
Zn7 0.02116 -0.03175 -0.01684
Zn8 -0.00072 -0.00108 0.00237
Zn9 0.00036 -0.00184 0.00071
Zn10 -0.00024 -0.00104 0.00058
Zn11 0.00008 0.00033 -0.00045
Zn12 -0.00006 -0.00001 -0.00100
Te1 0.00051 0.00044 0.00009
Te2 0.00010 -0.00002 0.00040
Te3 -0.00016 -0.00016 0.00122
Te4 0.00180 -0.00198 -0.00082
Te5 0.02171 0.10274 -0.01085
Te6 -0.00046 0.00031 0.00557
Te7 -0.00012 0.00032 0.00142
Te8 -0.00003 -0.00140 0.00540
Te9 -0.00169 -0.00971 0.00060
Te10 0.00061 -0.00354 -0.00446
Te11 -0.00033 -0.00065 0.00001
Te12 0.00045 0.00059 -0.00057
Te13 0.00006 0.00037 0.00085
Te14 -0.00147 0.00155 0.00072
Te15 0.00747 -0.00101 0.00058
Te16 -0.04640 -0.04608 0.02709
Ce1 0.00036 -0.00011 0.00112
Ce2 -0.00107 0.00009 0.00008
Ce3 -0.00047 0.00171 0.00026
Ce4 -0.00037 0.00161 -0.00062
Ce5 -0.00083 0.00199 0.00143
Ce6 0.00049 0.00114 0.00012
Ce7 0.00048 -0.00027 -0.00120
Ce8 -0.00074 0.00179 0.00198

Te5 moved by 0.00000 -0.00591 0.01379; energy -223980.455949
F1 -0.00058 -0.00062 -0.00056
F2 -0.00008 0.00008 0.00104
F3 0.00003 -0.00049 -0.00107
F4 -0.00098 0.00032 0.00065
F5 0.00000 0.00044 -0.00031
F6 0.00113 0.00054 0.00017
F7 -0.00083 -0.00025 0.00041
F8 0.00094 -0.00022 0.00061
F9 0.00065 -0.00151 -0.00009
F10 -0.00023 -0.00081 0.00047
F11 -0.00025 -0.00040 -0.00005
F12 0.00012 -0.00018 -0.00007
F13 0.00027 -0.00030 0.00156
F14 0.00024 0.00056 -0.00085
F15 0.00025 0.00268 0.00381
F16 -0.00017 -0.00025 -0.00002
F17 0.00009 -0.00025 -0.00038
F18 0.00031 -0.00010 0.00031
F19 0.00021 -0.00025 -0.00138
F20 0.00124 0.00011 -0.00075
F21 0.00050 0.00055 0.00067
F22 0.00011 0.00138 0.00025
F23 -0.00031 -0.00015 0.00080
F24 0.00008 0.00071 0.00068
Zn1 -0.00181 0.00020 -0.00206
Zn2 0.02372 0.00342 0.03474
Zn3 0.00079 -0.00047 -0.00334
Zn4 0.00063 0.00100 -0.00191
Zn5 -0.00017 -0.00069 -0.00094
Zn6 -0.00052 -0.00010 -0.00118
Zn7 0.00070 0.00193 0.00373
Zn8 -0.00319 -0.00331 0.00165
Zn9 -0.00027 -0.00146 0.00256
Zn10 -0.00034 -0.00044 0.00123
Zn11 -0.00007 0.00098 -0.00025
Zn12 0.00041 -0.00003 -0.00045
Te1 0.00006 0.00077 0.00013
Te2 0.00003 -0.00025 0.00056
Te3 0.00023 -0.00071 -0.00007
Te4 0.00061 -0.00108 -0.00036
Te5 0.01355 0.05042 -0.10719
Te6 -0.00073 -0.00339 0.00942
Te7 -0.00028 0.00010 0.00227
Te8 0.00114 -0.00409 0.00963
Te9 -0.00149 -0.00737 -0.00008
Te10 0.00140 0.00427 0.00485
Te11 -0.00047 -0.00085 0.00057
Te12 0.00032 0.00020 -0.00027
Te13 -0.00027 0.00018 0.00202
Te14 0.00181 0.00068 0.00530
Te15 0.00833 0.00174 0.00097
Te16 -0.04520 -0.04333 0.03437
Ce1 0.00072 -0.00021 -0.00321
Ce2 -0.00115 0.00037 -0.00200
Ce3 -0.00065 0.00200 0.00201
Ce4 -0.00026 -0.00106 -0.00050
Ce5 -0.00023 0.00093 0.00297
Ce6 -0.00007 -0.00046 0.00044
Ce7 0.00047 -0.00158 -0.00317
Ce8 -0.00053 0.00012 0.00167

Te5 moved by 0.00000 0.00591 -0.01379; energy -223980.455930
F1 0.00004 -0.00042 0.00127
F2 -0.00023 -0.00006 -0.00109
F3 -0.00026 -0.00060 0.00009
F4 -0.00100 -0.00015 -0.00018
F5 0.00002 0.00007 -0.00116
F6 0.00114 0.00012 -0.00190
F7 -0.00060 -0.00137 0.00041
F8 0.00106 -0.00018 -0.00097
F9 0.00039 0.00048 -0.00088
F10 -0.00031 -0.00063 -0.00111
F11 0.00042 0.00026 -0.00023
F12 0.00035 0.00108 -0.00047
F13 -0.00027 -0.00027 -0.00082
F14 0.00049 0.00046 0.00060
F15 0.00074 -0.00297 -0.00349
F16 -0.00020 0.00029 -0.00011
F17 0.00046 0.00034 0.00068
F18 -0.00025 -0.00015 0.00046
F19 -0.00004 0.00022 0.00071
F20 0.00059 -0.00028 0.00104
F21 0.00010 -0.00034 0.00068
F22 0.00007 -0.00100 0.00053
F23 -0.00013 0.00006 -0.00144
F24 -0.00009 -0.00014 -0.00004
Zn1 0.00090 -0.00011 0.00216
Zn2 -0.02258 -0.00358 -0.03304
Zn3 -0.00111 0.00104 0.00332
Zn4 -0.00096 -0.00105 0.00159
Zn5 0.00001 0.00027 0.00036
Zn6 -0.00077 -0.00016 0.00083
Zn7 -0.00063 -0.00199 -0.00347
Zn8 0.00335 0.00321 -0.00071
Zn9 -0.00026 0.00159 -0.00227
Zn10 0.00053 -0.00016 -0.00060
Zn11 0.00031 -0.00039 -0.00013
Zn12 -0.00052 -0.00021 0.00016
Te1 0.00025 0.00039 -0.00046
Te2 0.00017 0.00016 -0.00007
Te3 0.00024 0.00071 0.00109
Te4 -0.00031 0.00070 0.00082
Te5 -0.01646 -0.05291 0.10766
Te6 0.00025 0.00415 -0.00961
Te7 0.00061 0.00046 -0.00165
Te8 -0.00104 0.00403 -0.00944
Te9 0.00063 0.00603 -0.00056
Te10 -0.00077 -0.00540 -0.00560
Te11 -0.00027 -0.00074 -0.00054
Te12 0.00061 0.00023 -0.00123
Te13 0.00031 0.00096 -0.00272
Te14 -0.00261 -0.00040 -0.00475
Te15 -0.00720 -0.00062 -0.00124
Te16 0.04722 0.04548 -0.03506
Ce1 0.00017 0.00054 0.00293
Ce2 -0.00118 -0.00112 0.00188
Ce3 -0.00098 -0.00202 -0.00189
Ce4 -0.00030 0.00224 0.00064
Ce5 0.00015 0.00105 -0.00234
Ce6 -0.00009 0.00064 -0.00162
Ce7 0.00041 0.00125 0.00120
Ce8 -0.00060 0.00092 0.00178

Te6 moved by 0.01500 0.00000 0.00000; energy -223980.456060
F1 0.00038 -0.00039 0.00197
F2 -0.00013 0.00021 -0.00020
F3 -0.00047 -0.00048 -0.00042
F4 -0.00100 0.00008 0.00020
F5 0.00000 0.00030 -0.00074
F6 0.00123 0.00056 -0.00099
F7 -0.00072 -0.00079 0.00028
F8 0.00097 -0.00007 -0.00028
F9 0.00133 -0.00247 0.00026
F10 -0.00020 -0.00056 -0.00054
F11 0.00006 -0.00007 -0.00012
F12 0.00094 0.00262 -0.00155
F13 0.00013 -0.00040 0.00029
F14 0.00048 0.00075 -0.00005
F15 0.00051 -0.00013 0.00005
F16 -0.00012 0.00044 -0.00037
F17 0.00038 0.00019 0.00050
F18 0.00008 -0.00011 0.00035
F19 0.00000 0.00005 0.00004
F20 0.00112 -0.00141 -0.00114
F21 0.00027 0.00008 0.00050
F22 0.00019 0.00005 0.00038
F23 -0.00026 0.00005 -0.00032
F24 -0.00002 0.00022 0.00013
Zn1 -0.00055 -0.00117 0.00117
Zn2 -0.00003 -0.00073 -0.00115
Zn3 0.00928 -0.00416 -0.01920
Zn4 0.00025 -0.00014 -0.00044
Zn5 0.00005 0.00095 -0.00036
Zn6 -0.00073 -0.00025 -0.00010
Zn7 0.00013 -0.00019 0.00060
Zn8 0.02007 0.02339 0.00134
Zn9 -0.00322 -0.00070 0.00111
Zn10 0.00036 -0.00168 0.00002
Zn11 0.00008 0.00035 -0.00009
Zn12 -0.00003 -0.00037 -0.00007
Te1 -0.00008 0.00092 0.00046
Te2 0.00011 0.00004 0.00026
Te3 0.00173 -0.00082 -0.00058
Te4 0.00071 -0.00001 0.00011
Te5 0.00550 0.00029 0.00027
Te6 -0.10284 0.00964 -0.00220
Te7 0.00067 -0.00034 0.00186
Te8 0.00015 0.00003 -0.00009
Te9 -0.00042 -0.00060 -0.00036
Te10 0.00067 -0.00047 -0.00025
Te11 -0.00052 -0.00093 -0.00008
Te12 0.00057 0.00050 -0.00179
Te13 0.01584 -0.00112 -0.00218
Te14 0.00047 0.00024 0.00103
Te15 0.04189 -0.02530 0.02495
Te16 0.00548 0.00412 -0.00368
Ce1 0.00034 0.00001 0.00008
Ce2 -0.00094 -0.00083 0.00053
Ce3 0.00055 -0.00081 -0.00037
Ce4 -0.00036 0.00073 0.00023
Ce5 -0.00028 0.00094 -0.00024
Ce6 0.00013 0.00040 -0.00041
Ce7 0.00055 -0.00037 -0.00063
Ce8 -0.00078 -0.00023 0.00200

Te6 moved by -0.01500 0.00000 0.00000; energy -223980.456066
F1 -0.00089 -0.00062 -0.00127
F2 -0.00019 -0.00010 0.00008
F3 0.00024 -0.00060 -0.00062
F4 -0.00100 0.00009 0.00025
F5 0.00002 0.00024 -0.00075
F6 0.00108 0.00016 -0.00070
F7 -0.00069 -0.00080 0.00051
F8 0.00096 -0.00029 -0.00011
F9 -0.00027 0.00148 -0.00125
F10 -0.00032 -0.00090 -0.00013
F11 0.00010 -0.00003 -0.00018
F12 -0.00053 -0.00164 0.00099
F13 -0.00007 -0.00012 0.00047
F14 0.00026 0.00029 -0.00025
F15 0.00047 -0.00015 0.00023
F16 -0.00028 -0.00039 0.00036
F17 0.00018 -0.00011 -0.00020
F18 0.00001 -0.00012 0.00043
F19 0.00015 -0.00008 -0.00073
F20 0.00070 0.00127 0.00142
F21 0.00032 0.00018 0.00080
F22 -0.00003 0.00039 0.00036
F23 -0.00022 -0.00008 -0.00024
F24 0.00003 0.00038 0.00047
Zn1 -0.00040 0.00127 -0.00112
Zn2 -0.00020 0.00008 0.00086
Zn3 -0.00963 0.00459 0.01854
Zn4 -0.00054 0.00008 0.00009
Zn5 -0.00019 -0.00139 -0.00022
Zn6 -0.00056 -0.00001 -0.00028
Zn7 0.00000 -0.00002 -0.00044
Zn8 -0.02109 -0.02493 -0.00043
Zn9 0.00272 0.00082 -0.00085
Zn10 -0.00013 0.00112 0.00069
Zn11 0.00015 0.00028 -0.00030
Zn12 -0.00007 0.00013 -0.00023
Te1 0.00040 0.00026 -0.00078
Te2 0.00009 -0.00012 0.00026
Te3 -0.00128 0.00082 0.00161
Te4 -0.00042 -0.00039 0.00036
Te5 -0.00547 -0.00024 0.00110
Te6 0.10241 -0.00626 0.00143
Te7 -0.00031 0.00087 -0.00113
Te8 0.00002 -0.00001 0.00016
Te9 -0.00044 -0.00072 -0.00026
Te10 -0.00001 -0.00060 -0.00046
Te11 -0.00023 -0.00066 0.00011
Te12 0.00035 -0.00004 0.00034
Te13 -0.01570 0.00225 0.00132
Te14 -0.00123 0.00001 -0.00048
Te15 -0.03953 0.02512 -0.02392
Te16 -0.00550 -0.00382 0.00418
Ce1 0.00055 0.00035 -0.00033
Ce2 -0.00132 -0.00032 -0.00092
Ce3 -0.00217 0.00085 0.00036
Ce4 -0.00019 0.00038 -0.00001
Ce5 0.00020 0.00085 0.00091
Ce6 -0.00034 -0.00024 -0.00066
Ce7 0.00034 -0.00011 -0.00111
Ce8 -0.00033 0.00131 0.00166

Te6 moved by 0.00000 0.01500 -0.00007; energy -223980.456227
F1 0.00123 0.00041 0.00344
F2 -0.00034 0.00049 -0.00035
F3 -0.00165 0.00001 -0.00076
F4 -0.00094 0.00024 0.00032
F5 0.00000 0.00034 -0.00074
F6 0.00144 0.00077 -0.00105
F7 -0.00063 -0.00097 0.00074
F8 0.00081 0.00033 -0.00030
F9 -0.00155 0.00115 -0.00319
F10 -0.00021 -0.00069 -0.00058
F11 0.00029 0.00004 0.00041
F12 0.00223 0.00381 -0.00281
F13 -0.00017 0.00006 0.00015
F14 0.00198 0.00131 -0.00025
F15 0.00056 -0.00048 -0.00013
F16 -0.00035 0.00161 -0.00229
F17 0.00058 0.00086 0.00210
F18 -0.00017 -0.00006 0.00093
F19 0.00038 0.00028 -0.00069
F20 -0.00070 0.00063 0.00328
F21 0.00014 -0.00013 0.00081
F22 0.00041 -0.00031 0.00092
F23 -0.00011 0.00016 -0.00054
F24 0.00007 0.00096 0.00141
Zn1 -0.00005 -0.00019 0.00035
Zn2 0.00041 0.00003 0.00152
Zn3 -0.00449 0.00383 0.00918
Zn4 -0.00080 0.00039 0.00067
Zn5 -0.00068 0.00104 -0.00067
Zn6 0.00021 0.00022 -0.00150
Zn7 0.00049 -0.00098 0.00028
Zn8 0.01632 0.02384 0.00244
Zn9 0.00027 0.00177 -0.00145
Zn10 -0.00270 0.00226 -0.00124
Zn11 0.00013 0.00044 -0.00032
Zn12 -0.00022 -0.00103 -0.00045
Te1 0.00065 -0.00104 -0.00147
Te2 0.00004 -0.00023 0.00053
Te3 0.00341 0.00123 -0.00054
Te4 -0.00026 0.00003 0.00044
Te5 -0.00314 0.00004 -0.00349
Te6 0.00798 -0.08095 0.01937
Te7 -0.00003 0.00144 -0.00475
Te8 -0.00017 0.00024 -0.00077
Te9 -0.00047 -0.00050 -0.00019
Te10 0.00028 0.00148 0.00058
Te11 -0.00058 -0.00105 0.00002
Te12 0.00006 0.00323 0.00577
Te13 -0.00131 -0.00102 -0.00116
Te14 -0.00079 0.00007 -0.00055
Te15 -0.02540 0.02854 -0.01892
Te16 0.00840 0.00372 -0.00696
Ce1 0.00029 -0.00026 0.00031
Ce2 -0.00043 -0.00144 0.00122
Ce3 0.00118 0.00408 0.00393
Ce4 -0.00046 0.00094 -0.00082
Ce5 -0.00045 0.00045 -0.00119
Ce6 0.00020 0.00031 -0.00341
Ce7 0.00054 -0.00067 -0.00069
Ce8 -0.00176 -0.00105 0.00309

Te6 moved by 0.00000 -0.01500 0.00007; energy -223980.456216
F1 -0.00170 -0.00143 -0.00269
F2 0.00002 -0.00039 0.00022
F3 0.00142 -0.00108 -0.00026
F4 -0.00105 -0.00008 0.00013
F5 0.00003 0.00020 -0.00074
F6 0.00087 -0.00002 -0.00064
F7 -0.00078 -0.00063 0.00005
F8 0.00111 -0.00068 -0.00011
F9 0.00255 -0.00213 0.00212
F10 -0.00031 -0.00079 -0.00010
F11 -0.00010 -0.00017 -0.00069
F12 -0.00176 -0.00275 0.00218
F13 0.00021 -0.00059 0.00061
F14 -0.00122 -0.00024 -0.00006
F15 0.00043 0.00017 0.00041
F16 -0.00005 -0.00153 0.00224
F17 -0.00002 -0.00073 -0.00175
F18 0.00024 -0.00016 -0.00013
F19 -0.00023 -0.00023 0.00001
F20 0.00248 -0.00078 -0.00292
F21 0.00044 0.00039 0.00048
F22 -0.00024 0.00069 -0.00017
F23 -0.00036 -0.00019 -0.00002
F24 -0.00006 -0.00034 -0.00079
Zn1 -0.00089 0.00031 -0.00029
Zn2 -0.00063 -0.00066 -0.00178
Zn3 0.00409 -0.00308 -0.00903
Zn4 0.00049 -0.00044 -0.00102
Zn5 0.00053 -0.00149 0.00008
Zn6 -0.00150 -0.00049 0.00112
Zn7 -0.00037 0.00075 -0.00013
Zn8 -0.01745 -0.02482 -0.00149
Zn9 -0.00070 -0.00167 0.00174
Zn10 0.00296 -0.00289 0.00195
Zn11 0.00011 0.00017 -0.00008
Zn12 0.00011 0.00076 0.00015
Te1 -0.00035 0.00221 0.00115
Te2 0.00016 0.00014 -0.00002
Te3 -0.00303 -0.00135 0.00154
Te4 0.00055 -0.00040 0.00001
Te5 0.00322 0.00005 0.00479
Te6 -0.00795 0.08192 -0.02057
Te7 0.00037 -0.00088 0.00537
Te8 0.00033 -0.00021 0.00083
Te9 -0.00038 -0.00080 -0.00042
Te10 0.00040 -0.00257 -0.00131
Te11 -0.00016 -0.00054 0.00001
Te12 0.00086 -0.00280 -0.00727
Te13 0.00145 0.00211 0.00057
Te14 0.00003 0.00019 0.00108
Te15 0.02738 -0.02775 0.01944
Te16 -0.00845 -0.00329 0.00740
Ce1 0.00061 0.00060 -0.00058
Ce2 -0.00178 0.00028 -0.00163
Ce3 -0.00276 -0.00346 -0.00372
Ce4 -0.00009 0.00026 0.00096
Ce5 0.00033 0.00132 0.00178
Ce6 -0.00042 -0.00019 0.00231
Ce7 0.00035 0.00018 -0.00099
Ce8 0.00064 0.00203 0.00066

Te6 moved by 0.00000 -0.00591 0.01379; energy -223980.455933
F1 0.00023 -0.00057 0.00040
F2 -0.00014 0.00032 0.00026
F3 0.00012 -0.00072 -0.00082
F4 -0.00095 0.00026 0.00043
F5 -0.00004 0.00044 -0.00052
F6 0.00102 0.00030 -0.00075
F7 -0.00082 -0.00042 0.00041
F8 0.00109 -0.00025 -0.00008
F9 0.00187 -0.00331 0.00112
F10 -0.00020 -0.00097 0.00001
F11 -0.00008 -0.00018 -0.00002
F12 -0.00067 -0.00113 0.00051
F13 0.00020 -0.00043 0.00078
F14 0.00009 0.00034 -0.00043
F15 0.00032 0.00063 0.00096
F16 -0.00015 -0.00018 -0.00002
F17 0.00019 -0.00040 -0.00037
F18 0.00013 -0.00017 0.00054
F19 0.00021 -0.00069 -0.00078
F20 0.00020 0.00183 0.00140
F21 0.00042 0.00046 0.00077
F22 -0.00003 0.00079 0.00035
F23 -0.00035 -0.00006 0.00010
F24 0.00009 0.00098 0.00111
Zn1 -0.00114 0.00117 -0.00143
Zn2 -0.00101 -0.00118 -0.00359
Zn3 -0.01746 0.00760 0.03369
Zn4 0.00079 0.00013 -0.00160
Zn5 -0.00006 -0.00144 -0.00054
Zn6 -0.00004 0.00043 -0.00170
Zn7 -0.00036 0.00248 0.00202
Zn8 -0.01012 -0.01158 0.00189
Zn9 0.00081 -0.00136 0.00220
Zn10 0.00036 -0.00306 0.00100
Zn11 -0.00005 0.00100 -0.00065
Zn12 0.00043 0.00031 -0.00053
Te1 0.00074 0.00024 0.00071
Te2 -0.00001 -0.00036 0.00046
Te3 -0.00081 -0.00028 0.00116
Te4 0.00103 -0.00081 -0.00032
Te5 0.00415 -0.00515 0.00969
Te6 -0.00642 0.05129 -0.10849
Te7 -0.00043 -0.00217 0.00943
Te8 0.00047 -0.00071 0.00196
Te9 -0.00045 -0.00172 -0.00059
Te10 0.00026 -0.00047 -0.00161
Te11 -0.00050 -0.00096 0.00058
Te12 -0.00066 0.00281 0.00351
Te13 0.00126 0.00008 0.00539
Te14 0.00039 -0.00035 0.00233
Te15 0.03820 -0.03129 0.03634
Te16 -0.01014 -0.00221 0.00305
Ce1 0.00044 -0.00001 -0.00127
Ce2 -0.00124 -0.00057 -0.00022
Ce3 -0.00109 0.00096 0.00087
Ce4 -0.00023 -0.00050 -0.00063
Ce5 0.00053 0.00114 0.00192
Ce6 -0.00052 -0.00021 -0.00033
Ce7 0.00048 -0.00145 -0.00182
Ce8 -0.00043 0.00137 0.00176

Te6 moved by 0.00000 0.00591 -0.01379; energy -223980.455936
F1 -0.00074 -0.00044 0.00030
F2 -0.00020 -0.00021 -0.00047
F3 -0.00031 -0.00036 -0.00023
F4 -0.00106 -0.00013 0.00002
F5 0.00007 0.00009 -0.00096
F6 0.00128 0.00044 -0.00099
F7 -0.00058 -0.00116 0.00035
F8 0.00084 -0.00010 -0.00035
F9 -0.00086 0.00240 -0.00218
F10 -0.00031 -0.00054 -0.00067
F11 0.00028 0.00005 -0.00026
F12 0.00110 0.00216 -0.00111
F13 -0.00014 -0.00012 -0.00005
F14 0.00062 0.00073 0.00010
F15 0.00067 -0.00095 -0.00066
F16 -0.00022 0.00023 0.00000
F17 0.00036 0.00050 0.00066
F18 -0.00007 -0.00006 0.00025
F19 -0.00005 0.00073 0.00007
F20 0.00159 -0.00197 -0.00113
F21 0.00016 -0.00016 0.00049
F22 0.00021 -0.00035 0.00039
F23 -0.00016 0.00004 -0.00071
F24 -0.00007 -0.00032 -0.00052
Zn1 0.00013 -0.00104 0.00146
Zn2 0.00077 0.00055 0.00326
Zn3 0.01832 -0.00763 -0.03572
Zn4 -0.00106 -0.00018 0.00118
Zn5 -0.00010 0.00099 -0.00005
Zn6 -0.00126 -0.00071 0.00131
Zn7 0.00049 -0.00266 -0.00183
Zn8 0.01013 0.01131 -0.00111
Zn9 -0.00118 0.00142 -0.00190
Zn10 -0.00013 0.00248 -0.00029
Zn11 0.00028 -0.00039 0.00025
Zn12 -0.00052 -0.00054 0.00022
Te1 -0.00042 0.00093 -0.00103
Te2 0.00020 0.00027 0.00006
Te3 0.00127 0.00028 -0.00014
Te4 -0.00073 0.00038 0.00077
Te5 -0.00414 0.00509 -0.00819
Te6 0.00317 -0.04860 0.10943
Te7 0.00072 0.00283 -0.00890
Te8 -0.00031 0.00073 -0.00186
Te9 -0.00041 0.00039 -0.00004
Te10 0.00040 -0.00060 0.00088
Te11 -0.00025 -0.00063 -0.00053
Te12 0.00159 -0.00238 -0.00502
Te13 -0.00125 0.00104 -0.00604
Te14 -0.00114 0.00061 -0.00176
Te15 -0.03508 0.03095 -0.03531
Te16 0.01002 0.00260 -0.00268
Ce1 0.00047 0.00048 0.00099
Ce2 -0.00102 -0.00063 -0.00006
Ce3 -0.00054 -0.00082 -0.00089
Ce4 -0.00034 0.00172 0.00069
Ce5 -0.00062 0.00061 -0.00116
Ce6 0.00031 0.00026 -0.00071
Ce7 0.00044 0.00083 0.00036
Ce8 -0.00064 -0.00041 0.00204

Te7 moved by 0.01500 0.00000 0.00000; energy -223980.455976
F1 -0.00030 -0.00051 0.00032
F2 0.00002 0.00013 -0.00031
F3 -0.00016 -0.00062 -0.00070
F4 -0.00103 -0.00013 0.00030
F5 0.00014 0.00034 -0.00079
F6 0.00121 0.00030 -0.00081
F7 -0.00073 -0.00079 0.00035
F8 0.00049 -0.00049 -0.00028
F9 0.00110 -0.00193 -0.00322
F10 0.00484 -0.00359 -0.00157
F11 0.00007 -0.00004 -0.00020
F12 0.00063 0.00142 0.00195
F13 0.00154 -0.00533 0.00239
F14 0.00046 0.00048 -0.00015
F15 0.00058 -0.00010 0.00014
F16 -0.00005 -0.00001 0.00019
F17 0.00026 -0.00006 0.00007
F18 0.00004 -0.00014 0.00032
F19 0.00016 -0.00008 -0.00045
F20 0.00088 -0.00017 0.00003
F21 0.00028 0.00004 0.00058
F22 0.00007 0.00026 0.00031
F23 0.00101 0.00444 -0.00229
F24 -0.00001 0.00026 0.00024
Zn1 0.05982 0.01043 -0.00395
Zn2 0.00015 -0.00152 0.00050
Zn3 0.01196 -0.01836 0.01167
Zn4 0.00479 -0.00275 -0.01530
Zn5 0.00021 -0.00068 -0.00034
Zn6 -0.00066 0.00005 -0.00010
Zn7 0.00007 -0.00023 -0.00001
Zn8 -0.00050 0.00037 -0.00066
Zn9 -0.00042 -0.00017 0.00002
Zn10 0.00012 -0.00048 0.00019
Zn11 0.00047 0.00092 -0.00011
Zn12 -0.00010 -0.00013 -0.00004
Te1 0.00036 0.00053 0.00022
Te2 0.00072 0.00017 -0.00004
Te3 0.00070 -0.00056 0.00038
Te4 0.00015 -0.00012 0.00024
Te5 0.00004 0.00034 0.00026
Te6 0.00034 0.00012 -0.00072
Te7 -0.11360 0.01695 0.00830
Te8 0.01572 0.00063 -0.00269
Te9 -0.00045 -0.00054 -0.00023
Te10 0.00033 -0.00049 -0.00031
Te11 -0.00033 -0.00080 -0.00003
Te12 -0.00038 -0.00099 -0.00013
Te13 0.00909 -0.00113 0.00326
Te14 0.00058 -0.00046 0.00085
Te15 0.00110 0.00076 -0.00035
Te16 0.00002 0.00002 0.00049
Ce1 -0.00045 0.00104 -0.00053
Ce2 -0.00012 0.00063 0.00018
Ce3 -0.00027 0.00019 0.00014
Ce4 -0.00033 0.00060 0.00026
Ce5 -0.00004 0.00095 0.00060
Ce6 -0.00003 0.00018 -0.00047
Ce7 0.00094 -0.00019 -0.00052
Ce8 -0.00150 0.00108 0.00256

Te7 moved by -0.01500 0.00000 0.00000; energy -223980.455947
F1 -0.00027 -0.00050 0.00038
F2 -0.00034 0.00001 0.00009
F3 -0.00012 -0.00050 -0.00035
F4 -0.00099 0.00028 0.00016
F5 -0.00011 0.00021 -0.00069
F6 0.00111 0.00038 -0.00097
F7 -0.00068 -0.00078 0.00042
F8 0.00151 0.00014 -0.00011
F9 0.00000 0.00098 0.00223
F10 -0.00550 0.00223 0.00098
F11 0.00008 -0.00008 -0.00007
F12 -0.00023 -0.00047 -0.00253
F13 -0.00145 0.00493 -0.00175
F14 0.00028 0.00054 -0.00015
F15 0.00042 -0.00021 0.00014
F16 -0.00031 0.00012 -0.00038
F17 0.00028 0.00010 0.00021
F18 0.00000 -0.00013 0.00044
F19 0.00000 -0.00004 -0.00029
F20 0.00092 -0.00001 0.00020
F21 0.00027 0.00021 0.00072
F22 0.00011 0.00018 0.00049
F23 -0.00151 -0.00440 0.00152
F24 0.00001 0.00040 0.00037
Zn1 -0.06520 -0.01102 0.00439
Zn2 -0.00036 0.00088 -0.00076
Zn3 -0.01239 0.01840 -0.01140
Zn4 -0.00526 0.00264 0.01469
Zn5 -0.00036 0.00025 -0.00024
Zn6 -0.00063 -0.00033 -0.00028
Zn7 0.00007 0.00001 0.00017
Zn8 0.00057 -0.00055 0.00159
Zn9 -0.00004 0.00031 0.00023
Zn10 0.00009 -0.00010 0.00048
Zn11 -0.00023 -0.00029 -0.00028
Zn12 0.00000 -0.00010 -0.00025
Te1 -0.00004 0.00064 -0.00054
Te2 -0.00054 -0.00026 0.00057
Te3 -0.00022 0.00055 0.00064
Te4 0.00014 -0.00029 0.00021
Te5 0.00006 -0.00022 0.00102
Te6 -0.00066 0.00051 0.00070
Te7 0.11874 -0.01520 -0.00804
Te8 -0.01552 -0.00060 0.00260
Te9 -0.00039 -0.00077 -0.00041
Te10 0.00033 -0.00058 -0.00040
Te11 -0.00042 -0.00080 0.00006
Te12 0.00130 0.00148 -0.00136
Te13 -0.00900 0.00218 -0.00382
Te14 -0.00132 0.00072 -0.00028
Te15 0.00010 0.00039 0.00009
Te16 -0.00006 0.00025 -0.00002
Ce1 0.00135 -0.00056 0.00032
Ce2 -0.00234 -0.00202 -0.00007
Ce3 -0.00132 -0.00024 0.00009
Ce4 -0.00024 0.00058 -0.00022
Ce5 0.00004 0.00102 0.00020
Ce6 -0.00007 -0.00004 -0.00074
Ce7 -0.00004 -0.00049 -0.00095
Ce8 0.00038 0.00005 0.00097

Te7 moved by 0.00000 0.01500 -0.00007; energy -223980.456001
F1 -0.00022 -0.00065 0.00076
F2 -0.00013 0.00310 -0.00320
F3 -0.00029 -0.00040 0.00020
F4 -0.00116 0.00086 -0.00024
F5 0.00011 0.00102 -0.00111
F6 0.00293 0.00129 -0.00080
F7 -0.00057 -0.00036 0.00009
F8 -0.00089 0.00044 -0.00011
F9 -0.00061 -0.00078 0.00252
F10 -0.00380 0.00123 0.00072
F11 -0.00005 0.00027 0.00005
F12 0.00147 0.00022 0.00226
F13 -0.00385 0.00794 -0.00424
F14 0.00054 0.00072 0.00057
F15 0.00047 -0.00009 -0.00040
F16 -0.00018 -0.00015 0.00463
F17 0.00032 0.00101 0.00168
F18 0.00022 0.00028 0.00057
F19 0.00007 -0.00045 0.00027
F20 0.00087 -0.00020 0.00057
F21 0.00017 0.00062 0.00032
F22 0.00009 0.00023 0.00039
F23 0.00314 0.00485 -0.00349
F24 0.00009 0.00131 0.00046
Zn1 0.01086 0.00671 0.00002
Zn2 0.00046 -0.00022 0.00017
Zn3 -0.02238 0.04112 -0.02834
Zn4 -0.00276 0.00326 0.00731
Zn5 0.00026 0.00006 -0.00019
Zn6 -0.00018 -0.00077 -0.00070
Zn7 0.00010 0.00035 0.00051
Zn8 0.00037 0.00018 0.00115
Zn9 -0.00036 0.00088 0.00179
Zn10 0.00023 0.00000 0.00118
Zn11 -0.00075 0.00122 -0.00005
Zn12 0.00085 0.00040 -0.00136
Te1 0.00041 0.00328 0.00028
Te2 -0.00050 0.00328 0.00619
Te3 -0.00049 -0.00036 0.00114
Te4 0.00003 -0.00060 0.00016
Te5 0.00001 0.00003 0.00043
Te6 -0.00078 0.00148 -0.00225
Te7 0.01544 -0.11123 0.01663
Te8 -0.00067 -0.00191 -0.00063
Te9 -0.00054 -0.00099 -0.00049
Te10 0.00027 -0.00039 -0.00144
Te11 -0.00040 -0.00092 0.00017
Te12 -0.00123 0.00913 -0.00415
Te13 0.00333 0.00167 -0.00234
Te14 -0.00045 0.00118 -0.00499
Te15 0.00087 0.00008 -0.00057
Te16 -0.00030 0.00006 -0.00053
Ce1 0.00067 -0.00134 0.00197
Ce2 0.00012 0.02394 0.01097
Ce3 -0.00083 0.00117 -0.00349
Ce4 -0.00026 -0.00062 0.00049
Ce5 -0.00004 0.00073 -0.00083
Ce6 -0.00009 -0.00148 -0.00100
Ce7 0.00038 -0.00190 0.00133
Ce8 -0.00042 0.00023 -0.00100

Te7 moved by 0.00000 -0.01500 0.00007; energy -223980.455994
F1 -0.00037 -0.00036 -0.00018
F2 -0.00017 -0.00301 0.00309
F3 0.00006 -0.00068 -0.00117
F4 -0.00084 -0.00065 0.00067
F5 -0.00010 -0.00046 -0.00039
F6 -0.00056 -0.00060 -0.00081
F7 -0.00084 -0.00127 0.00072
F8 0.00280 -0.00077 -0.00023
F9 0.00165 -0.00025 -0.00353
F10 0.00323 -0.00259 -0.00131
F11 0.00017 -0.00037 -0.00045
F12 -0.00100 0.00072 -0.00280
F13 0.00371 -0.00821 0.00492
F14 0.00014 0.00037 -0.00085
F15 0.00047 -0.00012 0.00067
F16 -0.00025 0.00027 -0.00465
F17 0.00020 -0.00102 -0.00142
F18 -0.00008 -0.00055 0.00009
F19 0.00010 0.00036 -0.00097
F20 0.00094 -0.00003 -0.00042
F21 0.00040 -0.00047 0.00104
F22 0.00003 0.00018 0.00028
F23 -0.00348 -0.00484 0.00294
F24 -0.00010 -0.00080 0.00014
Zn1 -0.01151 -0.00642 0.00007
Zn2 -0.00067 -0.00045 -0.00047
Zn3 0.02329 -0.04193 0.02991
Zn4 0.00244 -0.00314 -0.00737
Zn5 -0.00043 -0.00052 -0.00039
Zn6 -0.00110 0.00053 0.00035
Zn7 0.00004 -0.00057 -0.00036
Zn8 -0.00029 -0.00038 -0.00020
Zn9 -0.00011 -0.00074 -0.00155
Zn10 -0.00001 -0.00060 -0.00052
Zn11 0.00098 -0.00062 -0.00035
Zn12 -0.00095 -0.00061 0.00106
Te1 -0.00009 -0.00220 -0.00061
Te2 0.00068 -0.00339 -0.00573
Te3 0.00096 0.00035 -0.00012
Te4 0.00027 0.00019 0.00030
Te5 0.00008 0.00010 0.00087
Te6 0.00046 -0.00087 0.00228
Te7 -0.01667 0.11136 -0.01854
Te8 0.00090 0.00196 0.00073
Te9 -0.00029 -0.00032 -0.00014
Te10 0.00038 -0.00068 0.00074
Te11 -0.00033 -0.00069 -0.00017
Te12 0.00218 -0.00890 0.00271
Te13 -0.00327 -0.00053 0.00169
Te14 -0.00032 -0.00092 0.00556
Te15 0.00031 0.00107 0.00032
Te16 0.00026 0.00022 0.00099
Ce1 0.00021 0.00153 -0.00225
Ce2 -0.00229 -0.02379 -0.01057
Ce3 -0.00072 -0.00117 0.00392
Ce4 -0.00024 0.00148 0.00003
Ce5 0.00003 0.00122 0.00176
Ce6 -0.00005 0.00198 -0.00004
Ce7 0.00048 0.00174 -0.00343
Ce8 -0.00075 0.00089 0.00415

Te7 moved by 0.00000 -0.00591 0.01379; energy -223980.455824
F1 -0.00025 -0.00034 0.00075
F2 -0.00027 0.00027 -0.00138
F3 -0.00024 -0.00046 -0.00013
F4 -0.00095 -0.00012 0.00008
F5 -0.00003 0.00016 -0.00093
F6 0.00139 0.00022 -0.00118
F7 -0.00088 -0.00104 0.00036
F8 0.00080 -0.00017 -0.00056
F9 -0.00115 0.00213 0.00357
F10 -0.00056 -0.00064 -0.00151
F11 -0.00011 0.00001 -0.00004
F12 0.00141 0.00163 0.00142
F13 0.00285 -0.00718 0.00216
F14 0.00044 0.00061 0.00020
F15 0.00070 -0.00057 0.00008
F16 -0.00015 0.00009 -0.00037
F17 0.00031 0.00064 0.00131
F18 0.00023 0.00002 0.00053
F19 0.00001 0.00009 0.00004
F20 0.00086 0.00012 0.00059
F21 0.00043 -0.00018 0.00063
F22 0.00008 0.00030 0.00062
F23 -0.00237 -0.00380 0.00041
F24 -0.00002 0.00045 -0.00006
Zn1 -0.00791 -0.00245 0.00482
Zn2 -0.00108 0.00032 -0.00134
Zn3 0.02367 -0.04267 0.03291
Zn4 -0.01469 0.00519 0.04642
Zn5 -0.00042 0.00041 0.00057
Zn6 -0.00052 -0.00077 0.00117
Zn7 0.00000 0.00022 -0.00026
Zn8 -0.00005 0.00037 -0.00039
Zn9 0.00048 -0.00057 -0.00284
Zn10 0.00036 0.00032 -0.00014
Zn11 -0.00052 -0.00093 -0.00042
Zn12 0.00043 0.00043 -0.00147
Te1 -0.00016 -0.00085 -0.00070
Te2 -0.00074 0.00239 0.00393
Te3 0.00058 -0.00036 0.00063
Te4 0.00006 -0.00057 0.00071
Te5 0.00050 -0.00094 0.00226
Te6 0.00146 -0.00482 0.00819
Te7 -0.00005 0.06112 -0.12026
Te8 0.00339 0.00071 0.00525
Te9 -0.00045 -0.00068 0.00008
Te10 0.00039 -0.00048 -0.00015
Te11 -0.00025 -0.00060 -0.00051
Te12 0.00172 -0.00415 0.00049
Te13 -0.00523 -0.00299 0.00106
Te14 -0.00057 -0.00164 0.00926
Te15 -0.00183 0.00069 0.00146
Te16 0.00084 0.00053 0.00047
Ce1 0.00027 0.00077 0.00118
Ce2 -0.00128 -0.00097 0.00171
Ce3 -0.00106 -0.00057 -0.00130
Ce4 -0.00033 0.00084 0.00003
Ce5 0.00003 0.00053 -0.00056
Ce6 0.00000 -0.00058 -0.00146
Ce7 0.00054 0.00030 0.00071
Ce8 -0.00015 0.00026 0.00195

Te7 moved by 0.00000 0.00591 -0.01379; energy -223980.455818
F1 -0.00031 -0.00067 -0.00003
F2 -0.00004 -0.00012 0.00118
F3 -0.00002 -0.00064 -0.00092
F4 -0.00106 0.00027 0.00037
F5 0.00007 0.00038 -0.00056
F6 0.00093 0.00047 -0.00058
F7 -0.00055 -0.00054 0.00042
F8 0.00119 -0.00017 0.00015
F9 0.00219 -0.00305 -0.00458
F10 0.00008 -0.00084 0.00087
F11 0.00027 -0.00012 -0.00021
F12 -0.00097 -0.00065 -0.00201
F13 -0.00286 0.00683 -0.00145
F14 0.00030 0.00042 -0.00050
F15 0.00029 0.00027 0.00020
F16 -0.00021 0.00000 0.00019
F17 0.00024 -0.00058 -0.00105
F18 -0.00021 -0.00028 0.00024
F19 0.00015 -0.00016 -0.00075
F20 0.00094 -0.00028 -0.00033
F21 0.00015 0.00044 0.00065
F22 0.00008 0.00013 0.00014
F23 0.00194 0.00386 -0.00110
F24 0.00002 0.00019 0.00069
Zn1 0.00723 0.00259 -0.00491
Zn2 0.00086 -0.00097 0.00105
Zn3 -0.02260 0.04100 -0.03181
Zn4 0.01547 -0.00588 -0.04928
Zn5 0.00027 -0.00085 -0.00116
Zn6 -0.00077 0.00050 -0.00154
Zn7 0.00013 -0.00043 0.00043
Zn8 0.00012 -0.00056 0.00135
Zn9 -0.00094 0.00073 0.00311
Zn10 -0.00015 -0.00089 0.00082
Zn11 0.00076 0.00156 0.00003
Zn12 -0.00053 -0.00066 0.00117
Te1 0.00049 0.00200 0.00038
Te2 0.00093 -0.00252 -0.00344
Te3 -0.00012 0.00036 0.00038
Te4 0.00024 0.00015 -0.00025
Te5 -0.00041 0.00104 -0.00095
Te6 -0.00178 0.00532 -0.00794
Te7 -0.00238 -0.05776 0.12238
Te8 -0.00323 -0.00068 -0.00521
Te9 -0.00039 -0.00063 -0.00070
Te10 0.00026 -0.00058 -0.00056
Te11 -0.00050 -0.00100 0.00054
Te12 -0.00079 0.00457 -0.00199
Te13 0.00524 0.00410 -0.00171
Te14 -0.00018 0.00197 -0.00892
Te15 0.00300 0.00044 -0.00166
Te16 -0.00086 -0.00024 -0.00006
Ce1 0.00062 -0.00027 -0.00143
Ce2 -0.00110 -0.00050 -0.00168
Ce3 -0.00055 0.00057 0.00155
Ce4 -0.00022 0.00037 0.00014
Ce5 -0.00007 0.00137 0.00131
Ce6 -0.00011 0.00064 0.00021
Ce7 0.00037 -0.00086 -0.00229
Ce8 -0.00097 0.00085 0.00163

Te8 moved by 0.01500 0.00000 0.00000; energy -223980.456042
F1 -0.00019 -0.00049 0.00031
F2 -0.00014 0.00017 -0.00011
F3 -0.00021 -0.00051 -0.00047
F4 -0.00126 0.00010 0.00027
F5 0.00026 0.00031 -0.00067
F6 0.00138 0.00041 -0.00096
F7 -0.00052 -0.00034 0.00039
F8 0.00075 -0.00016 -0.00030
F9 0.00045 -0.00064 -0.00067
F10 -0.00064 -0.00079 -0.00046
F11 0.00029 -0.00007 -0.00019
F12 0.00035 0.00073 0.00016
F13 -0.00009 0.00005 0.00047
F14 0.00050 0.00061 -0.00002
F15 0.00015 -0.00063 -0.00002
F16 -0.00021 0.00005 0.00011
F17 0.00025 -0.00006 -0.00005
F18 -0.00003 -0.00008 0.00040
F19 0.00010 -0.00001 -0.00030
F20 0.00080 -0.00008 0.00012
F21 0.00013 0.00002 0.00061
F22 0.00014 0.00025 0.00035
F23 0.00057 -0.00011 -0.00057
F24 -0.00007 0.00016 0.00030
Zn1 0.01195 -0.00176 0.01919
Zn2 0.01712 0.01589 -0.01440
Zn3 -0.00017 0.00185 -0.00083
Zn4 0.02869 0.00089 0.00384
Zn5 -0.00002 -0.00026 -0.00029
Zn6 -0.00072 0.00021 -0.00097
Zn7 0.00036 -0.00017 0.00009
Zn8 0.00027 -0.00015 0.00043
Zn9 0.00029 0.00020 0.00100
Zn10 0.00003 -0.00027 0.00036
Zn11 0.00831 -0.01293 -0.00575
Zn12 -0.00029 -0.00035 0.00067
Te1 0.00021 0.00055 -0.00025
Te2 0.00902 -0.00232 -0.00116
Te3 0.00029 0.00007 0.00054
Te4 0.00033 -0.00028 0.00010
Te5 0.00047 0.00016 0.00191
Te6 -0.00011 0.00005 0.00034
Te7 0.01579 -0.00049 0.00367
Te8 -0.10512 -0.00592 -0.00360
Te9 0.00022 -0.00005 0.00086
Te10 0.00034 -0.00047 -0.00022
Te11 -0.00023 0.00014 -0.00051
Te12 0.00047 0.00023 -0.00066
Te13 0.00116 0.00183 -0.00113
Te14 0.00873 0.00209 -0.00257
Te15 0.00054 0.00087 -0.00066
Te16 0.00036 0.00035 0.00043
Ce1 0.00087 0.00137 0.00059
Ce2 -0.00075 -0.00136 -0.00032
Ce3 -0.00068 0.00007 -0.00008
Ce4 -0.00055 0.00068 -0.00024
Ce5 -0.00008 0.00064 0.00038
Ce6 0.00017 0.00002 -0.00032
Ce7 0.00071 -0.00072 -0.00107
Ce8 -0.00080 0.00049 0.00195

Te8 moved by -0.01500 0.00000 0.00000; energy -223980.456026
F1 -0.00032 -0.00052 0.00038
F2 -0.00019 -0.00001 -0.00015
F3 -0.00001 -0.00056 -0.00058
F4 -0.00075 0.00005 0.00017
F5 -0.00023 0.00025 -0.00082
F6 0.00096 0.00032 -0.00078
F7 -0.00087 -0.00122 0.00037
F8 0.00117 -0.00016 -0.00013
F9 0.00061 -0.00034 -0.00039
F10 0.00014 -0.00074 -0.00027
F11 -0.00010 -0.00004 -0.00007
F12 0.00003 0.00027 -0.00075
F13 0.00015 -0.00056 0.00024
F14 0.00025 0.00046 -0.00031
F15 0.00086 0.00024 0.00029
F16 -0.00017 0.00004 -0.00015
F17 0.00031 0.00017 0.00034
F18 0.00008 -0.00014 0.00041
F19 0.00006 0.00001 -0.00039
F20 0.00098 -0.00006 0.00017
F21 0.00043 0.00029 0.00064
F22 0.00004 0.00018 0.00040
F23 -0.00107 0.00014 -0.00007
F24 0.00009 0.00051 0.00030
Zn1 -0.01289 0.00187 -0.01842
Zn2 -0.01726 -0.01589 0.01359
Zn3 -0.00014 -0.00128 0.00075
Zn4 -0.03165 -0.00098 -0.00455
Zn5 -0.00014 -0.00018 -0.00031
Zn6 -0.00058 -0.00048 0.00059
Zn7 -0.00022 -0.00005 0.00007
Zn8 -0.00018 -0.00005 0.00051
Zn9 -0.00076 -0.00008 -0.00072
Zn10 0.00017 -0.00032 0.00031
Zn11 -0.00822 0.01326 0.00524
Zn12 0.00018 0.00010 -0.00095
Te1 0.00010 0.00061 -0.00007
Te2 -0.00883 0.00213 0.00161
Te3 0.00018 -0.00007 0.00048
Te4 -0.00003 -0.00013 0.00036
Te5 -0.00038 -0.00006 -0.00054
Te6 -0.00023 0.00054 -0.00030
Te7 -0.01545 0.00106 -0.00287
Te8 0.10794 0.00567 0.00395
Te9 -0.00106 -0.00123 -0.00147
Te10 0.00033 -0.00058 -0.00049
Te11 -0.00051 -0.00169 0.00056
Te12 0.00046 0.00022 -0.00082
Te13 -0.00112 -0.00067 0.00041
Te14 -0.00946 -0.00174 0.00302
Te15 0.00065 0.00029 0.00039
Te16 -0.00041 -0.00008 0.00003
Ce1 -0.00004 -0.00098 -0.00082
Ce2 -0.00154 -0.00005 0.00017
Ce3 -0.00094 0.00000 0.00014
Ce4 -0.00002 0.00051 0.00030
Ce5 -0.00002 0.00109 0.00028
Ce6 -0.00036 0.00005 -0.00076
Ce7 0.00022 0.00007 -0.00034
Ce8 -0.00029 0.00056 0.00183

Te8 moved by 0.00000 0.01500 -0.00007; energy -223980.456091
F1 -0.00009 -0.00033 0.00052
F2 -0.00013 0.00073 0.00014
F3 -0.00025 -0.00038 0.00029
F4 -0.00108 0.00196 -0.00019
F5 0.00006 0.00237 -0.00120
F6 0.00075 0.00061 0.00001
F7 -0.00060 0.00008 0.00004
F8 0.00138 0.00007 0.00064
F9 0.00074 -0.00058 -0.00012
F10 0.00014 0.00240 0.00811
F11 0.00011 0.00049 -0.00012
F12 0.00000 0.00039 0.00018
F13 0.00149 0.00058 0.00094
F14 0.00052 0.00083 0.00085
F15 0.00030 0.01266 -0.00276
F16 -0.00017 0.00008 0.00049
F17 0.00044 0.00042 0.00065
F18 0.00003 0.00056 0.00044
F19 0.00005 -0.00028 0.00031
F20 0.00070 0.00011 0.00032
F21 0.00026 0.00111 0.00022
F22 0.00008 0.00081 0.00018
F23 -0.00206 0.00145 0.00036
F24 0.00034 0.00139 0.00031
Zn1 -0.00108 0.00292 -0.00251
Zn2 0.02048 0.02629 -0.02093
Zn3 -0.00056 0.00113 0.00003
Zn4 0.00067 0.00545 -0.00062
Zn5 -0.00026 -0.00020 0.00143
Zn6 -0.00203 -0.00058 0.00047
Zn7 0.00005 0.00157 -0.00016
Zn8 0.00105 -0.00025 0.00160
Zn9 -0.00015 0.00057 0.00172
Zn10 0.00034 0.00011 0.00074
Zn11 -0.01416 0.03447 0.01419
Zn12 -0.00074 0.00040 -0.00128
Te1 0.00022 0.00016 -0.00066
Te2 0.00229 0.00251 0.00172
Te3 0.00008 -0.00019 0.00065
Te4 0.00024 -0.00089 0.00026
Te5 0.00096 0.00149 -0.00322
Te6 -0.00014 0.00052 -0.00068
Te7 0.00082 -0.00165 0.00021
Te8 -0.00678 -0.09860 0.01172
Te9 -0.00062 0.00267 0.00375
Te10 0.00026 -0.00072 -0.00078
Te11 0.00012 0.00882 0.00004
Te12 0.00075 0.00019 -0.00099
Te13 -0.00065 0.00181 -0.00465
Te14 -0.00305 0.00161 -0.00334
Te15 0.00116 -0.00010 -0.00014
Te16 -0.00060 -0.00066 -0.00091
Ce1 0.00049 -0.00522 -0.00278
Ce2 -0.00116 -0.00107 -0.00169
Ce3 -0.00091 -0.00017 -0.00130
Ce4 0.00009 -0.00457 0.00016
Ce5 0.00011 -0.00087 -0.00039
Ce6 -0.00012 -0.00177 -0.00060
Ce7 0.00024 -0.00328 -0.00028
Ce8 -0.00045 0.00060 -0.00139

Te8 moved by 0.00000 -0.01500 0.00007; energy -223980.456084
F1 -0.00047 -0.00067 0.00017
F2 -0.00018 -0.00055 -0.00036
F3 -0.00001 -0.00072 -0.00132
F4 -0.00093 -0.00178 0.00063
F5 -0.00004 -0.00180 -0.00031
F6 0.00158 0.00005 -0.00179
F7 -0.00081 -0.00164 0.00073
F8 0.00063 -0.00043 -0.00103
F9 0.00035 -0.00042 -0.00094
F10 -0.00066 -0.00391 -0.00866
F11 0.00003 -0.00057 -0.00018
F12 0.00041 0.00053 -0.00078
F13 -0.00139 -0.00107 -0.00028
F14 0.00022 0.00024 -0.00116
F15 0.00069 -0.01266 0.00293
F16 -0.00018 0.00000 -0.00068
F17 0.00011 -0.00035 -0.00037
F18 0.00002 -0.00080 0.00031
F19 0.00011 0.00017 -0.00104
F20 0.00109 -0.00027 -0.00009
F21 0.00030 -0.00086 0.00106
F22 0.00009 -0.00037 0.00054
F23 0.00156 -0.00143 -0.00110
F24 -0.00033 -0.00072 0.00031
Zn1 0.00003 -0.00282 0.00220
Zn2 -0.01971 -0.02615 0.01948
Zn3 0.00025 -0.00057 -0.00009
Zn4 -0.00082 -0.00551 0.00026
Zn5 0.00010 -0.00022 -0.00201
Zn6 0.00072 0.00028 -0.00084
Zn7 0.00009 -0.00177 0.00032
Zn8 -0.00098 0.00006 -0.00066
Zn9 -0.00032 -0.00043 -0.00146
Zn10 -0.00013 -0.00069 -0.00007
Zn11 0.01551 -0.03602 -0.01577
Zn12 0.00062 -0.00063 0.00098
Te1 0.00010 0.00100 0.00034
Te2 -0.00213 -0.00263 -0.00124
Te3 0.00040 0.00019 0.00037
Te4 0.00006 0.00048 0.00020
Te5 -0.00088 -0.00137 0.00448
Te6 -0.00019 0.00008 0.00072
Te7 -0.00043 0.00222 0.00040
Te8 0.00474 0.10002 -0.00888
Te9 -0.00022 -0.00398 -0.00440
Te10 0.00040 -0.00034 0.00008
Te11 -0.00087 -0.01063 0.00003
Te12 0.00018 0.00026 -0.00050
Te13 0.00070 -0.00068 0.00401
Te14 0.00232 -0.00135 0.00384
Te15 0.00004 0.00123 -0.00012
Te16 0.00056 0.00092 0.00135
Ce1 0.00037 0.00564 0.00255
Ce2 -0.00128 -0.00009 0.00193
Ce3 -0.00068 0.00009 0.00151
Ce4 -0.00065 0.00565 0.00003
Ce5 -0.00012 0.00274 0.00124
Ce6 0.00001 0.00190 -0.00058
Ce7 0.00066 0.00264 -0.00124
Ce8 -0.00068 0.00057 0.00493

Te8 moved by 0.00000 -0.00591 0.01379; energy -223980.455922
F1 -0.00011 -0.00051 0.00045
F2 -0.00014 0.00028 -0.00073
F3 -0.00025 -0.00039 0.00014
F4 -0.00073 -0.00043 -0.00016
F5 -0.00029 -0.00033 -0.00110
F6 0.00129 0.00055 -0.00081
F7 -0.00085 -0.00113 0.00014
F8 0.00088 0.00006 -0.00017
F9 0.00070 -0.00025 0.00026
F10 -0.00060 0.00404 0.00421
F11 0.00009 0.00006 -0.00059
F12 0.00012 0.00062 0.00031
F13 0.00019 -0.00001 -0.00026
F14 0.00052 0.00074 0.00065
F15 0.00093 -0.00523 -0.00041
F16 -0.00016 0.00006 0.00053
F17 0.00039 0.00011 0.00010
F18 0.00003 -0.00007 0.00004
F19 0.00009 -0.00006 0.00048
F20 0.00068 -0.00015 0.00023
F21 0.00037 -0.00042 0.00040
F22 0.00009 0.00020 -0.00023
F23 -0.00033 0.00022 -0.00081
F24 -0.00019 0.00008 -0.00005
Zn1 0.02144 -0.00345 0.04260
Zn2 -0.02347 -0.02979 0.02855
Zn3 0.00089 0.00096 -0.00120
Zn4 0.00172 -0.00256 0.00565
Zn5 -0.00005 0.00085 -0.00073
Zn6 0.00033 -0.00025 0.00017
Zn7 0.00049 -0.00059 -0.00083
Zn8 -0.00260 0.00067 -0.00232
Zn9 0.00011 0.00002 -0.00079
Zn10 0.00015 -0.00040 -0.00051
Zn11 -0.00048 0.00086 0.00267
Zn12 -0.00084 -0.00018 0.00022
Te1 -0.00003 0.00060 -0.00009
Te2 0.00049 0.00030 -0.00062
Te3 0.00085 -0.00048 0.00046
Te4 0.00009 -0.00010 0.00045
Te5 -0.00150 -0.00533 0.00948
Te6 -0.00029 -0.00051 0.00187
Te7 -0.00253 0.00045 0.00533
Te8 -0.00256 0.04696 -0.11207
Te9 -0.00006 0.00353 0.00411
Te10 0.00036 -0.00020 0.00013
Te11 -0.00088 -0.00670 -0.00011
Te12 0.00021 0.00010 -0.00039
Te13 0.00228 -0.00389 0.00819
Te14 0.00446 -0.00263 0.00243
Te15 -0.00102 0.00171 -0.00046
Te16 0.00156 0.00106 0.00261
Ce1 0.00046 -0.00006 0.00147
Ce2 -0.00132 -0.00217 -0.00027
Ce3 -0.00085 0.00018 -0.00113
Ce4 -0.00051 0.00229 0.00201
Ce5 0.00002 -0.00010 -0.00008
Ce6 0.00002 0.00033 -0.00018
Ce7 0.00067 0.00062 0.00109
Ce8 -0.00038 -0.00009 -0.00032

Te8 moved by 0.00000 0.00591 -0.01379; energy -223980.455923
F1 -0.00044 -0.00051 0.00029
F2 -0.00017 -0.00007 0.00042
F3 0.00002 -0.00070 -0.00116
F4 -0.00130 0.00054 0.00062
F5 0.00031 0.00085 -0.00040
F6 0.00107 0.00015 -0.00099
F7 -0.00056 -0.00044 0.00062
F8 0.00110 -0.00037 -0.00025
F9 0.00038 -0.00069 -0.00135
F10 0.00006 -0.00548 -0.00475
F11 0.00008 -0.00017 0.00033
F12 0.00029 0.00036 -0.00093
F13 -0.00011 -0.00051 0.00094
F14 0.00020 0.00030 -0.00094
F15 0.00008 0.00495 0.00064
F16 -0.00018 0.00003 -0.00067
F17 0.00016 -0.00003 0.00017
F18 0.00000 -0.00018 0.00075
F19 0.00007 0.00001 -0.00118
F20 0.00111 -0.00001 0.00004
F21 0.00020 0.00069 0.00086
F22 0.00009 0.00020 0.00099
F23 -0.00016 -0.00024 0.00010
F24 0.00020 0.00058 0.00068
Zn1 -0.02092 0.00369 -0.04023
Zn2 0.02469 0.03095 -0.02998
Zn3 -0.00120 -0.00041 0.00115
Zn4 -0.00197 0.00252 -0.00595
Zn5 -0.00011 -0.00127 0.00014
Zn6 -0.00163 -0.00004 -0.00054
Zn7 -0.00036 0.00037 0.00099
Zn8 0.00265 -0.00086 0.00327
Zn9 -0.00058 0.00011 0.00103
Zn10 0.00006 -0.00017 0.00118
Zn11 0.00065 0.00004 -0.00289
Zn12 0.00073 -0.00006 -0.00052
Te1 0.00035 0.00057 -0.00023
Te2 -0.00024 -0.00037 0.00112
Te3 -0.00037 0.00047 0.00055
Te4 0.00020 -0.00031 0.00001
Te5 0.00157 0.00556 -0.00840
Te6 -0.00005 0.00112 -0.00186
Te7 0.00282 0.00013 -0.00467
Te8 -0.00019 -0.04920 0.11082
Te9 -0.00079 -0.00487 -0.00475
Te10 0.00030 -0.00086 -0.00082
Te11 0.00013 0.00506 0.00014
Te12 0.00072 0.00035 -0.00110
Te13 -0.00221 0.00494 -0.00868
Te14 -0.00524 0.00291 -0.00190
Te15 0.00223 -0.00059 0.00022
Te16 -0.00161 -0.00079 -0.00221
Ce1 0.00046 0.00060 -0.00172
Ce2 -0.00111 0.00073 0.00050
Ce3 -0.00077 -0.00010 0.00133
Ce4 -0.00005 -0.00109 -0.00191
Ce5 -0.00010 0.00199 0.00075
Ce6 -0.00013 -0.00029 -0.00104
Ce7 0.00024 -0.00120 -0.00250
Ce8 -0.00070 0.00113 0.00385

Te9 moved by 0.01500 0.00000 0.00000; energy -223980.455965
F1 -0.00073 -0.00015 0.00041
F2 -0.00016 0.00018 -0.00012
F3 0.00028 -0.00148 -0.00288
F4 -0.00106 0.00010 0.00025
F5 0.00003 0.00038 -0.00071
F6 0.00121 0.00046 -0.00080
F7 -0.00070 -0.00056 0.00030
F8 0.00093 -0.00012 -0.00021
F9 0.00063 -0.00042 -0.00057
F10 -0.00029 -0.00066 -0.00025
F11 0.00153 0.00505 -0.00218
F12 0.00018 0.00057 -0.00016
F13 0.00007 -0.00020 0.00040
F14 0.00091 0.00197 0.00241
F15 0.00048 -0.00006 0.00017
F16 -0.00011 0.00005 0.00004
F17 0.00549 0.00302 0.00145
F18 0.00129 -0.00454 0.00231
F19 0.00022 -0.00002 -0.00058
F20 0.00087 -0.00002 0.00003
F21 0.00040 0.00009 0.00065
F22 0.00025 0.00031 0.00049
F23 -0.00025 0.00002 -0.00028
F24 0.00009 0.00030 0.00029
Zn1 -0.00053 0.00007 -0.00008
Zn2 -0.00012 -0.00051 -0.00022
Zn3 -0.00016 0.00039 0.00006
Zn4 0.00020 -0.00065 -0.00027
Zn5 -0.00027 0.00003 -0.00018
Zn6 -0.00039 0.00105 -0.00082
Zn7 0.01217 0.01855 -0.01161
Zn8 0.00005 0.00009 0.00062
Zn9 0.00005 0.00052 0.00018
Zn10 -0.00043 -0.00076 0.00147
Zn11 0.00495 0.00301 0.01492
Zn12 0.06060 -0.01069 0.00373
Te1 0.00020 0.00070 -0.00042
Te2 0.01575 -0.00060 0.00304
Te3 0.00074 -0.00019 0.00073
Te4 0.00920 0.00151 -0.00336
Te5 -0.00079 0.00127 0.00003
Te6 -0.00016 0.00025 -0.00002
Te7 0.00012 0.00017 0.00023
Te8 0.00071 -0.00019 0.00033
Te9 -0.11449 -0.01739 -0.00825
Te10 0.00084 -0.00035 0.00038
Te11 0.00058 -0.00021 -0.00058
Te12 0.00046 -0.00005 -0.00037
Te13 0.00003 0.00049 -0.00035
Te14 -0.00034 0.00013 0.00030
Te15 0.00105 0.00113 0.00000
Te16 0.00017 0.00019 -0.00015
Ce1 0.00051 0.00019 -0.00016
Ce2 -0.00128 -0.00103 -0.00012
Ce3 -0.00170 -0.00045 -0.00071
Ce4 0.00022 0.00036 -0.00002
Ce5 0.00111 -0.00053 0.00036
Ce6 -0.00099 -0.00069 -0.00008
Ce7 0.00039 -0.00044 -0.00081
Ce8 -0.00006 0.00040 0.00173

Te9 moved by -0.01500 0.00000 0.00000; energy -223980.455953
F1 0.00016 -0.00086 0.00030
F2 -0.00016 -0.00005 -0.00013
F3 -0.00056 0.00036 0.00180
F4 -0.00096 0.00004 0.00022
F5 0.00000 0.00017 -0.00077
F6 0.00111 0.00022 -0.00099
F7 -0.00071 -0.00102 0.00048
F8 0.00106 -0.00022 -0.00020
F9 0.00045 -0.00058 -0.00049
F10 -0.00025 -0.00079 -0.00038
F11 -0.00137 -0.00526 0.00194
F12 0.00023 0.00038 -0.00044
F13 -0.00003 -0.00033 0.00028
F14 -0.00017 -0.00098 -0.00278
F15 0.00051 -0.00025 0.00010
F16 -0.00024 0.00005 -0.00019
F17 -0.00506 -0.00306 -0.00123
F18 -0.00128 0.00425 -0.00153
F19 -0.00007 -0.00010 -0.00014
F20 0.00090 -0.00016 0.00019
F21 0.00016 0.00017 0.00064
F22 -0.00006 0.00015 0.00025
F23 -0.00021 -0.00004 -0.00045
F24 -0.00009 0.00035 0.00034
Zn1 -0.00042 0.00003 0.00013
Zn2 -0.00009 -0.00013 -0.00004
Zn3 -0.00016 0.00017 -0.00013
Zn4 -0.00049 0.00059 -0.00008
Zn5 0.00011 -0.00045 -0.00040
Zn6 -0.00090 -0.00132 0.00044
Zn7 -0.01216 -0.01825 0.01144
Zn8 0.00002 -0.00028 0.00032
Zn9 -0.00051 -0.00040 0.00008
Zn10 0.00064 0.00016 -0.00078
Zn11 -0.00488 -0.00233 -0.01506
Zn12 -0.06516 0.01116 -0.00441
Te1 0.00012 0.00047 0.00009
Te2 -0.01552 0.00051 -0.00238
Te3 -0.00026 0.00018 0.00029
Te4 -0.00887 -0.00183 0.00371
Te5 0.00087 -0.00119 0.00127
Te6 -0.00017 0.00035 0.00007
Te7 0.00019 0.00039 0.00041
Te8 -0.00056 0.00021 -0.00029
Te9 0.11851 0.01489 0.00801
Te10 -0.00017 -0.00074 -0.00103
Te11 -0.00133 -0.00139 0.00057
Te12 0.00048 0.00049 -0.00113
Te13 0.00002 0.00065 -0.00032
Te14 -0.00041 0.00013 0.00023
Te15 0.00013 0.00002 -0.00026
Te16 -0.00022 0.00008 0.00061
Ce1 0.00039 0.00029 -0.00007
Ce2 -0.00111 -0.00016 0.00029
Ce3 0.00012 0.00047 0.00097
Ce4 -0.00080 0.00082 0.00011
Ce5 -0.00117 0.00265 0.00055
Ce6 0.00090 0.00079 -0.00116
Ce7 0.00052 -0.00016 -0.00071
Ce8 -0.00106 0.00068 0.00184

Te9 moved by 0.00000 0.01500 -0.00007; energy -223980.455990
F1 0.00155 0.00007 0.00048
F2 -0.00017 0.00003 0.00002
F3 -0.00136 -0.00081 0.00207
F4 -0.00112 0.00051 -0.00007
F5 0.00013 0.00072 -0.00106
F6 0.00117 0.00024 -0.00040
F7 -0.00055 -0.00001 -0.00007
F8 0.00092 -0.00034 0.00022
F9 0.00034 -0.00035 0.00024
F10 -0.00030 0.00023 0.00121
F11 0.00386 0.00782 -0.00464
F12 0.00041 0.00060 0.00047
F13 0.00016 0.00004 0.00059
F14 0.00151 0.00019 0.00286
F15 0.00039 0.00086 0.00029
F16 -0.00020 -0.00044 0.00062
F17 0.00387 0.00208 0.00126
F18 -0.00321 0.00465 -0.00270
F19 0.00000 -0.00016 0.00425
F20 -0.00084 0.00085 0.00026
F21 0.00020 0.00089 0.00029
F22 0.00006 0.00319 -0.00264
F23 -0.00043 0.00035 -0.00007
F24 0.00004 0.00033 -0.00023
Zn1 -0.00138 0.00058 -0.00119
Zn2 -0.00057 -0.00095 -0.00065
Zn3 -0.00018 0.00075 0.00041
Zn4 0.00071 0.00091 -0.00001
Zn5 0.00006 0.00059 0.00138
Zn6 -0.00123 -0.00002 0.00014
Zn7 0.02351 0.04215 -0.02982
Zn8 -0.00009 0.00021 0.00133
Zn9 -0.00058 0.00037 0.00024
Zn10 -0.00023 -0.00002 0.00101
Zn11 0.00268 0.00341 0.00696
Zn12 -0.01120 0.00630 -0.00022
Te1 0.00044 0.00049 -0.00093
Te2 0.00093 -0.00199 -0.00045
Te3 -0.00004 -0.00050 0.00005
Te4 -0.00317 0.00090 -0.00179
Te5 0.00176 0.00916 -0.00282
Te6 -0.00011 0.00044 -0.00107
Te7 0.00030 -0.00004 0.00016
Te8 0.00067 0.00335 0.00602
Te9 -0.01734 -0.11162 0.01861
Te10 0.00095 0.00064 -0.00262
Te11 -0.00027 0.00024 -0.00526
Te12 0.00050 0.00019 -0.00098
Te13 0.00015 0.00018 -0.00041
Te14 -0.00036 0.00002 0.00045
Te15 0.00132 0.00022 0.00051
Te16 -0.00028 0.00292 0.00070
Ce1 0.00045 -0.00131 -0.00060
Ce2 -0.00110 -0.00060 -0.00148
Ce3 -0.00096 -0.00020 -0.00289
Ce4 -0.00017 -0.00115 0.00226
Ce5 -0.00107 0.02417 0.01047
Ce6 -0.00040 -0.00156 0.00150
Ce7 0.00040 -0.00134 -0.00059
Ce8 -0.00053 0.00158 -0.00164

Te9 moved by 0.00000 -0.01500 0.00007; energy -223980.456007
F1 -0.00208 -0.00110 0.00022
F2 -0.00016 0.00008 -0.00015
F3 0.00114 -0.00027 -0.00313
F4 -0.00089 -0.00034 0.00050
F5 -0.00010 -0.00017 -0.00044
F6 0.00114 0.00049 -0.00129
F7 -0.00085 -0.00157 0.00085
F8 0.00101 -0.00002 -0.00062
F9 0.00071 -0.00069 -0.00124
F10 -0.00022 -0.00169 -0.00189
F11 -0.00380 -0.00817 0.00445
F12 0.00002 0.00036 -0.00104
F13 -0.00011 -0.00056 0.00017
F14 -0.00077 0.00085 -0.00319
F15 0.00058 -0.00114 -0.00002
F16 -0.00020 0.00050 -0.00065
F17 -0.00335 -0.00201 -0.00096
F18 0.00337 -0.00497 0.00353
F19 0.00016 0.00016 -0.00500
F20 0.00267 -0.00100 0.00004
F21 0.00038 -0.00063 0.00099
F22 0.00010 -0.00278 0.00342
F23 -0.00005 -0.00038 -0.00050
F24 -0.00003 0.00028 0.00083
Zn1 0.00042 -0.00047 0.00125
Zn2 0.00036 0.00031 0.00038
Zn3 -0.00013 -0.00019 -0.00046
Zn4 -0.00101 -0.00095 -0.00033
Zn5 -0.00021 -0.00102 -0.00195
Zn6 -0.00007 -0.00024 -0.00050
Zn7 -0.02215 -0.04099 0.02836
Zn8 0.00016 -0.00040 -0.00038
Zn9 0.00011 -0.00022 0.00002
Zn10 0.00044 -0.00056 -0.00034
Zn11 -0.00247 -0.00296 -0.00763
Zn12 0.01138 -0.00677 -0.00012
Te1 -0.00013 0.00067 0.00060
Te2 -0.00066 0.00189 0.00093
Te3 0.00051 0.00050 0.00095
Te4 0.00348 -0.00130 0.00223
Te5 -0.00166 -0.00882 0.00405
Te6 -0.00022 0.00016 0.00110
Te7 0.00005 0.00061 0.00050
Te8 -0.00051 -0.00331 -0.00591
Te9 0.01491 0.11073 -0.01668
Te10 -0.00027 -0.00171 0.00192
Te11 -0.00047 -0.00184 0.00529
Te12 0.00043 0.00025 -0.00052
Te13 -0.00009 0.00096 -0.00027
Te14 -0.00040 0.00024 0.00010
Te15 -0.00012 0.00093 -0.00076
Te16 0.00023 -0.00257 -0.00023
Ce1 0.00046 0.00167 0.00035
Ce2 -0.00116 -0.00055 0.00110
Ce3 -0.00066 0.00027 0.00291
Ce4 -0.00037 0.00220 -0.00198
Ce5 0.00103 -0.02367 -0.01052
Ce6 0.00019 0.00167 -0.00260
Ce7 0.00049 0.00083 -0.00111
Ce8 -0.00058 -0.00055 0.00539

Te9 moved by 0.00000 -0.00591 0.01379; energy -223980.455819
F1 -0.00010 -0.00054 0.00003
F2 -0.00017 0.00005 0.00018
F3 -0.00136 0.00057 0.00129
F4 -0.00082 -0.00020 0.00021
F5 -0.00012 -0.00007 -0.00076
F6 0.00116 0.00052 -0.00041
F7 -0.00079 -0.00100 0.00025
F8 0.00100 -0.00005 0.00023
F9 0.00047 -0.00044 -0.00013
F10 -0.00031 -0.00009 0.00088
F11 -0.00279 -0.00715 0.00170
F12 0.00033 0.00055 0.00016
F13 0.00019 -0.00024 0.00044
F14 0.00200 0.00299 0.00384
F15 0.00053 -0.00006 -0.00021
F16 -0.00012 0.00016 0.00031
F17 0.00062 0.00017 -0.00107
F18 0.00214 -0.00401 0.00113
F19 0.00006 0.00001 -0.00062
F20 0.00070 -0.00023 -0.00015
F21 0.00035 0.00000 0.00047
F22 0.00020 0.00032 -0.00085
F23 -0.00044 0.00012 -0.00022
F24 -0.00020 -0.00011 0.00026
Zn1 -0.00094 0.00059 -0.00130
Zn2 -0.00024 -0.00095 0.00123
Zn3 -0.00009 0.00061 -0.00038
Zn4 0.00049 -0.00128 -0.00040
Zn5 -0.00079 -0.00089 -0.00328
Zn6 0.00032 0.00051 -0.00138
Zn7 -0.02236 -0.04083 0.03180
Zn8 -0.00022 0.00051 -0.00001
Zn9 0.00011 0.00070 0.00100
Zn10 0.00019 0.00017 -0.00055
Zn11 0.01569 0.00612 0.04915
Zn12 0.00764 -0.00268 0.00476
Te1 -0.00069 0.00096 0.00013
Te2 -0.00315 0.00064 0.00550
Te3 0.00265 0.00014 0.00204
Te4 0.00536 -0.00374 0.00162
Te5 -0.00122 -0.00427 0.00190
Te6 -0.00023 0.00035 0.00022
Te7 0.00020 0.00025 0.00071
Te8 0.00092 0.00248 0.00373
Te9 -0.00290 0.05740 -0.12248
Te10 -0.00128 -0.00556 0.00761
Te11 -0.00017 -0.00264 0.00921
Te12 0.00001 -0.00077 0.00086
Te13 0.00012 0.00020 0.00015
Te14 -0.00050 0.00033 -0.00026
Te15 0.00024 0.00021 0.00000
Te16 0.00030 -0.00128 -0.00032
Ce1 0.00037 -0.00041 -0.00102
Ce2 -0.00121 -0.00070 -0.00092
Ce3 -0.00124 -0.00030 0.00024
Ce4 -0.00036 0.00130 0.00148
Ce5 0.00002 0.00107 0.00201
Ce6 0.00016 0.00053 0.00064
Ce7 0.00052 0.00001 -0.00090
Ce8 -0.00028 -0.00006 0.00030

Te9 moved by 0.00000 0.00591 -0.01379; energy -223980.455821
F1 -0.00043 -0.00047 0.00069
F2 -0.00015 0.00008 -0.00042
F3 0.00114 -0.00171 -0.00235
F4 -0.00120 0.00034 0.00023
F5 0.00017 0.00060 -0.00075
F6 0.00117 0.00016 -0.00137
F7 -0.00063 -0.00057 0.00051
F8 0.00098 -0.00030 -0.00063
F9 0.00061 -0.00054 -0.00092
F10 -0.00023 -0.00136 -0.00150
F11 0.00289 0.00687 -0.00195
F12 0.00009 0.00041 -0.00075
F13 -0.00013 -0.00029 0.00025
F14 -0.00130 -0.00203 -0.00419
F15 0.00047 -0.00026 0.00048
F16 -0.00024 -0.00009 -0.00044
F17 -0.00001 -0.00007 0.00135
F18 -0.00207 0.00367 -0.00035
F19 0.00011 -0.00006 -0.00004
F20 0.00108 0.00008 0.00043
F21 0.00023 0.00027 0.00080
F22 -0.00003 0.00012 0.00157
F23 -0.00004 -0.00014 -0.00048
F24 0.00021 0.00076 0.00036
Zn1 0.00000 -0.00049 0.00135
Zn2 0.00002 0.00031 -0.00149
Zn3 -0.00022 -0.00006 0.00031
Zn4 -0.00079 0.00123 0.00006
Zn5 0.00065 0.00042 0.00268
Zn6 -0.00163 -0.00079 0.00103
Zn7 0.02387 0.04283 -0.03280
Zn8 0.00029 -0.00071 0.00095
Zn9 -0.00058 -0.00056 -0.00073
Zn10 0.00002 -0.00076 0.00120
Zn11 -0.01438 -0.00486 -0.04700
Zn12 -0.00747 0.00241 -0.00492
Te1 0.00102 0.00019 -0.00041
Te2 0.00334 -0.00074 -0.00497
Te3 -0.00220 -0.00012 -0.00108
Te4 -0.00510 0.00336 -0.00118
Te5 0.00131 0.00442 -0.00060
Te6 -0.00010 0.00025 -0.00018
Te7 0.00012 0.00031 -0.00007
Te8 -0.00076 -0.00242 -0.00364
Te9 -0.00069 -0.06150 0.12035
Te10 0.00196 0.00459 -0.00852
Te11 -0.00057 0.00097 -0.00898
Te12 0.00092 0.00123 -0.00237
Te13 -0.00006 0.00094 -0.00082
Te14 -0.00025 -0.00007 0.00079
Te15 0.00094 0.00094 -0.00025
Te16 -0.00035 0.00157 0.00078
Ce1 0.00052 0.00091 0.00081
Ce2 -0.00118 -0.00050 0.00101
Ce3 -0.00037 0.00034 -0.00006
Ce4 -0.00020 -0.00009 -0.00130
Ce5 -0.00007 0.00099 -0.00126
Ce6 -0.00029 -0.00050 -0.00185
Ce7 0.00039 -0.00060 -0.00060
Ce8 -0.00083 0.00113 0.00321

Te10 moved by 0.01500 0.00000 0.00000; energy -223980.456069
F1 -0.00025 -0.00060 0.00042
F2 -0.00005 0.00029 -0.00014
F3 0.00067 -0.00272 0.00075
F4 -0.00103 0.00007 0.00033
F5 0.00000 0.00033 -0.00062
F6 0.00142 0.00173 0.00042
F7 -0.00069 -0.00077 0.00040
F8 0.00156 -0.00024 -0.00181
F9 0.00065 -0.00068 -0.00068
F10 -0.00016 -0.00095 -0.00069
F11 0.00018 0.00012 -0.00007
F12 -0.00013 0.00045 -0.00046
F13 0.00002 -0.00023 0.00033
F14 0.00112 0.00243 -0.00094
F15 0.00047 -0.00004 0.00029
F16 -0.00026 -0.00003 -0.00042
F17 0.00034 -0.00012 0.00034
F18 0.00001 -0.00015 0.00039
F19 0.00016 -0.00035 -0.00003
F20 0.00095 -0.00027 0.00026
F21 0.00027 0.00012 0.00062
F22 0.00011 0.00012 0.00044
F23 -0.00020 -0.00001 -0.00028
F24 0.00002 0.00030 0.00039
Zn1 -0.00046 0.00030 -0.00006
Zn2 -0.00018 -0.00022 -0.00022
Zn3 -0.00009 0.00034 -0.00057
Zn4 -0.00019 -0.00007 -0.00028
Zn5 -0.00306 0.00055 -0.00128
Zn6 -0.00057 0.00028 0.00084
Zn7 0.00949 0.00434 0.01927
Zn8 0.00029 0.00128 0.00078
Zn9 -0.00011 -0.00110 0.00020
Zn10 0.02004 -0.02372 -0.00055
Zn11 0.00052 0.00042 0.00007
Zn12 -0.00012 0.00111 -0.00128
Te1 0.00566 -0.00342 0.00372
Te2 0.00016 -0.00007 0.00036
Te3 0.04145 0.02586 -0.02448
Te4 0.01599 0.00147 0.00206
Te5 0.00015 -0.00022 0.00168
Te6 0.00017 0.00025 -0.00008
Te7 0.00017 0.00023 0.00037
Te8 0.00009 -0.00006 0.00004
Te9 0.00008 -0.00004 -0.00185
Te10 -0.10215 -0.01001 0.00170
Te11 0.00048 -0.00091 -0.00075
Te12 0.00594 0.00000 -0.00040
Te13 0.00059 0.00039 -0.00021
Te14 -0.00052 0.00026 0.00036
Te15 0.00208 0.00142 0.00096
Te16 -0.00025 -0.00018 -0.00039
Ce1 0.00068 -0.00007 -0.00023
Ce2 -0.00145 -0.00082 0.00057
Ce3 -0.00105 0.00079 -0.00009
Ce4 -0.00019 0.00061 0.00001
Ce5 0.00020 0.00101 -0.00023
Ce6 -0.00019 0.00020 -0.00074
Ce7 0.00038 -0.00044 -0.00091
Ce8 0.00075 0.00144 0.00237

Te10 moved by -0.01500 0.00000 0.00000; energy -223980.456060
F1 -0.00029 -0.00042 0.00030
F2 -0.00026 -0.00018 -0.00010
F3 -0.00093 0.00161 -0.00176
F4 -0.00098 0.00007 0.00012
F5 0.00003 0.00020 -0.00087
F6 0.00092 -0.00108 -0.00221
F7 -0.00072 -0.00080 0.00038
F8 0.00042 -0.00012 0.00139
F9 0.00042 -0.00031 -0.00037
F10 -0.00038 -0.00050 0.00009
F11 0.00000 -0.00024 -0.00018
F12 0.00056 0.00050 -0.00013
F13 0.00002 -0.00030 0.00035
F14 -0.00037 -0.00145 0.00066
F15 0.00053 -0.00028 -0.00002
F16 -0.00011 0.00010 0.00026
F17 0.00020 0.00019 -0.00008
F18 0.00003 -0.00010 0.00039
F19 0.00002 0.00031 -0.00067
F20 0.00086 0.00011 0.00001
F21 0.00031 0.00015 0.00066
F22 0.00007 0.00029 0.00035
F23 -0.00026 -0.00001 -0.00044
F24 -0.00001 0.00034 0.00024
Zn1 -0.00049 -0.00021 0.00010
Zn2 -0.00003 -0.00042 -0.00004
Zn3 -0.00022 0.00020 0.00050
Zn4 -0.00011 0.00002 -0.00006
Zn5 0.00287 -0.00097 0.00069
Zn6 -0.00075 -0.00056 -0.00120
Zn7 -0.00939 -0.00442 -0.01851
Zn8 -0.00020 -0.00149 0.00013
Zn9 -0.00034 0.00124 0.00006
Zn10 -0.02093 0.02448 0.00125
Zn11 -0.00027 0.00020 -0.00045
Zn12 0.00002 -0.00133 0.00100
Te1 -0.00532 0.00454 -0.00408
Te2 0.00004 -0.00003 0.00012
Te3 -0.03981 -0.02456 0.02421
Te4 -0.01560 -0.00189 -0.00143
Te5 -0.00007 0.00033 -0.00044
Te6 -0.00050 0.00037 0.00013
Te7 0.00014 0.00035 0.00027
Te8 0.00007 0.00009 0.00003
Te9 -0.00092 -0.00126 0.00115
Te10 0.10270 0.00614 -0.00161
Te11 -0.00122 -0.00069 0.00078
Te12 -0.00507 0.00050 -0.00118
Te13 -0.00055 0.00076 -0.00046
Te14 -0.00023 0.00000 0.00017
Te15 -0.00091 -0.00026 -0.00123
Te16 0.00021 0.00046 0.00084
Ce1 0.00021 0.00053 -0.00001
Ce2 -0.00094 -0.00035 -0.00041
Ce3 -0.00054 -0.00080 0.00031
Ce4 -0.00038 0.00060 0.00008
Ce5 -0.00029 0.00092 0.00087
Ce6 0.00006 -0.00014 -0.00047
Ce7 0.00053 -0.00011 -0.00063
Ce8 -0.00187 -0.00032 0.00115

Te10 moved by 0.00000 0.01500 -0.00007; energy -223980.456213
F1 -0.00011 -0.00002 0.00028
F2 -0.00048 -0.00045 0.00041
F3 -0.00218 0.00278 -0.00307
F4 -0.00107 -0.00010 0.00057
F5 0.00015 0.00002 -0.00057
F6 0.00273 0.00111 0.00228
F7 -0.00076 -0.00063 0.00048
F8 -0.00050 0.00071 0.00274
F9 -0.00109 0.00027 -0.00063
F10 -0.00053 0.00006 0.00157
F11 0.00029 0.00024 -0.00035
F12 0.00166 0.00105 -0.00051
F13 -0.00018 -0.00013 0.00089
F14 0.00232 0.00207 -0.00264
F15 0.00043 0.00047 0.00123
F16 -0.00052 0.00029 -0.00035
F17 0.00023 0.00011 -0.00007
F18 -0.00009 0.00004 0.00016
F19 0.00023 0.00156 -0.00257
F20 0.00063 0.00033 -0.00006
F21 0.00030 0.00020 0.00062
F22 0.00027 0.00062 0.00015
F23 -0.00004 0.00005 0.00020
F24 -0.00005 0.00001 0.00003
Zn1 -0.00031 -0.00083 -0.00027
Zn2 -0.00096 0.00005 -0.00142
Zn3 -0.00059 -0.00058 0.00017
Zn4 -0.00016 0.00011 -0.00029
Zn5 -0.00055 0.00151 -0.00190
Zn6 -0.00117 0.00021 0.00146
Zn7 0.00433 0.00324 0.00909
Zn8 0.00289 0.00250 -0.00114
Zn9 0.00037 0.00134 -0.00024
Zn10 -0.01730 0.02439 0.00231
Zn11 0.00076 0.00073 0.00065
Zn12 -0.00048 -0.00038 0.00017
Te1 -0.00829 0.00405 -0.00732
Te2 0.00035 0.00018 -0.00054
Te3 0.02703 0.02832 -0.01907
Te4 0.00157 -0.00174 -0.00067
Te5 0.00045 0.00307 0.00717
Te6 -0.00011 0.00233 0.00097
Te7 0.00021 0.00042 0.00043
Te8 0.00014 -0.00018 0.00030
Te9 -0.00024 0.00052 -0.00535
Te10 -0.00756 -0.08204 0.02027
Te11 0.00004 -0.00085 -0.00078
Te12 0.00363 0.00023 -0.00491
Te13 0.00043 0.00077 -0.00012
Te14 -0.00017 -0.00013 0.00027
Te15 -0.00267 0.00189 -0.00118
Te16 -0.00053 -0.00150 -0.00108
Ce1 0.00018 0.00039 -0.00293
Ce2 -0.00073 -0.00109 -0.00155
Ce3 0.00045 -0.00155 0.00116
Ce4 -0.00037 0.00023 0.00006
Ce5 -0.00077 0.00015 0.00164
Ce6 0.00006 -0.00037 -0.00012
Ce7 0.00062 0.00001 -0.00155
Ce8 -0.00224 0.00394 0.00551

Te10 moved by 0.00000 -0.01500 0.00007; energy -223980.456231
F1 -0.00040 -0.00101 0.00042
F2 0.00016 0.00053 -0.00049
F3 0.00199 -0.00396 0.00213
F4 -0.00092 0.00027 -0.00011
F5 -0.00015 0.00053 -0.00090
F6 -0.00045 -0.00040 -0.00400
F7 -0.00063 -0.00097 0.00032
F8 0.00245 -0.00109 -0.00317
F9 0.00217 -0.00132 -0.00034
F10 0.00002 -0.00152 -0.00228
F11 -0.00012 -0.00034 0.00004
F12 -0.00129 -0.00011 -0.00001
F13 0.00020 -0.00041 -0.00013
F14 -0.00160 -0.00108 0.00241
F15 0.00054 -0.00075 -0.00097
F16 0.00012 -0.00023 0.00035
F17 0.00033 0.00000 0.00040
F18 0.00019 -0.00027 0.00061
F19 -0.00007 -0.00164 0.00194
F20 0.00118 -0.00050 0.00036
F21 0.00029 0.00004 0.00070
F22 -0.00010 -0.00021 0.00062
F23 -0.00042 -0.00011 -0.00075
F24 0.00006 0.00057 0.00059
Zn1 -0.00064 0.00095 0.00032
Zn2 0.00076 -0.00070 0.00116
Zn3 0.00027 0.00115 -0.00023
Zn4 -0.00014 -0.00016 -0.00005
Zn5 0.00042 -0.00192 0.00129
Zn6 -0.00012 -0.00047 -0.00182
Zn7 -0.00428 -0.00365 -0.00915
Zn8 -0.00276 -0.00266 0.00204
Zn9 -0.00083 -0.00119 0.00050
Zn10 0.01631 -0.02419 -0.00164
Zn11 -0.00053 -0.00010 -0.00105
Zn12 0.00038 0.00013 -0.00047
Te1 0.00861 -0.00305 0.00701
Te2 -0.00016 -0.00028 0.00105
Te3 -0.02576 -0.02797 0.01931
Te4 -0.00119 0.00138 0.00104
Te5 -0.00037 -0.00293 -0.00587
Te6 -0.00022 -0.00171 -0.00092
Te7 0.00014 0.00012 0.00021
Te8 0.00002 0.00021 -0.00024
Te9 -0.00061 -0.00181 0.00476
Te10 0.00858 0.08059 -0.01974
Te11 -0.00079 -0.00075 0.00082
Te12 -0.00272 0.00024 0.00340
Te13 -0.00038 0.00034 -0.00055
Te14 -0.00060 0.00038 0.00028
Te15 0.00376 -0.00062 0.00093
Te16 0.00046 0.00176 0.00154
Ce1 0.00071 -0.00012 0.00270
Ce2 -0.00149 0.00001 0.00114
Ce3 -0.00210 0.00160 -0.00126
Ce4 -0.00018 0.00084 0.00012
Ce5 0.00070 0.00171 -0.00102
Ce6 -0.00026 0.00055 -0.00097
Ce7 0.00027 -0.00040 -0.00031
Ce8 0.00118 -0.00330 -0.00209

Te10 moved by 0.00000 -0.00591 0.01379; energy -223980.455933
F1 -0.00038 -0.00057 0.00048
F2 -0.00004 0.00062 -0.00015
F3 0.00083 -0.00229 0.00035
F4 -0.00089 0.00045 0.00023
F5 -0.00011 0.00058 -0.00060
F6 0.00187 0.00230 0.00049
F7 -0.00076 -0.00060 0.00059
F8 0.00055 -0.00027 -0.00022
F9 0.00082 -0.00069 -0.00078
F10 -0.00020 -0.00114 -0.00085
F11 -0.00007 -0.00023 0.00030
F12 -0.00001 0.00031 -0.00057
F13 0.00021 -0.00037 0.00045
F14 -0.00091 -0.00226 0.00140
F15 0.00042 0.00048 0.00096
F16 -0.00029 -0.00065 -0.00047
F17 0.00022 -0.00019 0.00049
F18 0.00013 -0.00018 0.00081
F19 0.00004 -0.00024 -0.00034
F20 0.00102 -0.00013 0.00026
F21 0.00034 0.00032 0.00085
F22 0.00007 0.00049 0.00076
F23 -0.00033 -0.00004 -0.00019
F24 0.00017 0.00111 0.00109
Zn1 -0.00094 0.00047 -0.00034
Zn2 -0.00072 0.00026 -0.00162
Zn3 0.00026 0.00284 0.00189
Zn4 0.00002 0.00067 -0.00062
Zn5 -0.00104 -0.00157 0.00173
Zn6 0.00022 -0.00102 -0.00359
Zn7 0.01856 0.00782 0.03578
Zn8 -0.00020 -0.00286 0.00111
Zn9 -0.00025 -0.00114 -0.00011
Zn10 0.01017 -0.01168 0.00192
Zn11 -0.00079 0.00046 -0.00156
Zn12 0.00056 0.00099 -0.00158
Te1 0.01021 -0.00190 0.00273
Te2 -0.00030 -0.00076 0.00214
Te3 -0.03542 -0.03042 0.03566
Te4 -0.00113 -0.00068 0.00593
Te5 0.00117 0.00267 0.00492
Te6 -0.00009 0.00038 -0.00121
Te7 0.00018 -0.00076 0.00005
Te8 0.00018 -0.00030 0.00023
Te9 0.00013 -0.00321 0.00891
Te10 0.00359 0.04834 -0.10974
Te11 -0.00114 -0.00128 0.00204
Te12 -0.00373 -0.00481 0.00810
Te13 -0.00085 -0.00001 -0.00087
Te14 -0.00025 -0.00003 0.00082
Te15 0.00162 0.00031 0.00052
Te16 -0.00060 -0.00021 0.00109
Ce1 0.00086 -0.00006 0.00010
Ce2 -0.00174 -0.00037 0.00151
Ce3 -0.00095 0.00084 -0.00010
Ce4 -0.00032 -0.00050 -0.00109
Ce5 0.00007 0.00091 0.00020
Ce6 -0.00010 -0.00017 -0.00170
Ce7 0.00039 -0.00143 -0.00133
Ce8 -0.00037 0.00144 0.00274

Te10 moved by 0.00000 0.00591 -0.01379; energy -223980.455936
F1 -0.00014 -0.00046 0.00021
F2 -0.00029 -0.00051 -0.00009
F3 -0.00102 0.00115 -0.00138
F4 -0.00112 -0.00031 0.00021
F5 0.00014 -0.00005 -0.00089
F6 0.00044 -0.00158 -0.00222
F7 -0.00064 -0.00098 0.00016
F8 0.00138 -0.00007 -0.00022
F9 0.00022 -0.00031 -0.00026
F10 -0.00033 -0.00034 0.00018
F11 0.00029 0.00010 -0.00061
F12 0.00042 0.00069 -0.00001
F13 -0.00015 -0.00015 0.00027
F14 0.00161 0.00324 -0.00171
F15 0.00058 -0.00081 -0.00068
F16 -0.00007 0.00070 0.00045
F17 0.00035 0.00031 -0.00019
F18 -0.00009 -0.00004 -0.00006
F19 0.00010 0.00027 -0.00039
F20 0.00079 -0.00003 0.00001
F21 0.00024 -0.00001 0.00040
F22 0.00011 -0.00007 -0.00001
F23 -0.00016 0.00004 -0.00044
F24 -0.00016 -0.00047 -0.00053
Zn1 -0.00001 -0.00037 0.00041
Zn2 0.00050 -0.00089 0.00137
Zn3 -0.00058 -0.00232 -0.00198
Zn4 -0.00032 -0.00073 0.00028
Zn5 0.00098 0.00121 -0.00235
Zn6 -0.00153 0.00075 0.00328
Zn7 -0.01724 -0.00744 -0.03364
Zn8 0.00030 0.00266 -0.00021
Zn9 -0.00021 0.00128 0.00038
Zn10 -0.01002 0.01116 -0.00110
Zn11 0.00105 0.00016 0.00124
Zn12 -0.00072 -0.00123 0.00131
Te1 -0.00998 0.00294 -0.00295
Te2 0.00050 0.00068 -0.00167
Te3 0.03782 0.03191 -0.03593
Te4 0.00138 0.00029 -0.00549
Te5 -0.00107 -0.00252 -0.00361
Te6 -0.00025 0.00024 0.00127
Te7 0.00015 0.00135 0.00060
Te8 -0.00002 0.00033 -0.00017
Te9 -0.00102 0.00180 -0.00942
Te10 -0.00583 -0.05150 0.10814
Te11 0.00040 -0.00032 -0.00205
Te12 0.00459 0.00543 -0.00981
Te13 0.00091 0.00118 0.00021
Te14 -0.00050 0.00029 -0.00029
Te15 -0.00044 0.00085 -0.00078
Te16 0.00056 0.00048 -0.00064
Ce1 0.00004 0.00049 -0.00035
Ce2 -0.00055 -0.00092 -0.00175
Ce3 -0.00070 -0.00073 0.00009
Ce4 -0.00025 0.00173 0.00118
Ce5 -0.00015 0.00090 0.00057
Ce6 -0.00014 0.00020 0.00069
Ce7 0.00052 0.00082 -0.00009
Ce8 -0.00068 -0.00045 0.00108

Te11 moved by 0.01500 0.00000 0.00000; energy -223980.456050
F1 -0.00032 -0.00053 0.00035
F2 -0.00009 0.00023 -0.00003
F3 -0.00011 -0.00049 -0.00063
F4 -0.00023 -0.00350 0.00099
F5 0.00046 0.00328 -0.00095
F6 0.00111 0.00050 -0.00078
F7 -0.00120 -0.00059 0.00045
F8 0.00097 -0.00012 -0.00012
F9 0.00054 -0.00046 -0.00050
F10 -0.00026 -0.00065 -0.00022
F11 0.00009 0.00040 0.00152
F12 0.00018 0.00054 -0.00026
F13 0.00016 -0.00030 0.00044
F14 0.00038 0.00072 -0.00023
F15 0.00055 -0.00007 0.00019
F16 -0.00014 0.00015 -0.00003
F17 0.00033 -0.00007 0.00001
F18 0.00058 -0.00060 -0.00182
F19 0.00008 0.00010 -0.00037
F20 0.00103 -0.00010 0.00003
F21 0.00042 0.00020 0.00061
F22 0.00025 0.00017 0.00001
F23 -0.00030 0.00017 -0.00034
F24 0.00513 0.00285 0.00209
Zn1 -0.00060 -0.00005 -0.00024
Zn2 -0.00023 -0.00040 0.00014
Zn3 0.00040 0.00084 0.00003
Zn4 0.00024 -0.00041 -0.00071
Zn5 0.00136 0.00067 -0.00204
Zn6 0.06484 -0.00911 0.00612
Zn7 0.00013 -0.00019 0.00040
Zn8 -0.00010 -0.00005 0.00055
Zn9 -0.00026 0.00006 0.00025
Zn10 0.00015 -0.00003 0.00099
Zn11 0.00454 0.01236 -0.00614
Zn12 0.00002 0.00030 0.00117
Te1 0.00308 0.00158 -0.00313
Te2 0.00922 0.00258 -0.00387
Te3 0.00085 -0.00117 0.00297
Te4 0.00044 -0.00016 0.00000
Te5 0.00002 0.00003 0.00053
Te6 -0.00031 0.00009 -0.00021
Te7 0.00020 0.00026 0.00044
Te8 0.00022 0.00049 -0.00030
Te9 0.00052 -0.00056 -0.00005
Te10 0.00117 -0.00012 -0.00100
Te11 -0.10316 -0.00966 0.00664
Te12 0.01006 -0.00091 -0.00361
Te13 -0.00046 0.00102 0.00022
Te14 -0.00048 0.00018 0.00022
Te15 0.00068 0.00049 -0.00015
Te16 -0.00004 0.00016 0.00018
Ce1 0.00091 0.00003 -0.00051
Ce2 -0.00124 -0.00097 -0.00024
Ce3 -0.00089 0.00005 0.00019
Ce4 0.00050 0.00096 0.00022
Ce5 0.00026 0.00081 0.00072
Ce6 -0.00086 0.00006 -0.00135
Ce7 -0.00038 -0.00114 -0.00063
Ce8 -0.00046 0.00014 0.00180

Te11 moved by -0.01500 0.00000 0.00000; energy -223980.456035
F1 -0.00020 -0.00050 0.00033
F2 -0.00024 -0.00010 -0.00015
F3 -0.00013 -0.00060 -0.00041
F4 -0.00179 0.00364 -0.00053
F5 -0.00044 -0.00281 -0.00052
F6 0.00121 0.00022 -0.00093
F7 -0.00019 -0.00100 0.00032
F8 0.00096 -0.00022 -0.00028
F9 0.00052 -0.00055 -0.00052
F10 -0.00027 -0.00081 -0.00045
F11 0.00007 -0.00054 -0.00184
F12 0.00021 0.00043 -0.00030
F13 -0.00011 -0.00021 0.00029
F14 0.00037 0.00032 -0.00008
F15 0.00044 -0.00024 0.00008
F16 -0.00024 -0.00007 -0.00001
F17 0.00023 0.00016 0.00029
F18 -0.00051 0.00036 0.00259
F19 0.00008 -0.00014 -0.00033
F20 0.00077 -0.00005 0.00025
F21 0.00016 0.00007 0.00068
F22 -0.00006 0.00025 0.00080
F23 -0.00017 -0.00019 -0.00025
F24 -0.00521 -0.00228 -0.00153
Zn1 -0.00035 0.00016 0.00029
Zn2 0.00001 -0.00024 -0.00042
Zn3 -0.00071 -0.00028 -0.00009
Zn4 -0.00054 0.00036 0.00037
Zn5 -0.00160 -0.00110 0.00117
Zn6 -0.07091 0.00942 -0.00703
Zn7 0.00000 -0.00003 -0.00024
Zn8 0.00018 -0.00015 0.00039
Zn9 -0.00021 0.00007 0.00002
Zn10 0.00006 -0.00056 -0.00033
Zn11 -0.00455 -0.01163 0.00566
Zn12 -0.00012 -0.00054 -0.00147
Te1 -0.00278 -0.00043 0.00287
Te2 -0.00900 -0.00263 0.00431
Te3 -0.00032 0.00118 -0.00198
Te4 -0.00014 -0.00025 0.00047
Te5 0.00007 0.00010 0.00077
Te6 -0.00003 0.00050 0.00024
Te7 0.00014 0.00030 0.00020
Te8 -0.00006 -0.00049 0.00038
Te9 -0.00137 -0.00075 -0.00057
Te10 -0.00053 -0.00095 0.00031
Te11 0.10764 0.00738 -0.00578
Te12 -0.00919 0.00134 0.00226
Te13 0.00052 0.00011 -0.00092
Te14 -0.00027 0.00008 0.00032
Te15 0.00051 0.00066 -0.00009
Te16 -0.00001 0.00011 0.00028
Ce1 -0.00005 0.00034 0.00029
Ce2 -0.00103 -0.00028 -0.00004
Ce3 -0.00071 -0.00001 -0.00018
Ce4 -0.00111 0.00038 -0.00010
Ce5 -0.00035 0.00105 -0.00007
Ce6 0.00067 0.00008 0.00027
Ce7 0.00130 0.00062 -0.00094
Ce8 -0.00065 0.00095 0.00193

Te11 moved by 0.00000 0.01500 -0.00007; energy -223980.456098
F1 -0.00021 -0.00065 0.00102
F2 -0.00010 0.00039 -0.00058
F3 -0.00013 -0.00066 -0.00032
F4 -0.00384 0.00507 -0.00157
F5 0.00243 0.00698 -0.00266
F6 0.00112 0.00060 -0.00097
F7 0.00090 -0.00029 0.00069
F8 0.00095 0.00002 -0.00032
F9 0.00064 -0.00031 -0.00027
F10 -0.00027 0.00012 -0.00002
F11 0.00079 -0.00098 0.00203
F12 0.00006 0.00073 -0.00007
F13 0.00015 0.00053 0.00022
F14 0.00038 0.00039 0.00006
F15 0.00000 0.00433 -0.00119
F16 -0.00020 0.00017 0.00006
F17 0.00017 -0.00071 0.00023
F18 -0.00081 -0.00114 0.00192
F19 0.00010 0.00048 0.00058
F20 0.00093 -0.00014 0.00076
F21 -0.00124 0.00059 0.00088
F22 0.00021 -0.00069 0.00489
F23 -0.00039 0.00094 -0.00045
F24 0.00377 0.00193 0.00197
Zn1 -0.00116 -0.00038 -0.00066
Zn2 -0.00120 -0.00200 0.00172
Zn3 0.00096 0.00098 0.00008
Zn4 0.00113 -0.00034 -0.00002
Zn5 -0.00009 0.00472 0.00395
Zn6 -0.00933 0.00615 -0.00141
Zn7 -0.00011 -0.00030 0.00049
Zn8 -0.00076 0.00126 0.00013
Zn9 -0.00017 0.00026 0.00036
Zn10 0.00061 0.00014 0.00168
Zn11 0.01429 0.03985 -0.02555
Zn12 0.00001 0.00001 0.00084
Te1 0.00237 0.00045 -0.00457
Te2 -0.00191 0.00145 -0.00213
Te3 0.00033 0.00010 -0.00109
Te4 0.00026 0.00003 -0.00020
Te5 0.00005 -0.00008 0.00052
Te6 -0.00030 0.00004 -0.00027
Te7 0.00019 0.00016 0.00050
Te8 0.00099 0.00985 -0.00222
Te9 0.00017 0.00041 -0.00187
Te10 0.00023 -0.00059 -0.00091
Te11 -0.00958 -0.09725 0.01405
Te12 -0.00050 -0.00121 -0.00081
Te13 0.00010 0.00424 0.00503
Te14 -0.00044 0.00037 0.00009
Te15 0.00070 0.00030 -0.00027
Te16 0.00010 -0.00022 -0.00014
Ce1 0.00059 -0.00334 0.00090
Ce2 -0.00107 -0.00170 -0.00012
Ce3 -0.00080 0.00011 -0.00082
Ce4 -0.00006 0.01804 0.00943
Ce5 0.00010 0.00262 -0.00221
Ce6 -0.00043 0.00136 -0.00299
Ce7 -0.00012 -0.00276 0.00026
Ce8 -0.00059 -0.00040 0.00136

Te11 moved by 0.00000 -0.01500 0.00007; energy -223980.456124
F1 -0.00031 -0.00041 -0.00035
F2 -0.00022 -0.00035 0.00059
F3 -0.00012 -0.00043 -0.00068
F4 0.00191 -0.00497 0.00204
F5 -0.00250 -0.00661 0.00121
F6 0.00115 0.00012 -0.00066
F7 -0.00231 -0.00132 0.00013
F8 0.00098 -0.00039 -0.00003
F9 0.00039 -0.00077 -0.00065
F10 -0.00025 -0.00155 -0.00064
F11 -0.00066 0.00091 -0.00240
F12 0.00035 0.00020 -0.00043
F13 -0.00015 -0.00107 0.00058
F14 0.00038 0.00062 -0.00032
F15 0.00095 -0.00454 0.00147
F16 -0.00021 -0.00010 -0.00004
F17 0.00038 0.00080 0.00010
F18 0.00096 0.00091 -0.00121
F19 0.00006 -0.00054 -0.00129
F20 0.00091 -0.00004 -0.00050
F21 0.00184 -0.00039 0.00045
F22 -0.00007 0.00108 -0.00422
F23 -0.00006 -0.00102 -0.00004
F24 -0.00378 -0.00140 -0.00136
Zn1 0.00021 0.00049 0.00070
Zn2 0.00098 0.00134 -0.00198
Zn3 -0.00128 -0.00041 -0.00015
Zn4 -0.00143 0.00029 -0.00033
Zn5 -0.00004 -0.00524 -0.00474
Zn6 0.00842 -0.00655 0.00105
Zn7 0.00024 0.00009 -0.00033
Zn8 0.00084 -0.00145 0.00083
Zn9 -0.00030 -0.00012 -0.00010
Zn10 -0.00040 -0.00072 -0.00100
Zn11 -0.01319 -0.03771 0.02355
Zn12 -0.00012 -0.00025 -0.00114
Te1 -0.00204 0.00072 0.00422
Te2 0.00210 -0.00153 0.00261
Te3 0.00015 -0.00011 0.00212
Te4 0.00004 -0.00043 0.00067
Te5 0.00004 0.00021 0.00077
Te6 -0.00004 0.00056 0.00031
Te7 0.00017 0.00039 0.00016
Te8 -0.00084 -0.00958 0.00226
Te9 -0.00102 -0.00172 0.00124
Te10 0.00044 -0.00049 0.00019
Te11 0.00752 0.09518 -0.01151
Te12 0.00147 0.00164 -0.00071
Te13 -0.00004 -0.00310 -0.00566
Te14 -0.00033 -0.00010 0.00048
Te15 0.00049 0.00085 0.00002
Te16 -0.00015 0.00049 0.00060
Ce1 0.00029 0.00351 -0.00121
Ce2 -0.00111 0.00076 -0.00048
Ce3 -0.00081 -0.00008 0.00071
Ce4 -0.00043 -0.01791 -0.00968
Ce5 -0.00020 -0.00065 0.00288
Ce6 0.00024 -0.00103 0.00196
Ce7 0.00100 0.00246 -0.00234
Ce8 -0.00054 0.00147 0.00229

Te11 moved by 0.00000 -0.00591 0.01379; energy -223980.455911
F1 -0.00006 -0.00032 0.00110
F2 -0.00029 -0.00039 -0.00069
F3 -0.00024 -0.00058 0.00022
F4 0.00044 -0.00296 -0.00064
F5 -0.00119 -0.00418 -0.00168
F6 0.00127 0.00012 -0.00102
F7 -0.00016 -0.00057 0.00004
F8 0.00096 -0.00035 -0.00034
F9 0.00062 -0.00045 -0.00040
F10 -0.00029 -0.00054 -0.00087
F11 0.00203 0.00160 0.00478
F12 0.00011 0.00059 -0.00012
F13 -0.00012 -0.00034 0.00004
F14 0.00050 0.00047 0.00074
F15 0.00040 0.00002 -0.00057
F16 -0.00022 -0.00034 0.00021
F17 0.00046 0.00013 0.00079
F18 -0.00166 0.00086 0.00323
F19 0.00011 0.00050 0.00081
F20 0.00073 0.00006 0.00078
F21 -0.00023 0.00036 0.00042
F22 0.00004 0.00034 0.00121
F23 -0.00010 -0.00024 -0.00061
F24 0.00009 0.00055 -0.00125
Zn1 -0.00055 -0.00105 0.00171
Zn2 0.00032 -0.00017 -0.00137
Zn3 0.00052 -0.00066 0.00002
Zn4 -0.00050 0.00114 0.00076
Zn5 -0.00022 0.00014 0.04536
Zn6 0.00830 -0.00349 0.00550
Zn7 0.00107 0.00174 -0.00121
Zn8 -0.00007 -0.00022 -0.00039
Zn9 -0.00015 0.00035 -0.00036
Zn10 -0.00022 -0.00072 -0.00204
Zn11 -0.01222 -0.03457 0.02725
Zn12 -0.00121 0.00049 -0.00144
Te1 -0.00317 0.00095 0.00766
Te2 0.00348 -0.00391 0.00192
Te3 -0.00009 0.00108 0.00064
Te4 0.00001 -0.00107 0.00128
Te5 0.00005 0.00010 0.00125
Te6 -0.00021 0.00041 0.00069
Te7 0.00012 0.00048 -0.00021
Te8 -0.00077 -0.00380 0.00080
Te9 -0.00119 -0.00583 0.00721
Te10 -0.00033 -0.00126 0.00161
Te11 0.00814 0.04706 -0.11411
Te12 -0.00167 0.00040 0.00411
Te13 -0.00040 0.00337 0.00312
Te14 -0.00032 -0.00015 0.00045
Te15 0.00032 0.00081 -0.00022
Te16 0.00027 0.00000 0.00038
Ce1 0.00024 0.00122 0.00120
Ce2 -0.00113 0.00015 0.00033
Ce3 -0.00082 -0.00009 -0.00142
Ce4 -0.00057 0.00300 0.00461
Ce5 0.00008 0.00015 -0.00231
Ce6 -0.00048 -0.00084 -0.00106
Ce7 0.00077 -0.00002 0.00102
Ce8 -0.00063 0.00046 0.00106

Te11 moved by 0.00000 0.00591 -0.01379; energy -223980.455904
F1 -0.00051 -0.00074 -0.00033
F2 -0.00004 0.00047 0.00049
F3 0.00001 -0.00055 -0.00118
F4 -0.00240 0.00306 0.00104
F5 0.00120 0.00465 0.00013
F6 0.00103 0.00055 -0.00074
F7 -0.00128 -0.00105 0.00074
F8 0.00108 -0.00001 -0.00003
F9 0.00044 -0.00056 -0.00062
F10 -0.00026 -0.00088 0.00027
F11 -0.00191 -0.00184 -0.00507
F12 0.00036 0.00032 -0.00047
F13 0.00015 -0.00019 0.00063
F14 0.00022 0.00050 -0.00096
F15 0.00059 -0.00035 0.00087
F16 -0.00013 0.00038 -0.00039
F17 0.00007 -0.00009 -0.00053
F18 0.00169 -0.00120 -0.00247
F19 0.00006 -0.00055 -0.00148
F20 0.00110 -0.00026 -0.00049
F21 0.00081 -0.00014 0.00086
F22 0.00015 -0.00005 -0.00035
F23 -0.00034 0.00021 -0.00011
F24 -0.00004 0.00011 0.00189
Zn1 -0.00039 0.00113 -0.00166
Zn2 -0.00053 -0.00046 0.00109
Zn3 -0.00083 0.00121 -0.00009
Zn4 0.00019 -0.00118 -0.00110
Zn5 0.00010 -0.00022 -0.04298
Zn6 -0.00931 0.00316 -0.00568
Zn7 -0.00094 -0.00197 0.00135
Zn8 0.00015 0.00002 0.00133
Zn9 -0.00032 -0.00022 0.00062
Zn10 0.00042 0.00012 0.00270
Zn11 0.01339 0.03741 -0.02890
Zn12 0.00110 -0.00071 0.00113
Te1 0.00338 0.00019 -0.00781
Te2 -0.00332 0.00383 -0.00144
Te3 0.00057 -0.00108 0.00040
Te4 0.00028 0.00065 -0.00080
Te5 0.00004 0.00002 0.00004
Te6 -0.00013 0.00020 -0.00065
Te7 0.00019 0.00010 0.00085
Te8 0.00093 0.00383 -0.00073
Te9 0.00032 0.00461 -0.00805
Te10 0.00098 0.00017 -0.00228
Te11 -0.01003 -0.05120 0.11236
Te12 0.00259 0.00003 -0.00560
Te13 0.00044 -0.00219 -0.00375
Te14 -0.00043 0.00041 0.00009
Te15 0.00087 0.00034 -0.00004
Te16 -0.00032 0.00028 0.00007
Ce1 0.00066 -0.00087 -0.00154
Ce2 -0.00128 -0.00107 -0.00020
Ce3 -0.00080 0.00016 0.00170
Ce4 0.00004 -0.00152 -0.00449
Ce5 -0.00022 0.00204 0.00282
Ce6 0.00044 0.00099 -0.00025
Ce7 0.00013 -0.00052 -0.00254
Ce8 -0.00047 0.00055 0.00234

Te12 moved by 0.01500 0.00000 0.00000; energy -223980.456069
F1 -0.00035 -0.00057 0.00011
F2 0.00018 0.00079 0.00031
F3 -0.00010 -0.00041 -0.00069
F4 -0.00070 -0.00063 0.00044
F5 -0.00043 0.00003 -0.00035
F6 0.00081 0.00093 -0.00056
F7 -0.00097 -0.00085 0.00045
F8 0.00103 -0.00012 0.00001
F9 0.00062 -0.00032 -0.00046
F10 -0.00038 -0.00020 -0.00012
F11 -0.00004 -0.00017 -0.00062
F12 0.00011 0.00080 -0.00023
F13 0.00031 -0.00033 0.00059
F14 0.00040 0.00110 -0.00042
F15 0.00051 -0.00026 0.00022
F16 0.00003 0.00047 -0.00021
F17 0.00027 0.00012 -0.00002
F18 0.00025 -0.00020 -0.00018
F19 0.00006 0.00033 -0.00035
F20 0.00103 -0.00006 -0.00009
F21 0.00057 0.00006 0.00068
F22 0.00006 0.00017 -0.00002
F23 -0.00050 -0.00006 -0.00005
F24 -0.00015 0.00065 0.00099
Zn1 -0.00066 -0.00084 0.00043
Zn2 -0.00026 -0.00044 0.00015
Zn3 0.01230 0.01867 0.00711
Zn4 0.00023 -0.00002 -0.00032
Zn5 0.00743 -0.00079 -0.00102
Zn6 0.01453 -0.00155 -0.02372
Zn7 0.00018 -0.00024 0.00013
Zn8 -0.00034 0.00028 -0.00094
Zn9 -0.00032 0.00019 0.00021
Zn10 0.00003 0.00080 0.00287
Zn11 -0.00038 -0.00101 0.00113
Zn12 0.00029 -0.00014 -0.00007
Te1 0.04312 -0.03951 0.02362
Te2 0.00052 -0.00098 0.00157
Te3 0.00434 0.00168 0.00139
Te4 0.00093 -0.00050 0.00067
Te5 0.00021 0.00008 0.00050
Te6 -0.00005 -0.00013 -0.00139
Te7 -0.00065 -0.00146 0.00097
Te8 0.00008 0.00029 -0.00012
Te9 -0.00044 -0.00062 -0.00078
Te10 0.00579 0.00260 -0.00349
Te11 0.00929 -0.00182 -0.00280
Te12 -0.10250 0.02392 -0.00771
Te13 0.00452 0.00013 0.00196
Te14 -0.00040 0.00012 0.00027
Te15 0.00126 0.00020 -0.00052
Te16 0.00014 0.00000 0.00009
Ce1 0.00074 0.00026 -0.00086
Ce2 -0.00145 -0.00155 -0.00036
Ce3 -0.00097 -0.00036 0.00029
Ce4 0.00004 0.00208 0.00088
Ce5 0.00006 0.00071 0.00101
Ce6 -0.00019 0.00013 -0.00019
Ce7 0.00019 -0.00061 -0.00193
Ce8 -0.00027 -0.00079 0.00157

Te12 moved by -0.01500 0.00000 0.00000; energy -223980.456062
F1 -0.00016 -0.00047 0.00059
F2 -0.00050 -0.00070 -0.00051
F3 -0.00011 -0.00067 -0.00035
F4 -0.00131 0.00077 0.00001
F5 0.00044 0.00052 -0.00113
F6 0.00150 -0.00020 -0.00116
F7 -0.00043 -0.00072 0.00032
F8 0.00088 -0.00022 -0.00042
F9 0.00043 -0.00068 -0.00056
F10 -0.00014 -0.00128 -0.00056
F11 0.00023 0.00004 0.00035
F12 0.00028 0.00019 -0.00034
F13 -0.00025 -0.00020 0.00015
F14 0.00035 -0.00007 0.00012
F15 0.00048 -0.00006 0.00006
F16 -0.00041 -0.00039 0.00020
F17 0.00028 0.00000 0.00032
F18 -0.00018 -0.00002 0.00098
F19 0.00010 -0.00031 -0.00032
F20 0.00078 -0.00009 0.00040
F21 0.00000 0.00024 0.00060
F22 0.00012 0.00023 0.00081
F23 0.00001 0.00006 -0.00056
F24 0.00018 0.00005 -0.00036
Zn1 -0.00030 0.00095 -0.00037
Zn2 0.00004 -0.00019 -0.00042
Zn3 -0.01265 -0.01759 -0.00692
Zn4 -0.00052 -0.00001 -0.00003
Zn5 -0.00747 0.00032 0.00048
Zn6 -0.01579 0.00115 0.02256
Zn7 -0.00006 0.00002 0.00003
Zn8 0.00041 -0.00049 0.00187
Zn9 -0.00015 -0.00005 0.00005
Zn10 0.00020 -0.00139 -0.00217
Zn11 0.00061 0.00162 -0.00152
Zn12 -0.00038 -0.00012 -0.00024
Te1 -0.04182 0.03911 -0.02279
Te2 -0.00032 0.00084 -0.00097
Te3 -0.00379 -0.00166 -0.00035
Te4 -0.00065 0.00009 -0.00020
Te5 -0.00011 0.00005 0.00080
Te6 -0.00027 0.00069 0.00140
Te7 0.00103 0.00195 -0.00031
Te8 0.00008 -0.00026 0.00019
Te9 -0.00042 -0.00069 0.00017
Te10 -0.00523 -0.00372 0.00285
Te11 -0.00995 0.00018 0.00269
Te12 0.10207 -0.02209 0.00535
Te13 -0.00435 0.00104 -0.00255
Te14 -0.00035 0.00013 0.00027
Te15 -0.00007 0.00096 0.00025
Te16 -0.00019 0.00027 0.00038
Ce1 0.00015 0.00014 0.00062
Ce2 -0.00080 0.00029 0.00005
Ce3 -0.00066 0.00048 -0.00032
Ce4 -0.00061 -0.00088 -0.00085
Ce5 -0.00019 0.00111 -0.00044
Ce6 -0.00002 -0.00005 -0.00088
Ce7 0.00071 0.00002 0.00046
Ce8 -0.00082 0.00181 0.00221

Te12 moved by 0.00000 0.01500 -0.00007; energy -223980.456067
F1 -0.00012 -0.00033 0.00068
F2 -0.00015 -0.00073 -0.00040
F3 -0.00031 -0.00023 -0.00053
F4 -0.00094 0.00012 0.00017
F5 0.00006 0.00023 -0.00071
F6 0.00112 0.00140 -0.00064
F7 -0.00086 -0.00067 0.00047
F8 0.00067 0.00008 0.00005
F9 0.00038 -0.00032 -0.00040
F10 -0.00053 -0.00018 -0.00027
F11 0.00000 -0.00006 -0.00023
F12 0.00036 0.00074 -0.00027
F13 -0.00040 0.00049 0.00008
F14 0.00058 0.00100 -0.00021
F15 0.00047 -0.00017 0.00011
F16 -0.00006 0.00052 0.00009
F17 0.00031 -0.00009 0.00014
F18 0.00016 -0.00012 0.00034
F19 0.00002 0.00038 -0.00021
F20 0.00080 0.00015 0.00056
F21 0.00045 0.00026 0.00076
F22 0.00008 0.00023 0.00038
F23 0.00005 0.00018 -0.00032
F24 -0.00001 0.00385 0.00576
Zn1 -0.00048 -0.00007 0.00087
Zn2 -0.00002 -0.00051 0.00004
Zn3 0.02094 0.03189 0.01685
Zn4 -0.00019 -0.00004 0.00008
Zn5 0.00052 0.00170 -0.00086
Zn6 -0.00216 0.00268 0.00453
Zn7 0.00102 0.00046 0.00207
Zn8 -0.00030 0.00066 0.00022
Zn9 -0.00030 0.00055 0.00015
Zn10 -0.00065 0.00069 -0.00157
Zn11 0.00057 0.00056 0.00025
Zn12 -0.00103 -0.00018 0.00075
Te1 -0.04623 0.04670 -0.02701
Te2 0.00000 0.00137 -0.00510
Te3 0.00714 0.00162 -0.00021
Te4 0.00019 0.00000 -0.00096
Te5 0.00003 -0.00030 0.00046
Te6 0.00009 0.00331 0.00413
Te7 -0.00110 0.00936 -0.00060
Te8 0.00009 -0.00002 -0.00012
Te9 -0.00071 -0.00069 -0.00142
Te10 0.00006 -0.00055 -0.00591
Te11 -0.00148 -0.00222 -0.00039
Te12 0.02212 -0.10243 0.01061
Te13 0.00167 0.00235 0.00072
Te14 -0.00036 -0.00002 0.00027
Te15 0.00020 0.00073 -0.00084
Te16 0.00033 0.00027 -0.00002
Ce1 0.00102 -0.00085 -0.00079
Ce2 -0.00190 -0.00150 -0.00127
Ce3 -0.00099 -0.00119 -0.00019
Ce4 -0.00024 0.00083 0.00007
Ce5 0.00000 0.00037 0.00011
Ce6 -0.00014 0.00031 -0.00176
Ce7 0.00030 -0.00137 -0.00016
Ce8 -0.00018 -0.00120 0.00158

Te12 moved by 0.00000 -0.01500 0.00007; energy -223980.456064
F1 -0.00038 -0.00073 -0.00001
F2 -0.00015 0.00069 0.00046
F3 0.00010 -0.00086 -0.00047
F4 -0.00101 0.00006 0.00031
F5 -0.00005 0.00029 -0.00076
F6 0.00114 -0.00072 -0.00102
F7 -0.00055 -0.00102 0.00036
F8 0.00129 -0.00047 -0.00040
F9 0.00065 -0.00077 -0.00054
F10 0.00001 -0.00125 -0.00041
F11 0.00015 -0.00011 -0.00007
F12 0.00007 0.00018 -0.00026
F13 0.00040 -0.00106 0.00073
F14 0.00016 0.00002 -0.00006
F15 0.00050 -0.00012 0.00020
F16 -0.00034 -0.00051 -0.00008
F17 0.00023 0.00016 0.00019
F18 -0.00005 -0.00015 0.00045
F19 0.00014 -0.00038 -0.00048
F20 0.00101 -0.00035 -0.00027
F21 0.00015 -0.00008 0.00062
F22 0.00010 0.00015 0.00039
F23 -0.00051 -0.00030 -0.00017
F24 -0.00002 -0.00334 -0.00524
Zn1 -0.00053 0.00017 -0.00082
Zn2 -0.00019 -0.00014 -0.00032
Zn3 -0.01999 -0.02957 -0.01575
Zn4 -0.00009 -0.00001 -0.00048
Zn5 -0.00075 -0.00215 0.00028
Zn6 0.00083 -0.00279 -0.00464
Zn7 -0.00089 -0.00070 -0.00195
Zn8 0.00040 -0.00085 0.00072
Zn9 -0.00017 -0.00043 0.00009
Zn10 0.00087 -0.00131 0.00220
Zn11 -0.00034 0.00005 -0.00065
Zn12 0.00093 -0.00005 -0.00105
Te1 0.04832 -0.04676 0.02806
Te2 0.00019 -0.00148 0.00558
Te3 -0.00669 -0.00163 0.00118
Te4 0.00011 -0.00040 0.00143
Te5 0.00006 0.00044 0.00082
Te6 -0.00044 -0.00268 -0.00404
Te7 0.00139 -0.00869 0.00118
Te8 0.00008 0.00006 0.00020
Te9 -0.00015 -0.00062 0.00080
Te10 0.00056 -0.00053 0.00533
Te11 0.00076 0.00062 0.00047
Te12 -0.02394 0.10210 -0.01490
Te13 -0.00164 -0.00117 -0.00137
Te14 -0.00042 0.00028 0.00031
Te15 0.00099 0.00045 0.00060
Te16 -0.00038 0.00000 0.00049
Ce1 -0.00015 0.00105 0.00046
Ce2 -0.00027 0.00077 0.00074
Ce3 -0.00066 0.00136 0.00008
Ce4 -0.00030 0.00038 0.00007
Ce5 -0.00013 0.00151 0.00050
Ce6 -0.00007 0.00005 0.00077
Ce7 0.00055 0.00113 -0.00198
Ce8 -0.00093 0.00221 0.00212

Te12 moved by 0.00000 -0.00591 0.01379; energy -223980.455928
F1 -0.00024 -0.00054 0.00115
F2 -0.00019 0.00118 -0.00006
F3 0.00003 -0.00120 -0.00029
F4 -0.00087 0.00067 0.00022
F5 -0.00018 0.00070 -0.00073
F6 0.00081 0.00054 -0.00175
F7 -0.00071 -0.00060 0.00083
F8 0.00130 -0.00029 -0.00106
F9 0.00063 -0.00050 -0.00117
F10 -0.00007 -0.00104 -0.00088
F11 -0.00019 -0.00006 0.00098
F12 0.00008 0.00049 -0.00083
F13 0.00035 -0.00064 0.00053
F14 0.00023 -0.00046 0.00022
F15 0.00039 0.00034 0.00049
F16 -0.00031 -0.00026 -0.00104
F17 0.00025 -0.00002 0.00098
F18 0.00013 -0.00020 0.00138
F19 0.00004 -0.00027 -0.00038
F20 0.00091 0.00008 0.00112
F21 0.00032 0.00030 0.00111
F22 0.00001 0.00028 0.00135
F23 -0.00048 -0.00005 -0.00029
F24 0.00024 0.00305 0.00396
Zn1 -0.00094 0.00015 -0.00028
Zn2 -0.00023 -0.00031 -0.00115
Zn3 -0.00089 0.00215 0.00350
Zn4 0.00005 0.00067 -0.00023
Zn5 -0.00015 -0.00175 0.00211
Zn6 -0.02297 0.00323 0.03270
Zn7 -0.00089 -0.00087 -0.00328
Zn8 0.00047 -0.00023 0.00141
Zn9 -0.00015 -0.00042 -0.00053
Zn10 0.00342 -0.00360 0.00151
Zn11 -0.00069 0.00135 -0.00196
Zn12 0.00131 0.00004 -0.00230
Te1 0.04744 -0.04468 0.03512
Te2 -0.00104 -0.00404 0.00969
Te3 -0.00757 0.00117 0.00162
Te4 0.00043 -0.00059 0.00262
Te5 0.00018 0.00006 0.00114
Te6 -0.00127 0.00516 0.00527
Te7 0.00124 -0.00642 0.00057
Te8 0.00015 -0.00020 0.00035
Te9 0.00003 -0.00084 0.00167
Te10 0.00071 -0.00439 0.00929
Te11 -0.00263 -0.00028 0.00501
Te12 -0.01609 0.05303 -0.10772
Te13 -0.00044 -0.00034 -0.00094
Te14 -0.00029 0.00007 0.00085
Te15 0.00060 -0.00013 -0.00070
Te16 0.00007 0.00033 0.00053
Ce1 0.00035 -0.00040 0.00084
Ce2 -0.00090 -0.00037 0.00231
Ce3 -0.00087 -0.00028 -0.00018
Ce4 -0.00032 -0.00101 -0.00180
Ce5 0.00002 0.00170 -0.00131
Ce6 -0.00036 -0.00026 -0.00359
Ce7 0.00043 -0.00165 -0.00184
Ce8 -0.00076 0.00248 0.00387

Te12 moved by 0.00000 0.00591 -0.01379; energy -223980.455953
F1 -0.00032 -0.00050 -0.00049
F2 -0.00013 -0.00102 0.00003
F3 -0.00028 0.00010 -0.00067
F4 -0.00112 -0.00048 0.00023
F5 0.00021 -0.00016 -0.00076
F6 0.00156 0.00018 0.00015
F7 -0.00071 -0.00104 -0.00002
F8 0.00062 -0.00005 0.00071
F9 0.00040 -0.00054 0.00023
F10 -0.00046 -0.00037 0.00025
F11 0.00033 -0.00008 -0.00132
F12 0.00038 0.00044 0.00029
F13 -0.00025 0.00018 0.00028
F14 0.00048 0.00148 -0.00047
F15 0.00059 -0.00063 -0.00021
F16 -0.00013 0.00029 0.00105
F17 0.00029 0.00008 -0.00064
F18 -0.00004 -0.00008 -0.00066
F19 0.00012 0.00016 -0.00034
F20 0.00090 -0.00029 -0.00090
F21 0.00027 -0.00011 0.00024
F22 0.00014 0.00014 -0.00061
F23 0.00000 -0.00001 -0.00016
F24 -0.00024 -0.00251 -0.00342
Zn1 -0.00001 -0.00007 0.00032
Zn2 0.00001 -0.00033 0.00086
Zn3 0.00051 -0.00175 -0.00365
Zn4 -0.00034 -0.00069 -0.00012
Zn5 -0.00007 0.00132 -0.00272
Zn6 0.02302 -0.00397 -0.03502
Zn7 0.00101 0.00065 0.00338
Zn8 -0.00040 0.00005 -0.00043
Zn9 -0.00032 0.00054 0.00078
Zn10 -0.00313 0.00292 -0.00083
Zn11 0.00090 -0.00073 0.00156
Zn12 -0.00139 -0.00027 0.00194
Te1 -0.04505 0.04397 -0.03430
Te2 0.00118 0.00403 -0.00932
Te3 0.00799 -0.00116 -0.00061
Te4 -0.00014 0.00018 -0.00213
Te5 -0.00010 0.00009 0.00017
Te6 0.00091 -0.00449 -0.00518
Te7 -0.00089 0.00701 0.00010
Te8 0.00001 0.00022 -0.00027
Te9 -0.00087 -0.00047 -0.00227
Te10 -0.00021 0.00314 -0.00977
Te11 0.00186 -0.00135 -0.00499
Te12 0.01402 -0.05000 0.10703
Te13 0.00049 0.00145 0.00026
Te14 -0.00047 0.00018 -0.00028
Te15 0.00059 0.00128 0.00044
Te16 -0.00012 -0.00005 -0.00006
Ce1 0.00047 0.00068 -0.00102
Ce2 -0.00131 -0.00087 -0.00299
Ce3 -0.00072 0.00034 0.00025
Ce4 -0.00022 0.00214 0.00204
Ce5 -0.00004 0.00026 0.00214
Ce6 0.00018 0.00059 0.00251
Ce7 0.00044 0.00131 -0.00007
Ce8 -0.00042 -0.00130 -0.00052

Te13 moved by 0.01500 0.00000 0.00000; energy -223980.456000
F1 -0.00025 -0.00043 0.00060
F2 0.00001 0.00065 -0.00010
F3 -0.00019 -0.00057 -0.00043
F4 -0.00100 0.00016 0.00021
F5 0.00005 0.00036 -0.00075
F6 0.00126 0.00048 -0.00092
F7 -0.00069 -0.00075 0.00042
F8 0.00075 -0.00036 -0.00036
F9 0.00038 -0.00046 -0.00050
F10 -0.00028 -0.00147 -0.00077
F11 0.00011 -0.00008 -0.00014
F12 0.00033 0.00084 -0.00022
F13 -0.00006 -0.00030 0.00031
F14 0.00046 0.00052 -0.00004
F15 0.00052 -0.00029 0.00009
F16 -0.00010 -0.00002 0.00009
F17 0.00028 0.00002 0.00026
F18 0.00002 -0.00009 0.00045
F19 0.00022 -0.00016 -0.00031
F20 0.00089 -0.00034 0.00003
F21 0.00025 0.00016 0.00063
F22 0.00016 0.00023 0.00048
F23 0.00001 0.00058 -0.00050
F24 -0.00005 0.00041 0.00047
Zn1 0.01408 0.01645 -0.01810
Zn2 0.00043 0.00002 -0.00037
Zn3 0.04611 -0.00144 0.01198
Zn4 -0.00069 0.00070 0.00108
Zn5 0.00124 -0.00221 -0.00248
Zn6 -0.00045 -0.00022 -0.00067
Zn7 0.00027 -0.00008 0.00009
Zn8 0.00816 -0.00377 0.00746
Zn9 -0.00038 0.00020 0.00003
Zn10 0.00007 0.00020 0.00083
Zn11 0.00030 0.00014 -0.00028
Zn12 -0.00020 -0.00010 -0.00027
Te1 0.00257 0.00251 -0.00001
Te2 0.00028 -0.00014 0.00027
Te3 0.00223 -0.00578 0.00314
Te4 0.00014 -0.00038 0.00034
Te5 0.00082 0.00001 0.00032
Te6 0.01560 -0.00107 0.00090
Te7 0.00922 0.00359 -0.00399
Te8 0.00122 -0.00066 0.00221
Te9 -0.00043 -0.00053 -0.00016
Te10 0.00090 -0.00013 -0.00114
Te11 -0.00086 -0.00071 -0.00039
Te12 0.00486 0.00182 -0.00055
Te13 -0.11040 -0.01004 0.00184
Te14 -0.00008 0.00002 0.00036
Te15 0.00267 0.00234 -0.00157
Te16 0.00109 -0.00025 0.00006
Ce1 0.00026 0.00029 0.00008
Ce2 -0.00096 -0.00142 -0.00012
Ce3 -0.00041 0.00004 -0.00047
Ce4 -0.00039 0.00060 -0.00012
Ce5 -0.00032 0.00087 0.00018
Ce6 0.00006 0.00005 -0.00070
Ce7 0.00060 -0.00074 -0.00073
Ce8 -0.00075 0.00077 0.00195

Te13 moved by -0.01500 0.00000 0.00000; energy -223980.455981
F1 -0.00025 -0.00061 0.00012
F2 -0.00033 -0.00052 -0.00007
F3 -0.00001 -0.00050 -0.00058
F4 -0.00100 -0.00001 0.00027
F5 -0.00003 0.00016 -0.00072
F6 0.00108 0.00026 -0.00078
F7 -0.00072 -0.00084 0.00038
F8 0.00115 0.00004 -0.00005
F9 0.00067 -0.00052 -0.00052
F10 -0.00023 -0.00002 0.00010
F11 0.00009 -0.00006 -0.00012
F12 0.00005 0.00016 -0.00034
F13 0.00011 -0.00022 0.00044
F14 0.00028 0.00053 -0.00024
F15 0.00047 -0.00003 0.00018
F16 -0.00029 0.00010 -0.00007
F17 0.00028 0.00010 0.00005
F18 0.00005 -0.00013 0.00037
F19 -0.00004 0.00020 -0.00032
F20 0.00093 0.00019 0.00030
F21 0.00033 0.00011 0.00067
F22 0.00003 0.00015 0.00032
F23 -0.00049 -0.00061 -0.00007
F24 0.00006 0.00021 0.00015
Zn1 -0.01517 -0.01587 0.01775
Zn2 -0.00065 -0.00065 0.00010
Zn3 -0.05013 0.00212 -0.01296
Zn4 0.00039 -0.00075 -0.00142
Zn5 -0.00149 0.00205 0.00202
Zn6 -0.00085 -0.00005 0.00031
Zn7 -0.00014 -0.00014 0.00008
Zn8 -0.00776 0.00318 -0.00601
Zn9 -0.00007 -0.00006 0.00022
Zn10 0.00014 -0.00077 -0.00016
Zn11 -0.00006 0.00048 -0.00012
Zn12 0.00009 -0.00014 -0.00003
Te1 -0.00228 -0.00139 -0.00033
Te2 -0.00008 0.00004 0.00023
Te3 -0.00179 0.00583 -0.00213
Te4 0.00015 -0.00003 0.00012
Te5 -0.00076 0.00009 0.00099
Te6 -0.01594 0.00169 -0.00065
Te7 -0.00886 -0.00298 0.00459
Te8 -0.00106 0.00067 -0.00210
Te9 -0.00044 -0.00078 -0.00046
Te10 -0.00024 -0.00093 0.00044
Te11 0.00012 -0.00085 0.00046
Te12 -0.00401 -0.00149 -0.00096
Te13 0.11411 0.01071 -0.00204
Te14 -0.00067 0.00024 0.00018
Te15 -0.00144 -0.00119 0.00136
Te16 -0.00113 0.00055 0.00036
Ce1 0.00062 0.00009 -0.00033
Ce2 -0.00128 0.00005 -0.00023
Ce3 -0.00123 0.00009 0.00043
Ce4 -0.00019 0.00061 0.00015
Ce5 0.00017 0.00096 0.00032
Ce6 -0.00027 0.00003 -0.00039
Ce7 0.00029 0.00025 -0.00095
Ce8 -0.00035 0.00021 0.00174

Te13 moved by 0.00000 0.01500 -0.00007; energy -223980.456042
F1 -0.00037 -0.00062 0.00065
F2 0.00007 0.00175 0.00050
F3 0.00003 -0.00015 -0.00014
F4 -0.00091 0.00083 -0.00007
F5 -0.00011 0.00105 -0.00110
F6 0.00089 0.00139 -0.00062
F7 -0.00048 -0.00049 0.00032
F8 0.00127 0.00103 0.00011
F9 0.00115 0.00016 0.00020
F10 -0.00089 0.01053 -0.00269
F11 0.00039 0.00013 0.00070
F12 -0.00055 0.00131 0.00046
F13 0.00035 0.00077 -0.00001
F14 0.00024 0.00098 0.00020
F15 0.00041 0.00070 -0.00031
F16 -0.00024 0.00098 0.00029
F17 0.00031 0.00008 0.00022
F18 -0.00022 -0.00004 0.00100
F19 0.00028 0.00243 0.00370
F20 0.00100 -0.00018 0.00044
F21 0.00006 0.00043 0.00053
F22 0.00014 0.00003 0.00087
F23 -0.00045 0.00095 -0.00068
F24 0.00021 0.00057 0.00054
Zn1 0.01647 0.02309 -0.02574
Zn2 -0.00072 -0.00186 0.00072
Zn3 0.00252 0.00377 -0.00311
Zn4 0.00071 0.00058 0.00195
Zn5 -0.00092 0.04200 0.01759
Zn6 -0.00162 0.00038 -0.00073
Zn7 0.00003 0.00033 0.00094
Zn8 -0.00453 0.00608 -0.00958
Zn9 -0.00023 0.00001 0.00088
Zn10 -0.00004 0.00039 0.00155
Zn11 0.00011 0.00286 -0.00012
Zn12 -0.00004 -0.00049 0.00018
Te1 0.00255 0.00493 0.00002
Te2 0.00017 -0.00074 0.00006
Te3 -0.00337 0.00875 -0.00106
Te4 0.00033 -0.00036 -0.00008
Te5 0.00034 0.00026 0.00029
Te6 -0.00182 -0.00127 -0.00123
Te7 -0.00153 0.00138 -0.00308
Te8 0.00133 0.00127 -0.00430
Te9 -0.00050 -0.00105 -0.00088
Te10 0.00015 -0.00032 -0.00091
Te11 0.00008 0.00287 0.00460
Te12 0.00001 0.00198 -0.00096
Te13 -0.01106 -0.10554 0.02678
Te14 -0.00043 0.00036 -0.00058
Te15 0.00217 0.00020 -0.00196
Te16 -0.00099 0.00042 -0.00086
Ce1 0.00059 -0.00368 0.00132
Ce2 -0.00112 -0.00463 -0.00074
Ce3 -0.00078 -0.00034 -0.00129
Ce4 -0.00017 -0.00150 -0.00038
Ce5 0.00002 0.00076 -0.00151
Ce6 -0.00022 0.00000 -0.00112
Ce7 0.00045 -0.00204 -0.00065
Ce8 -0.00053 -0.00343 -0.00112

Te13 moved by 0.00000 -0.01500 0.00007; energy -223980.456012
F1 -0.00015 -0.00040 0.00006
F2 -0.00039 -0.00161 -0.00068
F3 -0.00026 -0.00092 -0.00088
F4 -0.00110 -0.00068 0.00052
F5 0.00014 -0.00050 -0.00040
F6 0.00145 -0.00066 -0.00108
F7 -0.00092 -0.00108 0.00046
F8 0.00065 -0.00136 -0.00051
F9 -0.00008 -0.00115 -0.00121
F10 0.00035 -0.01174 0.00197
F11 -0.00021 -0.00023 -0.00098
F12 0.00093 -0.00031 -0.00101
F13 -0.00030 -0.00129 0.00075
F14 0.00051 0.00007 -0.00049
F15 0.00057 -0.00097 0.00057
F16 -0.00015 -0.00090 -0.00032
F17 0.00024 0.00002 0.00009
F18 0.00030 -0.00018 -0.00021
F19 -0.00010 -0.00239 -0.00426
F20 0.00080 0.00004 -0.00014
F21 0.00051 -0.00015 0.00076
F22 0.00003 0.00040 -0.00012
F23 -0.00004 -0.00099 0.00009
F24 -0.00020 0.00004 0.00008
Zn1 -0.01665 -0.02234 0.02449
Zn2 0.00050 0.00121 -0.00099
Zn3 -0.00251 -0.00321 0.00307
Zn4 -0.00100 -0.00062 -0.00229
Zn5 0.00086 -0.04553 -0.01951
Zn6 0.00031 -0.00064 0.00035
Zn7 0.00010 -0.00055 -0.00078
Zn8 0.00479 -0.00627 0.01077
Zn9 -0.00023 0.00013 -0.00061
Zn10 0.00025 -0.00097 -0.00086
Zn11 0.00013 -0.00221 -0.00028
Zn12 -0.00006 0.00024 -0.00048
Te1 -0.00231 -0.00391 -0.00034
Te2 0.00003 0.00064 0.00045
Te3 0.00393 -0.00896 0.00208
Te4 -0.00003 -0.00004 0.00054
Te5 -0.00025 -0.00014 0.00099
Te6 0.00152 0.00186 0.00122
Te7 0.00184 -0.00081 0.00371
Te8 -0.00118 -0.00122 0.00431
Te9 -0.00035 -0.00026 0.00026
Te10 0.00052 -0.00074 0.00020
Te11 -0.00082 -0.00447 -0.00455
Te12 0.00094 -0.00154 -0.00053
Te13 0.00970 0.10913 -0.02501
Te14 -0.00033 -0.00010 0.00112
Te15 -0.00099 0.00095 0.00172
Te16 0.00094 -0.00015 0.00130
Ce1 0.00033 0.00412 -0.00153
Ce2 -0.00117 0.00329 0.00049
Ce3 -0.00084 0.00042 0.00127
Ce4 -0.00038 0.00255 0.00060
Ce5 -0.00012 0.00103 0.00211
Ce6 0.00002 0.00010 0.00000
Ce7 0.00045 0.00155 -0.00104
Ce8 -0.00058 0.00446 0.00472

Te13 moved by 0.00000 -0.00591 0.01379; energy -223980.456043
F1 -0.00007 -0.00032 0.00066
F2 -0.00028 -0.00103 -0.00093
F3 -0.00027 -0.00077 -0.00051
F4 -0.00122 -0.00004 0.00013
F5 0.00025 0.00017 -0.00086
F6 0.00129 -0.00018 -0.00130
F7 -0.00054 -0.00082 0.00062
F8 0.00074 -0.00099 -0.00077
F9 0.00043 -0.00054 -0.00111
F10 -0.00006 -0.00597 -0.00047
F11 0.00031 -0.00005 0.00043
F12 0.00036 0.00037 -0.00088
F13 -0.00020 -0.00111 0.00051
F14 0.00052 0.00024 -0.00009
F15 0.00047 -0.00058 0.00035
F16 -0.00010 -0.00062 -0.00041
F17 0.00030 -0.00001 0.00056
F18 -0.00015 -0.00007 0.00087
F19 0.00006 0.00005 -0.00028
F20 0.00078 0.00028 0.00054
F21 0.00015 0.00011 0.00095
F22 0.00002 0.00049 0.00109
F23 -0.00010 -0.00073 -0.00018
F24 0.00009 0.00036 0.00027
Zn1 -0.02290 -0.03175 0.03935
Zn2 0.00118 0.00158 -0.00193
Zn3 0.00516 -0.00418 0.00657
Zn4 -0.00146 0.00002 -0.00160
Zn5 -0.00100 -0.00101 0.00194
Zn6 -0.00139 -0.00022 0.00044
Zn7 0.00024 0.00020 -0.00053
Zn8 0.00794 -0.00867 0.01425
Zn9 -0.00016 0.00098 -0.00114
Zn10 0.00020 -0.00025 -0.00016
Zn11 0.00050 -0.00100 -0.00141
Zn12 -0.00020 0.00033 -0.00097
Te1 -0.00178 -0.00252 -0.00008
Te2 0.00019 0.00025 0.00057
Te3 0.00440 -0.00860 0.00233
Te4 -0.00002 -0.00042 0.00063
Te5 -0.00047 -0.00111 0.00269
Te6 -0.00111 0.00014 0.00586
Te7 0.00406 -0.00198 0.00225
Te8 -0.00113 -0.00437 0.00837
Te9 -0.00042 -0.00056 0.00037
Te10 0.00053 -0.00040 -0.00059
Te11 -0.00003 0.00268 0.00376
Te12 0.00273 0.00050 -0.00084
Te13 0.00469 0.06540 -0.08570
Te14 -0.00015 -0.00037 0.00148
Te15 -0.00218 0.00080 0.00266
Te16 0.00200 -0.00066 0.00032
Ce1 0.00038 0.00231 0.00044
Ce2 -0.00128 0.00209 0.00156
Ce3 -0.00091 -0.00027 0.00016
Ce4 -0.00022 -0.00006 -0.00108
Ce5 0.00001 0.00075 0.00006
Ce6 -0.00018 -0.00029 -0.00158
Ce7 0.00043 0.00039 -0.00069
Ce8 -0.00049 0.00205 0.00308

Te13 moved by 0.00000 0.00591 -0.01379; energy -223980.456051
F1 -0.00043 -0.00071 0.00005
F2 -0.00004 0.00116 0.00076
F3 0.00005 -0.00031 -0.00051
F4 -0.00078 0.00020 0.00034
F5 -0.00022 0.00036 -0.00061
F6 0.00104 0.00091 -0.00041
F7 -0.00086 -0.00076 0.00017
F8 0.00117 0.00066 0.00035
F9 0.00063 -0.00044 0.00008
F10 -0.00046 0.00455 -0.00022
F11 -0.00012 -0.00007 -0.00070
F12 0.00003 0.00062 0.00031
F13 0.00025 0.00059 0.00024
F14 0.00022 0.00080 -0.00021
F15 0.00051 0.00028 -0.00007
F16 -0.00028 0.00069 0.00039
F17 0.00026 0.00012 -0.00025
F18 0.00022 -0.00016 -0.00006
F19 0.00010 -0.00003 -0.00035
F20 0.00103 -0.00042 -0.00023
F21 0.00044 0.00016 0.00035
F22 0.00016 -0.00008 -0.00031
F23 -0.00037 0.00069 -0.00040
F24 -0.00008 0.00026 0.00034
Zn1 0.02351 0.03401 -0.04118
Zn2 -0.00141 -0.00222 0.00165
Zn3 -0.00543 0.00469 -0.00654
Zn4 0.00116 -0.00007 0.00123
Zn5 0.00086 0.00082 -0.00239
Zn6 0.00008 -0.00006 -0.00081
Zn7 -0.00011 -0.00040 0.00070
Zn8 -0.00703 0.00783 -0.01254
Zn9 -0.00031 -0.00084 0.00140
Zn10 0.00000 -0.00034 0.00084
Zn11 -0.00026 0.00162 0.00102
Zn12 0.00009 -0.00057 0.00067
Te1 0.00209 0.00366 -0.00024
Te2 0.00001 -0.00034 -0.00006
Te3 -0.00386 0.00848 -0.00132
Te4 0.00032 0.00002 -0.00017
Te5 0.00055 0.00122 -0.00139
Te6 0.00079 0.00045 -0.00584
Te7 -0.00377 0.00258 -0.00161
Te8 0.00128 0.00449 -0.00849
Te9 -0.00045 -0.00075 -0.00099
Te10 0.00014 -0.00064 -0.00013
Te11 -0.00072 -0.00429 -0.00372
Te12 -0.00178 -0.00004 -0.00064
Te13 -0.00711 -0.06601 0.08601
Te14 -0.00061 0.00062 -0.00093
Te15 0.00331 0.00034 -0.00283
Te16 -0.00201 0.00090 0.00017
Ce1 0.00051 -0.00192 -0.00068
Ce2 -0.00100 -0.00339 -0.00184
Ce3 -0.00072 0.00037 -0.00017
Ce4 -0.00035 0.00122 0.00116
Ce5 -0.00013 0.00107 0.00050
Ce6 -0.00002 0.00038 0.00049
Ce7 0.00046 -0.00090 -0.00098
Ce8 -0.00060 -0.00106 0.00064

Te14 moved by 0.01500 0.00000 0.00000; energy -223980.456048
F1 -0.00026 -0.00055 0.00025
F2 0.00001 0.00006 0.00011
F3 -0.00014 -0.00058 -0.00057
F4 -0.00150 -0.00008 0.00008
F5 0.00016 0.00027 -0.00079
F6 0.00130 0.00040 -0.00076
F7 -0.00001 0.00276 -0.00042
F8 0.00091 -0.00014 -0.00022
F9 0.00055 -0.00069 -0.00046
F10 -0.00021 -0.00060 -0.00021
F11 0.00022 -0.00001 -0.00023
F12 0.00020 0.00044 -0.00020
F13 0.00001 -0.00066 -0.00127
F14 0.00039 0.00051 -0.00021
F15 0.00572 -0.00283 -0.00174
F16 -0.00019 -0.00004 -0.00001
F17 0.00028 -0.00005 0.00003
F18 -0.00004 -0.00028 0.00041
F19 0.00012 -0.00013 -0.00035
F20 0.00084 -0.00020 0.00004
F21 0.00077 -0.00284 0.00079
F22 0.00017 0.00006 0.00027
F23 0.00036 0.00052 0.00197
F24 0.00007 0.00029 0.00029
Zn1 -0.00040 -0.00038 -0.00130
Zn2 0.06573 0.00888 -0.00648
Zn3 -0.00009 0.00036 -0.00035
Zn4 0.00409 -0.01201 0.00572
Zn5 -0.00010 -0.00021 -0.00040
Zn6 -0.00077 -0.00005 -0.00046
Zn7 0.00062 -0.00067 0.00002
Zn8 0.00008 -0.00036 -0.00018
Zn9 0.00116 -0.00081 0.00195
Zn10 -0.00003 -0.00033 0.00026
Zn11 0.00051 0.00070 0.00035
Zn12 -0.00018 -0.00001 0.00012
Te1 0.00015 0.00056 -0.00010
Te2 0.00023 -0.00051 0.00059
Te3 0.00032 0.00008 0.00054
Te4 -0.00034 -0.00064 -0.00031
Te5 0.00966 0.00117 0.00347
Te6 0.00067 -0.00011 0.00066
Te7 0.00112 0.00020 0.00007
Te8 0.00919 -0.00268 0.00420
Te9 -0.00039 -0.00063 -0.00044
Te10 0.00019 -0.00032 -0.00013
Te11 -0.00049 -0.00085 0.00006
Te12 0.00044 0.00026 -0.00062
Te13 0.00032 0.00052 -0.00011
Te14 -0.10341 0.00899 -0.00623
Te15 0.00122 0.00174 -0.00260
Te16 0.00291 -0.00086 0.00317
Ce1 -0.00036 0.00011 0.00073
Ce2 -0.00084 -0.00063 -0.00045
Ce3 -0.00072 0.00037 0.00013
Ce4 -0.00112 0.00141 0.00001
Ce5 -0.00012 0.00118 0.00054
Ce6 0.00037 0.00023 -0.00014
Ce7 0.00124 -0.00085 -0.00078
Ce8 -0.00064 0.00055 0.00172

Te14 moved by -0.01500 0.00000 0.00000; energy -223980.456033
F1 -0.00025 -0.00048 0.00045
F2 -0.00033 0.00009 -0.00034
F3 -0.00009 -0.00050 -0.00046
F4 -0.00049 0.00025 0.00037
F5 -0.00014 0.00027 -0.00069
F6 0.00103 0.00034 -0.00095
F7 -0.00143 -0.00432 0.00118
F8 0.00102 -0.00018 -0.00019
F9 0.00051 -0.00030 -0.00057
F10 -0.00031 -0.00086 -0.00046
F11 -0.00004 -0.00012 -0.00005
F12 0.00020 0.00054 -0.00038
F13 0.00005 0.00018 0.00203
F14 0.00036 0.00054 -0.00011
F15 -0.00481 0.00256 0.00205
F16 -0.00020 0.00012 -0.00002
F17 0.00027 0.00015 0.00028
F18 0.00010 0.00005 0.00039
F19 0.00004 0.00012 -0.00033
F20 0.00096 0.00005 0.00025
F21 -0.00019 0.00318 0.00049
F22 0.00001 0.00035 0.00051
F23 -0.00083 -0.00053 -0.00255
F24 -0.00006 0.00035 0.00032
Zn1 -0.00055 0.00048 0.00135
Zn2 -0.07074 -0.01011 0.00676
Zn3 -0.00022 0.00020 0.00029
Zn4 -0.00464 0.01186 -0.00598
Zn5 -0.00005 -0.00022 -0.00018
Zn6 -0.00053 -0.00023 0.00010
Zn7 -0.00049 0.00045 0.00014
Zn8 0.00000 0.00016 0.00113
Zn9 -0.00171 0.00093 -0.00140
Zn10 0.00024 -0.00024 0.00041
Zn11 -0.00026 -0.00009 -0.00074
Zn12 0.00007 -0.00024 -0.00042
Te1 0.00017 0.00060 -0.00022
Te2 -0.00004 0.00045 -0.00009
Te3 0.00015 -0.00009 0.00047
Te4 0.00064 0.00024 0.00080
Te5 -0.00963 -0.00103 -0.00232
Te6 -0.00102 0.00071 -0.00064
Te7 -0.00078 0.00036 0.00058
Te8 -0.00900 0.00266 -0.00407
Te9 -0.00047 -0.00068 -0.00019
Te10 0.00048 -0.00074 -0.00058
Te11 -0.00026 -0.00074 -0.00002
Te12 0.00049 0.00018 -0.00087
Te13 -0.00026 0.00062 -0.00057
Te14 0.10789 -0.00804 0.00594
Te15 0.00002 -0.00060 0.00236
Te16 -0.00297 0.00114 -0.00278
Ce1 0.00124 0.00025 -0.00095
Ce2 -0.00145 -0.00072 0.00023
Ce3 -0.00090 -0.00031 -0.00013
Ce4 0.00056 -0.00020 0.00006
Ce5 0.00002 0.00064 0.00010
Ce6 -0.00057 -0.00012 -0.00094
Ce7 -0.00037 0.00011 -0.00084
Ce8 -0.00046 0.00052 0.00200

Te14 moved by 0.00000 0.01500 -0.00007; energy -223980.456113
F1 -0.00024 -0.00032 0.00019
F2 -0.00027 -0.00090 0.00456
F3 0.00003 -0.00027 -0.00033
F4 -0.00259 0.00061 0.00050
F5 0.00157 0.00077 -0.00055
F6 0.00112 0.00031 -0.00021
F7 0.00217 0.00420 -0.00141
F8 0.00092 -0.00030 0.00050
F9 0.00052 -0.00064 -0.00029
F10 -0.00016 -0.00146 -0.00027
F11 -0.00005 0.00071 -0.00034
F12 0.00021 0.00037 -0.00007
F13 -0.00071 -0.00123 0.00254
F14 0.00024 0.00075 0.00005
F15 -0.00338 0.00161 0.00184
F16 -0.00021 0.00056 0.00095
F17 0.00029 0.00087 0.00047
F18 0.00023 0.00088 0.00015
F19 0.00007 0.00015 -0.00030
F20 0.00091 0.00015 -0.00003
F21 -0.00228 0.00709 -0.00134
F22 0.00004 0.00056 -0.00022
F23 0.00068 -0.00102 0.00131
F24 0.00049 0.00472 -0.00105
Zn1 -0.00055 0.00018 0.00103
Zn2 0.00908 0.00609 -0.00137
Zn3 0.00002 0.00009 0.00039
Zn4 -0.01335 0.03803 -0.02394
Zn5 -0.00014 -0.00004 -0.00007
Zn6 0.00043 -0.00182 0.00167
Zn7 -0.00105 0.00057 0.00019
Zn8 -0.00047 0.00034 0.00182
Zn9 -0.00016 0.00508 0.00460
Zn10 0.00090 0.00106 -0.00002
Zn11 -0.00116 -0.00003 -0.00005
Zn12 0.00063 -0.00056 -0.00083
Te1 0.00003 0.00022 -0.00054
Te2 -0.00081 0.00956 -0.00199
Te3 0.00013 -0.00028 0.00036
Te4 0.00009 0.00347 0.00556
Te5 0.00107 -0.00135 0.00062
Te6 -0.00006 0.00025 -0.00053
Te7 -0.00041 0.00134 -0.00123
Te8 0.00200 0.00150 -0.00234
Te9 -0.00043 -0.00077 -0.00014
Te10 0.00046 -0.00079 -0.00064
Te11 -0.00032 -0.00057 -0.00018
Te12 0.00046 0.00007 -0.00087
Te13 -0.00008 0.00081 -0.00077
Te14 0.00753 -0.09592 0.01179
Te15 0.00051 0.00069 -0.00175
Te16 -0.00222 0.00001 -0.00416
Ce1 0.00077 0.00128 -0.00258
Ce2 -0.00122 0.00119 -0.00282
Ce3 -0.00082 -0.00089 -0.00050
Ce4 0.00030 -0.00210 0.00144
Ce5 -0.00006 -0.00029 0.00052
Ce6 -0.00029 -0.00326 0.00057
Ce7 0.00011 0.01812 0.00903
Ce8 -0.00054 0.00058 0.00109

Te14 moved by 0.00000 -0.01500 0.00007; energy -223980.456107
F1 -0.00029 -0.00073 0.00053
F2 -0.00007 0.00092 -0.00466
F3 -0.00025 -0.00082 -0.00066
F4 0.00058 -0.00046 -0.00006
F5 -0.00154 -0.00023 -0.00095
F6 0.00116 0.00038 -0.00151
F7 -0.00351 -0.00569 0.00216
F8 0.00108 -0.00007 -0.00086
F9 0.00052 -0.00040 -0.00070
F10 -0.00038 0.00003 -0.00035
F11 0.00023 -0.00087 0.00007
F12 0.00024 0.00056 -0.00049
F13 0.00072 0.00069 -0.00182
F14 0.00048 0.00027 -0.00031
F15 0.00435 -0.00191 -0.00154
F16 -0.00015 -0.00050 -0.00105
F17 0.00025 -0.00080 -0.00020
F18 -0.00018 -0.00114 0.00063
F19 0.00010 -0.00016 -0.00037
F20 0.00090 -0.00033 0.00031
F21 0.00277 -0.00664 0.00260
F22 0.00014 -0.00021 0.00101
F23 -0.00112 0.00100 -0.00195
F24 -0.00048 -0.00410 0.00165
Zn1 -0.00040 -0.00008 -0.00098
Zn2 -0.00893 -0.00656 0.00111
Zn3 -0.00033 0.00047 -0.00045
Zn4 0.01391 -0.03960 0.02522
Zn5 -0.00001 -0.00040 -0.00052
Zn6 -0.00174 0.00153 -0.00206
Zn7 0.00117 -0.00080 -0.00004
Zn8 0.00054 -0.00054 -0.00088
Zn9 -0.00028 -0.00486 -0.00413
Zn10 -0.00069 -0.00165 0.00068
Zn11 0.00140 0.00064 -0.00034
Zn12 -0.00074 0.00030 0.00055
Te1 0.00028 0.00094 0.00022
Te2 0.00100 -0.00989 0.00252
Te3 0.00035 0.00027 0.00065
Te4 0.00021 -0.00388 -0.00514
Te5 -0.00094 0.00149 0.00070
Te6 -0.00027 0.00035 0.00058
Te7 0.00075 -0.00078 0.00188
Te8 -0.00185 -0.00148 0.00243
Te9 -0.00043 -0.00054 -0.00048
Te10 0.00020 -0.00028 -0.00006
Te11 -0.00042 -0.00103 0.00022
Te12 0.00047 0.00037 -0.00061
Te13 0.00013 0.00034 0.00011
Te14 -0.00960 0.09666 -0.01379
Te15 0.00069 0.00047 0.00148
Te16 0.00218 0.00026 0.00464
Ce1 0.00012 -0.00095 0.00224
Ce2 -0.00109 -0.00205 0.00267
Ce3 -0.00081 0.00097 0.00066
Ce4 -0.00085 0.00330 -0.00134
Ce5 -0.00007 0.00228 0.00005
Ce6 0.00016 0.00347 -0.00170
Ce7 0.00083 -0.01790 -0.00995
Ce8 -0.00056 0.00042 0.00243

Te14 moved by 0.00000 -0.00591 0.01379; energy -223980.455911
F1 -0.00019 -0.00071 0.00019
F2 -0.00010 0.00021 0.00076
F3 0.00000 -0.00042 -0.00032
F4 -0.00153 0.00035 -0.00009
F5 0.00054 0.00051 -0.00101
F6 0.00133 0.00053 -0.00017
F7 -0.00204 -0.00373 -0.00048
F8 0.00073 0.00002 0.00055
F9 0.00038 -0.00056 0.00041
F10 -0.00045 -0.00061 0.00033
F11 0.00020 -0.00012 -0.00046
F12 0.00035 0.00046 0.00045
F13 -0.00192 0.00146 0.00515
F14 0.00029 0.00056 0.00000
F15 0.00043 0.00014 -0.00145
F16 -0.00024 0.00054 0.00118
F17 0.00029 0.00021 -0.00039
F18 -0.00003 -0.00035 0.00013
F19 0.00013 -0.00040 -0.00004
F20 0.00079 -0.00030 0.00003
F21 0.00153 -0.00438 -0.00017
F22 0.00020 -0.00023 -0.00023
F23 0.00151 0.00101 0.00279
F24 0.00007 0.00043 -0.00041
Zn1 0.00069 0.00064 -0.00126
Zn2 -0.00890 -0.00365 0.00536
Zn3 -0.00117 0.00214 -0.00131
Zn4 0.01301 -0.03718 0.02857
Zn5 -0.00016 0.00007 -0.00078
Zn6 -0.00106 0.00003 -0.00141
Zn7 -0.00062 -0.00104 0.00014
Zn8 0.00035 -0.00051 -0.00189
Zn9 0.00002 0.00002 0.04287
Zn10 0.00022 -0.00041 -0.00053
Zn11 0.00046 0.00148 0.00074
Zn12 0.00002 -0.00122 0.00154
Te1 -0.00013 0.00044 -0.00001
Te2 0.00095 -0.00388 0.00102
Te3 0.00051 0.00023 0.00041
Te4 0.00057 0.00259 0.00366
Te5 0.00215 0.00024 0.00550
Te6 0.00048 -0.00041 0.00196
Te7 0.00093 -0.00498 0.00807
Te8 -0.00326 -0.00387 0.00174
Te9 -0.00039 -0.00046 -0.00083
Te10 0.00037 -0.00043 0.00031
Te11 -0.00042 -0.00108 0.00018
Te12 0.00047 0.00025 -0.00015
Te13 0.00015 -0.00029 0.00070
Te14 -0.00992 0.05056 -0.11217
Te15 0.00092 0.00165 0.00000
Te16 0.00320 0.00053 0.00788
Ce1 0.00086 -0.00079 -0.00054
Ce2 -0.00119 -0.00142 -0.00296
Ce3 -0.00073 0.00002 -0.00075
Ce4 -0.00063 0.00073 0.00201
Ce5 -0.00013 0.00156 0.00055
Ce6 0.00010 0.00125 0.00084
Ce7 0.00054 0.00218 0.00359
Ce8 -0.00056 0.00039 0.00024

Te14 moved by 0.00000 0.00591 -0.01379; energy -223980.455902
F1 -0.00031 -0.00036 0.00050
F2 -0.00023 -0.00018 -0.00082
F3 -0.00022 -0.00066 -0.00066
F4 -0.00044 -0.00017 0.00054
F5 -0.00053 0.00004 -0.00047
F6 0.00095 0.00020 -0.00148
F7 0.00066 0.00214 0.00132
F8 0.00119 -0.00039 -0.00091
F9 0.00064 -0.00050 -0.00134
F10 -0.00007 -0.00082 -0.00099
F11 -0.00005 0.00000 0.00014
F12 0.00008 0.00048 -0.00096
F13 0.00189 -0.00195 -0.00428
F14 0.00046 0.00046 -0.00025
F15 0.00058 -0.00042 0.00174
F16 -0.00016 -0.00050 -0.00115
F17 0.00025 -0.00012 0.00072
F18 0.00016 0.00011 0.00065
F19 0.00003 0.00039 -0.00063
F20 0.00103 0.00013 0.00028
F21 -0.00098 0.00464 0.00154
F22 -0.00004 0.00059 0.00098
F23 -0.00194 -0.00104 -0.00324
F24 -0.00007 0.00011 0.00102
Zn1 -0.00164 -0.00056 0.00132
Zn2 0.00897 0.00304 -0.00584
Zn3 0.00085 -0.00157 0.00126
Zn4 -0.01238 0.03490 -0.02765
Zn5 0.00000 -0.00051 0.00020
Zn6 -0.00022 -0.00027 0.00107
Zn7 0.00076 0.00083 0.00003
Zn8 -0.00028 0.00033 0.00285
Zn9 -0.00046 -0.00023 -0.04558
Zn10 -0.00001 -0.00017 0.00120
Zn11 -0.00023 -0.00086 -0.00113
Zn12 -0.00013 0.00098 -0.00185
Te1 0.00045 0.00073 -0.00032
Te2 -0.00076 0.00378 -0.00052
Te3 -0.00004 -0.00024 0.00060
Te4 -0.00028 -0.00303 -0.00324
Te5 -0.00206 -0.00009 -0.00420
Te6 -0.00083 0.00101 -0.00194
Te7 -0.00057 0.00544 -0.00720
Te8 0.00339 0.00387 -0.00165
Te9 -0.00047 -0.00085 0.00022
Te10 0.00029 -0.00063 -0.00103
Te11 -0.00031 -0.00052 -0.00016
Te12 0.00047 0.00018 -0.00135
Te13 -0.00011 0.00143 -0.00138
Te14 0.00802 -0.04776 0.11452
Te15 0.00027 -0.00050 -0.00027
Te16 -0.00335 -0.00023 -0.00758
Ce1 0.00001 0.00102 0.00028
Ce2 -0.00097 0.00049 0.00234
Ce3 -0.00092 0.00011 0.00063
Ce4 0.00010 0.00034 -0.00175
Ce5 -0.00001 0.00034 0.00000
Ce6 -0.00030 -0.00094 -0.00187
Ce7 0.00035 -0.00260 -0.00562
Ce8 -0.00054 0.00060 0.00340

Te15 moved by 0.01500 0.00000 0.00000; energy -223980.456039
F1 0.00061 0.00006 0.00147
F2 -0.00013 0.00018 -0.00062
F3 -0.00033 -0.00058 0.00008
F4 -0.00107 0.00008 -0.00004
F5 0.00008 0.00031 -0.00096
F6 0.00126 0.00053 -0.00123
F7 -0.00046 -0.00099 0.00050
F8 0.00091 -0.00008 -0.00065
F9 -0.00006 0.00102 -0.00090
F10 -0.00035 -0.00063 -0.00079
F11 0.00038 0.00001 -0.00004
F12 0.00068 0.00113 -0.00045
F13 -0.00016 -0.00005 -0.00019
F14 0.00063 0.00055 0.00038
F15 0.00069 -0.00080 -0.00070
F16 -0.00013 0.00048 -0.00010
F17 0.00035 0.00096 0.00053
F18 -0.00026 -0.00016 0.00050
F19 0.00002 -0.00062 0.00049
F20 0.00012 0.00009 0.00101
F21 0.00004 -0.00009 0.00064
F22 0.00025 -0.00091 -0.00013
F23 -0.00010 0.00015 -0.00090
F24 -0.00001 0.00018 0.00017
Zn1 0.00046 -0.00027 0.00101
Zn2 0.00084 0.00026 0.00306
Zn3 -0.00350 0.00154 0.00327
Zn4 -0.00101 0.00010 0.00123
Zn5 -0.00003 -0.00002 0.00016
Zn6 -0.00079 -0.00041 0.00042
Zn7 -0.00033 -0.00132 -0.00173
Zn8 0.00542 -0.00068 -0.00112
Zn9 0.01983 0.01190 -0.01691
Zn10 0.00428 0.00537 0.00484
Zn11 0.00018 0.00006 0.00008
Zn12 0.00033 -0.00066 0.00066
Te1 -0.00108 0.00079 0.00035
Te2 0.00016 0.00010 -0.00035
Te3 -0.00110 -0.00006 0.00132
Te4 0.00218 0.00345 -0.00271
Te5 0.00405 -0.00690 0.00625
Te6 0.03993 -0.02535 0.02796
Te7 0.00065 0.00055 -0.00219
Te8 0.00002 0.00058 -0.00152
Te9 0.00003 0.00007 -0.00038
Te10 0.00184 -0.00377 -0.00061
Te11 -0.00029 -0.00069 -0.00024
Te12 0.00112 -0.00018 -0.00091
Te13 0.00205 0.00216 -0.00269
Te14 0.00023 0.00006 0.00057
Te15 -0.10615 0.00782 -0.01459
Te16 0.02959 0.00532 -0.00362
Ce1 0.00050 0.00005 0.00137
Ce2 -0.00141 -0.00162 0.00117
Ce3 -0.00098 -0.00307 -0.00180
Ce4 -0.00030 0.00143 0.00090
Ce5 -0.00015 0.00220 -0.00109
Ce6 0.00016 -0.00038 -0.00196
Ce7 0.00043 0.00013 0.00021
Ce8 -0.00019 0.00062 0.00153

Te15 moved by -0.01500 0.00000 0.00000; energy -223980.456013
F1 -0.00117 -0.00105 -0.00073
F2 -0.00018 -0.00004 0.00037
F3 0.00009 -0.00051 -0.00110
F4 -0.00094 0.00006 0.00049
F5 -0.00004 0.00023 -0.00053
F6 0.00107 0.00016 -0.00055
F7 -0.00097 -0.00058 0.00028
F8 0.00107 -0.00026 0.00024
F9 0.00114 -0.00197 -0.00018
F10 -0.00019 -0.00081 0.00016
F11 -0.00021 -0.00014 -0.00021
F12 -0.00025 -0.00018 -0.00015
F13 0.00022 -0.00047 0.00085
F14 0.00011 0.00050 -0.00067
F15 0.00031 0.00047 0.00097
F16 -0.00023 -0.00039 -0.00005
F17 0.00019 -0.00087 -0.00026
F18 0.00029 -0.00009 0.00029
F19 0.00015 0.00058 -0.00117
F20 0.00167 -0.00025 -0.00073
F21 0.00053 0.00035 0.00064
F22 -0.00005 0.00131 0.00092
F23 -0.00037 -0.00016 0.00017
F24 0.00002 0.00048 0.00046
Zn1 -0.00140 0.00035 -0.00093
Zn2 -0.00105 -0.00090 -0.00332
Zn3 0.00323 -0.00100 -0.00332
Zn4 0.00072 -0.00018 -0.00156
Zn5 -0.00012 -0.00038 -0.00075
Zn6 -0.00050 0.00012 -0.00079
Zn7 0.00043 0.00112 0.00190
Zn8 -0.00536 0.00053 0.00192
Zn9 -0.02089 -0.01244 0.01805
Zn10 -0.00400 -0.00569 -0.00405
Zn11 0.00005 0.00056 -0.00047
Zn12 -0.00043 0.00041 -0.00093
Te1 0.00139 0.00040 -0.00066
Te2 0.00004 -0.00020 0.00085
Te3 0.00157 0.00004 -0.00030
Te4 -0.00182 -0.00381 0.00316
Te5 -0.00403 0.00685 -0.00477
Te6 -0.04148 0.02717 -0.02924
Te7 -0.00034 0.00002 0.00284
Te8 0.00014 -0.00053 0.00155
Te9 -0.00088 -0.00136 -0.00024
Te10 -0.00114 0.00266 -0.00010
Te11 -0.00046 -0.00091 0.00027
Te12 -0.00020 0.00059 -0.00058
Te13 -0.00205 -0.00099 0.00194
Te14 -0.00096 0.00023 -0.00007
Te15 0.10902 -0.00749 0.01444
Te16 -0.02960 -0.00497 0.00431
Ce1 0.00039 0.00041 -0.00159
Ce2 -0.00099 0.00041 -0.00102
Ce3 -0.00063 0.00302 0.00201
Ce4 -0.00027 -0.00019 -0.00083
Ce5 0.00005 -0.00030 0.00173
Ce6 -0.00025 0.00045 0.00073
Ce7 0.00049 -0.00074 -0.00167
Ce8 -0.00091 0.00042 0.00200

Te15 moved by 0.00000 0.01500 -0.00007; energy -223980.456093
F1 -0.00071 0.00101 -0.00044
F2 0.00024 0.00080 0.00061
F3 -0.00010 -0.00022 -0.00035
F4 -0.00098 0.00030 0.00044
F5 -0.00004 0.00056 -0.00031
F6 0.00112 0.00076 -0.00060
F7 -0.00071 -0.00018 0.00071
F8 0.00089 0.00007 0.00002
F9 0.00007 0.00058 -0.00083
F10 -0.00031 -0.00056 -0.00003
F11 0.00004 0.00018 -0.00032
F12 0.00050 0.00060 -0.00013
F13 0.00010 -0.00010 0.00085
F14 0.00042 0.00066 -0.00005
F15 0.00028 0.00082 0.00107
F16 -0.00018 0.00038 0.00023
F17 0.00030 0.00142 -0.00005
F18 0.00007 0.00009 0.00029
F19 -0.00021 0.00007 -0.00042
F20 0.00116 -0.00007 0.00019
F21 0.00033 0.00049 0.00067
F22 0.00068 0.00086 0.00045
F23 -0.00024 0.00011 0.00016
F24 0.00005 0.00057 0.00046
Zn1 -0.00103 -0.00012 -0.00078
Zn2 -0.00085 -0.00131 -0.00483
Zn3 0.00061 0.00110 -0.00066
Zn4 0.00009 0.00100 -0.00046
Zn5 0.00037 0.00027 -0.00054
Zn6 -0.00056 -0.00029 -0.00062
Zn7 -0.00217 0.00327 0.00193
Zn8 -0.00193 -0.00142 0.00196
Zn9 0.01332 0.01007 -0.01079
Zn10 0.00275 0.04570 0.02623
Zn11 -0.00009 0.00117 0.00024
Zn12 0.00148 -0.00051 0.00135
Te1 -0.00064 0.00332 0.00215
Te2 0.00002 -0.00025 -0.00035
Te3 0.00027 -0.00056 0.00002
Te4 0.00590 0.00851 -0.00524
Te5 -0.00156 0.00164 0.00262
Te6 -0.02593 0.02862 -0.02237
Te7 0.00036 -0.00021 0.00022
Te8 0.00037 -0.00064 0.00100
Te9 0.00012 -0.00102 -0.00086
Te10 0.00117 0.00071 -0.00012
Te11 -0.00046 -0.00107 0.00016
Te12 0.00008 0.00035 -0.00145
Te13 0.00180 0.00020 -0.00026
Te14 0.00080 0.00025 0.00149
Te15 0.00906 -0.09872 0.01040
Te16 -0.00374 -0.00293 0.00103
Ce1 0.00071 -0.00066 -0.00147
Ce2 -0.00140 -0.00153 -0.00054
Ce3 -0.00186 -0.00094 -0.00164
Ce4 -0.00037 -0.00072 -0.00013
Ce5 0.00035 0.00047 0.00071
Ce6 -0.00021 -0.00153 0.00020
Ce7 0.00043 -0.00131 -0.00242
Ce8 -0.00011 -0.00005 0.00127

Te15 moved by 0.00000 -0.01500 0.00007; energy -223980.456062
F1 0.00018 -0.00195 0.00119
F2 -0.00054 -0.00066 -0.00075
F3 -0.00012 -0.00086 -0.00066
F4 -0.00101 -0.00018 0.00005
F5 0.00005 -0.00006 -0.00116
F6 0.00120 0.00000 -0.00113
F7 -0.00069 -0.00144 0.00011
F8 0.00101 -0.00039 -0.00045
F9 0.00096 -0.00151 -0.00022
F10 -0.00022 -0.00093 -0.00064
F11 0.00015 -0.00031 0.00004
F12 -0.00009 0.00039 -0.00044
F13 -0.00007 -0.00046 -0.00010
F14 0.00032 0.00037 -0.00022
F15 0.00071 -0.00115 -0.00082
F16 -0.00020 -0.00030 -0.00023
F17 0.00026 -0.00131 0.00037
F18 0.00000 -0.00033 0.00050
F19 0.00037 -0.00002 -0.00029
F20 0.00067 -0.00010 0.00012
F21 0.00026 -0.00024 0.00066
F22 -0.00049 -0.00049 0.00036
F23 -0.00025 -0.00016 -0.00073
F24 -0.00004 0.00002 0.00017
Zn1 0.00008 0.00023 0.00086
Zn2 0.00065 0.00067 0.00463
Zn3 -0.00094 -0.00051 0.00066
Zn4 -0.00040 -0.00106 0.00014
Zn5 -0.00052 -0.00066 -0.00005
Zn6 -0.00072 0.00002 0.00026
Zn7 0.00232 -0.00352 -0.00177
Zn8 0.00204 0.00128 -0.00101
Zn9 -0.01418 -0.01002 0.01145
Zn10 -0.00277 -0.04916 -0.02718
Zn11 0.00033 -0.00054 -0.00062
Zn12 -0.00161 0.00025 -0.00165
Te1 0.00094 -0.00217 -0.00244
Te2 0.00017 0.00015 0.00086
Te3 0.00018 0.00053 0.00098
Te4 -0.00573 -0.00912 0.00577
Te5 0.00172 -0.00157 -0.00133
Te6 0.02469 -0.02765 0.02159
Te7 -0.00002 0.00077 0.00039
Te8 -0.00022 0.00068 -0.00095
Te9 -0.00098 -0.00029 0.00024
Te10 -0.00049 -0.00182 -0.00061
Te11 -0.00029 -0.00053 -0.00012
Te12 0.00084 0.00007 -0.00003
Te13 -0.00175 0.00092 -0.00042
Te14 -0.00155 0.00001 -0.00096
Te15 -0.00639 0.10260 -0.00869
Te16 0.00374 0.00326 -0.00062
Ce1 0.00022 0.00113 0.00123
Ce2 -0.00088 0.00019 0.00027
Ce3 0.00017 0.00105 0.00154
Ce4 -0.00020 0.00190 0.00022
Ce5 -0.00047 0.00149 -0.00009
Ce6 0.00002 0.00165 -0.00136
Ce7 0.00046 0.00093 0.00063
Ce8 -0.00094 0.00097 0.00247

Te15 moved by 0.00000 -0.00591 0.01379; energy -223980.456192
F1 0.00017 -0.00029 0.00177
F2 0.00027 0.00063 -0.00019
F3 -0.00053 -0.00046 -0.00031
F4 -0.00102 -0.00005 0.00019
F5 -0.00007 0.00029 -0.00056
F6 0.00117 0.00086 -0.00140
F7 -0.00048 -0.00147 0.00042
F8 0.00085 0.00000 -0.00080
F9 0.00021 0.00116 -0.00147
F10 -0.00026 -0.00089 -0.00108
F11 0.00025 -0.00011 0.00018
F12 0.00038 0.00100 -0.00095
F13 -0.00011 -0.00033 0.00003
F14 0.00073 0.00073 0.00008
F15 0.00053 -0.00093 -0.00056
F16 -0.00009 0.00047 -0.00081
F17 0.00041 -0.00040 0.00104
F18 -0.00012 -0.00022 0.00076
F19 -0.00020 0.00072 0.00012
F20 0.00066 0.00017 0.00123
F21 0.00021 -0.00021 0.00099
F22 -0.00018 -0.00039 0.00119
F23 -0.00015 -0.00003 -0.00066
F24 0.00002 0.00003 0.00039
Zn1 0.00024 0.00038 0.00125
Zn2 0.00095 0.00144 0.00534
Zn3 0.00026 -0.00162 0.00474
Zn4 -0.00049 -0.00045 -0.00013
Zn5 0.00097 0.00056 -0.00027
Zn6 -0.00075 -0.00017 0.00012
Zn7 0.00141 -0.00363 -0.00296
Zn8 0.00438 0.00283 0.00061
Zn9 -0.02035 -0.01032 0.01726
Zn10 0.00244 -0.00019 0.00267
Zn11 0.00030 -0.00027 -0.00050
Zn12 -0.00098 -0.00030 -0.00127
Te1 -0.00109 0.00383 0.00444
Te2 0.00010 0.00015 0.00049
Te3 -0.00052 -0.00023 0.00048
Te4 -0.00460 -0.00515 0.00362
Te5 -0.00010 -0.00117 0.00071
Te6 0.03112 -0.02757 0.03626
Te7 -0.00009 0.00007 0.00170
Te8 -0.00052 0.00028 -0.00072
Te9 -0.00052 0.00008 0.00028
Te10 0.00101 -0.00199 -0.00020
Te11 -0.00037 -0.00083 -0.00020
Te12 0.00026 -0.00051 -0.00132
Te13 -0.00200 -0.00094 0.00158
Te14 -0.00317 -0.00142 -0.00070
Te15 -0.01406 0.04822 -0.07172
Te16 0.00575 -0.00045 -0.00120
Ce1 0.00069 0.00000 0.00120
Ce2 -0.00149 -0.00140 0.00181
Ce3 -0.00140 -0.00273 -0.00074
Ce4 0.00007 0.00168 -0.00028
Ce5 0.00014 0.00085 -0.00196
Ce6 -0.00035 0.00097 -0.00244
Ce7 0.00008 0.00041 -0.00081
Ce8 0.00000 -0.00068 0.00330

Te15 moved by 0.00000 0.00591 -0.01379; energy -223980.456198
F1 -0.00069 -0.00068 -0.00106
F2 -0.00059 -0.00048 0.00003
F3 0.00026 -0.00061 -0.00073
F4 -0.00099 0.00021 0.00026
F5 0.00009 0.00024 -0.00094
F6 0.00117 -0.00014 -0.00031
F7 -0.00092 -0.00013 0.00037
F8 0.00107 -0.00034 0.00040
F9 0.00085 -0.00211 0.00045
F10 -0.00028 -0.00055 0.00041
F11 -0.00010 0.00002 -0.00048
F12 0.00004 -0.00002 0.00038
F13 0.00015 -0.00018 0.00070
F14 0.00004 0.00034 -0.00038
F15 0.00045 0.00063 0.00080
F16 -0.00030 -0.00037 0.00075
F17 0.00014 0.00049 -0.00071
F18 0.00020 -0.00002 0.00001
F19 0.00036 -0.00077 -0.00080
F20 0.00112 -0.00033 -0.00093
F21 0.00037 0.00044 0.00032
F22 0.00036 0.00085 -0.00044
F23 -0.00032 0.00000 0.00006
F24 -0.00002 0.00055 0.00022
Zn1 -0.00118 -0.00031 -0.00115
Zn2 -0.00115 -0.00205 -0.00542
Zn3 -0.00063 0.00224 -0.00481
Zn4 0.00018 0.00041 -0.00016
Zn5 -0.00113 -0.00096 -0.00031
Zn6 -0.00054 -0.00010 -0.00047
Zn7 -0.00126 0.00327 0.00302
Zn8 -0.00425 -0.00293 0.00024
Zn9 0.01866 0.00967 -0.01604
Zn10 -0.00226 -0.00017 -0.00188
Zn11 -0.00006 0.00087 0.00012
Zn12 0.00086 0.00003 0.00099
Te1 0.00140 -0.00270 -0.00481
Te2 0.00009 -0.00025 -0.00001
Te3 0.00100 0.00022 0.00053
Te4 0.00482 0.00468 -0.00315
Te5 0.00022 0.00135 0.00059
Te6 -0.03365 0.02954 -0.03759
Te7 0.00043 0.00051 -0.00114
Te8 0.00067 -0.00022 0.00073
Te9 -0.00031 -0.00136 -0.00091
Te10 -0.00034 0.00094 -0.00047
Te11 -0.00037 -0.00078 0.00021
Te12 0.00067 0.00093 -0.00016
Te13 0.00208 0.00213 -0.00240
Te14 0.00233 0.00165 0.00125
Te15 0.01863 -0.04801 0.07214
Te16 -0.00567 0.00080 0.00152
Ce1 0.00021 0.00039 -0.00137
Ce2 -0.00082 0.00009 -0.00204
Ce3 -0.00021 0.00264 0.00071
Ce4 -0.00061 -0.00057 0.00052
Ce5 -0.00020 0.00088 0.00264
Ce6 0.00019 -0.00078 0.00126
Ce7 0.00081 -0.00083 -0.00090
Ce8 -0.00111 0.00175 0.00033

Te16 moved by 0.01500 0.00000 0.00000; energy -223980.455919
F1 -0.00062 -0.00054 0.00009
F2 -0.00025 0.00015 0.00033
F3 -0.00011 -0.00043 -0.00073
F4 -0.00094 0.00015 0.00049
F5 -0.00006 0.00031 -0.00052
F6 0.00105 0.00035 -0.00082
F7 -0.00097 -0.00073 0.00061
F8 0.00109 -0.00006 -0.00017
F9 0.00050 -0.00059 -0.00058
F10 -0.00019 -0.00094 -0.00019
F11 0.00004 0.00012 -0.00002
F12 0.00023 0.00043 -0.00040
F13 0.00008 -0.00043 0.00051
F14 0.00037 0.00058 -0.00035
F15 0.00055 -0.00006 0.00087
F16 -0.00027 0.00006 -0.00027
F17 0.00030 0.00001 0.00022
F18 0.00016 0.00008 0.00055
F19 0.00022 -0.00010 -0.00083
F20 0.00142 0.00163 -0.00048
F21 0.00053 0.00021 0.00125
F22 0.00369 -0.00460 -0.00480
F23 -0.00027 -0.00005 0.00005
F24 0.00005 0.00048 0.00064
Zn1 -0.00067 0.00071 -0.00084
Zn2 -0.00183 -0.00052 -0.00177
Zn3 0.00013 0.00037 -0.00129
Zn4 0.00018 0.00057 -0.00073
Zn5 -0.00038 -0.00061 -0.00090
Zn6 -0.00060 -0.00010 -0.00067
Zn7 -0.00028 0.00202 0.00077
Zn8 -0.00096 0.00044 -0.00117
Zn9 0.03710 -0.02976 0.01459
Zn10 0.00016 -0.00010 0.00097
Zn11 0.00008 0.00063 -0.00038
Zn12 0.00008 -0.00011 -0.00099
Te1 0.00046 0.00035 -0.00015
Te2 0.00015 -0.00011 0.00043
Te3 -0.00099 0.00079 0.00222
Te4 0.00256 -0.00260 0.00128
Te5 0.04198 0.04629 -0.02878
Te6 0.00527 0.00875 -0.00747
Te7 0.00022 -0.00001 0.00115
Te8 0.00046 -0.00056 0.00152
Te9 -0.00023 -0.00092 -0.00007
Te10 0.00009 -0.00103 -0.00120
Te11 -0.00038 -0.00067 0.00039
Te12 0.00063 0.00058 -0.00049
Te13 0.00112 -0.00040 0.00145
Te14 0.00256 -0.00207 0.00293
Te15 0.03016 -0.00310 0.00437
Te16 -0.12189 -0.01334 0.02074
Ce1 0.00028 0.00012 -0.00088
Ce2 -0.00093 -0.00038 -0.00028
Ce3 -0.00080 0.00030 0.00061
Ce4 -0.00021 -0.00081 -0.00197
Ce5 0.00019 -0.00082 0.00144
Ce6 -0.00031 -0.00017 -0.00078
Ce7 0.00060 -0.00037 -0.00173
Ce8 -0.00064 0.00064 0.00224

Te16 moved by -0.01500 0.00000 0.00000; energy -223980.455923
F1 0.00011 -0.00051 0.00059
F2 -0.00007 -0.00007 -0.00044
F3 -0.00013 -0.00065 -0.00031
F4 -0.00106 0.00002 -0.00003
F5 0.00007 0.00024 -0.00095
F6 0.00124 0.00038 -0.00085
F7 -0.00042 -0.00086 0.00018
F8 0.00083 -0.00029 -0.00021
F9 0.00055 -0.00045 -0.00041
F10 -0.00033 -0.00051 -0.00047
F11 0.00014 -0.00023 -0.00028
F12 0.00017 0.00053 -0.00013
F13 -0.00005 -0.00009 0.00025
F14 0.00039 0.00046 0.00004
F15 0.00042 -0.00020 -0.00057
F16 -0.00013 0.00002 0.00027
F17 0.00025 0.00009 0.00009
F18 -0.00008 -0.00031 0.00023
F19 -0.00006 0.00004 0.00014
F20 0.00037 -0.00176 0.00075
F21 0.00004 0.00006 0.00008
F22 -0.00350 0.00512 0.00563
F23 -0.00020 0.00002 -0.00061
F24 -0.00004 0.00012 -0.00003
Zn1 -0.00029 -0.00059 0.00087
Zn2 0.00160 -0.00012 0.00144
Zn3 -0.00044 0.00018 0.00122
Zn4 -0.00047 -0.00062 0.00037
Zn5 0.00022 0.00018 0.00031
Zn6 -0.00069 -0.00016 0.00030
Zn7 0.00038 -0.00218 -0.00056
Zn8 0.00108 -0.00062 0.00237
Zn9 -0.03568 0.02822 -0.01333
Zn10 0.00004 -0.00055 -0.00030
Zn11 0.00015 0.00000 -0.00001
Zn12 -0.00017 -0.00013 0.00070
Te1 -0.00014 0.00082 -0.00016
Te2 0.00004 0.00001 0.00008
Te3 0.00147 -0.00079 -0.00118
Te4 -0.00225 0.00220 -0.00084
Te5 -0.04289 -0.04797 0.03137
Te6 -0.00572 -0.00804 0.00727
Te7 0.00012 0.00056 -0.00047
Te8 -0.00030 0.00058 -0.00143
Te9 -0.00063 -0.00041 -0.00056
Te10 0.00055 -0.00003 0.00049
Te11 -0.00036 -0.00092 -0.00035
Te12 0.00030 -0.00014 -0.00100
Te13 -0.00111 0.00152 -0.00209
Te14 -0.00331 0.00231 -0.00234
Te15 -0.02901 0.00434 -0.00487
Te16 0.12115 0.01673 -0.02254
Ce1 0.00061 0.00018 0.00059
Ce2 -0.00129 -0.00074 -0.00016
Ce3 -0.00083 -0.00024 -0.00063
Ce4 -0.00034 0.00190 0.00212
Ce5 -0.00028 0.00274 -0.00075
Ce6 0.00009 0.00032 -0.00031
Ce7 0.00029 -0.00011 0.00000
Ce8 -0.00047 0.00044 0.00147

Te16 moved by 0.00000 0.01500 -0.00007; energy -223980.456095
F1 -0.00012 -0.00042 0.00067
F2 -0.00031 0.00030 0.00000
F3 -0.00012 -0.00081 -0.00002
F4 -0.00108 0.00034 0.00012
F5 0.00012 0.00049 -0.00096
F6 0.00116 0.00032 -0.00086
F7 -0.00055 -0.00024 0.00001
F8 0.00106 0.00012 -0.00014
F9 0.00051 -0.00021 -0.00030
F10 -0.00029 -0.00043 -0.00012
F11 0.00044 0.00029 -0.00064
F12 0.00024 0.00088 -0.00013
F13 0.00011 -0.00007 0.00061
F14 0.00040 0.00044 0.00031
F15 0.00029 0.00084 0.00060
F16 -0.00020 0.00012 0.00044
F17 0.00024 0.00025 -0.00006
F18 -0.00025 -0.00009 -0.00021
F19 0.00029 0.00006 0.00049
F20 0.00093 0.00161 -0.00011
F21 -0.00007 0.00084 0.00059
F22 -0.00571 0.00584 0.00576
F23 -0.00028 0.00016 -0.00014
F24 -0.00002 0.00038 0.00006
Zn1 -0.00106 -0.00049 -0.00034
Zn2 -0.00112 -0.00032 -0.00327
Zn3 0.00119 0.00075 -0.00166
Zn4 0.00033 0.00078 -0.00067
Zn5 -0.00057 0.00072 -0.00025
Zn6 -0.00061 -0.00001 -0.00025
Zn7 0.00040 0.00681 -0.00077
Zn8 -0.00106 0.00351 0.01691
Zn9 -0.02338 0.01915 -0.00781
Zn10 0.00091 0.00122 0.00043
Zn11 0.00013 0.00102 0.00080
Zn12 -0.00040 0.00028 0.00111
Te1 0.00039 0.00020 -0.00035
Te2 0.00013 -0.00046 0.00009
Te3 0.00003 0.00274 0.00522
Te4 -0.00173 0.00409 -0.00123
Te5 0.03861 0.04632 -0.02707
Te6 0.00379 0.00380 -0.00105
Te7 0.00003 0.00020 0.00070
Te8 0.00030 -0.00077 0.00070
Te9 -0.00035 0.00207 -0.00068
Te10 0.00002 -0.00214 -0.00143
Te11 -0.00035 -0.00115 -0.00028
Te12 0.00033 0.00037 -0.00046
Te13 -0.00038 0.00086 -0.00106
Te14 -0.00140 0.00002 0.00058
Te15 0.00573 -0.00258 -0.00209
Te16 -0.01461 -0.09825 0.01807
Ce1 0.00035 -0.00041 -0.00063
Ce2 -0.00104 -0.00138 -0.00041
Ce3 -0.00018 -0.00013 -0.00178
Ce4 -0.00063 0.00004 0.00343
Ce5 -0.00123 0.00311 -0.00137
Ce6 0.00075 -0.00044 0.00085
Ce7 0.00055 -0.00141 -0.00077
Ce8 -0.00070 0.00088 0.00081

Te16 moved by 0.00000 -0.01500 0.00007; energy -223980.456084
F1 -0.00040 -0.00058 0.00000
F2 0.00002 -0.00009 -0.00015
F3 -0.00011 -0.00028 -0.00105
F4 -0.00091 -0.00017 0.00034
F5 -0.00010 0.00005 -0.00053
F6 0.00119 0.00040 -0.00088
F7 -0.00087 -0.00138 0.00080
F8 0.00088 -0.00044 -0.00028
F9 0.00057 -0.00077 -0.00075
F10 -0.00024 -0.00105 -0.00055
F11 -0.00028 -0.00040 0.00034
F12 0.00016 0.00008 -0.00047
F13 -0.00007 -0.00044 0.00014
F14 0.00034 0.00062 -0.00065
F15 0.00069 -0.00112 -0.00032
F16 -0.00017 -0.00007 -0.00053
F17 0.00031 -0.00020 0.00037
F18 0.00032 -0.00017 0.00096
F19 -0.00015 -0.00007 -0.00122
F20 0.00088 -0.00166 0.00036
F21 0.00066 -0.00059 0.00076
F22 0.00569 -0.00527 -0.00486
F23 -0.00018 -0.00023 -0.00046
F24 0.00002 0.00019 0.00057
Zn1 0.00009 0.00060 0.00038
Zn2 0.00089 -0.00032 0.00300
Zn3 -0.00148 -0.00020 0.00154
Zn4 -0.00062 -0.00085 0.00031
Zn5 0.00041 -0.00115 -0.00033
Zn6 -0.00067 -0.00023 -0.00012
Zn7 -0.00029 -0.00712 0.00094
Zn8 0.00112 -0.00346 -0.01578
Zn9 0.02383 -0.01921 0.00842
Zn10 -0.00070 -0.00181 0.00025
Zn11 0.00010 -0.00039 -0.00120
Zn12 0.00029 -0.00051 -0.00144
Te1 -0.00008 0.00097 0.00003
Te2 0.00007 0.00037 0.00042
Te3 0.00043 -0.00278 -0.00423
Te4 0.00212 -0.00468 0.00171
Te5 -0.04028 -0.04734 0.02974
Te6 -0.00419 -0.00328 0.00119
Te7 0.00028 0.00036 -0.00005
Te8 -0.00013 0.00079 -0.00062
Te9 -0.00048 -0.00341 0.00007
Te10 0.00065 0.00110 0.00073
Te11 -0.00039 -0.00044 0.00032
Te12 0.00060 0.00008 -0.00101
Te13 0.00042 0.00028 0.00039
Te14 0.00061 0.00024 -0.00006
Te15 -0.00460 0.00364 0.00193
Te16 0.01566 0.09977 -0.01989
Ce1 0.00056 0.00078 0.00039
Ce2 -0.00134 -0.00001 0.00038
Ce3 -0.00143 0.00024 0.00178
Ce4 0.00010 0.00111 -0.00310
Ce5 0.00116 -0.00136 0.00216
Ce6 -0.00093 0.00061 -0.00194
Ce7 0.00031 0.00106 -0.00113
Ce8 -0.00041 0.00022 0.00292

Te16 moved by 0.00000 -0.00591 0.01379; energy -223980.455908
F1 -0.00007 -0.00057 0.00037
F2 -0.00024 0.00040 0.00014
F3 -0.00019 -0.00044 -0.00051
F4 -0.00117 0.00013 0.00025
F5 0.00016 0.00034 -0.00079
F6 0.00134 0.00059 -0.00070
F7 -0.00037 -0.00085 0.00024
F8 0.00084 0.00034 -0.00001
F9 0.00045 -0.00043 -0.00033
F10 -0.00035 -0.00042 -0.00011
F11 0.00020 -0.00021 -0.00007
F12 0.00030 0.00069 -0.00009
F13 -0.00028 0.00012 0.00054
F14 0.00047 0.00058 -0.00016
F15 0.00048 -0.00033 -0.00121
F16 -0.00023 0.00018 -0.00001
F17 0.00030 -0.00014 0.00011
F18 -0.00013 -0.00019 0.00040
F19 0.00000 -0.00003 0.00002
F20 0.00020 -0.00145 0.00024
F21 0.00020 0.00076 0.00169
F22 -0.00228 0.00240 -0.00032
F23 0.00005 0.00037 -0.00006
F24 0.00004 0.00028 0.00029
Zn1 0.00007 0.00014 -0.00047
Zn2 0.00054 -0.00349 0.00515
Zn3 -0.00139 0.00194 0.00342
Zn4 -0.00097 0.00195 0.00040
Zn5 -0.00026 0.00081 -0.00071
Zn6 -0.00075 -0.00007 -0.00053
Zn7 0.00107 -0.00502 -0.00022
Zn8 0.00638 0.01710 0.04554
Zn9 0.01662 -0.01328 0.00781
Zn10 -0.00036 -0.00074 0.00015
Zn11 0.00026 0.00088 -0.00004
Zn12 -0.00031 -0.00063 -0.00022
Te1 0.00006 0.00055 0.00012
Te2 0.00017 -0.00035 0.00019
Te3 -0.00015 0.00101 0.00414
Te4 0.00074 -0.00173 0.00093
Te5 -0.03787 -0.04464 0.03627
Te6 -0.00534 -0.00762 0.00060
Te7 0.00044 -0.00039 0.00018
Te8 0.00019 -0.00072 0.00178
Te9 -0.00081 -0.00135 -0.00054
Te10 -0.00011 -0.00109 0.00041
Te11 -0.00043 -0.00100 0.00016
Te12 0.00038 -0.00007 -0.00065
Te13 0.00002 -0.00052 -0.00040
Te14 0.00280 -0.00387 0.00622
Te15 -0.00503 0.00252 -0.00026
Te16 0.02658 0.05790 -0.10962
Ce1 0.00032 -0.00056 -0.00010
Ce2 -0.00094 -0.00177 -0.00067
Ce3 -0.00091 -0.00010 -0.00012
Ce4 -0.00006 0.00151 0.00084
Ce5 -0.00009 0.00193 0.00017
Ce6 -0.00038 0.00008 -0.00043
Ce7 0.00038 -0.00118 -0.00103
Ce8 -0.00062 -0.00022 0.00165

Te16 moved by 0.00000 0.00591 -0.01379; energy -223980.455905
F1 -0.00045 -0.00049 0.00032
F2 -0.00008 -0.00032 -0.00020
F3 -0.00001 -0.00064 -0.00050
F4 -0.00082 0.00003 0.00021
F5 -0.00014 0.00020 -0.00068
F6 0.00096 0.00015 -0.00095
F7 -0.00103 -0.00075 0.00056
F8 0.00107 -0.00069 -0.00037
F9 0.00059 -0.00061 -0.00064
F10 -0.00017 -0.00104 -0.00053
F11 -0.00003 0.00008 -0.00022
F12 0.00011 0.00024 -0.00044
F13 0.00030 -0.00066 0.00027
F14 0.00026 0.00045 -0.00013
F15 0.00049 0.00006 0.00151
F16 -0.00017 -0.00014 0.00005
F17 0.00026 0.00024 0.00019
F18 0.00023 -0.00003 0.00040
F19 0.00016 0.00008 -0.00071
F20 0.00165 0.00130 0.00008
F21 0.00041 -0.00048 -0.00036
F22 0.00248 -0.00202 0.00101
F23 -0.00053 -0.00042 -0.00043
F24 -0.00004 0.00031 0.00034
Zn1 -0.00107 -0.00002 0.00047
Zn2 -0.00082 0.00280 -0.00538
Zn3 0.00111 -0.00144 -0.00368
Zn4 0.00070 -0.00198 -0.00079
Zn5 0.00010 -0.00127 0.00011
Zn6 -0.00054 -0.00019 0.00014
Zn7 -0.00101 0.00482 0.00042
Zn8 -0.00651 -0.01820 -0.04733
Zn9 -0.01633 0.01296 -0.00754
Zn10 0.00056 0.00012 0.00053
Zn11 -0.00003 -0.00024 -0.00037
Zn12 0.00023 0.00039 -0.00006
Te1 0.00026 0.00060 -0.00043
Te2 0.00002 0.00024 0.00033
Te3 0.00062 -0.00105 -0.00316
Te4 -0.00045 0.00134 -0.00051
Te5 0.03578 0.04262 -0.03382
Te6 0.00502 0.00834 -0.00035
Te7 -0.00010 0.00094 0.00055
Te8 -0.00002 0.00072 -0.00163
Te9 -0.00006 -0.00003 -0.00009
Te10 0.00077 0.00003 -0.00114
Te11 -0.00030 -0.00060 -0.00011
Te12 0.00055 0.00050 -0.00084
Te13 -0.00002 0.00169 -0.00027
Te14 -0.00348 0.00407 -0.00549
Te15 0.00632 -0.00143 0.00024
Te16 -0.02508 -0.05397 0.11119
Ce1 0.00060 0.00088 -0.00026
Ce2 -0.00126 0.00062 0.00011
Ce3 -0.00075 0.00032 0.00009
Ce4 -0.00048 -0.00042 -0.00064
Ce5 -0.00006 -0.00010 0.00039
Ce6 0.00016 0.00007 -0.00062
Ce7 0.00050 0.00076 -0.00086
Ce8 -0.00047 0.00124 0.00203

Ce1 moved by 0.01500 0.00000 0.00000; energy -223980.455169
F1 -0.00033 -0.00046 0.00030
F2 -0.01456 0.00039 0.00012
F3 0.00012 -0.00037 -0.00047
F4 0.01605 0.00911 0.00169
F5 0.01655 -0.00962 -0.00054
F6 0.01771 -0.00575 -0.00780
F7 -0.00253 -0.00022 -0.00172
F8 0.01819 0.00625 0.00817
F9 -0.00084 0.00058 -0.00211
F10 0.01006 -0.00212 -0.00023
F11 0.00036 -0.00022 -0.00017
F12 -0.00124 -0.00104 0.00190
F13 0.03938 -0.01925 -0.00655
F14 0.00060 0.00043 -0.00006
F15 0.01109 -0.00024 -0.00061
F16 -0.00207 0.00012 -0.00007
F17 0.00027 -0.00001 0.00017
F18 0.00026 -0.00011 0.00041
F19 -0.00001 -0.00015 -0.00033
F20 0.00085 -0.00019 0.00008
F21 -0.00147 -0.00046 0.00247
F22 0.00002 0.00012 0.00050
F23 0.02366 0.01464 0.00625
F24 -0.00165 0.00033 0.00010
Zn1 -0.00080 -0.00313 0.00014
Zn2 -0.00100 -0.00342 -0.00386
Zn3 -0.00021 -0.00015 0.00055
Zn4 0.00034 0.00086 0.00023
Zn5 -0.00081 -0.00024 -0.00038
Zn6 -0.00050 -0.00085 -0.00013
Zn7 0.00000 -0.00022 -0.00017
Zn8 0.00003 0.00041 0.00049
Zn9 -0.00051 0.00004 -0.00025
Zn10 -0.00011 -0.00008 -0.00057
Zn11 0.00019 0.00080 0.00027
Zn12 0.00000 -0.00014 -0.00008
Te1 -0.00002 -0.00030 -0.00024
Te2 0.00037 -0.00005 0.00016
Te3 0.00038 0.00007 0.00088
Te4 0.00031 -0.00009 0.00038
Te5 -0.00003 0.00015 0.00095
Te6 -0.00026 0.00015 -0.00003
Te7 -0.00073 0.00051 0.00021
Te8 0.00054 0.00004 0.00003
Te9 -0.00036 -0.00068 -0.00040
Te10 0.00055 -0.00078 0.00000
Te11 0.00011 -0.00066 -0.00014
Te12 0.00076 0.00081 -0.00061
Te13 -0.00015 0.00066 -0.00037
Te14 -0.00117 0.00052 0.00091
Te15 0.00065 0.00084 0.00024
Te16 -0.00020 0.00003 0.00005
Ce1 -0.22255 0.01122 0.00035
Ce2 0.06259 -0.00127 0.00053
Ce3 0.00085 -0.00005 -0.00007
Ce4 -0.01858 0.00102 0.00038
Ce5 -0.00022 0.00110 0.00048
Ce6 0.00148 0.00030 -0.00053
Ce7 0.06710 -0.00029 -0.00205
Ce8 -0.01851 0.00115 0.00115

Ce1 moved by -0.01500 0.00000 0.00000; energy -223980.455162
F1 -0.00026 -0.00052 0.00031
F2 0.01419 -0.00052 -0.00025
F3 -0.00042 -0.00072 -0.00056
F4 -0.01708 -0.00782 -0.00208
F5 -0.01732 0.01123 -0.00169
F6 -0.01637 0.00646 0.00741
F7 0.00103 -0.00142 0.00255
F8 -0.01537 -0.00653 -0.00726
F9 0.00199 -0.00169 0.00115
F10 -0.01054 0.00067 -0.00032
F11 -0.00027 0.00010 -0.00020
F12 0.00159 0.00194 -0.00244
F13 -0.03457 0.01736 0.00649
F14 0.00012 0.00067 -0.00028
F15 -0.01005 -0.00005 0.00069
F16 0.00166 0.00000 -0.00014
F17 0.00027 0.00000 0.00015
F18 -0.00018 -0.00019 0.00023
F19 0.00016 -0.00004 -0.00044
F20 0.00095 -0.00003 0.00003
F21 0.00209 0.00062 -0.00109
F22 0.00013 0.00037 0.00017
F23 -0.02823 -0.01583 -0.00758
F24 0.00165 0.00024 0.00048
Zn1 -0.00025 0.00334 -0.00004
Zn2 0.00067 0.00291 0.00364
Zn3 -0.00007 0.00069 -0.00058
Zn4 -0.00061 -0.00094 -0.00059
Zn5 0.00066 -0.00019 -0.00022
Zn6 -0.00077 0.00061 -0.00022
Zn7 0.00013 0.00001 0.00033
Zn8 0.00004 -0.00061 0.00045
Zn9 0.00004 0.00010 0.00047
Zn10 0.00032 -0.00051 0.00124
Zn11 0.00003 -0.00017 -0.00065
Zn12 -0.00009 -0.00008 -0.00022
Te1 0.00036 0.00147 -0.00008
Te2 -0.00018 -0.00004 0.00035
Te3 0.00007 -0.00008 0.00014
Te4 -0.00002 -0.00031 0.00010
Te5 0.00014 -0.00003 0.00032
Te6 -0.00007 0.00045 0.00007
Te7 0.00109 0.00008 0.00044
Te8 -0.00036 -0.00003 0.00003
Te9 -0.00044 -0.00063 -0.00024
Te10 0.00010 -0.00028 -0.00072
Te11 -0.00085 -0.00094 0.00017
Te12 0.00017 -0.00036 -0.00089
Te13 0.00021 0.00047 -0.00030
Te14 0.00043 -0.00024 -0.00031
Te15 0.00054 0.00031 -0.00051
Te16 0.00015 0.00025 0.00042
Ce1 0.22266 -0.01107 -0.00011
Ce2 -0.06482 0.00040 0.00004
Ce3 -0.00236 -0.00022 0.00027
Ce4 0.01809 -0.00013 0.00004
Ce5 0.00033 0.00081 0.00073
Ce6 -0.00156 0.00020 -0.00060
Ce7 -0.06625 0.00033 -0.00035
Ce8 0.01730 0.00015 0.00203

Ce1 moved by 0.00000 0.01500 -0.00007; energy -223980.455951
F1 -0.00040 -0.00102 0.00218
F2 -0.00153 0.00632 -0.00485
F3 0.00058 -0.00057 0.00147
F4 0.00609 0.02606 -0.00342
F5 -0.01023 0.02551 -0.00809
F6 -0.00136 0.01025 0.00082
F7 0.00214 -0.00038 0.00508
F8 0.00376 0.01064 0.00217
F9 0.00292 0.00034 0.00199
F10 0.00207 0.01952 -0.01067
F11 0.00086 -0.00245 0.00224
F12 -0.00195 0.00136 0.00191
F13 -0.01377 0.01609 -0.00114
F14 -0.00043 0.00050 0.00171
F15 -0.00070 0.01264 0.00602
F16 -0.00024 0.00122 0.00056
F17 0.00012 -0.00118 0.00120
F18 -0.00093 -0.00262 0.00297
F19 0.00003 -0.00097 0.00225
F20 0.00111 -0.00050 0.00197
F21 -0.00239 0.00074 0.00528
F22 0.00011 0.00015 0.00635
F23 0.00941 0.01634 -0.00255
F24 -0.00044 -0.00344 0.00184
Zn1 -0.00658 0.01936 0.00217
Zn2 -0.00150 -0.00179 0.00519
Zn3 0.00052 0.00342 -0.00084
Zn4 0.00265 0.00079 0.00239
Zn5 -0.00003 0.00325 0.00169
Zn6 -0.00136 0.00331 -0.00019
Zn7 0.00011 0.00015 0.00088
Zn8 -0.00112 0.00229 0.00007
Zn9 -0.00004 0.00043 0.00096
Zn10 0.00051 -0.00036 0.00240
Zn11 -0.00111 0.00686 -0.00014
Zn12 0.00030 -0.00018 0.00021
Te1 0.00045 0.00020 -0.00029
Te2 0.00011 -0.00184 -0.00013
Te3 0.00064 -0.00174 0.00068
Te4 0.00012 -0.00017 -0.00015
Te5 -0.00004 0.00012 0.00024
Te6 -0.00036 -0.00012 -0.00037
Te7 0.00089 -0.00140 0.00013
Te8 0.00124 -0.00557 -0.00283
Te9 -0.00055 -0.00215 -0.00158
Te10 -0.00004 -0.00026 -0.00049
Te11 -0.00056 -0.00427 -0.00026
Te12 0.00050 -0.00067 -0.00175
Te13 0.00013 -0.00350 0.00028
Te14 -0.00043 0.00133 -0.00025
Te15 0.00041 -0.00019 -0.00061
Te16 -0.00007 -0.00058 -0.00087
Ce1 0.01142 -0.11805 0.05979
Ce2 -0.00093 -0.01622 -0.00468
Ce3 -0.00083 0.00024 -0.00429
Ce4 -0.00077 0.00791 -0.03817
Ce5 0.00006 0.00398 -0.00564
Ce6 -0.00003 0.00427 -0.00723
Ce7 0.00127 -0.02364 -0.00258
Ce8 0.00012 -0.00967 -0.02101

Ce1 moved by 0.00000 -0.01500 0.00007; energy -223980.455954
F1 -0.00018 0.00005 -0.00159
F2 0.00118 -0.00626 0.00477
F3 -0.00089 -0.00050 -0.00248
F4 -0.00664 -0.02427 0.00269
F5 0.00924 -0.02372 0.00562
F6 0.00345 -0.00977 -0.00238
F7 -0.00355 -0.00120 -0.00430
F8 -0.00186 -0.01115 -0.00240
F9 -0.00185 -0.00156 -0.00288
F10 -0.00237 -0.02282 0.01165
F11 -0.00075 0.00232 -0.00262
F12 0.00236 -0.00056 -0.00235
F13 0.01404 -0.01622 0.00170
F14 0.00116 0.00063 -0.00206
F15 0.00159 -0.01268 -0.00551
F16 -0.00018 -0.00106 -0.00064
F17 0.00041 0.00116 -0.00086
F18 0.00099 0.00230 -0.00234
F19 0.00011 0.00076 -0.00303
F20 0.00067 0.00026 -0.00188
F21 0.00290 -0.00057 -0.00396
F22 0.00003 0.00030 -0.00568
F23 -0.00986 -0.01626 0.00195
F24 0.00046 0.00409 -0.00126
Zn1 0.00576 -0.01952 -0.00213
Zn2 0.00128 0.00127 -0.00546
Zn3 -0.00085 -0.00286 0.00078
Zn4 -0.00299 -0.00081 -0.00273
Zn5 -0.00013 -0.00369 -0.00226
Zn6 0.00005 -0.00358 -0.00017
Zn7 0.00002 -0.00036 -0.00073
Zn8 0.00120 -0.00247 0.00089
Zn9 -0.00043 -0.00029 -0.00069
Zn10 -0.00029 -0.00024 -0.00171
Zn11 0.00137 -0.00626 -0.00028
Zn12 -0.00041 -0.00005 -0.00052
Te1 -0.00011 0.00092 -0.00007
Te2 0.00009 0.00174 0.00064
Te3 -0.00018 0.00171 0.00033
Te4 0.00018 -0.00024 0.00061
Te5 0.00013 0.00000 0.00105
Te6 0.00004 0.00073 0.00041
Te7 -0.00055 0.00195 0.00050
Te8 -0.00109 0.00563 0.00294
Te9 -0.00025 0.00085 0.00096
Te10 0.00068 -0.00080 -0.00022
Te11 -0.00018 0.00264 0.00029
Te12 0.00044 0.00111 0.00024
Te13 -0.00009 0.00466 -0.00097
Te14 -0.00032 -0.00108 0.00079
Te15 0.00077 0.00134 0.00034
Te16 0.00003 0.00086 0.00133
Ce1 -0.01128 0.11690 -0.05962
Ce2 -0.00122 0.01585 0.00422
Ce3 -0.00065 -0.00054 0.00443
Ce4 0.00032 -0.00694 0.03818
Ce5 0.00005 -0.00206 0.00692
Ce6 -0.00002 -0.00372 0.00613
Ce7 -0.00045 0.02276 0.00103
Ce8 -0.00143 0.01132 0.02439

Ce1 moved by 0.00000 -0.00591 0.01379; energy -223980.454960
F1 -0.00025 0.00101 -0.00416
F2 -0.00021 -0.00651 0.01560
F3 -0.00186 -0.00016 -0.00742
F4 -0.00473 -0.01689 0.01295
F5 0.00713 -0.01881 0.01423
F6 -0.00685 0.00189 0.02867
F7 -0.00596 0.00129 -0.00569
F8 0.00768 0.00193 0.02562
F9 -0.00553 0.00360 -0.00565
F10 -0.00415 -0.01138 0.02124
F11 -0.00143 0.00403 -0.00449
F12 0.00611 0.00448 -0.00586
F13 0.00044 -0.00790 0.01887
F14 0.00204 0.00086 -0.00705
F15 0.00458 -0.01017 0.02195
F16 -0.00035 0.00013 -0.00512
F17 0.00022 0.00108 -0.00359
F18 0.00175 0.00395 -0.00439
F19 0.00003 0.00544 -0.00883
F20 0.00073 0.00139 -0.00442
F21 0.00565 0.00218 -0.00545
F22 0.00007 0.00209 -0.01023
F23 0.00237 -0.00784 0.01861
F24 0.00063 0.00570 -0.00051
Zn1 0.00531 -0.01979 -0.00856
Zn2 -0.00664 0.02053 0.00959
Zn3 -0.00105 -0.00140 0.00080
Zn4 -0.00008 0.00113 -0.00439
Zn5 0.00020 -0.00155 -0.00462
Zn6 0.00043 -0.00386 -0.00249
Zn7 -0.00008 0.00086 0.00234
Zn8 0.00016 0.00024 0.00260
Zn9 -0.00029 0.00024 0.00272
Zn10 -0.00165 0.00053 0.00041
Zn11 -0.00028 -0.00124 0.00233
Zn12 0.00005 -0.00002 0.00083
Te1 0.00027 0.00209 0.00055
Te2 -0.00009 0.00063 0.00082
Te3 0.00125 0.00133 -0.00117
Te4 0.00030 -0.00071 -0.00086
Te5 -0.00024 -0.00117 -0.00279
Te6 0.00008 0.00086 -0.00082
Te7 -0.00056 0.00282 0.00248
Te8 0.00029 -0.00030 0.00161
Te9 -0.00046 -0.00049 -0.00088
Te10 0.00035 -0.00325 -0.00122
Te11 -0.00065 0.00150 0.00190
Te12 -0.00023 0.00002 0.00039
Te13 0.00017 0.00346 0.00056
Te14 0.00040 -0.00259 -0.00092
Te15 0.00205 -0.00032 0.00085
Te16 -0.00067 -0.00010 0.00051
Ce1 -0.00387 0.10009 -0.22945
Ce2 -0.00135 -0.00082 -0.01446
Ce3 -0.00078 -0.00489 0.01488
Ce4 0.00083 -0.03533 0.05044
Ce5 -0.00002 -0.00508 0.01632
Ce6 -0.00025 -0.00736 0.01157
Ce7 -0.00048 0.00889 -0.00923
Ce8 -0.00051 -0.01626 0.06247

Ce1 moved by 0.00000 0.00591 -0.01379; energy -223980.454963
F1 -0.00035 -0.00199 0.00478
F2 -0.00013 0.00661 -0.01557
F3 0.00155 -0.00094 0.00643
F4 0.00384 0.01848 -0.01340
F5 -0.00845 0.02094 -0.01661
F6 0.00771 -0.00096 -0.02802
F7 0.00460 -0.00294 0.00648
F8 -0.00444 -0.00209 -0.02399
F9 0.00649 -0.00472 0.00477
F10 0.00374 0.00756 -0.02028
F11 0.00154 -0.00421 0.00416
F12 -0.00554 -0.00363 0.00537
F13 -0.00025 0.00742 -0.01809
F14 -0.00133 0.00022 0.00674
F15 -0.00345 0.00950 -0.02462
F16 -0.00009 -0.00003 0.00507
F17 0.00029 -0.00113 0.00387
F18 -0.00172 -0.00432 0.00509
F19 0.00013 -0.00559 0.00803
F20 0.00104 -0.00163 0.00453
F21 -0.00518 -0.00205 0.00682
F22 0.00009 -0.00162 0.01101
F23 -0.00316 0.00788 -0.01905
F24 -0.00063 -0.00509 0.00105
Zn1 -0.00619 0.01975 0.00854
Zn2 0.00650 -0.02134 -0.00989
Zn3 0.00072 0.00197 -0.00088
Zn4 -0.00021 -0.00116 0.00407
Zn5 -0.00036 0.00110 0.00405
Zn6 -0.00174 0.00361 0.00214
Zn7 0.00022 -0.00109 -0.00218
Zn8 -0.00009 -0.00042 -0.00166
Zn9 -0.00017 -0.00011 -0.00245
Zn10 0.00185 -0.00111 0.00025
Zn11 0.00051 0.00191 -0.00272
Zn12 -0.00015 -0.00018 -0.00112
Te1 0.00005 -0.00095 -0.00088
Te2 0.00028 -0.00075 -0.00032
Te3 -0.00077 -0.00134 0.00217
Te4 0.00000 0.00030 0.00132
Te5 0.00032 0.00130 0.00408
Te6 -0.00040 -0.00026 0.00086
Te7 0.00091 -0.00225 -0.00182
Te8 -0.00012 0.00030 -0.00155
Te9 -0.00035 -0.00083 0.00023
Te10 0.00030 0.00213 0.00049
Te11 -0.00009 -0.00316 -0.00188
Te12 0.00116 0.00042 -0.00188
Te13 -0.00012 -0.00232 -0.00122
Te14 -0.00116 0.00286 0.00145
Te15 -0.00086 0.00148 -0.00111
Te16 0.00063 0.00037 -0.00006
Ce1 0.00499 -0.10040 0.22813
Ce2 -0.00085 0.00015 0.01343
Ce3 -0.00077 0.00479 -0.01453
Ce4 -0.00137 0.03710 -0.05093
Ce5 0.00012 0.00705 -0.01516
Ce6 0.00019 0.00792 -0.01268
Ce7 0.00137 -0.00975 0.00783
Ce8 -0.00072 0.01726 -0.05870

Ce2 moved by 0.01500 0.00000 0.00000; energy -223980.455498
F1 -0.00005 -0.00055 0.00018
F2 0.00878 -0.00280 -0.00072
F3 -0.00130 -0.00070 0.00110
F4 -0.00249 0.00135 -0.00188
F5 -0.00130 -0.00128 0.00129
F6 0.02212 0.01338 0.00550
F7 -0.00041 -0.00086 0.00037
F8 0.01730 -0.01387 -0.00493
F9 0.01363 0.00524 -0.00114
F10 -0.01175 -0.00152 -0.00080
F11 0.00001 -0.00001 -0.00017
F12 0.01296 -0.00601 -0.00013
F13 0.00778 0.00228 0.00120
F14 -0.00076 0.00045 -0.00220
F15 -0.00071 -0.00010 0.00011
F16 0.01046 -0.00017 -0.00064
F17 0.00027 -0.00003 0.00013
F18 -0.00005 -0.00017 0.00034
F19 -0.00166 -0.00018 -0.00036
F20 0.00109 0.00001 0.00011
F21 0.00051 0.00018 0.00067
F22 0.00006 0.00034 0.00033
F23 0.00883 -0.00371 -0.00081
F24 0.00010 0.00043 0.00030
Zn1 0.00001 0.00290 0.00134
Zn2 0.00028 0.00005 0.00054
Zn3 -0.00023 0.00017 -0.00084
Zn4 -0.00036 -0.00062 0.00027
Zn5 0.00057 -0.00034 -0.00021
Zn6 -0.00070 -0.00007 -0.00030
Zn7 0.00022 -0.00015 0.00046
Zn8 -0.00013 -0.00086 0.00039
Zn9 -0.00015 0.00011 0.00022
Zn10 0.00037 -0.00032 0.00103
Zn11 0.00014 0.00021 -0.00028
Zn12 -0.00013 -0.00010 -0.00009
Te1 0.00038 0.00180 0.00038
Te2 0.00006 -0.00015 0.00017
Te3 0.00018 -0.00043 0.00012
Te4 -0.00010 -0.00024 0.00012
Te5 0.00019 -0.00001 0.00055
Te6 0.00007 0.00100 0.00023
Te7 0.00133 0.00155 0.00079
Te8 0.00047 0.00008 -0.00006
Te9 -0.00048 -0.00067 -0.00034
Te10 0.00005 -0.00013 -0.00080
Te11 -0.00046 -0.00080 0.00008
Te12 0.00013 -0.00059 -0.00089
Te13 0.00019 0.00064 -0.00047
Te14 -0.00005 0.00000 0.00009
Te15 0.00039 0.00029 -0.00068
Te16 0.00012 0.00033 0.00051
Ce1 0.06408 0.00037 -0.00067
Ce2 -0.17700 0.00089 -0.00270
Ce3 -0.01795 -0.00009 0.00034
Ce4 0.00127 0.00060 0.00017
Ce5 0.00136 0.00082 0.00073
Ce6 -0.00031 0.00013 -0.00053
Ce7 -0.01530 0.00060 0.00032
Ce8 0.05802 0.00138 0.00218

Ce2 moved by -0.01500 0.00000 0.00000; energy -223980.455532
F1 -0.00052 -0.00046 0.00048
F2 -0.00908 0.00265 0.00061
F3 0.00091 -0.00042 -0.00225
F4 0.00043 -0.00119 0.00238
F5 0.00140 0.00178 -0.00272
F6 -0.01622 -0.01158 -0.00680
F7 -0.00099 -0.00076 0.00042
F8 -0.01890 0.01470 0.00492
F9 -0.01326 -0.00695 0.00090
F10 0.01121 0.00034 0.00017
F11 0.00012 -0.00011 -0.00017
F12 -0.01185 0.00635 0.00028
F13 -0.00838 -0.00281 -0.00113
F14 0.00162 0.00060 0.00180
F15 0.00168 -0.00016 0.00025
F16 -0.01086 0.00010 0.00056
F17 0.00028 0.00006 0.00020
F18 0.00009 -0.00013 0.00032
F19 0.00180 0.00005 -0.00052
F20 0.00069 -0.00023 0.00005
F21 0.00004 0.00001 0.00067
F22 0.00009 0.00013 0.00040
F23 -0.00862 0.00364 -0.00042
F24 -0.00010 0.00016 0.00031
Zn1 -0.00087 -0.00293 -0.00133
Zn2 -0.00048 -0.00071 -0.00082
Zn3 -0.00011 0.00040 0.00075
Zn4 0.00004 0.00057 -0.00057
Zn5 -0.00074 -0.00009 -0.00037
Zn6 -0.00060 -0.00019 -0.00007
Zn7 -0.00007 -0.00007 -0.00028
Zn8 0.00020 0.00068 0.00056
Zn9 -0.00031 0.00001 0.00004
Zn10 -0.00019 -0.00026 -0.00036
Zn11 0.00011 0.00041 -0.00011
Zn12 0.00000 -0.00014 -0.00020
Te1 -0.00007 -0.00067 -0.00071
Te2 0.00014 0.00003 0.00032
Te3 0.00031 0.00042 0.00088
Te4 0.00039 -0.00016 0.00034
Te5 -0.00010 0.00014 0.00073
Te6 -0.00040 -0.00041 -0.00020
Te7 -0.00095 -0.00093 -0.00012
Te8 -0.00032 -0.00003 0.00014
Te9 -0.00033 -0.00064 -0.00030
Te10 0.00060 -0.00097 0.00008
Te11 -0.00027 -0.00080 -0.00006
Te12 0.00081 0.00101 -0.00059
Te13 -0.00015 0.00050 -0.00020
Te14 -0.00071 0.00026 0.00046
Te15 0.00080 0.00086 0.00042
Te16 -0.00017 -0.00005 -0.00006
Ce1 -0.06322 0.00000 -0.00044
Ce2 0.17460 -0.00271 0.00162
Ce3 0.01641 0.00017 -0.00054
Ce4 -0.00180 0.00059 0.00003
Ce5 -0.00126 0.00118 0.00046
Ce6 0.00017 0.00020 -0.00062
Ce7 0.01616 -0.00097 -0.00189
Ce8 -0.05924 -0.00046 0.00232

Ce2 moved by 0.00000 0.01500 -0.00007; energy -223980.455623
F1 -0.00038 -0.00115 0.00208
F2 -0.00586 0.06710 -0.01721
F3 -0.00075 0.00171 0.00165
F4 0.00347 0.00014 0.00426
F5 -0.00382 0.00032 0.00256
F6 0.01123 0.01552 -0.00320
F7 -0.00202 -0.00178 0.00393
F8 -0.00919 0.01665 -0.00209
F9 0.00125 0.01473 -0.00038
F10 -0.00107 0.00386 -0.00313
F11 0.00009 -0.00090 0.00104
F12 -0.00008 0.01472 0.00170
F13 0.00030 0.01239 -0.00129
F14 0.00107 0.00281 0.00226
F15 -0.00009 0.00225 0.00216
F16 -0.00050 0.02665 0.01612
F17 0.00043 0.00012 0.00149
F18 -0.00008 -0.00108 0.00161
F19 0.00003 -0.00008 0.00229
F20 0.00099 -0.00072 0.00188
F21 0.00154 -0.00088 0.00430
F22 0.00007 -0.00043 0.00255
F23 -0.00091 0.01320 -0.00258
F24 -0.00059 -0.00346 0.00252
Zn1 0.00562 0.00226 0.00018
Zn2 0.00006 -0.00269 -0.00005
Zn3 -0.00120 0.00593 -0.00197
Zn4 -0.00149 -0.00058 0.00619
Zn5 0.00141 0.00266 -0.00124
Zn6 -0.00058 0.00230 -0.00081
Zn7 0.00000 -0.00002 0.00149
Zn8 0.00028 0.00347 0.00059
Zn9 -0.00001 0.00129 0.00029
Zn10 0.00011 0.00071 0.00283
Zn11 0.00069 0.00234 -0.00032
Zn12 -0.00029 -0.00132 0.00075
Te1 0.00201 0.00307 0.00206
Te2 0.00032 -0.00177 -0.00147
Te3 -0.00090 -0.00052 0.00017
Te4 0.00017 -0.00024 0.00001
Te5 0.00030 -0.00051 0.00124
Te6 -0.00030 -0.00045 -0.00020
Te7 0.00186 0.02353 0.01022
Te8 -0.00062 -0.00014 -0.00131
Te9 -0.00048 -0.00078 -0.00069
Te10 0.00023 -0.00092 -0.00015
Te11 -0.00067 -0.00205 0.00015
Te12 -0.00049 -0.00090 -0.00124
Te13 -0.00068 -0.00326 0.00104
Te14 -0.00035 0.00181 -0.00005
Te15 -0.00058 -0.00029 -0.00152
Te16 0.00000 -0.00033 -0.00113
Ce1 -0.00057 -0.01596 -0.00725
Ce2 0.00147 -0.16109 0.04668
Ce3 -0.00055 -0.01439 -0.02057
Ce4 -0.00046 0.00258 -0.00629
Ce5 0.00001 0.00186 -0.00482
Ce6 -0.00010 0.00332 -0.00592
Ce7 0.00185 -0.00865 -0.04673
Ce8 -0.00121 -0.02193 0.00533

Ce2 moved by 0.00000 -0.01500 0.00007; energy -223980.455635
F1 -0.00018 0.00016 -0.00145
F2 0.00514 -0.06315 0.01434
F3 0.00044 -0.00278 -0.00262
F4 -0.00540 0.00017 -0.00386
F5 0.00383 0.00033 -0.00408
F6 -0.00875 -0.01502 0.00144
F7 0.00058 0.00016 -0.00315
F8 0.01078 -0.01725 0.00185
F9 -0.00089 -0.01656 0.00014
F10 0.00057 -0.00529 0.00247
F11 0.00003 0.00077 -0.00138
F12 0.00090 -0.01443 -0.00163
F13 -0.00017 -0.01289 0.00189
F14 -0.00032 -0.00171 -0.00258
F15 0.00109 -0.00254 -0.00194
F16 0.00011 -0.02687 -0.01560
F17 0.00011 -0.00012 -0.00114
F18 0.00014 0.00077 -0.00093
F19 0.00011 -0.00009 -0.00303
F20 0.00079 0.00048 -0.00173
F21 -0.00099 0.00105 -0.00297
F22 0.00008 0.00088 -0.00186
F23 0.00057 -0.01322 0.00183
F24 0.00060 0.00407 -0.00193
Zn1 -0.00661 -0.00217 -0.00014
Zn2 -0.00028 0.00207 -0.00021
Zn3 0.00089 -0.00542 0.00190
Zn4 0.00121 0.00051 -0.00656
Zn5 -0.00154 -0.00308 0.00063
Zn6 -0.00071 -0.00254 0.00043
Zn7 0.00013 -0.00020 -0.00133
Zn8 -0.00020 -0.00366 0.00037
Zn9 -0.00046 -0.00118 -0.00003
Zn10 0.00011 -0.00131 -0.00212
Zn11 -0.00045 -0.00170 -0.00008
Zn12 0.00018 0.00108 -0.00106
Te1 -0.00170 -0.00196 -0.00234
Te2 -0.00013 0.00166 0.00196
Te3 0.00135 0.00048 0.00085
Te4 0.00013 -0.00016 0.00044
Te5 -0.00021 0.00063 0.00004
Te6 -0.00003 0.00105 0.00022
Te7 -0.00156 -0.02442 -0.01028
Te8 0.00079 0.00016 0.00138
Te9 -0.00033 -0.00053 0.00005
Te10 0.00042 -0.00015 -0.00055
Te11 -0.00008 0.00045 -0.00011
Te12 0.00141 0.00135 -0.00026
Te13 0.00074 0.00438 -0.00170
Te14 -0.00040 -0.00154 0.00061
Te15 0.00177 0.00143 0.00125
Te16 -0.00004 0.00060 0.00159
Ce1 0.00119 0.01587 0.00737
Ce2 -0.00288 0.16008 -0.04481
Ce3 -0.00099 0.01441 0.02062
Ce4 -0.00008 -0.00149 0.00650
Ce5 0.00005 0.00003 0.00593
Ce6 0.00003 -0.00282 0.00476
Ce7 -0.00090 0.00777 0.04469
Ce8 -0.00001 0.02338 -0.00208

Ce2 moved by 0.00000 -0.00591 0.01379; energy -223980.454865
F1 -0.00202 0.00323 -0.00683
F2 0.00382 -0.04912 0.02244
F3 0.00645 -0.00087 -0.00742
F4 -0.00755 0.00470 -0.00568
F5 0.00606 0.00541 -0.00615
F6 0.00095 -0.00757 0.01947
F7 0.00120 0.00207 -0.00677
F8 0.00286 -0.00866 0.02108
F9 -0.00050 -0.01118 0.01518
F10 -0.00044 -0.00458 0.01085
F11 -0.00002 0.00159 -0.00371
F12 0.00075 -0.00982 0.01357
F13 -0.00395 -0.00508 0.01062
F14 -0.00624 -0.00017 -0.00754
F15 0.00107 -0.00246 -0.00521
F16 -0.00058 0.01847 0.04442
F17 -0.00062 -0.00197 -0.00801
F18 0.00020 0.00156 -0.00339
F19 0.00008 0.00291 -0.00511
F20 0.00270 0.00367 -0.00700
F21 -0.00165 0.00301 -0.00671
F22 0.00004 0.00262 -0.00551
F23 0.00371 -0.00395 0.01163
F24 0.00098 0.00706 -0.00363
Zn1 -0.00039 -0.00025 -0.00257
Zn2 0.00072 0.00341 0.00346
Zn3 -0.00122 -0.00109 -0.00280
Zn4 0.00094 0.00247 -0.00197
Zn5 -0.00094 -0.00129 -0.00132
Zn6 -0.00089 -0.00326 -0.00096
Zn7 -0.00060 0.00058 0.00054
Zn8 -0.00182 -0.00121 0.00075
Zn9 -0.00018 0.00103 0.00373
Zn10 -0.00060 0.00090 -0.00201
Zn11 -0.00030 0.00073 0.00212
Zn12 0.00043 0.00227 0.00223
Te1 -0.00158 -0.00216 -0.00188
Te2 -0.00001 -0.00015 0.00010
Te3 0.00193 0.00064 -0.00143
Te4 0.00023 -0.00191 -0.00060
Te5 -0.00074 0.00012 -0.00130
Te6 0.00043 0.00185 0.00044
Te7 -0.00047 0.00061 0.00207
Te8 0.00014 -0.00151 -0.00045
Te9 -0.00048 -0.00165 -0.00163
Te10 0.00093 -0.00176 0.00053
Te11 -0.00040 -0.00009 0.00031
Te12 0.00070 -0.00033 0.00170
Te13 0.00031 0.00138 0.00059
Te14 -0.00074 -0.00287 -0.00321
Te15 0.00203 0.00062 0.00240
Te16 0.00002 -0.00017 0.00004
Ce1 0.00091 0.00219 -0.01262
Ce2 -0.00414 0.10189 -0.24173
Ce3 -0.00064 -0.02808 0.06810
Ce4 -0.00003 -0.00637 0.01464
Ce5 0.00002 -0.00422 0.01617
Ce6 -0.00014 -0.00655 0.01491
Ce7 0.00011 -0.02044 0.06912
Ce8 -0.00089 0.01378 -0.00805

Ce2 moved by 0.00000 0.00591 -0.01379; energy -223980.454863
F1 0.00141 -0.00418 0.00738
F2 -0.00441 0.05333 -0.02460
F3 -0.00666 -0.00020 0.00639
F4 0.00563 -0.00443 0.00606
F5 -0.00607 -0.00480 0.00464
F6 0.00151 0.00816 -0.02126
F7 -0.00266 -0.00369 0.00757
F8 -0.00107 0.00824 -0.02145
F9 0.00047 0.00897 -0.01486
F10 -0.00009 0.00319 -0.01150
F11 0.00015 -0.00176 0.00333
F12 0.00069 0.00965 -0.01288
F13 0.00326 0.00463 -0.01133
F14 0.00690 0.00126 0.00716
F15 -0.00007 0.00220 0.00545
F16 0.00019 -0.01684 -0.04131
F17 0.00114 0.00190 0.00826
F18 -0.00015 -0.00188 0.00402
F19 0.00007 -0.00306 0.00437
F20 -0.00087 -0.00386 0.00706
F21 0.00222 -0.00284 0.00805
F22 0.00010 -0.00219 0.00618
F23 -0.00330 0.00398 -0.01377
F24 -0.00099 -0.00649 0.00418
Zn1 -0.00050 0.00035 0.00262
Zn2 -0.00095 -0.00407 -0.00373
Zn3 0.00090 0.00166 0.00269
Zn4 -0.00126 -0.00255 0.00169
Zn5 0.00078 0.00086 0.00075
Zn6 -0.00040 0.00303 0.00061
Zn7 0.00073 -0.00079 -0.00038
Zn8 0.00187 0.00100 0.00019
Zn9 -0.00029 -0.00090 -0.00348
Zn10 0.00082 -0.00149 0.00267
Zn11 0.00054 -0.00009 -0.00250
Zn12 -0.00053 -0.00247 -0.00250
Te1 0.00189 0.00327 0.00154
Te2 0.00021 0.00003 0.00037
Te3 -0.00145 -0.00065 0.00245
Te4 0.00007 0.00149 0.00106
Te5 0.00083 0.00000 0.00259
Te6 -0.00076 -0.00120 -0.00040
Te7 0.00081 -0.00015 -0.00149
Te8 0.00002 0.00155 0.00050
Te9 -0.00034 0.00033 0.00099
Te10 -0.00028 0.00068 -0.00122
Te11 -0.00034 -0.00152 -0.00029
Te12 0.00023 0.00077 -0.00318
Te13 -0.00026 -0.00025 -0.00125
Te14 0.00000 0.00317 0.00377
Te15 -0.00084 0.00053 -0.00264
Te16 -0.00006 0.00045 0.00042
Ce1 -0.00025 -0.00217 0.01304
Ce2 0.00220 -0.10624 0.24072
Ce3 -0.00086 0.02748 -0.06684
Ce4 -0.00050 0.00748 -0.01439
Ce5 0.00003 0.00617 -0.01494
Ce6 0.00007 0.00706 -0.01598
Ce7 0.00080 0.02009 -0.07165
Ce8 -0.00034 -0.01217 0.01107

Ce3 moved by 0.01500 0.00000 0.00000; energy -223980.455330
F1 0.01568 -0.00805 0.00162
F2 -0.00026 0.00005 -0.00013
F3 0.01815 -0.01541 -0.00789
F4 -0.00107 0.00013 0.00016
F5 -0.00002 0.00033 -0.00076
F6 -0.00050 -0.00092 0.00090
F7 -0.00053 -0.00075 -0.00015
F8 -0.00046 0.00102 -0.00202
F9 0.01442 0.00516 0.00577
F10 -0.00207 -0.00068 -0.00063
F11 -0.00076 -0.00008 -0.00199
F12 0.01537 -0.00539 -0.00779
F13 0.00020 -0.00015 0.00029
F14 0.02463 0.01755 0.00563
F15 0.00047 -0.00009 0.00019
F16 0.01225 -0.00039 0.00018
F17 0.01038 0.00075 0.00081
F18 -0.00110 -0.00022 0.00246
F19 -0.01604 -0.00035 0.00002
F20 0.01776 0.00784 -0.00339
F21 0.00056 0.00021 0.00099
F22 -0.00145 0.00015 0.00005
F23 0.00002 -0.00007 -0.00027
F24 -0.00005 0.00035 0.00023
Zn1 -0.00012 0.00056 0.00073
Zn2 -0.00007 -0.00033 -0.00033
Zn3 -0.00057 -0.00030 0.00026
Zn4 -0.00016 0.00010 0.00009
Zn5 -0.00020 -0.00025 -0.00027
Zn6 -0.00075 -0.00019 -0.00013
Zn7 0.00038 -0.00072 -0.00028
Zn8 -0.00082 -0.00022 0.00095
Zn9 -0.00021 -0.00008 0.00016
Zn10 0.00064 -0.00049 0.00056
Zn11 0.00011 0.00028 0.00029
Zn12 -0.00050 0.00216 0.00204
Te1 0.00008 0.00073 0.00001
Te2 -0.00016 -0.00017 0.00001
Te3 0.00059 -0.00040 -0.00026
Te4 -0.00006 -0.00021 0.00015
Te5 0.00032 -0.00029 0.00070
Te6 0.00118 0.00225 0.00053
Te7 0.00068 0.00026 0.00003
Te8 0.00020 -0.00009 -0.00007
Te9 -0.00133 -0.00081 -0.00086
Te10 0.00008 0.00073 0.00003
Te11 -0.00046 -0.00081 0.00001
Te12 0.00031 0.00005 -0.00086
Te13 0.00043 0.00060 -0.00042
Te14 -0.00029 0.00015 0.00037
Te15 0.00042 -0.00046 -0.00121
Te16 -0.00001 0.00075 0.00041
Ce1 0.00202 0.00009 -0.00014
Ce2 -0.01838 -0.00044 0.00033
Ce3 -0.19972 -0.00554 -0.00032
Ce4 0.00125 0.00062 0.00021
Ce5 0.05861 0.00115 0.00144
Ce6 -0.01789 -0.00012 -0.00032
Ce7 0.00007 -0.00048 -0.00065
Ce8 0.06870 0.00097 0.00256

Ce3 moved by -0.01500 0.00000 0.00000; energy -223980.455355
F1 -0.01556 0.00649 -0.00024
F2 -0.00006 0.00011 -0.00008
F3 -0.02211 0.01570 0.00738
F4 -0.00094 0.00004 0.00028
F5 0.00005 0.00021 -0.00073
F6 0.00289 0.00160 -0.00261
F7 -0.00086 -0.00085 0.00092
F8 0.00235 -0.00140 0.00166
F9 -0.01418 -0.00630 -0.00781
F10 0.00153 -0.00075 0.00001
F11 0.00098 -0.00005 0.00164
F12 -0.01407 0.00627 0.00611
F13 -0.00014 -0.00036 0.00040
F14 -0.02012 -0.01500 -0.00545
F15 0.00053 -0.00023 0.00008
F16 -0.01263 0.00041 -0.00048
F17 -0.00978 -0.00062 -0.00030
F18 0.00110 -0.00003 -0.00177
F19 0.01617 0.00038 -0.00077
F20 -0.01664 -0.00861 0.00445
F21 0.00000 0.00004 0.00031
F22 0.00164 0.00035 0.00066
F23 -0.00048 0.00004 -0.00040
F24 0.00006 0.00029 0.00036
Zn1 -0.00081 -0.00046 -0.00069
Zn2 -0.00015 -0.00031 0.00007
Zn3 0.00025 0.00086 -0.00031
Zn4 -0.00015 -0.00014 -0.00043
Zn5 0.00003 -0.00019 -0.00030
Zn6 -0.00056 -0.00009 -0.00023
Zn7 -0.00023 0.00052 0.00044
Zn8 0.00093 0.00003 -0.00002
Zn9 -0.00025 0.00021 0.00010
Zn10 -0.00045 -0.00009 0.00011
Zn11 0.00014 0.00034 -0.00065
Zn12 0.00030 -0.00252 -0.00238
Te1 0.00023 0.00043 -0.00033
Te2 0.00036 0.00008 0.00050
Te3 -0.00010 0.00038 0.00125
Te4 0.00036 -0.00019 0.00030
Te5 -0.00022 0.00041 0.00059
Te6 -0.00153 -0.00168 -0.00050
Te7 -0.00035 0.00030 0.00062
Te8 -0.00005 0.00012 0.00013
Te9 0.00051 -0.00054 0.00020
Te10 0.00059 -0.00183 -0.00075
Te11 -0.00029 -0.00080 0.00002
Te12 0.00062 0.00038 -0.00062
Te13 -0.00039 0.00055 -0.00025
Te14 -0.00046 0.00012 0.00017
Te15 0.00075 0.00160 0.00095
Te16 -0.00003 -0.00048 0.00004
Ce1 -0.00117 0.00032 -0.00007
Ce2 0.01605 -0.00066 -0.00005
Ce3 0.19800 0.00387 -0.00014
Ce4 -0.00182 0.00058 -0.00010
Ce5 -0.05860 0.00052 0.00023
Ce6 0.01773 0.00044 -0.00096
Ce7 0.00083 -0.00009 -0.00088
Ce8 -0.06985 0.00031 0.00029

Ce3 moved by 0.00000 0.01500 -0.00007; energy -223980.455835
F1 -0.00304 0.01701 -0.00283
F2 -0.00030 -0.00250 0.00362
F3 -0.01193 0.01788 -0.00125
F4 -0.00090 -0.00070 0.00174
F5 -0.00007 -0.00052 0.00079
F6 -0.00183 0.00086 0.00169
F7 -0.00047 -0.00205 0.00274
F8 0.00428 0.00032 0.00266
F9 0.00342 0.01321 0.00073
F10 -0.00061 0.00125 0.00063
F11 0.00178 0.00185 0.00224
F12 -0.00183 0.01349 0.00066
F13 0.00096 -0.00014 0.00283
F14 0.01377 0.01876 -0.00106
F15 0.00046 -0.00056 0.00157
F16 -0.00078 0.06011 -0.01616
F17 0.00092 0.01658 0.00780
F18 -0.00199 0.00154 0.00297
F19 0.00006 0.00675 -0.00363
F20 0.00433 0.01591 -0.00511
F21 0.00009 -0.00118 0.00289
F22 0.00076 -0.00014 0.00248
F23 -0.00122 -0.00005 0.00232
F24 0.00033 0.00053 0.00288
Zn1 -0.00049 -0.00138 0.00038
Zn2 -0.00039 -0.00061 -0.00127
Zn3 -0.00115 -0.00009 0.00447
Zn4 -0.00017 0.00086 -0.00004
Zn5 0.00021 0.00126 -0.00057
Zn6 -0.00095 -0.00163 -0.00004
Zn7 -0.00182 0.00172 0.00167
Zn8 0.00456 0.00317 0.00053
Zn9 0.00009 0.00529 0.00007
Zn10 0.00086 0.00426 0.00052
Zn11 -0.00001 0.00036 0.00089
Zn12 0.00224 0.00510 0.00570
Te1 0.00008 0.00087 -0.00082
Te2 0.00015 -0.00004 -0.00048
Te3 0.00012 -0.00054 -0.00105
Te4 -0.00013 -0.00423 0.00022
Te5 0.00136 -0.00163 0.00202
Te6 -0.00102 0.00380 0.00259
Te7 0.00040 0.00141 0.00021
Te8 0.00013 -0.00014 0.00014
Te9 -0.00086 -0.00092 -0.00079
Te10 0.00111 -0.00214 -0.00012
Te11 -0.00037 -0.00068 -0.00007
Te12 0.00003 -0.00106 -0.00169
Te13 0.00001 0.00019 -0.00086
Te14 0.00000 -0.00084 -0.00018
Te15 -0.00243 -0.00044 -0.00347
Te16 0.00027 -0.00002 -0.00007
Ce1 0.00047 0.00059 -0.00525
Ce2 -0.00124 -0.01483 -0.03670
Ce3 -0.00572 -0.13305 0.05821
Ce4 -0.00036 0.00167 -0.00581
Ce5 -0.00021 -0.02108 0.00469
Ce6 -0.00045 -0.01007 -0.02360
Ce7 0.00057 0.00196 -0.00704
Ce8 -0.00110 -0.01529 -0.00558

Ce3 moved by 0.00000 -0.01500 0.00007; energy -223980.455843
F1 0.00310 -0.01866 0.00423
F2 -0.00003 0.00257 -0.00375
F3 0.01118 -0.01903 0.00023
F4 -0.00109 0.00089 -0.00128
F5 0.00010 0.00108 -0.00227
F6 0.00410 -0.00014 -0.00347
F7 -0.00095 0.00042 -0.00194
F8 -0.00227 -0.00066 -0.00306
F9 -0.00236 -0.01422 -0.00177
F10 0.00008 -0.00271 -0.00137
F11 -0.00160 -0.00202 -0.00252
F12 0.00219 -0.01250 -0.00125
F13 -0.00090 -0.00038 -0.00215
F14 -0.01242 -0.01781 0.00082
F15 0.00055 0.00023 -0.00131
F16 0.00040 -0.05670 0.01332
F17 -0.00030 -0.01654 -0.00690
F18 0.00204 -0.00182 -0.00223
F19 0.00008 -0.00691 0.00290
F20 -0.00297 -0.01654 0.00595
F21 0.00047 0.00138 -0.00155
F22 -0.00058 0.00046 -0.00169
F23 0.00077 0.00001 -0.00301
F24 -0.00032 0.00010 -0.00228
Zn1 -0.00046 0.00152 -0.00031
Zn2 0.00017 -0.00002 0.00103
Zn3 0.00086 0.00066 -0.00458
Zn4 -0.00013 -0.00092 -0.00029
Zn5 -0.00036 -0.00168 -0.00002
Zn6 -0.00034 0.00136 -0.00034
Zn7 0.00192 -0.00196 -0.00150
Zn8 -0.00450 -0.00338 0.00040
Zn9 -0.00055 -0.00511 0.00022
Zn10 -0.00063 -0.00484 0.00013
Zn11 0.00025 0.00026 -0.00129
Zn12 -0.00235 -0.00543 -0.00597
Te1 0.00023 0.00028 0.00050
Te2 0.00004 -0.00005 0.00099
Te3 0.00035 0.00053 0.00206
Te4 0.00042 0.00373 0.00019
Te5 -0.00127 0.00176 -0.00075
Te6 0.00062 -0.00374 -0.00271
Te7 -0.00007 -0.00085 0.00044
Te8 0.00003 0.00018 -0.00008
Te9 0.00002 -0.00037 0.00016
Te10 -0.00045 0.00107 -0.00057
Te11 -0.00038 -0.00092 0.00011
Te12 0.00089 0.00149 0.00021
Te13 0.00004 0.00093 0.00021
Te14 -0.00075 0.00110 0.00070
Te15 0.00365 0.00155 0.00325
Te16 -0.00032 0.00029 0.00053
Ce1 0.00033 -0.00026 0.00514
Ce2 -0.00105 0.01358 0.03647
Ce3 0.00390 0.13165 -0.05703
Ce4 -0.00020 -0.00046 0.00584
Ce5 0.00017 0.02335 -0.00401
Ce6 0.00034 0.01052 0.02241
Ce7 0.00032 -0.00253 0.00536
Ce8 -0.00004 0.01625 0.00947

Ce3 moved by 0.00000 -0.00591 0.01379; energy -223980.454868
F1 0.00303 -0.01635 0.01610
F2 0.00003 0.00703 -0.00914
F3 0.00174 -0.00913 0.01998
F4 -0.00111 0.00256 -0.00409
F5 0.00005 0.00283 -0.00508
F6 0.00754 0.00393 -0.00677
F7 -0.00250 0.00409 -0.00600
F8 -0.00527 0.00319 -0.00615
F9 0.00363 -0.00285 0.02196
F10 0.00028 -0.00378 -0.00571
F11 -0.00607 -0.00075 -0.00696
F12 -0.00295 -0.00065 0.02217
F13 -0.00137 0.00036 -0.00598
F14 -0.00314 -0.00767 0.01975
F15 0.00054 0.00152 -0.00343
F16 0.00030 -0.04586 0.02375
F17 -0.00296 -0.00778 0.01349
F18 0.00628 -0.00044 -0.00635
F19 0.00012 -0.00576 0.01556
F20 -0.00531 -0.01590 0.01851
F21 0.00221 0.00533 -0.00561
F22 -0.00103 0.00372 -0.00383
F23 0.00135 0.00090 -0.00702
F24 -0.00082 -0.00009 -0.00766
Zn1 0.00051 0.00395 0.00265
Zn2 -0.00021 -0.00059 0.00065
Zn3 0.00069 0.00263 -0.00266
Zn4 0.00009 0.00155 0.00329
Zn5 -0.00061 0.00011 0.00201
Zn6 -0.00003 0.00150 0.00250
Zn7 0.00028 0.00109 -0.00300
Zn8 -0.00091 -0.00096 -0.00136
Zn9 0.00031 -0.00099 0.00123
Zn10 0.00146 -0.00246 -0.00110
Zn11 -0.00082 0.00134 0.00174
Zn12 0.00446 0.01662 0.00501
Te1 -0.00019 -0.00056 -0.00055
Te2 0.00003 -0.00303 -0.00289
Te3 0.00040 -0.00033 0.00243
Te4 0.00017 -0.00138 0.00032
Te5 -0.00017 0.00044 0.00209
Te6 -0.00011 0.00235 0.00128
Te7 0.00016 -0.00337 -0.00240
Te8 -0.00005 -0.00114 -0.00171
Te9 -0.00097 -0.00319 -0.00117
Te10 -0.00009 0.00117 -0.00014
Te11 -0.00022 -0.00157 -0.00183
Te12 0.00096 0.00059 -0.00055
Te13 -0.00039 -0.00051 -0.00046
Te14 -0.00041 0.00011 -0.00043
Te15 -0.00003 -0.00049 -0.00014
Te16 0.00046 -0.00151 -0.00053
Ce1 0.00015 -0.00406 0.01499
Ce2 -0.00071 -0.01320 0.07319
Ce3 0.00148 0.10293 -0.24158
Ce4 0.00001 -0.00544 0.01498
Ce5 0.00035 0.01349 -0.00944
Ce6 -0.00018 -0.01629 0.06095
Ce7 0.00016 -0.00704 0.01576
Ce8 -0.00064 -0.00016 -0.01460

Ce3 moved by 0.00000 0.00591 -0.01379; energy -223980.454856
F1 -0.00233 0.01402 -0.01388
F2 -0.00039 -0.00711 0.00910
F3 -0.00229 0.00801 -0.02094
F4 -0.00087 -0.00230 0.00450
F5 0.00000 -0.00223 0.00357
F6 -0.00533 -0.00326 0.00513
F7 0.00104 -0.00567 0.00676
F8 0.00732 -0.00356 0.00583
F9 -0.00382 0.00152 -0.02454
F10 -0.00080 0.00247 0.00502
F11 0.00611 0.00060 0.00659
F12 0.00444 0.00129 -0.02426
F13 0.00146 -0.00082 0.00672
F14 0.00405 0.00867 -0.01997
F15 0.00045 -0.00179 0.00372
F16 -0.00067 0.05014 -0.02629
F17 0.00357 0.00841 -0.01146
F18 -0.00614 0.00011 0.00703
F19 0.00004 0.00561 -0.01630
F20 0.00573 0.01429 -0.01671
F21 -0.00165 -0.00514 0.00694
F22 0.00118 -0.00328 0.00455
F23 -0.00177 -0.00090 0.00646
F24 0.00081 0.00068 0.00817
Zn1 -0.00147 -0.00388 -0.00260
Zn2 -0.00001 -0.00007 -0.00095
Zn3 -0.00100 -0.00210 0.00262
Zn4 -0.00038 -0.00160 -0.00365
Zn5 0.00046 -0.00054 -0.00259
Zn6 -0.00126 -0.00174 -0.00285
Zn7 -0.00014 -0.00131 0.00317
Zn8 0.00104 0.00078 0.00230
Zn9 -0.00077 0.00110 -0.00099
Zn10 -0.00124 0.00189 0.00179
Zn11 0.00105 -0.00072 -0.00214
Zn12 -0.00454 -0.01681 -0.00533
Te1 0.00052 0.00172 0.00024
Te2 0.00016 0.00292 0.00340
Te3 0.00005 0.00031 -0.00140
Te4 0.00012 0.00097 0.00014
Te5 0.00027 -0.00031 -0.00079
Te6 -0.00024 -0.00185 -0.00122
Te7 0.00021 0.00398 0.00310
Te8 0.00021 0.00119 0.00180
Te9 0.00015 0.00188 0.00054
Te10 0.00074 -0.00226 -0.00058
Te11 -0.00053 -0.00004 0.00185
Te12 -0.00003 -0.00016 -0.00096
Te13 0.00044 0.00167 -0.00021
Te14 -0.00034 0.00016 0.00099
Te15 0.00119 0.00164 -0.00016
Te16 -0.00050 0.00180 0.00098
Ce1 0.00048 0.00407 -0.01507
Ce2 -0.00146 0.01253 -0.07478
Ce3 -0.00285 -0.10449 0.24243
Ce4 -0.00055 0.00650 -0.01481
Ce5 -0.00031 -0.01138 0.01018
Ce6 0.00020 0.01668 -0.06125
Ce7 0.00072 0.00643 -0.01744
Ce8 -0.00055 0.00133 0.01850

Ce4 moved by 0.01500 0.00000 0.00000; energy -223980.455442
F1 -0.00190 0.00025 -0.00215
F2 -0.00216 0.00025 0.00012
F3 0.00015 -0.00049 -0.00044
F4 0.01637 0.00345 0.00899
F5 0.01937 -0.00078 -0.01186
F6 0.00146 0.00000 -0.00072
F7 0.01320 0.01183 0.00730
F8 0.00117 0.00027 -0.00060
F9 0.00048 -0.00053 -0.00055
F10 -0.00035 -0.00054 -0.00039
F11 0.00854 -0.00544 -0.00081
F12 0.00016 0.00045 -0.00029
F13 -0.00112 0.00135 -0.00077
F14 0.00050 0.00062 -0.00037
F15 0.00994 -0.00045 -0.00019
F16 -0.00022 0.00010 -0.00015
F17 -0.00097 0.00009 0.00002
F18 0.01144 0.00710 0.00039
F19 0.00007 -0.00004 -0.00057
F20 -0.00062 -0.00063 0.00258
F21 0.01887 -0.01268 -0.00715
F22 0.01008 0.00294 0.00437
F23 -0.00137 -0.00160 0.00110
F24 -0.01234 0.00122 0.00090
Zn1 -0.00048 -0.00010 0.00009
Zn2 -0.00011 -0.00322 -0.00054
Zn3 -0.00012 0.00030 0.00004
Zn4 -0.00025 -0.00006 0.00030
Zn5 0.00016 -0.00011 -0.00066
Zn6 0.00047 -0.00344 -0.00212
Zn7 0.00006 -0.00018 0.00042
Zn8 0.00014 0.00019 -0.00011
Zn9 0.00017 0.00010 0.00001
Zn10 0.00008 0.00000 0.00013
Zn11 -0.00001 0.00053 0.00057
Zn12 0.00006 -0.00081 -0.00009
Te1 0.00033 0.00047 -0.00013
Te2 0.00032 0.00013 0.00010
Te3 0.00019 -0.00002 0.00091
Te4 0.00029 -0.00018 0.00025
Te5 -0.00020 0.00019 0.00069
Te6 -0.00024 0.00012 0.00000
Te7 0.00011 0.00031 0.00027
Te8 -0.00018 0.00038 -0.00008
Te9 0.00009 -0.00057 -0.00037
Te10 0.00042 -0.00063 -0.00043
Te11 0.00045 -0.00066 -0.00027
Te12 0.00079 0.00026 -0.00079
Te13 -0.00008 0.00069 -0.00021
Te14 -0.00124 0.00072 0.00014
Te15 0.00058 0.00049 0.00020
Te16 0.00003 -0.00021 0.00034
Ce1 -0.01802 -0.00049 0.00083
Ce2 0.00042 -0.00053 -0.00008
Ce3 0.00077 -0.00016 0.00035
Ce4 -0.18523 0.00028 0.00120
Ce5 -0.01569 -0.00063 0.00091
Ce6 0.06656 0.00057 -0.00063
Ce7 0.05959 -0.00092 -0.00189
Ce8 -0.00098 0.00047 0.00190

Ce4 moved by -0.01500 0.00000 0.00000; energy -223980.455451
F1 0.00127 -0.00123 0.00284
F2 0.00190 -0.00019 -0.00022
F3 -0.00038 -0.00056 -0.00060
F4 -0.01763 -0.00341 -0.00760
F5 -0.02016 0.00100 0.01149
F6 0.00086 0.00069 -0.00097
F7 -0.01801 -0.01456 -0.00721
F8 0.00081 -0.00059 0.00024
F9 0.00059 -0.00051 -0.00046
F10 -0.00018 -0.00082 -0.00026
F11 -0.00921 0.00603 -0.00011
F12 0.00025 0.00049 -0.00027
F13 0.00116 -0.00183 0.00149
F14 0.00019 0.00051 0.00001
F15 -0.00893 0.00009 0.00047
F16 -0.00018 0.00002 0.00005
F17 0.00149 -0.00016 0.00032
F18 -0.01050 -0.00665 -0.00031
F19 0.00008 -0.00004 -0.00020
F20 0.00246 0.00041 -0.00234
F21 -0.01480 0.01174 0.00779
F22 -0.00988 -0.00227 -0.00367
F23 0.00095 0.00148 -0.00167
F24 0.01232 -0.00097 -0.00034
Zn1 -0.00047 0.00017 -0.00004
Zn2 -0.00018 0.00265 0.00031
Zn3 -0.00017 0.00027 -0.00010
Zn4 -0.00002 0.00001 -0.00062
Zn5 -0.00032 -0.00031 0.00004
Zn6 -0.00165 0.00337 0.00185
Zn7 0.00007 -0.00004 -0.00026
Zn8 -0.00007 -0.00038 0.00105
Zn9 -0.00065 0.00004 0.00021
Zn10 0.00013 -0.00059 0.00054
Zn11 0.00022 0.00008 -0.00093
Zn12 -0.00014 0.00060 -0.00021
Te1 -0.00001 0.00069 -0.00019
Te2 -0.00014 -0.00025 0.00039
Te3 0.00028 0.00002 0.00011
Te4 0.00000 -0.00022 0.00023
Te5 0.00029 -0.00007 0.00059
Te6 -0.00009 0.00048 0.00003
Te7 0.00022 0.00026 0.00037
Te8 0.00035 -0.00034 0.00014
Te9 -0.00091 -0.00074 -0.00026
Te10 0.00024 -0.00045 -0.00027
Te11 -0.00118 -0.00102 0.00026
Te12 0.00013 0.00019 -0.00070
Te13 0.00013 0.00047 -0.00045
Te14 0.00047 -0.00042 0.00043
Te15 0.00062 0.00066 -0.00045
Te16 -0.00009 0.00050 0.00015
Ce1 0.01873 0.00056 -0.00110
Ce2 -0.00271 -0.00063 -0.00011
Ce3 -0.00233 0.00010 -0.00021
Ce4 0.18457 0.00196 -0.00036
Ce5 0.01571 0.00201 0.00040
Ce6 -0.06662 0.00050 -0.00122
Ce7 -0.05873 0.00058 0.00031
Ce8 -0.00018 0.00068 0.00160

Ce4 moved by 0.00000 0.01500 -0.00007; energy -223980.455793
F1 0.00048 0.00130 0.00372
F2 0.00010 0.00084 0.00358
F3 -0.00027 -0.00124 0.00152
F4 -0.00237 0.01130 -0.00454
F5 0.00344 0.01115 -0.00638
F6 -0.00042 0.00012 0.00341
F7 0.00677 0.01750 -0.00134
F8 0.00226 -0.00050 0.00380
F9 0.00052 -0.00107 0.00109
F10 0.00011 -0.00396 0.00189
F11 -0.00168 0.01922 -0.00302
F12 0.00026 -0.00014 0.00134
F13 0.00325 -0.00202 0.00365
F14 0.00051 -0.00010 0.00188
F15 0.00357 0.01135 0.00051
F16 -0.00016 -0.00036 0.00210
F17 0.00032 -0.00163 0.00193
F18 0.00299 0.01994 -0.00305
F19 0.00001 0.00002 0.00274
F20 -0.00012 0.00161 0.00416
F21 -0.00720 0.01755 -0.00096
F22 0.00282 0.02049 0.01656
F23 -0.00305 -0.00169 0.00270
F24 0.00091 0.00588 -0.00241
Zn1 -0.00058 0.00169 -0.00079
Zn2 -0.00599 0.01968 0.00573
Zn3 -0.00071 0.00186 0.00025
Zn4 0.00047 0.00387 -0.00063
Zn5 -0.00027 -0.00078 0.00603
Zn6 -0.00613 0.00154 0.00162
Zn7 0.00002 0.00384 -0.00019
Zn8 0.00000 0.00006 0.00244
Zn9 -0.00021 0.00096 0.00252
Zn10 0.00051 0.00081 0.00126
Zn11 -0.00007 0.00635 -0.00042
Zn12 -0.00098 0.00202 -0.00114
Te1 0.00034 -0.00053 -0.00159
Te2 0.00051 -0.00301 -0.00002
Te3 -0.00015 -0.00115 0.00057
Te4 0.00059 -0.00194 0.00012
Te5 0.00039 -0.00115 -0.00159
Te6 -0.00002 0.00062 -0.00103
Te7 0.00029 -0.00092 0.00013
Te8 0.00016 -0.00503 -0.00018
Te9 -0.00055 -0.00231 -0.00034
Te10 0.00036 -0.00091 -0.00171
Te11 -0.00016 0.01770 0.01058
Te12 0.00195 0.00039 -0.00234
Te13 0.00002 -0.00146 -0.00189
Te14 0.00042 -0.00260 -0.00063
Te15 0.00136 -0.00075 0.00056
Te16 -0.00129 -0.00044 0.00096
Ce1 0.00092 0.00762 -0.03627
Ce2 -0.00117 0.00175 -0.00698
Ce3 -0.00076 0.00105 -0.00590
Ce4 -0.00122 -0.13964 0.03511
Ce5 -0.00114 -0.00718 -0.02542
Ce6 0.00006 -0.02287 -0.00039
Ce7 0.00046 -0.00757 -0.00853
Ce8 -0.00052 0.00290 -0.00475

Ce4 moved by 0.00000 -0.01500 0.00007; energy -223980.455782
F1 -0.00109 -0.00226 -0.00315
F2 -0.00044 -0.00086 -0.00353
F3 -0.00001 0.00018 -0.00253
F4 0.00037 -0.01103 0.00505
F5 -0.00345 -0.01049 0.00504
F6 0.00271 0.00052 -0.00510
F7 -0.00848 -0.01888 0.00207
F8 -0.00027 0.00008 -0.00413
F9 0.00053 -0.00007 -0.00202
F10 -0.00063 0.00261 -0.00253
F11 0.00091 -0.01823 0.00180
F12 0.00018 0.00102 -0.00184
F13 -0.00321 0.00148 -0.00296
F14 0.00019 0.00123 -0.00223
F15 -0.00241 -0.01426 0.00052
F16 -0.00026 0.00050 -0.00223
F17 0.00021 0.00165 -0.00163
F18 -0.00203 -0.01921 0.00290
F19 0.00013 -0.00017 -0.00355
F20 0.00192 -0.00184 -0.00408
F21 0.00797 -0.01723 0.00234
F22 -0.00266 -0.01947 -0.01599
F23 0.00268 0.00158 -0.00334
F24 -0.00089 -0.00521 0.00300
Zn1 -0.00035 -0.00163 0.00085
Zn2 0.00589 -0.02061 -0.00608
Zn3 0.00040 -0.00131 -0.00031
Zn4 -0.00078 -0.00392 0.00030
Zn5 0.00010 0.00038 -0.00659
Zn6 0.00479 -0.00182 -0.00197
Zn7 0.00014 -0.00407 0.00034
Zn8 0.00007 -0.00025 -0.00150
Zn9 -0.00026 -0.00082 -0.00228
Zn10 -0.00029 -0.00139 -0.00060
Zn11 0.00030 -0.00570 0.00005
Zn12 0.00086 -0.00224 0.00084
Te1 -0.00003 0.00170 0.00125
Te2 -0.00031 0.00290 0.00053
Te3 0.00063 0.00115 0.00044
Te4 -0.00030 0.00152 0.00035
Te5 -0.00030 0.00131 0.00291
Te6 -0.00031 -0.00003 0.00107
Te7 0.00007 0.00148 0.00052
Te8 0.00000 0.00510 0.00025
Te9 -0.00026 0.00101 -0.00029
Te10 0.00028 -0.00016 0.00101
Te11 -0.00057 -0.01837 -0.00985
Te12 -0.00101 0.00004 0.00084
Te13 0.00003 0.00261 0.00123
Te14 -0.00118 0.00286 0.00117
Te15 -0.00019 0.00191 -0.00084
Te16 0.00126 0.00073 -0.00050
Ce1 -0.00030 -0.00730 0.03660
Ce2 -0.00106 -0.00239 0.00656
Ce3 -0.00076 -0.00129 0.00619
Ce4 0.00061 0.13934 -0.03515
Ce5 0.00122 0.00880 0.02667
Ce6 -0.00012 0.02315 -0.00060
Ce7 0.00041 0.00734 0.00659
Ce8 -0.00069 -0.00169 0.00812

Ce4 moved by 0.00000 -0.00591 0.01379; energy -223980.454822
F1 -0.00632 0.00096 -0.00723
F2 -0.00112 0.00133 -0.00600
F3 0.00150 0.00307 -0.00651
F4 0.00484 -0.00181 0.02567
F5 -0.00897 -0.00420 0.02729
F6 0.00318 0.00168 -0.00892
F7 0.00124 -0.00989 0.02199
F8 -0.00076 0.00133 -0.00804
F9 0.00053 0.00072 -0.00467
F10 -0.00098 0.00550 -0.00537
F11 -0.00113 -0.00977 0.01482
F12 0.00016 0.00176 -0.00451
F13 -0.00590 0.00556 -0.00304
F14 -0.00140 0.00450 -0.00621
F15 -0.00312 -0.00070 0.01366
F16 -0.00023 0.00199 -0.00569
F17 0.00081 0.00557 -0.00153
F18 -0.00059 -0.01190 0.01645
F19 0.00024 0.00073 -0.01117
F20 0.00624 0.00064 -0.00734
F21 -0.00361 -0.00890 0.02128
F22 0.00548 0.02016 0.06210
F23 0.00590 0.00545 -0.00394
F24 0.00045 -0.00460 0.01119
Zn1 -0.00018 -0.00222 0.00045
Zn2 0.00477 -0.01382 -0.00847
Zn3 -0.00007 0.00022 0.00187
Zn4 -0.00154 -0.00206 -0.00066
Zn5 0.00029 0.00057 0.00026
Zn6 -0.00254 0.00076 -0.00252
Zn7 -0.00015 -0.00152 0.00232
Zn8 0.00077 0.00011 0.00263
Zn9 -0.00149 0.00045 -0.00328
Zn10 -0.00011 0.00039 0.00253
Zn11 0.00197 -0.00074 -0.00642
Zn12 0.00108 -0.00395 -0.00166
Te1 0.00075 0.00099 0.00013
Te2 0.00030 0.00152 0.00232
Te3 -0.00052 -0.00085 0.00012
Te4 -0.00004 0.00055 0.00057
Te5 0.00096 0.00138 0.00117
Te6 -0.00006 -0.00059 -0.00056
Te7 0.00022 0.00116 0.00046
Te8 -0.00021 0.00204 0.00194
Te9 -0.00053 0.00188 0.00192
Te10 0.00024 -0.00036 -0.00095
Te11 -0.00015 0.00091 0.00426
Te12 0.00067 0.00023 -0.00207
Te13 -0.00010 0.00093 -0.00102
Te14 -0.00074 0.00254 0.00302
Te15 0.00111 0.00094 -0.00090
Te16 -0.00146 0.00343 0.00211
Ce1 0.00026 -0.03802 0.05041
Ce2 -0.00107 -0.00704 0.01444
Ce3 -0.00065 -0.00583 0.01506
Ce4 0.00104 0.08691 -0.25457
Ce5 -0.00049 -0.03744 0.06263
Ce6 0.00089 0.00748 -0.00949
Ce7 0.00093 -0.00419 -0.02066
Ce8 -0.00061 -0.00592 0.01831

Ce4 moved by 0.00000 0.00591 -0.01379; energy -223980.456644
F1 0.00589 -0.00200 0.00784
F2 -0.03078 -0.00859 0.01138
F3 -0.00196 -0.00380 0.00622
F4 -0.00521 0.00098 -0.02314
F5 0.00768 0.00528 -0.02686
F6 -0.00640 0.00474 -0.00959
F7 -0.00298 0.00833 -0.02114
F8 -0.00527 -0.00704 0.02566
F9 -0.02691 0.00315 0.00789
F10 0.00110 -0.00675 0.00456
F11 0.00017 0.01082 -0.01617
F12 -0.02638 -0.00589 0.00046
F13 0.02749 -0.00996 0.00239
F14 0.00195 -0.00378 0.00510
F15 0.00470 -0.00094 -0.01292
F16 0.02753 -0.00138 0.00648
F17 -0.00028 -0.00560 0.00179
F18 0.00173 0.01291 -0.01679
F19 -0.00079 -0.00088 0.01052
F20 -0.00450 -0.00087 0.00748
F21 0.00439 0.00907 -0.01985
F22 -0.00555 -0.02126 -0.06643
F23 0.01719 -0.00098 0.00379
F24 -0.00046 0.00523 -0.01054
Zn1 -0.00069 0.00185 0.00032
Zn2 -0.00506 0.01308 0.00804
Zn3 -0.00021 -0.00057 -0.00126
Zn4 0.00130 0.00211 0.00109
Zn5 -0.00051 -0.00098 -0.00095
Zn6 0.00130 -0.00099 0.00203
Zn7 0.00031 0.00129 -0.00211
Zn8 -0.00068 -0.00033 -0.00162
Zn9 0.00102 -0.00032 0.00358
Zn10 0.00034 -0.00099 -0.00182
Zn11 -0.00168 0.00150 0.00613
Zn12 -0.00124 0.00371 0.00145
Te1 -0.00101 -0.00075 -0.00091
Te2 -0.00003 -0.00172 -0.00196
Te3 0.00090 0.00086 0.00103
Te4 0.00032 -0.00094 -0.00015
Te5 -0.00087 -0.00124 0.00010
Te6 -0.00057 0.00139 0.00048
Te7 0.00092 0.00016 -0.00135
Te8 0.00093 -0.00205 -0.00194
Te9 -0.00031 -0.00324 -0.00261
Te10 0.00033 -0.00063 0.00015
Te11 -0.00057 -0.00244 -0.00406
Te12 0.00029 0.00060 0.00053
Te13 -0.00020 0.00024 0.00026
Te14 0.00018 -0.00227 -0.00246
Te15 0.00008 0.00023 0.00067
Te16 0.00138 -0.00316 -0.00163
Ce1 -0.00149 0.03760 -0.04873
Ce2 0.02446 0.01329 -0.02238
Ce3 -0.00571 0.00583 -0.01499
Ce4 -0.00167 -0.08456 0.25700
Ce5 0.00085 0.03982 -0.06238
Ce6 -0.00098 -0.00720 0.00880
Ce7 0.00442 0.00300 0.01827
Ce8 0.00176 0.00702 -0.01475

Ce5 moved by 0.01500 0.00000 0.00000; energy -223980.455515
F1 0.01358 0.01260 0.00510
F2 -0.00017 -0.00008 -0.00004
F3 0.01274 0.00545 -0.00021
F4 -0.00068 0.00016 0.00029
F5 0.00025 0.00022 -0.00072
F6 0.00141 0.00017 -0.00088
F7 -0.00215 -0.00196 0.00248
F8 0.00117 -0.00018 -0.00001
F9 -0.00061 -0.00058 0.00130
F10 -0.00026 -0.00071 -0.00027
F11 0.00766 -0.00261 -0.00110
F12 -0.00097 0.00049 -0.00217
F13 0.00000 -0.00029 0.00036
F14 0.01324 -0.00568 0.00078
F15 0.00059 -0.00022 0.00018
F16 -0.00193 0.00005 0.00004
F17 -0.01116 0.00124 0.00070
F18 0.00927 0.00356 0.00079
F19 0.01074 -0.00014 -0.00055
F20 0.02462 -0.01366 -0.00626
F21 -0.00120 0.00170 -0.00135
F22 0.00909 0.00320 0.00103
F23 -0.00027 0.00001 -0.00035
F24 -0.00119 0.00031 0.00037
Zn1 -0.00054 0.00003 -0.00004
Zn2 -0.00016 -0.00039 -0.00002
Zn3 -0.00002 0.00032 -0.00040
Zn4 -0.00014 0.00006 -0.00008
Zn5 0.00000 -0.00027 -0.00042
Zn6 -0.00024 -0.00048 -0.00085
Zn7 0.00001 0.00000 0.00091
Zn8 0.00032 -0.00006 -0.00023
Zn9 0.00043 0.00017 0.00005
Zn10 -0.00009 0.00048 0.00042
Zn11 -0.00008 0.00091 -0.00062
Zn12 0.00032 -0.00319 -0.00153
Te1 0.00031 0.00039 -0.00044
Te2 0.00049 -0.00009 0.00036
Te3 0.00004 0.00027 0.00104
Te4 0.00032 -0.00024 0.00036
Te5 -0.00030 0.00087 0.00079
Te6 -0.00043 -0.00007 0.00046
Te7 0.00010 0.00030 0.00035
Te8 0.00004 0.00012 0.00012
Te9 0.00073 -0.00171 -0.00070
Te10 0.00057 -0.00126 -0.00056
Te11 -0.00005 -0.00067 0.00023
Te12 0.00060 0.00029 -0.00064
Te13 -0.00022 0.00062 -0.00022
Te14 -0.00047 0.00015 0.00020
Te15 0.00053 0.00101 0.00027
Te16 0.00020 -0.00107 -0.00030
Ce1 0.00012 0.00020 -0.00012
Ce2 0.00020 -0.00039 -0.00026
Ce3 0.05785 -0.00011 -0.00011
Ce4 -0.01601 -0.00062 -0.00130
Ce5 -0.17600 0.00083 0.00446
Ce6 0.06365 -0.00012 -0.00079
Ce7 0.00194 -0.00037 -0.00084
Ce8 -0.01782 0.00107 0.00095

Ce5 moved by -0.01500 0.00000 0.00000; energy -223980.455517
F1 -0.01752 -0.01477 -0.00478
F2 -0.00015 0.00014 -0.00012
F3 -0.01228 -0.00596 -0.00150
F4 -0.00131 0.00004 0.00017
F5 -0.00021 0.00037 -0.00076
F6 0.00087 0.00051 -0.00086
F7 0.00063 0.00043 -0.00173
F8 0.00080 -0.00019 -0.00039
F9 0.00177 -0.00047 -0.00226
F10 -0.00026 -0.00072 -0.00042
F11 -0.00808 0.00248 0.00146
F12 0.00125 0.00047 0.00168
F13 0.00007 -0.00020 0.00033
F14 -0.01323 0.00740 -0.00189
F15 0.00041 -0.00009 0.00011
F16 0.00153 0.00005 -0.00006
F17 0.01170 -0.00145 -0.00046
F18 -0.00856 -0.00382 0.00055
F19 -0.01060 0.00028 -0.00020
F20 -0.01902 0.01230 0.00606
F21 0.00182 -0.00142 0.00263
F22 -0.00890 -0.00261 -0.00026
F23 -0.00018 0.00000 -0.00033
F24 0.00119 0.00034 0.00014
Zn1 -0.00042 0.00008 0.00009
Zn2 -0.00007 -0.00024 -0.00024
Zn3 -0.00028 0.00024 0.00032
Zn4 -0.00015 -0.00010 -0.00026
Zn5 -0.00016 -0.00016 -0.00017
Zn6 -0.00104 0.00022 0.00049
Zn7 0.00010 -0.00023 -0.00072
Zn8 -0.00027 -0.00014 0.00117
Zn9 -0.00090 -0.00004 0.00022
Zn10 0.00030 -0.00108 0.00024
Zn11 0.00029 -0.00028 0.00020
Zn12 -0.00034 0.00310 0.00129
Te1 0.00001 0.00076 0.00012
Te2 -0.00031 -0.00003 0.00013
Te3 0.00043 -0.00028 -0.00002
Te4 -0.00003 -0.00018 0.00009
Te5 0.00039 -0.00073 0.00049
Te6 0.00010 0.00071 -0.00042
Te7 0.00024 0.00026 0.00030
Te8 0.00012 -0.00008 -0.00003
Te9 -0.00152 0.00032 0.00003
Te10 0.00009 0.00020 -0.00014
Te11 -0.00069 -0.00094 -0.00020
Te12 0.00033 0.00015 -0.00084
Te13 0.00027 0.00051 -0.00044
Te14 -0.00028 0.00012 0.00034
Te15 0.00069 0.00014 -0.00050
Te16 -0.00025 0.00137 0.00077
Ce1 0.00069 0.00011 -0.00002
Ce2 -0.00245 -0.00070 0.00003
Ce3 -0.05939 0.00035 -0.00059
Ce4 0.01544 0.00177 0.00107
Ce5 0.17548 0.00191 -0.00266
Ce6 -0.06376 0.00024 0.00054
Ce7 -0.00107 -0.00035 -0.00077
Ce8 0.01663 -0.00012 0.00302

Ce5 moved by 0.00000 0.01500 -0.00007; energy -223980.455650
F1 0.00869 0.01621 -0.00166
F2 -0.00016 -0.00064 0.00216
F3 0.00016 0.01397 0.00142
F4 0.00027 -0.00088 0.00375
F5 -0.00129 -0.00063 0.00286
F6 0.00104 -0.00027 0.00097
F7 -0.00519 -0.00084 0.00456
F8 0.00110 -0.00087 0.00160
F9 -0.00008 0.00167 0.00170
F10 -0.00042 -0.00056 0.00099
F11 -0.00016 0.01261 -0.00175
F12 0.00089 0.00273 0.00212
F13 -0.00003 -0.00108 0.00157
F14 -0.00139 0.01680 -0.00122
F15 0.00106 -0.00394 0.00235
F16 -0.00029 0.00010 0.00259
F17 0.00142 0.00460 -0.00266
F18 0.00083 0.01298 -0.00176
F19 0.00013 0.02680 0.01515
F20 -0.00957 0.01538 -0.00222
F21 0.00399 0.00002 0.00385
F22 0.00611 0.06301 -0.01379
F23 -0.00013 -0.00094 0.00093
F24 0.00054 0.00270 0.00239
Zn1 -0.00023 -0.00115 0.00094
Zn2 -0.00016 0.00209 -0.00074
Zn3 -0.00009 0.00037 0.00137
Zn4 -0.00072 0.00199 -0.00029
Zn5 -0.00031 0.00102 -0.00013
Zn6 -0.00083 -0.00253 -0.00012
Zn7 0.00111 0.00558 -0.00185
Zn8 0.00004 0.00093 0.00293
Zn9 -0.00169 0.00294 -0.00080
Zn10 -0.00013 0.00328 0.00045
Zn11 0.00146 -0.00023 0.00620
Zn12 -0.00621 0.00213 0.00002
Te1 0.00014 0.00012 -0.00153
Te2 0.00079 -0.00019 -0.00109
Te3 0.00141 -0.00085 -0.00087
Te4 0.00086 -0.00403 0.00160
Te5 0.00099 -0.00106 0.00016
Te6 -0.00006 -0.00008 0.00022
Te7 0.00025 0.00015 -0.00005
Te8 -0.00015 -0.00170 -0.00168
Te9 -0.00201 0.02393 0.01021
Te10 0.00046 -0.00130 -0.00056
Te11 -0.00046 0.00087 -0.00031
Te12 0.00021 -0.00035 -0.00013
Te13 0.00001 0.00052 -0.00055
Te14 -0.00008 -0.00112 0.00039
Te15 0.00172 0.00010 -0.00044
Te16 -0.00187 0.00258 0.00235
Ce1 0.00049 0.00313 -0.00537
Ce2 -0.00119 0.00052 -0.00553
Ce3 -0.00024 -0.02287 0.00390
Ce4 -0.00168 -0.00739 -0.04543
Ce5 -0.00052 -0.15861 0.04499
Ce6 0.00118 -0.01560 -0.00800
Ce7 0.00069 0.00179 -0.00719
Ce8 -0.00076 -0.01385 -0.01895

Ce5 moved by 0.00000 -0.01500 0.00007; energy -223980.455622
F1 -0.00964 -0.01696 0.00216
F2 -0.00020 0.00065 -0.00224
F3 -0.00002 -0.01440 -0.00299
F4 -0.00225 0.00115 -0.00338
F5 0.00136 0.00123 -0.00440
F6 0.00122 0.00092 -0.00269
F7 0.00381 -0.00084 -0.00380
F8 0.00093 0.00047 -0.00195
F9 0.00116 -0.00280 -0.00264
F10 -0.00010 -0.00078 -0.00167
F11 0.00033 -0.01270 0.00151
F12 -0.00047 -0.00185 -0.00266
F13 0.00010 0.00061 -0.00089
F14 0.00137 -0.01494 0.00015
F15 -0.00007 0.00364 -0.00210
F16 -0.00012 0.00006 -0.00275
F17 -0.00087 -0.00453 0.00298
F18 -0.00067 -0.01328 0.00260
F19 0.00006 -0.02654 -0.01647
F20 0.01149 -0.01542 0.00246
F21 -0.00350 0.00006 -0.00251
F22 -0.00639 -0.06642 0.01718
F23 -0.00028 0.00091 -0.00160
F24 -0.00052 -0.00208 -0.00177
Zn1 -0.00070 0.00124 -0.00089
Zn2 -0.00006 -0.00274 0.00048
Zn3 -0.00022 0.00019 -0.00144
Zn4 0.00042 -0.00205 -0.00005
Zn5 0.00015 -0.00144 -0.00045
Zn6 -0.00047 0.00225 -0.00026
Zn7 -0.00098 -0.00575 0.00202
Zn8 0.00004 -0.00111 -0.00202
Zn9 0.00125 -0.00282 0.00109
Zn10 0.00035 -0.00388 0.00021
Zn11 -0.00121 0.00088 -0.00656
Zn12 0.00605 -0.00237 -0.00031
Te1 0.00018 0.00105 0.00121
Te2 -0.00059 0.00010 0.00159
Te3 -0.00094 0.00084 0.00189
Te4 -0.00056 0.00363 -0.00115
Te5 -0.00091 0.00118 0.00114
Te6 -0.00027 0.00067 -0.00018
Te7 0.00010 0.00040 0.00070
Te8 0.00031 0.00174 0.00175
Te9 0.00115 -0.02379 -0.01013
Te10 0.00018 0.00022 -0.00014
Te11 -0.00028 -0.00247 0.00033
Te12 0.00072 0.00079 -0.00135
Te13 0.00004 0.00061 -0.00011
Te14 -0.00067 0.00139 0.00014
Te15 -0.00055 0.00108 0.00018
Te16 0.00182 -0.00225 -0.00193
Ce1 0.00017 -0.00308 0.00535
Ce2 -0.00104 -0.00122 0.00523
Ce3 -0.00130 0.02249 -0.00354
Ce4 0.00122 0.00884 0.04610
Ce5 0.00147 0.16035 -0.04616
Ce6 -0.00132 0.01634 0.00673
Ce7 0.00019 -0.00234 0.00555
Ce8 -0.00048 0.01487 0.02245

Ce5 moved by 0.00000 -0.00591 0.01379; energy -223980.454869
F1 -0.00227 -0.00885 0.02141
F2 -0.00019 0.00243 -0.00591
F3 0.00086 -0.00908 0.01142
F4 -0.00287 0.00307 -0.00695
F5 0.00207 0.00313 -0.00812
F6 -0.00054 0.00409 -0.00794
F7 0.00586 0.00382 -0.00557
F8 0.00276 0.00347 -0.00713
F9 0.00699 -0.00122 -0.00752
F10 0.00062 -0.00258 -0.00842
F11 0.00323 -0.00504 0.01165
F12 -0.00645 0.00009 -0.00750
F13 0.00020 0.00144 -0.00319
F14 0.00075 -0.00963 0.01482
F15 -0.00047 0.00668 -0.00375
F16 -0.00006 0.00308 -0.00480
F17 0.00040 -0.00387 0.01139
F18 -0.00314 -0.00399 0.01365
F19 -0.00015 0.01684 0.04089
F20 0.00124 -0.00799 0.02069
F21 -0.00588 0.00515 -0.00456
F22 -0.00488 -0.05284 0.02485
F23 -0.00028 0.00171 -0.00398
F24 -0.00059 -0.00204 -0.00499
Zn1 -0.00097 0.00239 0.00238
Zn2 0.00011 -0.00346 -0.00094
Zn3 0.00051 0.00096 0.00044
Zn4 0.00027 0.00038 0.00214
Zn5 -0.00013 0.00075 0.00333
Zn6 -0.00149 0.00362 0.00343
Zn7 0.00112 -0.00149 -0.00264
Zn8 0.00074 0.00110 -0.00186
Zn9 0.00062 -0.00101 -0.00091
Zn10 0.00194 -0.00140 0.00061
Zn11 -0.00098 0.00284 -0.00205
Zn12 -0.00009 -0.00042 -0.00273
Te1 0.00012 0.00027 -0.00034
Te2 0.00004 -0.00158 -0.00022
Te3 -0.00120 0.00003 0.00302
Te4 -0.00014 0.00062 0.00114
Te5 -0.00018 -0.00050 0.00307
Te6 -0.00079 -0.00090 0.00089
Te7 0.00024 -0.00071 -0.00098
Te8 0.00020 -0.00007 -0.00009
Te9 0.00020 -0.00026 0.00151
Te10 -0.00025 0.00099 0.00007
Te11 0.00006 -0.00385 -0.00349
Te12 0.00125 0.00028 -0.00270
Te13 -0.00005 -0.00112 -0.00116
Te14 -0.00034 0.00085 0.00058
Te15 -0.00110 0.00120 -0.00209
Te16 0.00169 -0.00246 -0.00144
Ce1 0.00021 -0.00679 0.01534
Ce2 -0.00105 -0.00570 0.01537
Ce3 -0.00050 0.01267 -0.00925
Ce4 0.00049 -0.01994 0.07072
Ce5 0.00419 0.10656 -0.24012
Ce6 -0.00114 0.00245 -0.01377
Ce7 0.00014 -0.00721 0.01365
Ce8 -0.00101 -0.02697 0.06863

Ce5 moved by 0.00000 0.00591 -0.01379; energy -223980.454867
F1 0.00148 0.00789 -0.02077
F2 -0.00015 -0.00239 0.00583
F3 -0.00014 0.00906 -0.01357
F4 0.00086 -0.00281 0.00732
F5 -0.00198 -0.00255 0.00657
F6 0.00287 -0.00346 0.00630
F7 -0.00721 -0.00545 0.00636
F8 -0.00079 -0.00388 0.00683
F9 -0.00600 0.00014 0.00660
F10 -0.00116 0.00128 0.00787
F11 -0.00387 0.00489 -0.01060
F12 0.00696 0.00081 0.00701
F13 -0.00014 -0.00190 0.00390
F14 -0.00118 0.01185 -0.01644
F15 0.00145 -0.00693 0.00402
F16 -0.00036 -0.00292 0.00464
F17 0.00012 0.00391 -0.01109
F18 0.00402 0.00365 -0.01153
F19 0.00039 -0.01845 -0.04491
F20 0.00073 0.00781 -0.02048
F21 0.00636 -0.00499 0.00590
F22 0.00476 0.04910 -0.02213
F23 -0.00013 -0.00174 0.00336
F24 0.00059 0.00262 0.00561
Zn1 0.00003 -0.00235 -0.00236
Zn2 -0.00032 0.00279 0.00065
Zn3 -0.00083 -0.00040 -0.00049
Zn4 -0.00056 -0.00043 -0.00249
Zn5 -0.00002 -0.00119 -0.00390
Zn6 0.00019 -0.00386 -0.00380
Zn7 -0.00100 0.00126 0.00286
Zn8 -0.00067 -0.00129 0.00281
Zn9 -0.00109 0.00114 0.00116
Zn10 -0.00175 0.00082 0.00007
Zn11 0.00120 -0.00219 0.00160
Zn12 0.00003 0.00018 0.00243
Te1 0.00021 0.00089 0.00003
Te2 0.00015 0.00147 0.00073
Te3 0.00167 -0.00005 -0.00201
Te4 0.00044 -0.00102 -0.00069
Te5 0.00028 0.00061 -0.00180
Te6 0.00046 0.00151 -0.00086
Te7 0.00011 0.00128 0.00164
Te8 -0.00003 0.00012 0.00019
Te9 -0.00102 -0.00094 -0.00207
Te10 0.00090 -0.00212 -0.00078
Te11 -0.00080 0.00221 0.00349
Te12 -0.00031 0.00016 0.00120
Te13 0.00010 0.00227 0.00049
Te14 -0.00041 -0.00058 -0.00003
Te15 0.00230 -0.00004 0.00183
Te16 -0.00175 0.00278 0.00191
Ce1 0.00049 0.00691 -0.01546
Ce2 -0.00120 0.00483 -0.01570
Ce3 -0.00104 -0.01318 0.00991
Ce4 -0.00102 0.02076 -0.06956
Ce5 -0.00380 -0.10113 0.24200
Ce6 0.00104 -0.00191 0.01214
Ce7 0.00074 0.00670 -0.01538
Ce8 -0.00018 0.02850 -0.06637

Ce6 moved by 0.01500 0.00000 0.00000; energy -223980.455164
F1 0.01708 -0.00715 -0.00658
F2 -0.00024 0.00006 0.00002
F3 -0.00168 0.00091 -0.00261
F4 -0.00279 -0.00049 0.00216
F5 -0.00170 0.00081 -0.00270
F6 0.00108 0.00039 -0.00081
F7 0.01615 -0.01126 0.00036
F8 0.00097 -0.00025 -0.00011
F9 0.00082 -0.00043 -0.00041
F10 -0.00026 -0.00068 -0.00029
F11 0.03862 0.01812 0.00848
F12 0.00044 0.00028 -0.00013
F13 0.00026 -0.00018 0.00041
F14 -0.00096 -0.00060 0.00152
F15 -0.00114 -0.00044 0.00037
F16 -0.00030 0.00005 0.00002
F17 0.01049 0.00063 -0.00009
F18 0.02431 -0.01555 -0.00470
F19 -0.00179 -0.00015 -0.00030
F20 0.01763 0.00554 0.00894
F21 0.01681 0.00856 0.00199
F22 -0.01434 0.00011 0.00038
F23 0.00011 -0.00016 -0.00031
F24 0.01070 0.00107 0.00135
Zn1 -0.00041 0.00008 -0.00008
Zn2 0.00006 0.00053 -0.00013
Zn3 -0.00024 0.00038 0.00017
Zn4 -0.00010 -0.00047 -0.00070
Zn5 -0.00036 -0.00020 0.00011
Zn6 -0.00175 0.00256 0.00337
Zn7 0.00000 0.00036 -0.00050
Zn8 -0.00022 -0.00033 0.00141
Zn9 -0.00097 0.00011 0.00032
Zn10 0.00010 -0.00081 0.00030
Zn11 0.00062 -0.00054 -0.00056
Zn12 -0.00027 0.00333 -0.00011
Te1 -0.00002 0.00069 0.00001
Te2 0.00056 -0.00009 0.00025
Te3 0.00031 -0.00025 0.00012
Te4 -0.00002 -0.00035 0.00024
Te5 0.00031 -0.00054 0.00046
Te6 0.00006 0.00059 -0.00033
Te7 0.00021 0.00029 0.00043
Te8 0.00035 -0.00002 0.00013
Te9 -0.00133 -0.00095 -0.00022
Te10 0.00023 -0.00039 -0.00029
Te11 -0.00113 -0.00115 -0.00066
Te12 0.00040 0.00018 -0.00099
Te13 0.00019 0.00044 -0.00048
Te14 0.00008 -0.00008 0.00040
Te15 0.00076 0.00045 -0.00047
Te16 -0.00021 0.00096 0.00027
Ce1 0.00187 0.00002 -0.00026
Ce2 -0.00142 -0.00044 -0.00028
Ce3 -0.01857 -0.00055 -0.00006
Ce4 0.06633 0.00039 0.00155
Ce5 0.06374 0.00227 -0.00045
Ce6 -0.22263 -0.00622 -0.00986
Ce7 -0.01789 -0.00010 -0.00185
Ce8 0.00099 0.00066 0.00180

Ce6 moved by -0.01500 0.00000 0.00000; energy -223980.455167
F1 -0.01679 0.00611 0.00593
F2 -0.00011 -0.00005 -0.00005
F3 0.00129 -0.00201 0.00162
F4 0.00073 0.00076 -0.00178
F5 0.00182 -0.00021 0.00115
F6 0.00120 0.00025 -0.00088
F7 -0.01680 0.00864 0.00116
F8 0.00102 -0.00016 -0.00022
F9 0.00024 -0.00070 -0.00053
F10 -0.00027 -0.00067 -0.00037
F11 -0.03389 -0.01683 -0.00801
F12 -0.00001 0.00061 -0.00038
F13 -0.00021 -0.00031 0.00029
F14 0.00177 0.00169 -0.00184
F15 0.00212 0.00020 -0.00012
F16 -0.00012 0.00010 -0.00017
F17 -0.00996 -0.00054 0.00029
F18 -0.02849 0.01640 0.00596
F19 0.00194 -0.00001 -0.00041
F20 -0.01671 -0.00590 -0.01011
F21 -0.01727 -0.00948 0.00016
F22 0.01446 0.00050 0.00037
F23 -0.00050 0.00012 -0.00031
F24 -0.01065 -0.00046 -0.00059
Zn1 -0.00052 0.00000 0.00012
Zn2 -0.00025 -0.00118 -0.00015
Zn3 -0.00009 0.00017 -0.00023
Zn4 -0.00022 0.00041 0.00035
Zn5 0.00020 -0.00023 -0.00065
Zn6 0.00034 -0.00294 -0.00379
Zn7 0.00016 -0.00055 0.00064
Zn8 0.00030 0.00014 -0.00046
Zn9 0.00050 0.00002 -0.00005
Zn10 0.00011 0.00023 0.00038
Zn11 -0.00036 0.00120 0.00020
Zn12 0.00005 -0.00370 -0.00024
Te1 0.00034 0.00047 -0.00034
Te2 -0.00034 0.00001 0.00026
Te3 0.00016 0.00025 0.00090
Te4 0.00033 -0.00004 0.00023
Te5 -0.00023 0.00064 0.00083
Te6 -0.00039 0.00000 0.00037
Te7 0.00014 0.00026 0.00023
Te8 -0.00019 0.00004 -0.00006
Te9 0.00053 -0.00038 -0.00041
Te10 0.00042 -0.00068 -0.00041
Te11 0.00040 -0.00047 0.00063
Te12 0.00055 0.00028 -0.00049
Te13 -0.00014 0.00068 -0.00020
Te14 -0.00084 0.00034 0.00014
Te15 0.00041 0.00070 0.00020
Te16 0.00018 -0.00069 0.00018
Ce1 -0.00118 0.00008 0.00020
Ce2 -0.00082 -0.00033 -0.00005
Ce3 0.01710 0.00024 0.00052
Ce4 -0.06684 0.00010 -0.00062
Ce5 -0.06367 -0.00023 0.00074
Ce6 0.22245 0.00671 0.00838
Ce7 0.01878 -0.00021 -0.00012
Ce8 -0.00222 0.00064 0.00165

Ce6 moved by 0.00000 0.01500 -0.00007; energy -223980.455951
F1 -0.00281 0.01178 0.00258
F2 -0.00005 -0.00009 0.00611
F3 0.00196 0.00043 0.00167
F4 -0.00370 0.00056 0.00470
F5 0.00273 0.00090 0.00406
F6 0.00091 -0.00010 0.00108
F7 -0.00824 0.02359 -0.00350
F8 0.00117 -0.00075 0.00173
F9 0.00125 -0.00064 0.00143
F10 -0.00014 -0.00181 0.00073
F11 0.01262 0.01613 -0.00219
F12 -0.00048 0.00032 0.00166
F13 -0.00088 -0.00262 0.00280
F14 -0.00219 0.00161 0.00227
F15 0.00073 -0.00394 0.00171
F16 -0.00016 -0.00084 0.00245
F17 -0.00165 0.02261 -0.01209
F18 -0.01105 0.01588 -0.00146
F19 0.00016 0.00111 0.00026
F20 0.00362 0.00890 0.00161
F21 0.00795 0.02452 -0.00479
F22 0.00164 0.00642 -0.00449
F23 0.00072 -0.00256 0.00229
F24 0.00105 0.01279 0.00585
Zn1 -0.00081 -0.00004 0.00039
Zn2 0.00061 0.00314 -0.00016
Zn3 -0.00020 0.00054 0.00078
Zn4 0.00112 0.00655 -0.00008
Zn5 -0.00028 0.00015 0.00055
Zn6 0.00072 -0.00153 0.00523
Zn7 -0.00062 0.00302 -0.00072
Zn8 -0.00035 -0.00016 0.00254
Zn9 -0.00030 0.00352 0.00207
Zn10 0.00126 0.00208 -0.00007
Zn11 -0.00271 0.00111 0.00235
Zn12 0.00605 0.01921 0.00200
Te1 0.00021 -0.00014 -0.00126
Te2 -0.00114 -0.00567 -0.00266
Te3 0.00041 -0.00077 0.00004
Te4 0.00003 -0.00427 0.00086
Te5 0.00002 -0.00082 -0.00035
Te6 0.00020 0.00056 -0.00011
Te7 0.00030 -0.00123 -0.00097
Te8 0.00007 -0.00177 -0.00035
Te9 -0.00114 -0.00231 -0.00049
Te10 0.00052 -0.00096 -0.00075
Te11 -0.00033 0.00038 -0.00054
Te12 0.00055 0.00027 -0.00115
Te13 0.00006 0.00060 -0.00071
Te14 -0.00023 -0.00333 0.00003
Te15 0.00017 -0.00110 0.00006
Te16 -0.00030 -0.00025 0.00012
Ce1 0.00038 0.00397 -0.00672
Ce2 -0.00121 0.00288 -0.00624
Ce3 -0.00096 -0.01070 -0.02233
Ce4 -0.00022 -0.02232 -0.00161
Ce5 -0.00038 -0.01531 -0.00389
Ce6 -0.00644 -0.11788 0.05983
Ce7 0.00031 0.00743 -0.03925
Ce8 -0.00058 0.00098 -0.00287

Ce6 moved by 0.00000 -0.01500 0.00007; energy -223980.455939
F1 0.00239 -0.01256 -0.00219
F2 -0.00026 0.00008 -0.00605
F3 -0.00220 -0.00141 -0.00268
F4 0.00176 -0.00027 -0.00427
F5 -0.00267 -0.00035 -0.00558
F6 0.00136 0.00071 -0.00276
F7 0.00787 -0.02650 0.00529
F8 0.00088 0.00033 -0.00203
F9 -0.00020 -0.00052 -0.00237
F10 -0.00040 0.00051 -0.00136
F11 -0.01236 -0.01642 0.00173
F12 0.00098 0.00049 -0.00219
F13 0.00093 0.00214 -0.00209
F14 0.00288 -0.00042 -0.00264
F15 0.00026 0.00363 -0.00145
F16 -0.00026 0.00095 -0.00268
F17 0.00221 -0.02041 0.01064
F18 0.01094 -0.01640 0.00222
F19 0.00002 -0.00126 -0.00105
F20 -0.00164 -0.00900 -0.00147
F21 -0.00877 -0.02574 0.00723
F22 -0.00154 -0.00606 0.00515
F23 -0.00109 0.00246 -0.00293
F24 -0.00103 -0.01248 -0.00553
Zn1 -0.00011 0.00010 -0.00033
Zn2 -0.00085 -0.00378 -0.00012
Zn3 -0.00012 0.00001 -0.00083
Zn4 -0.00139 -0.00657 -0.00022
Zn5 0.00013 -0.00058 -0.00114
Zn6 -0.00201 0.00118 -0.00558
Zn7 0.00074 -0.00324 0.00088
Zn8 0.00044 -0.00002 -0.00162
Zn9 -0.00017 -0.00338 -0.00183
Zn10 -0.00104 -0.00267 0.00073
Zn11 0.00291 -0.00051 -0.00274
Zn12 -0.00606 -0.01923 -0.00230
Te1 0.00011 0.00130 0.00093
Te2 0.00132 0.00553 0.00312
Te3 0.00006 0.00076 0.00099
Te4 0.00026 0.00385 -0.00038
Te5 0.00008 0.00095 0.00165
Te6 -0.00053 0.00003 0.00016
Te7 0.00003 0.00178 0.00160
Te8 0.00010 0.00181 0.00041
Te9 0.00032 0.00101 -0.00013
Te10 0.00013 -0.00012 0.00004
Te11 -0.00040 -0.00198 0.00056
Te12 0.00038 0.00016 -0.00034
Te13 -0.00001 0.00055 0.00005
Te14 -0.00053 0.00362 0.00053
Te15 0.00100 0.00228 -0.00032
Te16 0.00027 0.00058 0.00038
Ce1 0.00028 -0.00397 0.00662
Ce2 -0.00108 -0.00339 0.00601
Ce3 -0.00053 0.01019 0.02284
Ce4 -0.00020 0.02377 0.00188
Ce5 0.00039 0.01686 0.00514
Ce6 0.00619 0.11903 -0.06098
Ce7 0.00047 -0.00766 0.03731
Ce8 -0.00066 0.00025 0.00610

Ce6 moved by 0.00000 -0.00591 0.01379; energy -223980.454951
F1 -0.00450 0.00133 0.02369
F2 -0.00036 0.00187 -0.01082
F3 -0.00595 0.00353 -0.00609
F4 0.00429 0.00230 -0.00574
F5 -0.00542 0.00240 -0.00711
F6 0.00128 0.00184 -0.00535
F7 0.00570 -0.01991 0.01434
F8 0.00097 0.00133 -0.00464
F9 -0.00110 -0.00029 -0.00744
F10 -0.00021 0.00047 -0.00406
F11 0.00306 -0.00762 0.01817
F12 0.00197 0.00091 -0.00715
F13 0.00175 0.00389 -0.00407
F14 0.00628 0.00478 -0.00553
F15 0.00004 0.00529 -0.00067
F16 -0.00023 0.00560 -0.00851
F17 0.00390 -0.00838 0.02018
F18 0.00028 -0.00806 0.01902
F19 0.00017 0.00003 -0.00564
F20 0.00862 0.00096 0.02703
F21 -0.00700 -0.02049 0.01656
F22 0.00009 -0.00629 0.01586
F23 -0.00173 0.00418 -0.00507
F24 -0.00441 -0.00926 0.02500
Zn1 -0.00056 0.00010 0.00100
Zn2 -0.00122 -0.00408 -0.00246
Zn3 0.00001 0.00127 0.00223
Zn4 0.00023 -0.00166 0.00234
Zn5 -0.00002 -0.00003 0.00230
Zn6 0.00613 0.02097 0.00980
Zn7 0.00094 -0.00178 0.00093
Zn8 0.00179 0.00073 0.00054
Zn9 -0.00050 -0.00123 -0.00421
Zn10 0.00000 0.00007 0.00246
Zn11 0.00005 0.00145 -0.00443
Zn12 -0.00564 -0.01971 -0.00872
Te1 0.00082 0.00035 0.00012
Te2 0.00005 -0.00029 0.00185
Te3 -0.00123 -0.00092 0.00150
Te4 0.00000 0.00266 0.00114
Te5 0.00075 -0.00014 0.00178
Te6 -0.00016 -0.00240 -0.00082
Te7 0.00024 0.00046 -0.00021
Te8 0.00029 0.00071 0.00060
Te9 0.00038 0.00188 0.00181
Te10 0.00009 0.00003 -0.00120
Te11 -0.00115 -0.00353 -0.00116
Te12 0.00074 -0.00102 -0.00421
Te13 -0.00013 0.00006 -0.00143
Te14 -0.00003 0.00252 0.00215
Te15 -0.00044 0.00192 -0.00178
Te16 -0.00014 0.00164 0.00095
Ce1 0.00032 -0.00766 0.01210
Ce2 -0.00102 -0.00646 0.01563
Ce3 -0.00026 -0.01692 0.06064
Ce4 0.00006 0.00979 -0.00849
Ce5 -0.00041 0.00036 -0.01270
Ce6 -0.00636 0.10174 -0.22881
Ce7 -0.00058 -0.03687 0.05035
Ce8 -0.00053 -0.00438 0.01646

Ce6 moved by 0.00000 0.00591 -0.01379; energy -223980.454970
F1 0.00506 -0.00254 -0.02495
F2 0.00000 -0.00194 0.01067
F3 0.00576 -0.00462 0.00507
F4 -0.00619 -0.00203 0.00613
F5 0.00538 -0.00181 0.00560
F6 0.00096 -0.00120 0.00366
F7 -0.00593 0.01680 -0.01261
F8 0.00106 -0.00174 0.00432
F9 0.00218 -0.00084 0.00656
F10 -0.00032 -0.00177 0.00341
F11 -0.00270 0.00743 -0.01859
F12 -0.00158 -0.00001 0.00670
F13 -0.00169 -0.00437 0.00472
F14 -0.00569 -0.00362 0.00513
F15 0.00095 -0.00560 0.00096
F16 -0.00019 -0.00547 0.00842
F17 -0.00323 0.01068 -0.02133
F18 -0.00057 0.00762 -0.01849
F19 -0.00008 -0.00016 0.00465
F20 -0.00829 -0.00156 -0.02898
F21 0.00624 0.01903 -0.01418
F22 0.00004 0.00667 -0.01531
F23 0.00132 -0.00418 0.00439
F24 0.00461 0.01035 -0.02128
Zn1 -0.00037 -0.00004 -0.00096
Zn2 0.00100 0.00344 0.00219
Zn3 -0.00031 -0.00070 -0.00230
Zn4 -0.00053 0.00158 -0.00268
Zn5 -0.00014 -0.00040 -0.00290
Zn6 -0.00737 -0.02110 -0.01013
Zn7 -0.00082 0.00156 -0.00075
Zn8 -0.00173 -0.00092 0.00042
Zn9 0.00003 0.00138 0.00446
Zn10 0.00021 -0.00065 -0.00179
Zn11 0.00020 -0.00084 0.00404
Zn12 0.00558 0.01961 0.00849
Te1 -0.00050 0.00081 -0.00043
Te2 0.00016 0.00022 -0.00134
Te3 0.00170 0.00091 -0.00049
Te4 0.00029 -0.00307 -0.00068
Te5 -0.00066 0.00027 -0.00050
Te6 -0.00016 0.00304 0.00088
Te7 0.00012 0.00011 0.00088
Te8 -0.00013 -0.00066 -0.00053
Te9 -0.00116 -0.00320 -0.00248
Te10 0.00056 -0.00110 0.00049
Te11 0.00041 0.00192 0.00120
Te12 0.00018 0.00146 0.00273
Te13 0.00018 0.00108 0.00076
Te14 -0.00071 -0.00219 -0.00160
Te15 0.00163 -0.00078 0.00152
Te16 0.00009 -0.00136 -0.00049
Ce1 0.00031 0.00766 -0.01216
Ce2 -0.00116 0.00583 -0.01601
Ce3 -0.00126 0.01687 -0.06122
Ce4 -0.00056 -0.00843 0.00830
Ce5 0.00067 0.00161 0.01515
Ce6 0.00633 -0.10037 0.22768
Ce7 0.00146 0.03584 -0.05136
Ce8 -0.00068 0.00552 -0.01304

Ce7 moved by 0.01500 0.00000 0.00000; energy -223980.455459
F1 -0.00008 -0.00093 0.00081
F2 0.00949 -0.00202 -0.00152
F3 -0.00018 -0.00056 -0.00049
F4 0.01194 -0.01222 -0.00730
F5 0.01951 0.01339 0.00642
F6 -0.00039 0.00085 -0.00332
F7 0.01790 -0.00337 -0.00986
F8 -0.00061 -0.00089 0.00231
F9 0.00072 -0.00053 -0.00035
F10 -0.00148 -0.00087 -0.00023
F11 -0.00112 -0.00159 0.00104
F12 0.00046 0.00047 -0.00036
F13 0.00891 0.00557 0.00029
F14 0.00034 0.00050 -0.00008
F15 -0.01181 -0.00168 -0.00064
F16 -0.00020 -0.00001 0.00009
F17 0.00020 -0.00002 0.00019
F18 -0.00108 0.00145 -0.00091
F19 0.00007 -0.00002 -0.00024
F20 0.00119 0.00026 0.00005
F21 0.01843 0.00187 0.01046
F22 -0.00196 -0.00005 0.00063
F23 0.01058 -0.00679 -0.00114
F24 0.00929 -0.00019 0.00110
Zn1 -0.00038 0.00072 -0.00005
Zn2 0.00083 0.00338 0.00194
Zn3 -0.00016 0.00035 -0.00036
Zn4 -0.00025 -0.00024 -0.00093
Zn5 0.00033 -0.00025 -0.00020
Zn6 -0.00066 0.00274 0.00020
Zn7 0.00010 -0.00011 0.00001
Zn8 0.00001 -0.00039 0.00070
Zn9 -0.00001 -0.00005 0.00053
Zn10 0.00021 -0.00058 0.00092
Zn11 0.00000 0.00035 -0.00065
Zn12 -0.00008 0.00001 -0.00023
Te1 0.00022 0.00095 -0.00024
Te2 -0.00018 -0.00038 0.00037
Te3 0.00022 0.00009 0.00018
Te4 0.00005 -0.00034 0.00009
Te5 0.00037 0.00001 0.00067
Te6 -0.00007 0.00039 0.00009
Te7 0.00066 0.00020 0.00038
Te8 0.00032 -0.00020 0.00019
Te9 -0.00049 -0.00069 -0.00026
Te10 0.00025 -0.00036 -0.00035
Te11 -0.00122 -0.00137 0.00014
Te12 0.00022 0.00010 -0.00079
Te13 0.00017 0.00056 -0.00035
Te14 0.00043 -0.00019 0.00023
Te15 0.00056 0.00058 -0.00052
Te16 0.00013 0.00024 0.00019
Ce1 0.06705 0.00055 -0.00039
Ce2 -0.01689 0.00082 -0.00005
Ce3 -0.00118 0.00017 -0.00024
Ce4 0.05890 0.00083 0.00020
Ce5 0.00148 0.00109 0.00009
Ce6 -0.01839 0.00015 -0.00162
Ce7 -0.18373 -0.00231 0.00148
Ce8 0.00099 0.00061 0.00170

Ce7 moved by -0.01500 0.00000 0.00000; energy -223980.455447
F1 -0.00041 -0.00008 -0.00013
F2 -0.00980 0.00194 0.00137
F3 -0.00005 -0.00052 -0.00055
F4 -0.01727 0.01345 0.00856
F5 -0.01597 -0.01179 -0.00719
F6 0.00277 -0.00012 0.00157
F7 -0.01856 0.00203 0.00964
F8 0.00245 0.00053 -0.00276
F9 0.00030 -0.00052 -0.00062
F10 0.00095 -0.00055 -0.00047
F11 0.00134 0.00147 -0.00131
F12 -0.00001 0.00047 -0.00017
F13 -0.00965 -0.00681 0.00108
F14 0.00041 0.00056 -0.00024
F15 0.01278 0.00164 0.00102
F16 -0.00020 0.00007 -0.00008
F17 0.00035 0.00011 0.00012
F18 0.00111 -0.00171 0.00173
F19 0.00009 0.00000 -0.00042
F20 0.00058 -0.00041 0.00025
F21 -0.01859 -0.00133 -0.01019
F22 0.00212 0.00049 0.00020
F23 -0.01026 0.00605 0.00119
F24 -0.00921 0.00087 -0.00052
Zn1 -0.00056 -0.00061 0.00010
Zn2 -0.00095 -0.00417 -0.00229
Zn3 -0.00016 0.00021 0.00029
Zn4 -0.00007 0.00021 0.00056
Zn5 -0.00050 -0.00018 -0.00036
Zn6 -0.00073 -0.00309 -0.00062
Zn7 0.00005 -0.00011 0.00015
Zn8 0.00007 0.00020 0.00025
Zn9 -0.00046 0.00017 -0.00022
Zn10 0.00000 -0.00001 -0.00024
Zn11 0.00026 0.00028 0.00023
Zn12 -0.00004 -0.00025 -0.00007
Te1 0.00009 0.00019 -0.00011
Te2 0.00037 0.00028 0.00015
Te3 0.00025 -0.00010 0.00083
Te4 0.00025 -0.00008 0.00035
Te5 -0.00030 0.00013 0.00062
Te6 -0.00027 0.00020 -0.00004
Te7 -0.00031 0.00035 0.00027
Te8 -0.00017 0.00023 -0.00011
Te9 -0.00036 -0.00061 -0.00036
Te10 0.00041 -0.00069 -0.00036
Te11 0.00049 -0.00026 -0.00011
Te12 0.00073 0.00034 -0.00069
Te13 -0.00012 0.00058 -0.00033
Te14 -0.00119 0.00052 0.00034
Te15 0.00062 0.00057 0.00026
Te16 -0.00018 0.00003 0.00026
Ce1 -0.06614 -0.00071 0.00079
Ce2 0.01464 -0.00160 -0.00066
Ce3 -0.00044 -0.00007 0.00024
Ce4 -0.05945 0.00058 -0.00071
Ce5 -0.00157 0.00064 0.00051
Ce6 0.01820 -0.00001 0.00069
Ce7 0.18432 0.00059 -0.00368
Ce8 -0.00210 0.00043 0.00201

Ce7 moved by 0.00000 0.01500 -0.00007; energy -223980.455789
F1 -0.00166 -0.00079 0.00449
F2 -0.00182 0.01967 0.01687
F3 -0.00016 -0.00112 0.00109
F4 -0.00810 0.01807 -0.00104
F5 0.00849 0.01798 -0.00269
F6 0.00210 0.00197 0.00316
F7 0.00201 0.01037 -0.00472
F8 0.00015 0.00166 0.00344
F9 0.00037 -0.00124 0.00161
F10 -0.00025 -0.00226 0.00143
F11 -0.00324 -0.00176 0.00304
F12 0.00038 -0.00029 0.00181
F13 0.00073 0.01762 -0.00191
F14 0.00036 0.00004 0.00141
F15 -0.00078 0.00544 -0.00266
F16 -0.00017 0.00016 0.00310
F17 -0.00010 -0.00330 0.00237
F18 0.00284 -0.00180 0.00339
F19 0.00001 -0.00051 0.00177
F20 0.00241 -0.00031 0.00417
F21 -0.00164 0.01061 -0.00455
F22 -0.00009 0.00108 0.00384
F23 -0.00241 0.01932 -0.00254
F24 -0.00391 0.01413 0.00013
Zn1 0.00045 0.00216 -0.00097
Zn2 0.00540 0.00141 0.00166
Zn3 -0.00009 0.00424 -0.00030
Zn4 0.00005 0.00602 -0.00044
Zn5 -0.00011 0.00067 0.00212
Zn6 0.00547 0.02009 0.00571
Zn7 0.00062 0.00148 0.00036
Zn8 -0.00036 0.00101 0.00139
Zn9 -0.00007 -0.00053 0.00640
Zn10 0.00015 -0.00013 0.00228
Zn11 -0.00050 0.00422 -0.00065
Zn12 0.00006 0.00155 -0.00097
Te1 0.00146 0.00001 0.00062
Te2 0.00000 -0.00514 0.00003
Te3 -0.00054 -0.00134 0.00122
Te4 0.00016 -0.00223 -0.00132
Te5 -0.00144 0.00026 -0.00095
Te6 -0.00021 -0.00008 -0.00135
Te7 0.00034 -0.00138 0.00029
Te8 -0.00030 -0.00294 -0.00023
Te9 -0.00051 -0.00186 -0.00051
Te10 0.00019 -0.00021 -0.00140
Te11 -0.00116 -0.00352 -0.00088
Te12 0.00011 -0.00104 -0.00301
Te13 -0.00042 -0.00116 -0.00045
Te14 -0.00098 0.01765 0.01025
Te15 0.00099 -0.00058 -0.00005
Te16 -0.00022 -0.00098 -0.00118
Ce1 0.00001 -0.02301 0.00013
Ce2 -0.00024 -0.00807 -0.02625
Ce3 -0.00090 0.00223 -0.00632
Ce4 -0.00127 -0.00710 -0.00721
Ce5 0.00008 0.00307 -0.00610
Ce6 0.00009 0.00763 -0.03738
Ce7 -0.00124 -0.13890 0.03288
Ce8 -0.00058 0.00177 -0.00442

Ce7 moved by 0.00000 -0.01500 0.00007; energy -223980.455793
F1 0.00105 -0.00019 -0.00389
F2 0.00146 -0.02029 -0.01682
F3 -0.00011 0.00005 -0.00208
F4 0.00581 -0.01797 0.00141
F5 -0.00818 -0.01763 0.00122
F6 0.00016 -0.00135 -0.00482
F7 -0.00341 -0.01204 0.00538
F8 0.00186 -0.00210 -0.00373
F9 0.00067 0.00008 -0.00250
F10 -0.00027 0.00091 -0.00206
F11 0.00332 0.00165 -0.00340
F12 0.00006 0.00115 -0.00228
F13 -0.00151 -0.01914 0.00335
F14 0.00033 0.00109 -0.00176
F15 0.00177 -0.00582 0.00292
F16 -0.00025 -0.00001 -0.00321
F17 0.00063 0.00327 -0.00205
F18 -0.00276 0.00154 -0.00277
F19 0.00013 0.00038 -0.00257
F20 -0.00060 0.00006 -0.00408
F21 0.00217 -0.01048 0.00578
F22 0.00024 -0.00063 -0.00325
F23 0.00293 -0.02042 0.00273
F24 0.00407 -0.01093 -0.00031
Zn1 -0.00140 -0.00208 0.00102
Zn2 -0.00566 -0.00202 -0.00194
Zn3 -0.00021 -0.00367 0.00025
Zn4 -0.00035 -0.00609 0.00009
Zn5 -0.00005 -0.00110 -0.00269
Zn6 -0.00665 -0.02006 -0.00600
Zn7 -0.00048 -0.00169 -0.00020
Zn8 0.00044 -0.00121 -0.00043
Zn9 -0.00041 0.00063 -0.00616
Zn10 0.00007 -0.00045 -0.00161
Zn11 0.00073 -0.00359 0.00026
Zn12 -0.00016 -0.00177 0.00065
Te1 -0.00113 0.00112 -0.00094
Te2 0.00019 0.00499 0.00047
Te3 0.00100 0.00132 -0.00019
Te4 0.00014 0.00180 0.00177
Te5 0.00155 -0.00013 0.00224
Te6 -0.00012 0.00068 0.00138
Te7 0.00002 0.00193 0.00035
Te8 0.00047 0.00298 0.00030
Te9 -0.00029 0.00055 -0.00013
Te10 0.00046 -0.00086 0.00068
Te11 0.00041 0.00191 0.00091
Te12 0.00081 0.00144 0.00149
Te13 0.00047 0.00230 -0.00022
Te14 0.00022 -0.01831 -0.01042
Te15 0.00020 0.00174 -0.00021
Te16 0.00018 0.00127 0.00165
Ce1 0.00063 0.02330 -0.00031
Ce2 -0.00196 0.00784 0.02586
Ce3 -0.00062 -0.00244 0.00655
Ce4 0.00076 0.00791 0.00756
Ce5 0.00003 -0.00118 0.00747
Ce6 -0.00014 -0.00728 0.03586
Ce7 0.00192 0.13960 -0.03429
Ce8 -0.00063 -0.00055 0.00773

Ce7 moved by 0.00000 -0.00591 0.01379; energy -223980.454820
F1 0.00153 0.00106 -0.00778
F2 -0.00512 0.02176 0.06677
F3 -0.00014 0.00079 -0.00476
F4 -0.00465 -0.00880 0.02121
F5 0.00287 -0.00888 0.02005
F6 -0.00431 0.00111 -0.00812
F7 -0.00626 -0.00275 0.02342
F8 0.00714 0.00122 -0.00786
F9 0.00223 0.00341 -0.00652
F10 -0.00087 0.00490 -0.00195
F11 0.00621 0.00558 -0.00341
F12 -0.00156 0.00409 -0.00636
F13 -0.00058 -0.01156 0.01659
F14 0.00031 0.00186 -0.00445
F15 0.00018 -0.00515 0.01112
F16 -0.00032 0.00084 -0.01097
F17 0.00100 0.00607 -0.00490
F18 -0.00564 0.00546 -0.00335
F19 0.00013 0.00186 -0.00595
F20 -0.00114 0.00129 -0.00779
F21 0.00659 -0.00327 0.02669
F22 0.00115 0.00165 -0.00573
F23 0.00052 -0.01227 0.01627
F24 0.00449 0.00139 0.01309
Zn1 -0.00161 -0.00383 -0.00151
Zn2 0.00169 0.00059 -0.00248
Zn3 0.00006 -0.00116 0.00222
Zn4 -0.00199 -0.00107 -0.00650
Zn5 0.00117 0.00015 -0.00372
Zn6 -0.00564 -0.01364 -0.00851
Zn7 0.00000 -0.00016 0.00199
Zn8 0.00025 0.00058 0.00269
Zn9 -0.00062 0.00080 0.00074
Zn10 -0.00064 -0.00011 0.00249
Zn11 0.00151 -0.00174 -0.00068
Zn12 -0.00033 -0.00231 0.00029
Te1 0.00160 0.00392 0.00173
Te2 0.00039 0.00195 0.00217
Te3 -0.00027 0.00034 -0.00029
Te4 0.00027 0.00011 -0.00050
Te5 -0.00016 0.00005 -0.00065
Te6 -0.00006 0.00049 -0.00057
Te7 0.00031 0.00288 0.00259
Te8 -0.00010 0.00162 0.00211
Te9 -0.00046 0.00023 -0.00018
Te10 0.00022 -0.00145 -0.00093
Te11 -0.00005 0.00161 0.00275
Te12 -0.00045 0.00155 -0.00022
Te13 0.00022 0.00134 -0.00001
Te14 0.00006 0.00180 0.00441
Te15 0.00135 -0.00023 -0.00053
Te16 -0.00060 0.00055 0.00051
Ce1 -0.00035 0.00764 -0.00950
Ce2 -0.00052 -0.03940 0.06294
Ce3 -0.00064 -0.00665 0.01686
Ce4 -0.00052 -0.00340 -0.01918
Ce5 0.00005 -0.00602 0.01501
Ce6 -0.00094 -0.03711 0.04947
Ce7 0.00368 0.08354 -0.25699
Ce8 -0.00066 -0.00510 0.01665

Ce7 moved by 0.00000 0.00591 -0.01379; energy -223980.454848
F1 -0.00211 -0.00201 0.00843
F2 0.00447 -0.02028 -0.06160
F3 -0.00014 -0.00184 0.00378
F4 0.00240 0.00911 -0.02090
F5 -0.00254 0.00933 -0.02162
F6 0.00651 -0.00049 0.00647
F7 0.00613 0.00144 -0.02463
F8 -0.00503 -0.00163 0.00757
F9 -0.00116 -0.00454 0.00562
F10 0.00034 -0.00622 0.00137
F11 -0.00624 -0.00573 0.00308
F12 0.00200 -0.00321 0.00587
F13 -0.00038 0.00980 -0.01488
F14 0.00039 -0.00075 0.00413
F15 0.00078 0.00482 -0.01091
F16 -0.00011 -0.00074 0.01078
F17 -0.00050 -0.00618 0.00523
F18 0.00581 -0.00582 0.00408
F19 0.00005 -0.00201 0.00527
F20 0.00293 -0.00149 0.00801
F21 -0.00760 0.00377 -0.02746
F22 -0.00102 -0.00114 0.00636
F23 0.00030 0.01090 -0.01573
F24 -0.00435 0.00033 -0.01288
Zn1 0.00066 0.00389 0.00154
Zn2 -0.00187 -0.00119 0.00223
Zn3 -0.00037 0.00171 -0.00228
Zn4 0.00170 0.00105 0.00612
Zn5 -0.00133 -0.00059 0.00312
Zn6 0.00437 0.01342 0.00816
Zn7 0.00015 -0.00005 -0.00183
Zn8 -0.00018 -0.00076 -0.00174
Zn9 0.00015 -0.00069 -0.00041
Zn10 0.00084 -0.00049 -0.00181
Zn11 -0.00128 0.00236 0.00030
Zn12 0.00023 0.00213 -0.00058
Te1 -0.00128 -0.00278 -0.00207
Te2 -0.00020 -0.00208 -0.00167
Te3 0.00074 -0.00037 0.00130
Te4 0.00003 -0.00055 0.00093
Te5 0.00023 0.00008 0.00193
Te6 -0.00027 0.00013 0.00061
Te7 0.00005 -0.00227 -0.00192
Te8 0.00027 -0.00158 -0.00203
Te9 -0.00036 -0.00155 -0.00046
Te10 0.00042 0.00035 0.00023
Te11 -0.00069 -0.00322 -0.00274
Te12 0.00137 -0.00110 -0.00129
Te13 -0.00016 -0.00019 -0.00066
Te14 -0.00086 -0.00164 -0.00399
Te15 -0.00015 0.00139 0.00027
Te16 0.00056 -0.00026 -0.00005
Ce1 0.00093 -0.00737 0.00907
Ce2 -0.00166 0.03836 -0.06256
Ce3 -0.00087 0.00643 -0.01663
Ce4 0.00003 0.00445 0.02013
Ce5 -0.00001 0.00774 -0.01408
Ce6 0.00092 0.03838 -0.05132
Ce7 -0.00251 -0.08488 0.25221
Ce8 -0.00057 0.00636 -0.01345

Ce8 moved by 0.01500 0.00000 0.00000; energy -223980.455333
F1 -0.00182 -0.00155 0.00205
F2 -0.00169 0.00010 0.00026
F3 0.01469 0.00585 0.00726
F4 -0.00078 0.00003 0.00075
F5 0.00024 0.00018 -0.00113
F6 0.01745 -0.00646 0.00097
F7 -0.00077 -0.00083 0.00043
F8 0.01732 0.00841 -0.00298
F9 0.02320 -0.01656 -0.00730
F10 0.00967 -0.00128 0.00042
F11 0.00022 -0.00014 -0.00014
F12 0.02020 0.01633 0.00601
F13 -0.00085 -0.00028 0.00229
F14 0.01475 -0.00467 -0.00639
F15 0.00046 -0.00018 0.00006
F16 -0.01633 -0.00009 0.00001
F17 -0.00152 0.00005 0.00048
F18 0.00031 -0.00005 0.00026
F19 0.01251 -0.00035 -0.00009
F20 -0.00066 0.00134 -0.00179
F21 0.00027 0.00009 0.00066
F22 -0.00003 0.00027 0.00037
F23 -0.00133 0.00003 -0.00230
F24 -0.00003 0.00021 0.00025
Zn1 -0.00094 -0.00220 -0.00215
Zn2 -0.00021 -0.00025 -0.00017
Zn3 0.00017 0.00087 0.00030
Zn4 -0.00015 0.00001 -0.00066
Zn5 -0.00005 -0.00009 -0.00031
Zn6 -0.00060 -0.00011 0.00004
Zn7 -0.00036 0.00047 -0.00025
Zn8 0.00053 0.00006 0.00024
Zn9 -0.00035 0.00010 0.00011
Zn10 -0.00068 -0.00020 -0.00016
Zn11 0.00011 0.00018 -0.00045
Zn12 0.00028 -0.00063 -0.00085
Te1 0.00016 -0.00004 -0.00035
Te2 0.00022 0.00006 0.00035
Te3 0.00004 0.00105 0.00162
Te4 0.00055 -0.00023 0.00033
Te5 -0.00011 0.00025 0.00075
Te6 -0.00040 -0.00090 -0.00037
Te7 -0.00074 0.00042 0.00085
Te8 -0.00018 0.00012 0.00027
Te9 0.00011 -0.00062 -0.00001
Te10 0.00163 -0.00224 -0.00091
Te11 -0.00029 -0.00081 -0.00009
Te12 0.00074 0.00059 -0.00080
Te13 -0.00018 0.00058 -0.00026
Te14 -0.00047 0.00013 0.00028
Te15 0.00096 0.00101 0.00067
Te16 -0.00009 -0.00002 0.00007
Ce1 -0.01741 0.00082 0.00022
Ce2 0.05757 -0.00075 -0.00128
Ce3 0.06845 -0.00056 0.00013
Ce4 -0.00065 0.00068 0.00007
Ce5 -0.01717 0.00081 -0.00024
Ce6 0.00148 0.00015 -0.00044
Ce7 0.00198 -0.00012 -0.00107
Ce8 -0.19942 0.00096 0.00412

Ce8 moved by -0.01500 0.00000 0.00000; energy -223980.455350
F1 0.00119 0.00058 -0.00144
F2 0.00138 -0.00002 -0.00031
F3 -0.01405 -0.00684 -0.00723
F4 -0.00119 0.00013 -0.00029
F5 -0.00023 0.00034 -0.00036
F6 -0.01588 0.00770 -0.00340
F7 -0.00065 -0.00079 0.00037
F8 -0.01474 -0.00820 0.00182
F9 -0.01845 0.01409 0.00574
F10 -0.01012 -0.00022 -0.00126
F11 -0.00008 0.00002 -0.00017
F12 -0.02354 -0.01693 -0.00708
F13 0.00096 -0.00024 -0.00151
F14 -0.01487 0.00583 0.00709
F15 0.00053 -0.00013 0.00021
F16 0.01595 0.00003 -0.00013
F17 0.00207 -0.00001 -0.00022
F18 -0.00023 -0.00022 0.00046
F19 -0.01237 0.00031 -0.00046
F20 0.00253 -0.00150 0.00195
F21 0.00033 0.00014 0.00067
F22 0.00018 0.00019 0.00036
F23 0.00081 -0.00009 0.00175
F24 0.00003 0.00037 0.00036
Zn1 -0.00010 0.00242 0.00225
Zn2 -0.00001 -0.00039 -0.00010
Zn3 -0.00047 -0.00033 -0.00036
Zn4 -0.00013 -0.00005 0.00029
Zn5 -0.00010 -0.00034 -0.00027
Zn6 -0.00069 -0.00014 -0.00039
Zn7 0.00048 -0.00069 0.00039
Zn8 -0.00047 -0.00026 0.00070
Zn9 -0.00012 0.00004 0.00014
Zn10 0.00093 -0.00040 0.00083
Zn11 0.00012 0.00044 0.00005
Zn12 -0.00037 0.00041 0.00056
Te1 0.00016 0.00120 0.00003
Te2 -0.00003 -0.00017 0.00015
Te3 0.00042 -0.00105 -0.00059
Te4 -0.00026 -0.00020 0.00013
Te5 0.00020 -0.00011 0.00053
Te6 0.00007 0.00153 0.00042
Te7 0.00107 0.00019 -0.00016
Te8 0.00034 -0.00009 -0.00021
Te9 -0.00093 -0.00069 -0.00063
Te10 -0.00099 0.00119 0.00020
Te11 -0.00045 -0.00081 0.00011
Te12 0.00019 -0.00014 -0.00070
Te13 0.00024 0.00056 -0.00040
Te14 -0.00029 0.00014 0.00027
Te15 0.00024 0.00015 -0.00091
Te16 0.00005 0.00030 0.00039
Ce1 0.01833 -0.00061 -0.00032
Ce2 -0.05991 -0.00007 0.00031
Ce3 -0.07006 0.00036 0.00083
Ce4 0.00010 0.00053 0.00009
Ce5 0.01724 0.00093 0.00088
Ce6 -0.00167 0.00005 -0.00064
Ce7 -0.00110 -0.00028 -0.00078
Ce8 0.19839 0.00187 -0.00004

Ce8 moved by 0.00000 0.01500 -0.00007; energy -223980.455849
F1 -0.00344 -0.00011 0.00314
F2 -0.00076 -0.00020 0.00198
F3 0.00289 0.01307 0.00138
F4 -0.00119 -0.00113 0.00256
F5 0.00024 -0.00098 0.00147
F6 -0.00295 0.01751 -0.00638
F7 -0.00080 -0.00158 0.00192
F8 0.00435 0.01732 -0.00454
F9 -0.01095 0.01757 -0.00117
F10 -0.00031 0.01601 0.00689
F11 -0.00086 0.00005 0.00233
F12 0.01313 0.01926 -0.00127
F13 -0.00178 0.00167 0.00279
F14 -0.00150 0.01352 0.00037
F15 0.00014 0.00005 0.00267
F16 -0.00060 0.00693 -0.00333
F17 0.00065 0.00203 0.00118
F18 0.00099 -0.00016 0.00299
F19 -0.00019 0.05664 -0.01365
F20 0.00400 0.00043 0.00273
F21 0.00036 -0.00069 0.00217
F22 0.00022 -0.00235 0.00406
F23 0.00166 0.00166 0.00216
F24 0.00004 -0.00008 0.00174
Zn1 -0.00277 0.00534 0.00584
Zn2 0.00019 -0.00180 0.00002
Zn3 0.00170 0.00213 0.00155
Zn4 -0.00002 0.00003 0.00093
Zn5 -0.00038 0.00494 -0.00038
Zn6 -0.00037 -0.00043 -0.00134
Zn7 0.00109 -0.00048 0.00465
Zn8 -0.00070 0.00444 0.00067
Zn9 -0.00052 0.00154 -0.00013
Zn10 -0.00445 0.00301 0.00041
Zn11 0.00014 0.00121 -0.00007
Zn12 -0.00004 -0.00158 0.00019
Te1 -0.00014 0.00042 -0.00047
Te2 0.00005 -0.00021 0.00035
Te3 0.00328 -0.00094 -0.00285
Te4 0.00016 -0.00057 -0.00031
Te5 0.00048 -0.00121 -0.00032
Te6 -0.00096 -0.00128 0.00025
Te7 0.00061 -0.00001 -0.00016
Te8 0.00003 0.00001 -0.00069
Te9 -0.00064 0.00046 -0.00044
Te10 0.00115 0.00335 0.00224
Te11 -0.00075 -0.00177 -0.00041
Te12 -0.00083 -0.00148 0.00065
Te13 0.00030 -0.00334 -0.00031
Te14 -0.00038 0.00025 0.00018
Te15 0.00071 0.00004 -0.00166
Te16 0.00005 0.00044 -0.00044
Ce1 0.00088 -0.01017 -0.02284
Ce2 -0.00030 -0.02286 0.00445
Ce3 -0.00053 -0.01573 -0.00752
Ce4 -0.00041 0.00281 -0.00614
Ce5 0.00056 -0.01293 -0.03598
Ce6 -0.00010 0.00053 -0.00578
Ce7 0.00053 0.00080 -0.00665
Ce8 -0.00096 -0.13138 0.05836

Ce8 moved by 0.00000 -0.01500 0.00007; energy -223980.455825
F1 0.00290 -0.00095 -0.00245
F2 0.00044 0.00035 -0.00212
F3 -0.00314 -0.01425 -0.00237
F4 -0.00079 0.00131 -0.00209
F5 -0.00021 0.00153 -0.00296
F6 0.00465 -0.01630 0.00391
F7 -0.00061 -0.00003 -0.00112
F8 -0.00187 -0.01721 0.00348
F9 0.01253 -0.01857 0.00015
F10 -0.00019 -0.01747 -0.00816
F11 0.00103 -0.00018 -0.00263
F12 -0.01332 -0.01824 0.00065
F13 0.00184 -0.00220 -0.00210
F14 0.00231 -0.01247 -0.00069
F15 0.00085 -0.00037 -0.00242
F16 0.00023 -0.00675 0.00318
F17 -0.00009 -0.00195 -0.00079
F18 -0.00096 -0.00011 -0.00227
F19 0.00031 -0.06004 0.01559
F20 -0.00222 -0.00068 -0.00250
F21 0.00021 0.00092 -0.00083
F22 -0.00005 0.00276 -0.00331
F23 -0.00212 -0.00172 -0.00286
F24 -0.00003 0.00069 -0.00112
Zn1 0.00182 -0.00514 -0.00581
Zn2 -0.00040 0.00117 -0.00027
Zn3 -0.00204 -0.00155 -0.00162
Zn4 -0.00028 -0.00008 -0.00126
Zn5 0.00023 -0.00543 -0.00023
Zn6 -0.00093 0.00016 0.00095
Zn7 -0.00094 0.00026 -0.00444
Zn8 0.00079 -0.00463 0.00029
Zn9 0.00006 -0.00141 0.00041
Zn10 0.00465 -0.00358 0.00027
Zn11 0.00010 -0.00057 -0.00033
Zn12 -0.00007 0.00131 -0.00050
Te1 0.00045 0.00073 0.00014
Te2 0.00015 0.00011 0.00015
Te3 -0.00277 0.00098 0.00382
Te4 0.00014 0.00018 0.00076
Te5 -0.00039 0.00133 0.00159
Te6 0.00062 0.00187 -0.00022
Te7 -0.00028 0.00055 0.00080
Te8 0.00013 0.00001 0.00075
Te9 -0.00018 -0.00177 -0.00020
Te10 -0.00056 -0.00388 -0.00279
Te11 0.00000 0.00017 0.00047
Te12 0.00175 0.00191 -0.00212
Te13 -0.00026 0.00456 -0.00031
Te14 -0.00038 0.00001 0.00036
Te15 0.00048 0.00111 0.00141
Te16 -0.00010 -0.00016 0.00089
Ce1 -0.00006 0.01040 0.02274
Ce2 -0.00200 0.02167 -0.00433
Ce3 -0.00108 0.01583 0.00736
Ce4 -0.00015 -0.00162 0.00623
Ce5 -0.00053 0.01516 0.03707
Ce6 -0.00006 -0.00029 0.00457
Ce7 0.00036 -0.00129 0.00491
Ce8 0.00002 0.13387 -0.05572

Ce8 moved by 0.00000 -0.00591 0.01379; energy -223980.454889
F1 0.00600 0.00281 -0.00553
F2 0.00073 0.00347 -0.00428
F3 0.00423 -0.00153 0.02426
F4 0.00078 0.00513 -0.00625
F5 -0.00187 0.00540 -0.00694
F6 0.00438 -0.01408 0.01512
F7 -0.00060 0.00162 -0.00396
F8 -0.00257 -0.01459 0.01473
F9 0.00281 -0.00885 0.01943
F10 0.00417 -0.00903 0.01117
F11 0.00155 0.00055 -0.00656
F12 -0.00374 -0.00791 0.01993
F13 0.00630 -0.00095 -0.00642
F14 -0.00400 -0.00124 0.02302
F15 0.00137 -0.00049 -0.00772
F16 -0.00002 -0.00553 0.01598
F17 -0.00022 -0.00313 -0.00522
F18 -0.00143 0.00076 -0.00640
F19 -0.00007 -0.04986 0.02570
F20 -0.00569 0.00362 -0.00606
F21 0.00022 0.00265 -0.00361
F22 -0.00015 0.00735 -0.00878
F23 -0.00613 -0.00028 -0.00697
F24 0.00000 0.00194 -0.00333
Zn1 -0.00507 0.01674 0.00524
Zn2 -0.00071 0.00128 0.00251
Zn3 -0.00036 0.00148 -0.00312
Zn4 0.00079 0.00101 0.00178
Zn5 -0.00062 -0.00125 0.00083
Zn6 -0.00055 -0.00039 0.00064
Zn7 -0.00079 0.00228 -0.00258
Zn8 -0.00130 -0.00227 -0.00099
Zn9 0.00031 0.00039 0.00243
Zn10 0.00107 -0.00115 -0.00150
Zn11 -0.00012 0.00189 0.00328
Zn12 -0.00106 0.00381 0.00247
Te1 -0.00033 -0.00112 -0.00094
Te2 0.00023 -0.00122 -0.00151
Te3 0.00084 -0.00099 0.00056
Te4 0.00057 -0.00131 0.00011
Te5 -0.00045 0.00044 0.00088
Te6 0.00026 0.00202 0.00024
Te7 0.00074 -0.00226 -0.00053
Te8 0.00015 -0.00296 -0.00312
Te9 -0.00039 -0.00435 -0.00309
Te10 0.00055 0.00172 0.00096
Te11 -0.00032 -0.00084 -0.00071
Te12 0.00069 0.00060 0.00069
Te13 0.00000 -0.00060 -0.00024
Te14 -0.00051 -0.00062 -0.00157
Te15 0.00041 0.00025 0.00176
Te16 0.00034 -0.00100 -0.00017
Ce1 -0.00032 -0.01639 0.06055
Ce2 -0.00137 0.01185 -0.00993
Ce3 0.00013 -0.00084 -0.01681
Ce4 0.00008 -0.00623 0.01670
Ce5 -0.00098 -0.01227 0.07497
Ce6 0.00000 -0.00378 0.01458
Ce7 0.00024 -0.00628 0.01412
Ce8 0.00178 0.10456 -0.23979

Ce8 moved by 0.00000 0.00591 -0.01379; energy -223980.454859
F1 -0.00648 -0.00377 0.00612
F2 -0.00110 -0.00350 0.00413
F3 -0.00318 0.00071 -0.02348
F4 -0.00280 -0.00491 0.00667
F5 0.00196 -0.00485 0.00546
F6 -0.00344 0.01603 -0.01833
F7 -0.00081 -0.00323 0.00474
F8 0.00576 0.01556 -0.01656
F9 -0.00144 0.00782 -0.02035
F10 -0.00457 0.00710 -0.01336
F11 -0.00144 -0.00068 0.00618
F12 0.00393 0.00890 -0.02047
F13 -0.00633 0.00048 0.00716
F14 0.00363 0.00261 -0.02173
F15 -0.00039 0.00022 0.00805
F16 -0.00044 0.00578 -0.01606
F17 0.00074 0.00309 0.00558
F18 0.00149 -0.00107 0.00707
F19 0.00019 0.04555 -0.02385
F20 0.00737 -0.00385 0.00620
F21 0.00030 -0.00249 0.00496
F22 0.00030 -0.00681 0.00943
F23 0.00580 0.00029 0.00637
F24 0.00000 -0.00135 0.00387
Zn1 0.00416 -0.01674 -0.00520
Zn2 0.00050 -0.00195 -0.00282
Zn3 0.00006 -0.00092 0.00306
Zn4 -0.00109 -0.00106 -0.00211
Zn5 0.00047 0.00082 -0.00140
Zn6 -0.00075 0.00014 -0.00098
Zn7 0.00093 -0.00249 0.00271
Zn8 0.00139 0.00208 0.00193
Zn9 -0.00077 -0.00026 -0.00218
Zn10 -0.00080 0.00055 0.00218
Zn11 0.00036 -0.00128 -0.00366
Zn12 0.00094 -0.00402 -0.00277
Te1 0.00065 0.00228 0.00062
Te2 -0.00004 0.00111 0.00200
Te3 -0.00038 0.00098 0.00048
Te4 -0.00028 0.00089 0.00036
Te5 0.00054 -0.00031 0.00044
Te6 -0.00059 -0.00140 -0.00020
Te7 -0.00037 0.00282 0.00118
Te8 0.00000 0.00301 0.00319
Te9 -0.00042 0.00300 0.00242
Te10 0.00002 -0.00272 -0.00167
Te11 -0.00042 -0.00077 0.00072
Te12 0.00025 -0.00017 -0.00220
Te13 0.00005 0.00176 -0.00043
Te14 -0.00023 0.00089 0.00212
Te15 0.00076 0.00091 -0.00204
Te16 -0.00038 0.00128 0.00062
Ce1 0.00095 0.01667 -0.06151
Ce2 -0.00070 -0.01306 0.00985
Ce3 -0.00165 0.00074 0.01654
Ce4 -0.00062 0.00733 -0.01650
Ce5 0.00103 0.01382 -0.07291
Ce6 -0.00004 0.00438 -0.01565
Ce7 0.00066 0.00570 -0.01576
Ce8 -0.00327 -0.10164 0.24177
```

Within one electronic state a cell's energy rises by minus its shift times the mean of the moved atom's forces at rest and after the move. The worst misfit is in the cell with Ce4 moved by 0.00000 0.00591 -0.01379, whose energy changes by 0.19 meV where its forces imply 2.02. A misfit of over 1 meV is counted as another state.

The force constants are Φ(iα, jβ) = −ΔF(jβ)/Δu(iα), with the forces at rest taken off. In the first cell the force on F1 changes by -0.09694 eV/Å along its shift, so its spring that way is 0.09694/0.015 = 6.463 eV/Å² from this one sense. The two senses are averaged, and symmetry supplies the other atoms.

An exact Φ is symmetric, and each row sums to zero over the atoms, since moving the whole crystal costs nothing. The raw one is asymmetric by 0.023 eV/Å² in root mean square and 1.1 at most, and its sums miss zero by up to 0.0048. Both faults were taken out. That repair, weighted by the masses and applied to a mode's eigenvector, measures the mode's noise, which is taken as no less than the root-mean-square asymmetry divided by the mode's mean mass, weighted by the squared displacements. For the lowest mode its size is 0.00244 eV/Å²/amu, which is worth 521.47 × √0.00244 = 25.7 cm⁻¹. A mode whose frequency is under its own noise can't be told from zero.

Each site's own block of Φ gives the springs that hold it when all other atoms stand still, and the frequencies at which it would rattle alone:

| Site | Atoms | Principal springs (eV/Å²) | Lone frequencies (cm⁻¹) |
| --- | --- | --- | --- |
| F1 | 1 | 4.16 5.09 6.49 | 244 270 305 |
| F2 | 1 | 2.20 6.97 8.36 | 177 316 346 |
| F3 | 1 | 4.30 4.94 6.11 | 248 266 296 |
| F4 | 1 | 4.23 5.30 6.52 | 246 275 306 |
| F5 | 1 | 3.70 6.02 6.95 | 230 294 315 |
| F6 | 1 | 3.78 5.75 6.80 | 233 287 312 |
| F7 | 1 | 4.20 5.34 6.70 | 245 276 310 |
| F8 | 1 | 4.09 5.14 6.67 | 242 271 309 |
| F9 | 1 | 4.31 5.09 6.26 | 248 270 299 |
| F10 | 1 | 2.22 4.10 6.95 | 178 242 315 |
| F11 | 1 | 3.73 4.84 7.06 | 231 263 318 |
| F12 | 1 | 4.30 4.86 6.25 | 248 264 299 |
| F13 | 1 | 3.76 4.80 7.15 | 232 262 320 |
| F14 | 1 | 4.29 5.06 6.41 | 248 269 303 |
| F15 | 1 | 2.23 3.90 6.80 | 179 236 312 |
| F16 | 1 | 1.90 6.08 7.39 | 165 295 325 |
| F17 | 1 | 2.22 4.10 7.00 | 178 242 317 |
| F18 | 1 | 3.79 4.70 6.58 | 233 259 307 |
| F19 | 1 | 1.90 6.06 7.38 | 165 295 325 |
| F20 | 1 | 3.70 5.81 7.02 | 230 288 317 |
| F21 | 1 | 3.74 6.02 6.80 | 231 294 312 |
| F22 | 1 | 2.24 6.96 8.30 | 179 316 345 |
| F23 | 1 | 3.77 4.72 6.52 | 232 260 306 |
| F24 | 1 | 2.23 3.89 6.75 | 179 236 311 |
| Zn1 | 1 | 3.74 5.92 7.39 | 125 157 175 |
| Zn2 | 1 | 4.12 5.62 7.81 | 131 153 180 |
| Zn3 | 1 | 4.94 4.99 6.90 | 143 144 169 |
| Zn4 | 1 | 3.66 5.25 5.94 | 123 148 157 |
| Zn5 | 1 | 3.82 5.43 5.85 | 126 150 156 |
| Zn6 | 1 | 4.10 5.62 7.78 | 131 153 180 |
| Zn7 | 1 | 4.94 5.00 6.90 | 143 144 169 |
| Zn8 | 1 | 2.24 3.69 7.83 | 96 124 180 |
| Zn9 | 1 | 3.83 5.44 5.84 | 126 150 156 |
| Zn10 | 1 | 2.23 3.69 7.86 | 96 124 181 |
| Zn11 | 1 | 3.66 5.24 5.95 | 123 148 157 |
| Zn12 | 1 | 3.75 5.92 7.40 | 125 157 175 |
| Te1 | 1 | 5.76 6.47 9.99 | 111 117 146 |
| Te2 | 1 | 6.13 7.30 8.10 | 114 125 131 |
| Te3 | 1 | 4.50 6.36 7.94 | 98 116 130 |
| Te4 | 1 | 4.41 7.11 8.59 | 97 123 135 |
| Te5 | 1 | 5.25 6.93 8.90 | 106 122 138 |
| Te6 | 1 | 4.69 6.82 8.10 | 100 121 131 |
| Te7 | 1 | 5.88 8.48 9.11 | 112 134 139 |
| Te8 | 1 | 6.12 7.31 8.10 | 114 125 131 |
| Te9 | 1 | 5.88 8.50 9.12 | 112 135 139 |
| Te10 | 1 | 4.67 6.82 8.09 | 100 121 131 |
| Te11 | 1 | 5.92 6.89 8.49 | 112 121 135 |
| Te12 | 1 | 5.25 6.93 8.90 | 106 122 138 |
| Te13 | 1 | 4.41 7.12 8.60 | 97 123 135 |
| Te14 | 1 | 5.92 6.91 8.50 | 112 121 135 |
| Te15 | 1 | 4.51 6.38 7.94 | 98 117 130 |
| Te16 | 1 | 5.73 6.46 9.98 | 110 117 146 |
| Ce1 | 1 | 6.03 14.85 16.70 | 108 170 180 |
| Ce2 | 1 | 9.40 11.72 17.53 | 135 151 184 |
| Ce3 | 1 | 7.18 13.27 17.56 | 118 160 185 |
| Ce4 | 1 | 8.72 12.33 18.16 | 130 155 188 |
| Ce5 | 1 | 9.33 11.71 17.51 | 135 151 184 |
| Ce6 | 1 | 6.05 14.80 16.73 | 108 169 180 |
| Ce7 | 1 | 8.75 12.26 18.08 | 130 154 187 |
| Ce8 | 1 | 7.23 13.25 17.47 | 118 160 184 |

### The modes

Dividing Φ by the square roots of the two masses gives the dynamical matrix, whose eigenvalues are the squared frequencies. Three are the crystal's rigid translations, which leaves 177 optical modes. The matrix was first split by the point group's representations, so that each mode has a label however close two frequencies lie. By symmetry the optical modes are 177A, allowed in both Raman and infrared spectra.

For the highest mode the eigenvalue is 0.6655 eV/Å²/amu, and 521.47 × √0.6655 = 425.4 cm⁻¹. These are transverse frequencies, without the field of a long polar wave. The number of atoms that take part is the inverse of the sum of the squares of their shares of the kinetic energy.

| Mode | cm⁻¹ | THz | Symmetry | Allowed in | Atoms taking part | Kinetic energy and motion |
| --- | --- | --- | --- | --- | --- | --- |
| 1 | 25.4 | 0.76 | A | Raman and infrared | 29.7 | Ce 44%, Te 29%, F 15% |
| 2 | 25.8 | 0.77 | A | Raman and infrared | 26.3 | Ce 46%, Te 26%, F 16% |
| 3 | 34.8 | 1.04 | A | Raman and infrared | 17.6 | Te 70%, Zn 21% |
| 4 | 35.9 | 1.08 | A | Raman and infrared | 20.4 | Te 72%, Zn 20% |
| 5 | 36.7 | 1.10 | A | Raman and infrared | 16.1 | Ce 36%, Te 33%, Zn 21% |
| 6 | 38.0 | 1.14 | A | Raman and infrared | 20.3 | Te 62%, Zn 24% |
| 7 | 38.4 | 1.15 | A | Raman and infrared | 19.9 | Te 68%, Zn 25% |
| 8 | 41.8 | 1.25 | A | Raman and infrared | 29.1 | Ce 41%, Te 35% |
| 9 | 42.6 | 1.28 | A | Raman and infrared | 21.6 | Te 63%, Zn 31% |
| 10 | 45.4 | 1.36 | A | Raman and infrared | 24.8 | Te 62%, Zn 30% |
| 11 | 45.7 | 1.37 | A | Raman and infrared | 23.1 | Te 61%, Zn 32% |
| 12 | 47.8 | 1.43 | A | Raman and infrared | 15.0 | Te 61%, Zn 29% |
| 13 | 48.0 | 1.44 | A | Raman and infrared | 12.9 | Te 59%, Zn 35% |
| 14 | 50.9 | 1.52 | A | Raman and infrared | 13.8 | Te 39%, Ce 37%, Zn 19% |
| 15 | 51.8 | 1.55 | A | Raman and infrared | 18.8 | Te 67%, Zn 28% |
| 16 | 53.4 | 1.60 | A | Raman and infrared | 22.2 | Te 61%, Zn 32% |
| 17 | 55.5 | 1.66 | A | Raman and infrared | 25.4 | Te 50%, Zn 27%, Ce 20% |
| 18 | 55.9 | 1.68 | A | Raman and infrared | 27.3 | Te 50%, Zn 28%, Ce 19% |
| 19 | 57.1 | 1.71 | A | Raman and infrared | 17.9 | Ce 46%, Te 33%, Zn 15% |
| 20 | 59.4 | 1.78 | A | Raman and infrared | 23.1 | Te 39%, Ce 36%, Zn 21% |
| 21 | 60.0 | 1.80 | A | Raman and infrared | 22.9 | Te 49%, Zn 32%, Ce 17% |
| 22 | 61.9 | 1.86 | A | Raman and infrared | 20.9 | Ce 41%, Te 36%, Zn 18% |
| 23 | 65.1 | 1.95 | A | Raman and infrared | 27.2 | Te 47%, Zn 25%, Ce 23% |
| 24 | 65.4 | 1.96 | A | Raman and infrared | 26.9 | Te 38%, Ce 31%, Zn 24% |
| 25 | 65.8 | 1.97 | A | Raman and infrared | 15.8 | Ce 34%, Te 32%, Zn 28% |
| 26 | 66.7 | 2.00 | A | Raman and infrared | 22.7 | Ce 37%, Te 36%, Zn 18% |
| 27 | 66.9 | 2.01 | A | Raman and infrared | 24.5 | Te 37%, Ce 34%, Zn 20% |
| 28 | 67.6 | 2.03 | A | Raman and infrared | 27.2 | Te 49%, Zn 28%, Ce 17% |
| 29 | 68.0 | 2.04 | A | Raman and infrared | 24.5 | Te 55%, Zn 34% |
| 30 | 70.6 | 2.12 | A | Raman and infrared | 30.1 | Te 38%, Ce 30%, Zn 26% |
| 31 | 71.6 | 2.15 | A | Raman and infrared | 31.2 | Te 48%, Zn 29%, Ce 19% |
| 32 | 72.9 | 2.19 | A | Raman and infrared | 24.2 | Te 49%, Zn 38% |
| 33 | 73.1 | 2.19 | A | Raman and infrared | 21.6 | Te 53%, Zn 39% |
| 34 | 75.3 | 2.26 | A | Raman and infrared | 20.9 | Te 53%, Zn 22%, Ce 19% |
| 35 | 76.0 | 2.28 | A | Raman and infrared | 23.2 | Te 55%, Zn 27%, Ce 16% |
| 36 | 82.4 | 2.47 | A | Raman and infrared | 23.9 | Te 60%, Zn 26% |
| 37 | 85.9 | 2.57 | A | Raman and infrared | 19.0 | Te 62%, Zn 25% |
| 38 | 88.3 | 2.65 | A | Raman and infrared | 23.3 | Te 66%, Zn 27% |
| 39 | 88.6 | 2.66 | A | Raman and infrared | 25.0 | Te 58%, Zn 32% |
| 40 | 92.2 | 2.76 | A | Raman and infrared | 20.0 | Ce 43%, Te 38% |
| 41 | 93.6 | 2.81 | A | Raman and infrared | 25.4 | Te 41%, Ce 41% |
| 42 | 94.8 | 2.84 | A | Raman and infrared | 26.8 | Te 50%, Ce 25%, Zn 20% |
| 43 | 98.3 | 2.95 | A | Raman and infrared | 23.2 | Te 62%, Zn 26% |
| 44 | 99.4 | 2.98 | A | Raman and infrared | 13.6 | Te 44%, Zn 40% |
| 45 | 104.2 | 3.12 | A | Raman and infrared | 20.5 | Zn 46%, Te 40% |
| 46 | 104.9 | 3.14 | A | Raman and infrared | 18.2 | Te 40%, Zn 33%, Ce 21% |
| 47 | 107.4 | 3.22 | A | Raman and infrared | 16.3 | Te 42%, Ce 25%, Zn 21% |
| 48 | 108.2 | 3.25 | A | Raman and infrared | 22.7 | Te 31%, Ce 29%, Zn 22% |
| 49 | 110.0 | 3.30 | A | Raman and infrared | 16.3 | Zn 31%, Te 30%, Ce 24% |
| 50 | 112.4 | 3.37 | A | Raman and infrared | 16.0 | F 40%, Ce 35% |
| 51 | 113.6 | 3.40 | A | Raman and infrared | 18.5 | Ce 45%, F 32%, Te 16% |
| 52 | 114.8 | 3.44 | A | Raman and infrared | 16.2 | Te 50%, Ce 20%, Zn 18% |
| 53 | 118.7 | 3.56 | A | Raman and infrared | 11.1 | Te 76% |
| 54 | 119.4 | 3.58 | A | Raman and infrared | 18.5 | Te 45%, F 26%, Ce 18% |
| 55 | 120.9 | 3.63 | A | Raman and infrared | 31.5 | Te 34%, F 29%, Ce 24% |
| 56 | 121.5 | 3.64 | A | Raman and infrared | 25.2 | Te 51%, Ce 20%, F 19% |
| 57 | 124.3 | 3.73 | A | Raman and infrared | 27.5 | F 36%, Ce 34%, Te 24% |
| 58 | 126.2 | 3.78 | A | Raman and infrared | 17.5 | F 41%, Ce 38% |
| 59 | 126.3 | 3.79 | A | Raman and infrared | 12.2 | Te 75%, Zn 18% |
| 60 | 126.7 | 3.80 | A | Raman and infrared | 24.4 | Te 47%, Ce 29%, F 17% |
| 61 | 127.5 | 3.82 | A | Raman and infrared | 14.6 | Te 67%, Zn 19% |
| 62 | 127.9 | 3.83 | A | Raman and infrared | 16.0 | Te 61%, Zn 17% |
| 63 | 132.7 | 3.98 | A | Raman and infrared | 20.2 | F 44%, Te 38% |
| 64 | 135.3 | 4.06 | A | Raman and infrared | 17.8 | Te 54%, F 20%, Zn 17% |
| 65 | 136.2 | 4.08 | A | Raman and infrared | 22.7 | Te 51%, Zn 25% |
| 66 | 137.2 | 4.11 | A | Raman and infrared | 17.7 | Te 55%, F 27% |
| 67 | 138.7 | 4.16 | A | Raman and infrared | 28.0 | F 35%, Ce 26%, Te 25% |
| 68 | 139.9 | 4.19 | A | Raman and infrared | 12.1 | F 46%, Zn 21%, Te 17% |
| 69 | 145.1 | 4.35 | A | Raman and infrared | 13.5 | Zn 49%, Te 38% |
| 70 | 145.7 | 4.37 | A | Raman and infrared | 23.5 | Zn 47%, Te 24%, F 19% |
| 71 | 147.5 | 4.42 | A | Raman and infrared | 27.9 | Zn 35%, Te 31%, F 18% |
| 72 | 149.6 | 4.48 | A | Raman and infrared | 23.2 | Zn 39%, Te 28%, F 24% |
| 73 | 150.9 | 4.52 | A | Raman and infrared | 23.2 | Ce 34%, F 26%, Zn 24% |
| 74 | 151.6 | 4.54 | A | Raman and infrared | 16.0 | Zn 51%, Te 36% |
| 75 | 154.5 | 4.63 | A | Raman and infrared | 6.9 | Te 46%, Zn 46% |
| 76 | 156.0 | 4.68 | A | Raman and infrared | 12.8 | Zn 57%, Te 34% |
| 77 | 159.0 | 4.77 | A | Raman and infrared | 23.7 | F 31%, Zn 27%, Ce 22% |
| 78 | 160.0 | 4.80 | A | Raman and infrared | 13.7 | Ce 48%, F 38% |
| 79 | 160.7 | 4.82 | A | Raman and infrared | 11.8 | F 52%, Ce 32% |
| 80 | 162.8 | 4.88 | A | Raman and infrared | 23.5 | F 35%, Ce 32%, Te 19% |
| 81 | 163.8 | 4.91 | A | Raman and infrared | 8.9 | Te 77%, Zn 19% |
| 82 | 164.8 | 4.94 | A | Raman and infrared | 14.8 | Te 58%, Zn 27% |
| 83 | 166.9 | 5.00 | A | Raman and infrared | 10.9 | Zn 61%, Te 35% |
| 84 | 167.8 | 5.03 | A | Raman and infrared | 8.4 | Zn 59%, Te 37% |
| 85 | 170.5 | 5.11 | A | Raman and infrared | 10.4 | Zn 58%, Te 34% |
| 86 | 170.5 | 5.11 | A | Raman and infrared | 10.6 | Zn 60%, Te 35% |
| 87 | 171.1 | 5.13 | A | Raman and infrared | 11.1 | Zn 49%, Te 48% |
| 88 | 172.7 | 5.18 | A | Raman and infrared | 29.3 | Zn 36%, F 25%, Te 20% |
| 89 | 174.6 | 5.23 | A | Raman and infrared | 12.8 | Zn 62%, Te 32% |
| 90 | 175.1 | 5.25 | A | Raman and infrared | 16.2 | Zn 47%, Te 47% |
| 91 | 177.2 | 5.31 | A | Raman and infrared | 34.3 | F 38%, Ce 28%, Zn 25% |
| 92 | 178.5 | 5.35 | A | Raman and infrared | 25.3 | Zn 50%, Te 29% |
| 93 | 178.7 | 5.36 | A | Raman and infrared | 11.9 | Zn 61%, Te 35% |
| 94 | 179.6 | 5.38 | A | Raman and infrared | 28.5 | Te 38%, Zn 36% |
| 95 | 181.9 | 5.45 | A | Raman and infrared | 25.8 | Zn 45%, F 27%, Te 23% |
| 96 | 182.3 | 5.47 | A | Raman and infrared | 9.7 | Zn 64%, Te 31% |
| 97 | 183.4 | 5.50 | A | Raman and infrared | 15.6 | Zn 38%, F 30%, Te 29% |
| 98 | 184.4 | 5.53 | A | Raman and infrared | 15.2 | Zn 45%, Te 35%, F 17% |
| 99 | 184.9 | 5.54 | A | Raman and infrared | 25.1 | Zn 34%, F 30%, Te 21% |
| 100 | 185.6 | 5.56 | A | Raman and infrared | 10.4 | Zn 55%, Te 40% |
| 101 | 187.3 | 5.62 | A | Raman and infrared | 29.3 | F 62%, Zn 18% |
| 102 | 187.6 | 5.63 | A | Raman and infrared | 17.8 | Zn 43%, Te 30%, F 22% |
| 103 | 189.7 | 5.69 | A | Raman and infrared | 11.8 | Te 67%, Zn 24% |
| 104 | 190.6 | 5.71 | A | Raman and infrared | 24.0 | Te 46%, F 29%, Zn 20% |
| 105 | 192.5 | 5.77 | A | Raman and infrared | 22.0 | F 61%, Te 18% |
| 106 | 193.1 | 5.79 | A | Raman and infrared | 24.4 | F 73% |
| 107 | 195.3 | 5.86 | A | Raman and infrared | 17.5 | F 93% |
| 108 | 200.6 | 6.01 | A | Raman and infrared | 6.0 | Zn 58%, Te 38% |
| 109 | 201.1 | 6.03 | A | Raman and infrared | 6.9 | Zn 57%, Te 36% |
| 110 | 202.9 | 6.08 | A | Raman and infrared | 4.9 | Zn 65%, Te 26% |
| 111 | 204.2 | 6.12 | A | Raman and infrared | 9.6 | Zn 52%, Te 23%, F 17% |
| 112 | 206.2 | 6.18 | A | Raman and infrared | 14.0 | Zn 44%, F 27%, Te 21% |
| 113 | 206.4 | 6.19 | A | Raman and infrared | 10.9 | Zn 42%, F 25%, Te 20% |
| 114 | 207.6 | 6.22 | A | Raman and infrared | 11.9 | Zn 65%, Te 24% |
| 115 | 209.3 | 6.27 | A | Raman and infrared | 26.0 | F 44%, Zn 25%, Ce 23% |
| 116 | 209.6 | 6.28 | A | Raman and infrared | 28.6 | F 53%, Ce 22%, Zn 19% |
| 117 | 210.3 | 6.31 | A | Raman and infrared | 28.2 | F 47%, Zn 30% |
| 118 | 211.0 | 6.33 | A | Raman and infrared | 28.9 | F 44%, Zn 24%, Ce 20% |
| 119 | 211.9 | 6.35 | A | Raman and infrared | 18.0 | F 34%, Zn 31%, Ce 21% |
| 120 | 212.4 | 6.37 | A | Raman and infrared | 26.4 | F 51%, Ce 21%, Zn 19% |
| 121 | 215.7 | 6.47 | A | Raman and infrared | 11.6 | F 72%, Ce 24% |
| 122 | 220.1 | 6.60 | A | Raman and infrared | 13.9 | F 90% |
| 123 | 222.3 | 6.66 | A | Raman and infrared | 11.5 | F 91% |
| 124 | 222.7 | 6.68 | A | Raman and infrared | 15.6 | F 91% |
| 125 | 229.9 | 6.89 | A | Raman and infrared | 17.9 | F 78%, Ce 19% |
| 126 | 230.6 | 6.91 | A | Raman and infrared | 20.9 | F 77%, Ce 21% |
| 127 | 231.3 | 6.94 | A | Raman and infrared | 20.3 | F 74%, Ce 21% |
| 128 | 233.6 | 7.00 | A | Raman and infrared | 19.2 | F 89% |
| 129 | 239.3 | 7.17 | A | Raman and infrared | 19.0 | F 87% |
| 130 | 241.9 | 7.25 | A | Raman and infrared | 15.5 | F 89% |
| 131 | 242.7 | 7.28 | A | Raman and infrared | 14.9 | F 89% |
| 132 | 245.8 | 7.37 | A | Raman and infrared | 12.7 | F 84%, Ce 15% |
| 133 | 247.1 | 7.41 | A | Raman and infrared | 11.0 | F 90% |
| 134 | 248.5 | 7.45 | A | Raman and infrared | 16.5 | F 91% |
| 135 | 252.0 | 7.56 | A | Raman and infrared | 19.4 | F 87% |
| 136 | 255.1 | 7.65 | A | Raman and infrared | 9.5 | F 88% |
| 137 | 261.9 | 7.85 | A | Raman and infrared | 18.3 | F 94% |
| 138 | 262.4 | 7.87 | A | Raman and infrared | 15.6 | F 91% |
| 139 | 265.5 | 7.96 | A | Raman and infrared | 16.1 | F 91% |
| 140 | 265.9 | 7.97 | A | Raman and infrared | 16.8 | F 92% |
| 141 | 270.0 | 8.09 | A | Raman and infrared | 13.6 | F 89% |
| 142 | 270.4 | 8.11 | A | Raman and infrared | 16.5 | F 91% |
| 143 | 272.1 | 8.16 | A | Raman and infrared | 18.5 | F 89% |
| 144 | 274.3 | 8.22 | A | Raman and infrared | 14.4 | F 97% |
| 145 | 277.2 | 8.31 | A | Raman and infrared | 14.2 | F 97% |
| 146 | 278.3 | 8.34 | A | Raman and infrared | 15.5 | F 94% |
| 147 | 279.3 | 8.37 | A | Raman and infrared | 13.5 | F 94% |
| 148 | 281.2 | 8.43 | A | Raman and infrared | 14.1 | F 96% |
| 149 | 283.1 | 8.49 | A | Raman and infrared | 15.6 | F 89% |
| 150 | 285.3 | 8.55 | A | Raman and infrared | 22.0 | F 87% |
| 151 | 286.9 | 8.60 | A | Raman and infrared | 10.6 | F 93% |
| 152 | 290.3 | 8.70 | A | Raman and infrared | 11.9 | F 93% |
| 153 | 290.9 | 8.72 | A | Raman and infrared | 10.6 | F 94% |
| 154 | 296.5 | 8.89 | A | Raman and infrared | 12.1 | F 95% |
| 155 | 299.2 | 8.97 | A | Raman and infrared | 11.8 | F 96% |
| 156 | 301.1 | 9.03 | A | Raman and infrared | 10.1 | F 97% |
| 157 | 305.1 | 9.15 | A | Raman and infrared | 10.7 | F 98% |
| 158 | 306.2 | 9.18 | A | Raman and infrared | 14.3 | F 96% |
| 159 | 316.0 | 9.47 | A | Raman and infrared | 15.9 | F 95% |
| 160 | 316.7 | 9.50 | A | Raman and infrared | 9.8 | F 96% |
| 161 | 317.4 | 9.51 | A | Raman and infrared | 12.5 | F 96% |
| 162 | 323.4 | 9.70 | A | Raman and infrared | 20.5 | F 93% |
| 163 | 325.6 | 9.76 | A | Raman and infrared | 11.8 | F 98% |
| 164 | 326.7 | 9.79 | A | Raman and infrared | 13.0 | F 96% |
| 165 | 333.3 | 9.99 | A | Raman and infrared | 9.1 | F 96% |
| 166 | 340.6 | 10.21 | A | Raman and infrared | 7.8 | F 91% |
| 167 | 347.3 | 10.41 | A | Raman and infrared | 17.1 | F 98% |
| 168 | 349.4 | 10.47 | A | Raman and infrared | 9.7 | F 92% |
| 169 | 357.4 | 10.71 | A | Raman and infrared | 5.7 | F 91% |
| 170 | 370.8 | 11.12 | A | Raman and infrared | 11.4 | F 96% |
| 171 | 388.9 | 11.66 | A | Raman and infrared | 22.3 | F 92% |
| 172 | 389.1 | 11.67 | A | Raman and infrared | 20.5 | F 92% |
| 173 | 405.1 | 12.15 | A | Raman and infrared | 19.4 | F 97% |
| 174 | 405.4 | 12.15 | A | Raman and infrared | 15.4 | F 96% |
| 175 | 415.4 | 12.45 | A | Raman and infrared | 19.7 | F 99% |
| 176 | 417.3 | 12.51 | A | Raman and infrared | 17.5 | F 99% |
| 177 | 425.4 | 12.75 | A | Raman and infrared | 17.4 | F 98% |

In 1 of the 360 displaced cells the energy misses what the forces imply, by 1.8 meV, so the electrons probably settled in another state there. The force constants include those forces, so the modes and all that rests on them are unreliable, and a soft or imaginary one here doesn't show that the structure is unstable.

The modes at 25 cm⁻¹ (A) and 26 cm⁻¹ (A) can't be told from zero, as the noise in the force constants is worth up to 45 cm⁻¹ there.

The eigenvectors of the lowest and highest modes follow, weighted by mass and of unit length, with one partner of any degenerate set:

| Atom | 25 cm⁻¹ (A) | 26 cm⁻¹ (A) | 35 cm⁻¹ (A) | 417 cm⁻¹ (A) | 425 cm⁻¹ (A) |
| --- | --- | --- | --- | --- | --- |
| F1 | 0.078 0.020 -0.036 | -0.040 0.053 -0.060 | -0.001 -0.028 -0.012 | -0.264 0.027 0.083 | 0.124 -0.028 -0.071 |
| F2 | 0.075 -0.002 -0.053 | -0.049 0.041 -0.080 | 0.014 0.046 0.005 | 0.001 0.117 -0.045 | 0.009 0.100 0.220 |
| F3 | 0.077 0.048 -0.001 | -0.041 0.082 -0.018 | -0.001 -0.017 0.006 | 0.078 0.027 -0.092 | -0.095 -0.008 -0.030 |
| F4 | 0.081 -0.003 -0.042 | -0.031 -0.036 -0.084 | 0.003 0.015 -0.006 | -0.089 -0.095 0.088 | -0.277 -0.040 -0.024 |
| F5 | 0.070 -0.008 -0.029 | -0.027 -0.030 -0.084 | 0.006 0.018 0.000 | 0.096 -0.102 0.106 | 0.288 -0.026 -0.006 |
| F6 | 0.075 0.039 -0.026 | -0.027 0.051 -0.063 | 0.004 0.033 0.007 | 0.263 -0.004 -0.099 | 0.133 -0.022 -0.080 |
| F7 | 0.079 -0.026 -0.033 | -0.036 -0.030 -0.082 | 0.003 -0.013 0.005 | -0.080 0.098 -0.098 | 0.284 -0.033 -0.027 |
| F8 | 0.080 0.027 -0.017 | -0.038 0.052 -0.053 | -0.001 0.030 0.013 | -0.258 -0.017 -0.084 | -0.127 -0.025 -0.072 |
| F9 | 0.068 0.045 -0.006 | -0.040 0.090 -0.009 | 0.000 0.025 -0.004 | -0.063 -0.021 0.094 | -0.094 -0.005 -0.031 |
| F10 | 0.047 0.026 0.008 | -0.017 0.018 0.004 | -0.004 0.025 0.001 | -0.027 0.186 0.002 | -0.021 0.156 0.005 |
| F11 | 0.062 -0.008 -0.011 | -0.037 -0.010 -0.033 | 0.006 -0.034 -0.021 | -0.274 -0.062 0.020 | 0.255 -0.027 0.056 |
| F12 | 0.077 0.025 -0.015 | -0.045 0.081 -0.015 | -0.002 0.018 -0.006 | 0.064 -0.025 0.096 | 0.100 -0.007 -0.029 |
| F13 | 0.071 0.000 -0.016 | -0.014 -0.011 -0.027 | 0.007 0.035 0.020 | -0.275 0.059 -0.016 | -0.263 -0.024 0.057 |
| F14 | 0.068 0.030 -0.006 | -0.037 0.081 -0.013 | 0.000 -0.023 0.004 | -0.082 0.020 -0.091 | 0.099 -0.004 -0.031 |
| F15 | 0.046 0.000 -0.014 | -0.016 -0.042 -0.051 | -0.009 -0.009 0.010 | -0.019 0.048 0.137 | -0.032 0.162 0.114 |
| F16 | 0.097 0.029 -0.024 | -0.008 0.091 -0.041 | 0.004 0.012 0.028 | -0.001 -0.034 0.162 | -0.002 0.084 -0.013 |
| F17 | 0.043 -0.005 -0.002 | -0.026 0.026 0.012 | -0.005 -0.023 0.000 | -0.030 -0.196 -0.009 | 0.022 0.157 0.006 |
| F18 | 0.078 0.008 -0.014 | -0.035 -0.021 -0.038 | 0.002 -0.026 -0.014 | 0.251 -0.061 0.025 | -0.235 -0.030 0.062 |
| F19 | 0.087 0.048 -0.018 | -0.042 0.079 -0.049 | 0.001 -0.010 -0.029 | -0.001 0.022 -0.160 | 0.000 0.083 -0.013 |
| F20 | 0.068 0.010 -0.028 | -0.043 0.057 -0.060 | 0.004 -0.032 -0.009 | 0.286 0.002 0.094 | -0.135 -0.020 -0.079 |
| F21 | 0.068 -0.022 -0.046 | -0.028 -0.033 -0.077 | 0.006 -0.015 0.001 | 0.087 0.112 -0.108 | -0.283 -0.032 -0.003 |
| F22 | 0.067 0.029 -0.032 | -0.051 0.020 -0.103 | 0.017 -0.044 -0.005 | -0.001 -0.120 0.060 | -0.004 0.096 0.219 |
| F23 | 0.081 -0.016 -0.017 | -0.028 0.007 -0.028 | 0.003 0.029 0.013 | 0.247 0.055 -0.021 | 0.231 -0.031 0.060 |
| F24 | 0.042 -0.032 -0.032 | -0.021 -0.026 -0.050 | -0.007 0.011 -0.011 | -0.017 -0.045 -0.139 | 0.030 0.160 0.113 |
| Zn1 | -0.030 0.005 0.040 | 0.034 0.023 0.086 | 0.022 0.031 0.056 | 0.016 -0.024 -0.007 | 0.011 -0.024 -0.008 |
| Zn2 | -0.031 -0.048 -0.002 | 0.027 -0.112 0.021 | -0.054 -0.044 0.022 | 0.008 -0.016 -0.010 | 0.022 -0.027 -0.017 |
| Zn3 | -0.109 -0.041 0.008 | 0.035 -0.017 0.054 | 0.052 0.143 0.116 | -0.002 0.004 -0.007 | -0.002 0.004 0.003 |
| Zn4 | -0.040 -0.055 0.028 | 0.026 -0.052 0.115 | -0.012 0.003 0.067 | -0.001 0.001 0.006 | -0.005 0.005 -0.005 |
| Zn5 | -0.110 -0.006 0.035 | 0.036 -0.081 0.003 | -0.012 0.096 -0.076 | 0.000 0.002 -0.001 | 0.002 0.002 0.007 |
| Zn6 | -0.038 -0.053 0.015 | 0.013 -0.107 0.004 | -0.050 0.049 -0.022 | 0.008 0.016 0.010 | -0.022 -0.026 -0.017 |
| Zn7 | -0.099 0.017 0.040 | 0.056 -0.040 0.048 | 0.055 -0.148 -0.115 | -0.002 -0.004 0.007 | 0.002 0.004 0.003 |
| Zn8 | -0.122 0.014 -0.011 | 0.052 0.053 0.062 | 0.092 -0.172 -0.045 | -0.003 0.001 -0.001 | 0.002 0.004 0.005 |
| Zn9 | -0.097 -0.055 -0.015 | 0.062 -0.052 0.038 | -0.017 -0.096 0.076 | -0.001 -0.002 0.001 | -0.001 0.002 0.007 |
| Zn10 | -0.123 0.030 0.056 | 0.049 0.039 0.029 | 0.091 0.162 0.042 | -0.003 -0.001 0.001 | -0.002 0.004 0.006 |
| Zn11 | -0.046 -0.008 0.068 | 0.016 -0.079 0.095 | -0.010 0.005 -0.064 | -0.001 -0.001 -0.006 | 0.005 0.005 -0.005 |
| Zn12 | -0.045 0.010 0.038 | 0.000 0.012 0.088 | 0.025 -0.030 -0.052 | 0.016 0.026 0.008 | -0.011 -0.024 -0.008 |
| Te1 | -0.159 0.018 0.094 | 0.013 -0.061 0.062 | -0.061 0.275 0.044 | -0.001 -0.001 -0.002 | -0.004 -0.005 -0.004 |
| Te2 | -0.069 -0.060 0.045 | 0.020 -0.048 0.123 | -0.008 0.070 -0.070 | -0.001 -0.002 0.001 | 0.001 -0.003 0.001 |
| Te3 | -0.147 -0.004 0.036 | 0.062 0.054 0.098 | -0.002 -0.125 -0.275 | 0.002 0.000 -0.001 | 0.000 -0.002 -0.002 |
| Te4 | -0.139 -0.081 -0.002 | 0.062 -0.049 0.028 | 0.071 -0.051 -0.111 | 0.000 0.003 -0.002 | 0.000 -0.005 -0.002 |
| Te5 | -0.143 0.015 0.048 | 0.062 -0.052 0.021 | -0.015 -0.302 0.012 | 0.000 -0.001 -0.002 | -0.001 -0.003 -0.003 |
| Te6 | -0.137 0.010 0.010 | 0.077 0.054 0.070 | -0.038 -0.038 0.147 | 0.000 0.003 0.001 | 0.000 -0.004 -0.002 |
| Te7 | -0.045 0.007 0.031 | 0.049 0.040 0.143 | 0.023 0.128 0.095 | 0.001 -0.013 -0.002 | 0.001 -0.003 0.002 |
| Te8 | -0.058 -0.004 0.060 | 0.043 -0.084 0.113 | -0.010 -0.062 0.076 | -0.001 0.002 0.000 | -0.001 -0.003 0.001 |
| Te9 | -0.065 0.021 0.085 | 0.003 0.021 0.116 | 0.024 -0.131 -0.089 | 0.001 0.013 0.002 | -0.001 -0.003 0.002 |
| Te10 | -0.152 0.037 0.053 | 0.048 0.047 0.061 | -0.031 0.031 -0.147 | 0.000 -0.003 -0.001 | 0.000 -0.004 -0.002 |
| Te11 | -0.059 -0.046 0.049 | 0.018 -0.192 -0.002 | -0.062 0.028 -0.077 | 0.000 0.002 0.003 | 0.001 -0.010 -0.006 |
| Te12 | -0.142 -0.049 -0.018 | 0.067 -0.030 0.037 | -0.010 0.291 -0.012 | 0.000 0.001 0.002 | 0.001 -0.003 -0.003 |
| Te13 | -0.138 0.014 0.017 | 0.062 -0.099 0.003 | 0.067 0.048 0.116 | 0.000 -0.003 0.002 | 0.000 -0.005 -0.002 |
| Te14 | -0.048 -0.110 -0.027 | 0.039 -0.143 0.050 | -0.068 -0.021 0.077 | 0.000 -0.003 -0.003 | -0.001 -0.010 -0.006 |
| Te15 | -0.144 0.044 0.049 | 0.064 0.027 0.081 | -0.008 0.113 0.269 | 0.002 0.000 0.001 | 0.000 -0.002 -0.002 |
| Te16 | -0.112 -0.054 -0.008 | 0.110 -0.026 0.117 | -0.071 -0.285 -0.050 | -0.001 0.001 0.002 | 0.004 -0.005 -0.004 |
| Ce1 | 0.213 0.038 -0.050 | -0.065 -0.049 -0.164 | 0.007 0.073 0.025 | 0.010 -0.010 -0.003 | 0.010 -0.011 -0.009 |
| Ce2 | 0.225 0.051 -0.060 | -0.082 0.188 -0.093 | 0.009 0.144 0.046 | 0.000 -0.036 -0.017 | -0.001 -0.012 -0.007 |
| Ce3 | 0.196 0.082 -0.051 | -0.111 0.269 -0.063 | -0.005 -0.034 -0.009 | 0.001 0.026 -0.031 | -0.002 -0.025 0.038 |
| Ce4 | 0.208 0.004 -0.077 | -0.092 -0.125 -0.244 | 0.014 -0.039 -0.023 | 0.000 0.015 -0.026 | -0.001 -0.014 -0.070 |
| Ce5 | 0.211 0.102 -0.039 | -0.114 0.153 -0.116 | 0.008 -0.143 -0.050 | -0.005 0.039 0.016 | 0.002 -0.011 -0.008 |
| Ce6 | 0.203 -0.073 -0.098 | -0.096 -0.038 -0.158 | 0.004 -0.067 -0.026 | 0.008 0.009 0.005 | -0.008 -0.010 -0.010 |
| Ce7 | 0.211 -0.086 -0.122 | -0.081 -0.055 -0.185 | 0.015 0.047 0.021 | -0.001 -0.017 0.024 | -0.003 -0.014 -0.070 |
| Ce8 | 0.197 0.146 -0.019 | -0.114 0.239 -0.080 | -0.006 0.041 0.008 | 0.001 -0.024 0.030 | 0.000 -0.025 0.038 |

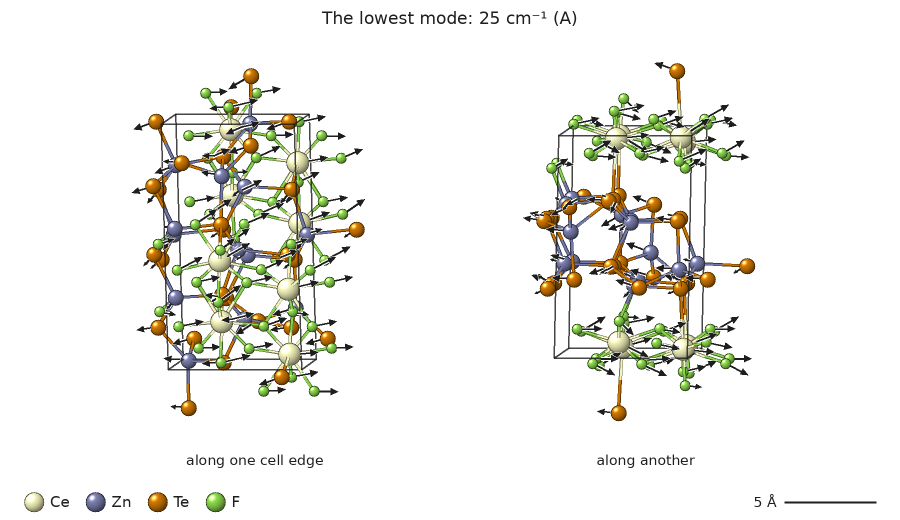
The lowest mode of polymorph S1 of Ce2Zn3Te4F6, at 25 cm⁻¹ (A). Its kinetic energy and motion: Ce 44%, Te 29%, F 15%. The arrows give the atoms' displacements, much enlarged and seen along two edges of the cell. Those under 15% of the largest are left out.

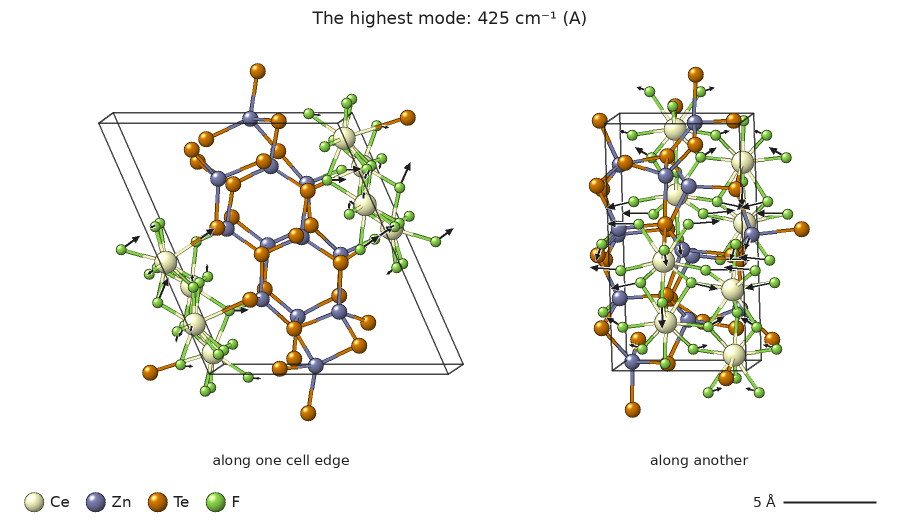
The highest mode of polymorph S1 of Ce2Zn3Te4F6, at 425 cm⁻¹ (A). Its kinetic energy and motion: F 98%. The arrows give the atoms' displacements, much enlarged and seen along two edges of the cell. Those under 15% of the largest are left out.

### Convergence and error bars

To test the settings, a mode was frozen in, by 0.03 Å for the atom that moves most, in both senses. The table has its normal coordinate Q in Å √amu, and the returned forces projected on it, in eV/(Å √amu). The frequency is 521.47 times the root of (F₋ − F₊)/2Q.

| Mode | k-mesh | Cutoff (eV) | Q | F₊ | F₋ | cm⁻¹ |
| --- | --- | --- | --- | --- | --- | --- |
| 212 cm⁻¹ (A) | 4×3×2 | 500 | 0.45075 | -0.074699 | 0.073954 | 211.76 |
| 212 cm⁻¹ (A) | 6×4×3 | 500 | 0.45075 | -0.075421 | 0.073906 | 212.23 |
| 212 cm⁻¹ (A) | 4×3×2 | 650 | 0.45075 | -0.074617 | 0.073910 | 211.67 |
| 425 cm⁻¹ (A) | 4×3×2 | 500 | 0.45158 | -0.300804 | 0.300803 | 425.60 |
| 425 cm⁻¹ (A) | 6×4×3 | 500 | 0.45158 | -0.301176 | 0.300675 | 425.69 |
| 425 cm⁻¹ (A) | 4×3×2 | 650 | 0.45158 | -0.300731 | 0.300741 | 425.56 |

So the mode at 212 cm⁻¹ (A) moves by 0.48 for the finer mesh, 0.09 for the higher cutoff, 0.64 for freezing the mode in place of single atoms and 2.48 for the noise in the force constants, which add in quadrature to ±2.7 cm⁻¹.

So the mode at 425 cm⁻¹ (A) moves by 0.09 for the finer mesh, 0.05 for the higher cutoff, 0.20 for freezing the mode in place of single atoms and 0.71 for the noise in the force constants, which add in quadrature to ±0.8 cm⁻¹.

The error bars are numerical, and rounded up. They leave out the functional's own error, which is usually the larger, and all effects of temperature.

### Against the learned potential

The search for structures calculated the same modes in its learned interatomic potential, which is neither PET-MAD nor PET-OMat, and returned the frequencies in the last column.

| Place | DFT (cm⁻¹) | Potential (cm⁻¹) |
| --- | --- | --- |
| 1 | 25 | 26 |
| 2 | 26 | 26 |
| 3 | 35 | 34 |
| 4 | 36 | 36 |
| 5 | 37 | 37 |
| 6 | 38 | 38 |
| 7 | 38 | 40 |
| 8 | 42 | 42 |
| 9 | 43 | 43 |
| 10 | 45 | 45 |
| 11 | 46 | 46 |
| 12 | 48 | 47 |
| 13 | 48 | 48 |
| 14 | 51 | 52 |
| 15 | 52 | 54 |
| 16 | 53 | 54 |
| 17 | 55 | 56 |
| 18 | 56 | 58 |
| 19 | 57 | 58 |
| 20 | 59 | 62 |
| 21 | 60 | 62 |
| 22 | 62 | 64 |
| 23 | 65 | 66 |
| 24 | 65 | 67 |
| 25 | 66 | 67 |
| 26 | 67 | 67 |
| 27 | 67 | 68 |
| 28 | 68 | 68 |
| 29 | 68 | 69 |
| 30 | 71 | 72 |
| 31 | 72 | 73 |
| 32 | 73 | 74 |
| 33 | 73 | 74 |
| 34 | 75 | 76 |
| 35 | 76 | 77 |
| 36 | 82 | 83 |
| 37 | 86 | 86 |
| 38 | 88 | 88 |
| 39 | 89 | 89 |
| 40 | 92 | 94 |
| 41 | 94 | 96 |
| 42 | 95 | 99 |
| 43 | 98 | 100 |
| 44 | 99 | 100 |
| 45 | 104 | 105 |
| 46 | 105 | 106 |
| 47 | 107 | 110 |
| 48 | 108 | 112 |
| 49 | 110 | 112 |
| 50 | 112 | 115 |
| 51 | 114 | 116 |
| 52 | 115 | 118 |
| 53 | 119 | 120 |
| 54 | 119 | 121 |
| 55 | 121 | 124 |
| 56 | 122 | 125 |
| 57 | 124 | 126 |
| 58 | 126 | 128 |
| 59 | 126 | 128 |
| 60 | 127 | 129 |
| 61 | 127 | 129 |
| 62 | 128 | 130 |
| 63 | 133 | 135 |
| 64 | 135 | 137 |
| 65 | 136 | 138 |
| 66 | 137 | 139 |
| 67 | 139 | 141 |
| 68 | 140 | 143 |
| 69 | 145 | 148 |
| 70 | 146 | 148 |
| 71 | 148 | 150 |
| 72 | 150 | 151 |
| 73 | 151 | 155 |
| 74 | 152 | 155 |
| 75 | 155 | 159 |
| 76 | 156 | 159 |
| 77 | 159 | 162 |
| 78 | 160 | 164 |
| 79 | 161 | 165 |
| 80 | 163 | 167 |
| 81 | 164 | 171 |
| 82 | 165 | 171 |
| 83 | 167 | 172 |
| 84 | 168 | 172 |
| 85 | 170 | 174 |
| 86 | 171 | 175 |
| 87 | 171 | 176 |
| 88 | 173 | 178 |
| 89 | 175 | 179 |
| 90 | 175 | 180 |
| 91 | 177 | 182 |
| 92 | 178 | 182 |
| 93 | 179 | 183 |
| 94 | 180 | 184 |
| 95 | 182 | 185 |
| 96 | 182 | 186 |
| 97 | 183 | 187 |
| 98 | 184 | 188 |
| 99 | 185 | 188 |
| 100 | 186 | 190 |
| 101 | 187 | 191 |
| 102 | 188 | 191 |
| 103 | 190 | 193 |
| 104 | 191 | 194 |
| 105 | 193 | 196 |
| 106 | 193 | 197 |
| 107 | 195 | 199 |
| 108 | 201 | 205 |
| 109 | 201 | 205 |
| 110 | 203 | 207 |
| 111 | 204 | 208 |
| 112 | 206 | 209 |
| 113 | 206 | 210 |
| 114 | 208 | 212 |
| 115 | 209 | 214 |
| 116 | 210 | 214 |
| 117 | 210 | 214 |
| 118 | 211 | 215 |
| 119 | 212 | 217 |
| 120 | 212 | 218 |
| 121 | 216 | 222 |
| 122 | 220 | 223 |
| 123 | 222 | 225 |
| 124 | 223 | 227 |
| 125 | 230 | 233 |
| 126 | 231 | 236 |
| 127 | 231 | 237 |
| 128 | 234 | 239 |
| 129 | 239 | 243 |
| 130 | 242 | 246 |
| 131 | 243 | 248 |
| 132 | 246 | 250 |
| 133 | 247 | 251 |
| 134 | 248 | 254 |
| 135 | 252 | 257 |
| 136 | 255 | 261 |
| 137 | 262 | 268 |
| 138 | 262 | 268 |
| 139 | 266 | 272 |
| 140 | 266 | 272 |
| 141 | 270 | 277 |
| 142 | 270 | 278 |
| 143 | 272 | 281 |
| 144 | 274 | 282 |
| 145 | 277 | 283 |
| 146 | 278 | 286 |
| 147 | 279 | 287 |
| 148 | 281 | 289 |
| 149 | 283 | 292 |
| 150 | 285 | 293 |
| 151 | 287 | 294 |
| 152 | 290 | 297 |
| 153 | 291 | 299 |
| 154 | 296 | 304 |
| 155 | 299 | 305 |
| 156 | 301 | 309 |
| 157 | 305 | 310 |
| 158 | 306 | 313 |
| 159 | 316 | 322 |
| 160 | 317 | 322 |
| 161 | 317 | 326 |
| 162 | 323 | 330 |
| 163 | 326 | 332 |
| 164 | 327 | 333 |
| 165 | 333 | 338 |
| 166 | 341 | 347 |
| 167 | 347 | 352 |
| 168 | 349 | 358 |
| 169 | 357 | 367 |
| 170 | 371 | 377 |
| 171 | 389 | 393 |
| 172 | 389 | 395 |
| 173 | 405 | 414 |
| 174 | 405 | 414 |
| 175 | 415 | 423 |
| 176 | 417 | 425 |
| 177 | 425 | 431 |

Paired in order of frequency, the learned potential's 177 optical modes differ from DFT's by 4 cm⁻¹ in root mean square, and by 10 at most. Above 100 cm⁻¹ the potential is 2.1% higher at the median. Its lowest is 26 cm⁻¹ and its highest 431. Each method is on its own relaxed cell.

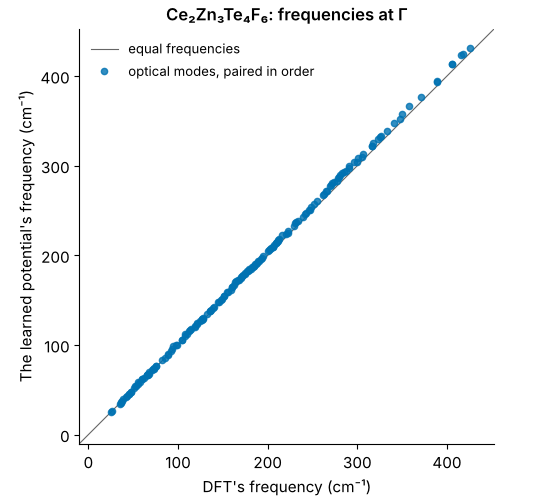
The optical frequencies at Γ of polymorph S1 of Ce2Zn3Te4F6, in the learned potential against DFT, paired in order of frequency and not by symmetry. An imaginary frequency is drawn as negative.

```
Our DFT code, r²SCAN+rVV10+U with spin, the search for a lower electronic state: 60 atoms (P1 at rest), 3×2×2 k-points, 500 eV, 3.5 min on one NVIDIA GB200 GPU
Our DFT code, r²SCAN+rVV10+U with spin, a relaxation of the cell and the atoms: 60 atoms (P1 at rest), 4×3×2 k-points, 500 eV, 13.1 min on one NVIDIA GB200 GPU
Our DFT code, r²SCAN+rVV10+U with spin, the forces and stress at rest: 60 atoms (P1 at rest), 4×3×2 k-points, 500 eV, 54 s on one NVIDIA GB200 GPU
Our DFT code, r²SCAN+rVV10+U with spin, the forces of a displaced cell: 60 atoms (P1 at rest), 4×3×2 k-points, 500 eV, 54 s (median of 360 runs) on one NVIDIA GB200 GPU
Our DFT code, r²SCAN+rVV10+U with spin, the forces of a frozen mode: 60 atoms (P1 at rest), 4×3×2 k-points, 500 eV, 86 s (median of 4 runs) on one NVIDIA GB200 GPU
Our DFT code, r²SCAN+rVV10+U with spin, the forces of a frozen mode: 60 atoms (P1 at rest), 6×4×3 k-points, 500 eV, 16.5 min (median of 4 runs) on one NVIDIA GB200 GPU
Our DFT code, r²SCAN+rVV10+U with spin, the forces of a frozen mode: 60 atoms (P1 at rest), 4×3×2 k-points, 650 eV, 114 s (median of 4 runs) on one NVIDIA GB200 GPU
```

### Limits

Only Γ was calculated, so these modes say nothing of distortions that enlarge the cell. They are harmonic, at 0 K.

Further known sources of error: the choice of spin order or orbital filling.

## Permittivity and Born charges: polymorph S1 of Ce2Zn3Te4F6

### The electrons' response

A steady field polarises the electrons while the nuclei stay where they are. Density-functional perturbation theory gives that response, local fields included, here in HSE06 in our DFT code, starting from a mesh of 3×2×2 k-points. The cell is the one that was relaxed for the vibrations, in r²SCAN+rVV10 with a Hubbard U of 3.59 eV on Ce, and the axes are its Cartesian ones. The gap in this run is 1.96 eV. Our DFT code warns that this mesh is coarse for a field, which can put ε∞ off by several percent.

It printed the following, with the sites numbered from 0 in the order F1, F2, F3, F4, F5, F6, F7, F8, F9, F10, F11, F12, F13, F14, F15, F16, F17, F18, F19, F20, F21, F22, F23, F24, Zn1, Zn2, Zn3, Zn4, Zn5, Zn6, Zn7, Zn8, Zn9, Zn10, Zn11, Zn12, Te1, Te2, Te3, Te4, Te5, Te6, Te7, Te8, Te9, Te10, Te11, Te12, Te13, Te14, Te15, Te16, Ce1, Ce2, Ce3, Ce4, Ce5, Ce6, Ce7, Ce8.

```
  ε∞ (high-frequency dielectric tensor):
        5.856260     0.000420    -0.001294
        0.000412     4.325339    -0.933356
       -0.001285    -0.933322     5.852213
  Born effective charges Z* (e; rows j = field, columns β = displacement):
    site 0:
        -1.61351   -0.08502   -0.01376
        -0.16866   -1.26346   -0.20501
        -0.03597    0.01235   -1.58740
    site 1:
        -0.77330   -0.14184   -0.13079
        -0.11962   -1.89178   -0.00821
        -0.06483   -0.04239   -2.06906
    site 2:
        -1.74746    0.18015    0.03126
         0.29390   -1.31444   -0.08418
         0.02714    0.13582   -1.53292
    site 3:
        -1.66428    0.16842    0.01259
         0.19235   -1.57197    0.43138
         0.01294    0.14130   -1.23658
    site 4:
        -1.68193   -0.05874   -0.00563
        -0.14593   -1.61997    0.38983
         0.00094    0.16230   -1.29710
    site 5:
        -1.69883   -0.01257   -0.06640
        -0.11804   -1.31036   -0.18382
        -0.01836    0.02521   -1.61665
    site 6:
        -1.67373   -0.18057   -0.00964
        -0.20017   -1.54817    0.40928
        -0.01547    0.14194   -1.24608
    site 7:
        -1.63822    0.09912    0.02398
         0.17894   -1.26122   -0.18309
         0.04344    0.01737   -1.56095
    site 8:
        -1.70555    0.22524    0.00417
         0.28841   -1.38855   -0.09277
         0.02452    0.13901   -1.64303
    site 9:
        -0.98915    0.26913    0.09004
         0.36573   -2.31220   -0.39169
         0.10787   -0.22697   -1.88354
    site 10:
        -1.79260   -0.10982   -0.03344
        -0.14438   -1.51909    0.15370
        -0.02638    0.15770   -1.56311
    site 11:
        -1.75777   -0.18098   -0.04541
        -0.26796   -1.30156   -0.09997
        -0.03163    0.14097   -1.52990
    site 12:
        -1.79313    0.11631    0.03167
         0.12194   -1.52689    0.17293
         0.03583    0.15707   -1.54386
    site 13:
        -1.71417   -0.22441   -0.01520
        -0.26274   -1.37383   -0.10684
        -0.02577    0.14501   -1.64145
    site 14:
        -1.00265    0.31137    0.21853
         0.37867   -2.42464   -0.06410
         0.24100   -0.52152   -1.73150
    site 15:
        -0.82677   -0.00985   -0.02535
        -0.02904   -1.72810   -0.20669
         0.00598    0.17480   -2.00713
    site 16:
        -0.98735   -0.26924   -0.08567
        -0.37251   -2.31179   -0.39737
        -0.10497   -0.23183   -1.88085
    site 17:
        -1.85305    0.10251    0.11634
         0.09601   -1.42404    0.17067
         0.04918    0.12240   -1.46327
    site 18:
        -0.82856    0.00200    0.04796
         0.04102   -1.72822   -0.20652
         0.00177    0.17701   -2.00801
    site 19:
        -1.72143    0.02636    0.07850
         0.12638   -1.31217   -0.15764
         0.02375    0.03007   -1.59408
    site 20:
        -1.67049    0.03929    0.00985
         0.14100   -1.64443    0.41167
        -0.00246    0.16026   -1.29040
    site 21:
        -0.77639    0.13728    0.15268
         0.11438   -1.88917   -0.00966
         0.04243   -0.04226   -2.06157
    site 22:
        -1.85688   -0.09845   -0.12152
        -0.12068   -1.41668    0.15644
        -0.03630    0.12918   -1.47821
    site 23:
        -1.00653   -0.31641   -0.21535
        -0.37834   -2.42168   -0.06588
        -0.22571   -0.52058   -1.74136
    site 24:
         2.20187    0.40765    0.08924
        -0.04539    1.63135   -0.57344
         0.18523   -0.50793    2.35923
    site 25:
         1.91563    0.49469   -0.06767
         0.02064    1.52938   -0.50745
        -0.01143   -0.14362    2.57312
    site 26:
         2.10694   -0.37240    0.15227
        -0.10679    1.17333   -0.42303
         0.05201   -0.45067    1.77350
    site 27:
         2.30629   -0.19624    0.17981
         0.04191    1.32558   -0.46882
        -0.06884   -0.44655    2.08280
    site 28:
         1.96280    0.24904    0.25825
        -0.05422    0.92566   -0.27518
         0.25036   -0.26266    2.23155
    site 29:
         1.92000   -0.48794    0.07083
        -0.01231    1.53316   -0.50532
         0.01327   -0.13902    2.57797
    site 30:
         2.10712    0.37306   -0.15201
         0.10715    1.17250   -0.42312
        -0.05201   -0.44894    1.77431
    site 31:
         1.96874    0.34483    0.53542
        -0.12145    1.01923   -0.39011
         0.70620   -0.08867    2.15826
    site 32:
         1.96097   -0.24993   -0.25761
         0.05388    0.92685   -0.27679
        -0.24881   -0.26424    2.23006
    site 33:
         1.96789   -0.34536   -0.53605
         0.12164    1.01993   -0.39061
        -0.70708   -0.08978    2.15659
    site 34:
         2.30588    0.19906   -0.18259
        -0.03898    1.32632   -0.46956
         0.06390   -0.44744    2.08274
    site 35:
         2.19801   -0.41219   -0.09433
         0.04058    1.62947   -0.57409
        -0.19001   -0.50900    2.35659
    site 36:
        -0.29942   -0.66293    1.10173
        -0.16257   -0.01021    0.07688
         0.72304   -0.13082   -0.59850
    site 37:
        -2.19144    0.10975    0.21594
         0.00315   -1.29832    0.46281
         0.10859    0.41119   -2.07385
    site 38:
         0.27949    1.07390   -1.79162
         0.59489   -0.29977   -0.34602
        -1.09708   -0.47707   -0.08430
    site 39:
        -2.33968    0.04685    0.40334
        -0.03346   -1.29284    0.63064
         0.21833    0.73865   -1.69888
    site 40:
        -1.43793    0.01857   -0.38494
         0.22090   -0.64677    0.46231
        -0.36940    0.45380   -1.83782
    site 41:
        -1.78456   -0.07603    0.09060
        -0.17206   -0.91819    0.37008
         0.07976    0.18136   -1.63098
    site 42:
        -1.82170    0.06476    0.04944
         0.07352   -1.32637    0.27190
         0.03676    0.27284   -1.91685
    site 43:
        -2.19263   -0.11507   -0.20997
        -0.00650   -1.29926    0.46203
        -0.10201    0.40967   -2.07372
    site 44:
        -1.81932   -0.06373   -0.04834
        -0.07607   -1.32768    0.27383
        -0.03730    0.27466   -1.91870
    site 45:
        -1.79064    0.08093   -0.08492
         0.17077   -0.92011    0.37045
        -0.07260    0.18445   -1.63216
    site 46:
        -1.66678   -0.10282    0.28781
        -0.16155   -1.18712    0.21018
         0.30400    0.20340   -2.13140
    site 47:
        -1.44212   -0.01808    0.38378
        -0.22099   -0.64881    0.46326
         0.36748    0.45319   -1.84080
    site 48:
        -2.33980   -0.04707   -0.40284
         0.03344   -1.29116    0.62957
        -0.21674    0.73815   -1.69838
    site 49:
        -1.66347    0.10338   -0.29322
         0.15872   -1.18988    0.21272
        -0.29732    0.20846   -2.13268
    site 50:
         0.27722   -1.06997    1.78732
        -0.59422   -0.29892   -0.34099
         1.09508   -0.47144   -0.08696
    site 51:
        -0.30305    0.66167   -1.09715
         0.16204   -0.01532    0.07265
        -0.72038   -0.13503   -0.60023
    site 52:
         4.48087   -0.20016   -0.05540
        -0.17044    4.57806   -0.12695
        -0.09229   -0.02297    4.63855
    site 53:
         3.77363    0.07520    0.11197
         0.11995    4.91267    0.35156
         0.01545   -0.11961    4.51332
    site 54:
         4.06336    0.01289    0.04465
         0.12295    4.86733    0.63265
         0.05984   -0.44111    4.62862
    site 55:
         3.87224   -0.29614   -0.14587
        -0.18446    4.78128   -0.27385
         0.00198    0.53198    4.60599
    site 56:
         3.77609   -0.07757   -0.12620
        -0.12809    4.91567    0.35416
        -0.02957   -0.12011    4.51416
    site 57:
         4.47874    0.22432    0.01033
         0.21289    4.57061   -0.12156
         0.04306   -0.01005    4.65512
    site 58:
         3.87564    0.27857    0.14241
         0.18502    4.77893   -0.28486
         0.00720    0.52041    4.61394
    site 59:
         4.06686   -0.01475   -0.03381
        -0.16516    4.85781    0.63163
        -0.04757   -0.43971    4.63785
  Z* charge neutrality: 4.148e-4 e pre-enforcement
```

The principal values of the electronic permittivity ε∞ are 3.883, 5.856 and 6.295, with a mean of 5.345. Their square roots, 1.971, 2.420 and 2.509, are the refractive indices well below the gap and above the vibrations.

The log of the vibrations tells of the spins and the U.

With spin, this code has no perturbation theory for an electric field in r²SCAN, so that is in the hybrid HSE06, without a U, on the same structure and in the same spin order.

### Born charges

A Born charge Z*(αβ) is the dipole along α that appears for each Å that the atom moves along β, which is also the force along β in a field along α. The charges have to sum to zero over the cell. Our DFT code's raw ones missed that by 0.00041 e, which it took off itself. The printed tensors come to the following in e, for one atom of each site:

| Site | Atoms | Mean | Principal values of the symmetric part |
| --- | --- | --- | --- |
| F1 | 1 | -1.488 | -1.69 -1.57 -1.20 |
| F2 | 1 | -1.578 | -2.08 -1.90 -0.75 |
| F3 | 1 | -1.532 | -1.85 -1.54 -1.21 |
| F4 | 1 | -1.491 | -1.86 -1.56 -1.05 |
| F5 | 1 | -1.533 | -1.83 -1.63 -1.13 |
| F6 | 1 | -1.542 | -1.74 -1.60 -1.28 |
| F7 | 1 | -1.489 | -1.86 -1.55 -1.06 |
| F8 | 1 | -1.487 | -1.71 -1.55 -1.20 |
| F9 | 1 | -1.579 | -1.85 -1.64 -1.24 |
| F10 | 1 | -1.728 | -2.54 -1.73 -0.92 |
| F11 | 1 | -1.625 | -1.85 -1.68 -1.35 |
| F12 | 1 | -1.530 | -1.85 -1.53 -1.21 |
| F13 | 1 | -1.621 | -1.84 -1.68 -1.34 |
| F14 | 1 | -1.576 | -1.84 -1.64 -1.25 |
| F15 | 1 | -1.720 | -2.63 -1.64 -0.89 |
| F16 | 1 | -1.521 | -2.01 -1.73 -0.83 |
| F17 | 1 | -1.727 | -2.55 -1.72 -0.91 |
| F18 | 1 | -1.580 | -1.88 -1.59 -1.27 |
| F19 | 1 | -1.522 | -2.01 -1.73 -0.83 |
| F20 | 1 | -1.543 | -1.76 -1.58 -1.29 |
| F21 | 1 | -1.535 | -1.84 -1.64 -1.13 |
| F22 | 1 | -1.576 | -2.08 -1.90 -0.76 |
| F23 | 1 | -1.584 | -1.89 -1.59 -1.27 |
| F24 | 1 | -1.723 | -2.63 -1.64 -0.90 |
| Zn1 | 1 | 2.064 | 1.29 2.25 2.65 |
| Zn2 | 1 | 2.006 | 1.34 2.00 2.68 |
| Zn3 | 1 | 1.685 | 0.92 1.86 2.28 |
| Zn4 | 1 | 1.905 | 1.11 2.22 2.39 |
| Zn5 | 1 | 1.707 | 0.85 1.86 2.41 |
| Zn6 | 1 | 2.010 | 1.35 2.00 2.69 |
| Zn7 | 1 | 1.685 | 0.92 1.86 2.28 |
| Zn8 | 1 | 1.715 | 0.90 1.54 2.70 |
| Zn9 | 1 | 1.706 | 0.85 1.86 2.41 |
| Zn10 | 1 | 1.715 | 0.90 1.54 2.70 |
| Zn11 | 1 | 1.905 | 1.11 2.22 2.39 |
| Zn12 | 1 | 2.061 | 1.28 2.25 2.65 |
| Te1 | 1 | -0.303 | -1.42 -0.14 0.65 |
| Te2 | 1 | -1.855 | -2.37 -2.11 -1.09 |
| Te3 | 1 | -0.035 | -1.43 -0.60 1.92 |
| Te4 | 1 | -1.777 | -2.54 -2.03 -0.76 |
| Te5 | 1 | -1.308 | -2.20 -1.23 -0.49 |
| Te6 | 1 | -1.445 | -1.88 -1.63 -0.82 |
| Te7 | 1 | -1.688 | -2.02 -1.83 -1.21 |
| Te8 | 1 | -1.855 | -2.36 -2.12 -1.09 |
| Te9 | 1 | -1.689 | -2.03 -1.83 -1.21 |
| Te10 | 1 | -1.448 | -1.88 -1.64 -0.82 |
| Te11 | 1 | -1.662 | -2.33 -1.52 -1.13 |
| Te12 | 1 | -1.311 | -2.20 -1.24 -0.49 |
| Te13 | 1 | -1.776 | -2.54 -2.03 -0.76 |
| Te14 | 1 | -1.662 | -2.33 -1.52 -1.13 |
| Te15 | 1 | -0.036 | -1.43 -0.59 1.91 |
| Te16 | 1 | -0.306 | -1.42 -0.15 0.65 |
| Ce1 | 1 | 4.566 | 4.31 4.67 4.72 |
| Ce2 | 1 | 4.400 | 3.76 4.48 4.95 |
| Ce3 | 1 | 4.520 | 4.05 4.60 4.91 |
| Ce4 | 1 | 4.420 | 3.81 4.54 4.91 |
| Ce5 | 1 | 4.402 | 3.76 4.49 4.96 |
| Ce6 | 1 | 4.568 | 4.29 4.65 4.76 |
| Ce7 | 1 | 4.423 | 3.82 4.55 4.90 |
| Ce8 | 1 | 4.521 | 4.06 4.60 4.91 |

The mean Born charges are -1.58 on F (nominally -1), +1.85 on Zn (nominally +2), -1.26 on Te (nominally -2) and +4.48 on Ce (nominally +4). A Born charge differs from the ion's own charge because electrons shift along the bonds as their lengths change. The nominal charges are only those assumed for the formula, and needn't be the ions' own.

### The lattice's part

In a slow field the ions move too, along the modes that were calculated for the vibrations at Γ. A mode with the mass-weighted eigenvector e has the dipole p(α) = Σ Z*(αβ) e(β)/√m, summed over the atoms, and adds 4π(e²/4πε₀) p(α) p(β)/(V ω²) to the permittivity, where e²/4πε₀ = 14.400 eV Å.

For the mode that adds most, at 212 cm⁻¹ (A), |p|² is 1.20278 e²/amu, ω² is 0.16590 eV/Å²/amu and V is 1300.60 Å³. So it adds 4π × 14.400 × 1.20278/(1300.60 × 0.16590) = 1.009 to the trace, or 0.336 to the mean. All the real modes that carry a dipole follow.

| cm⁻¹ | Symmetry | Dipole p (e/√amu) | Δε xx | yy | zz | yz | xz | xy | Mean |
| --- | --- | --- | --- | --- | --- | --- | --- | --- | --- |
| 34.8 | A | 0.0573 0.0020 -0.0022 | 0.103 | 0.000 | 0.000 | 0.000 | -0.004 | 0.004 | 0.034 |
| 35.9 | A | -0.0031 0.0339 -0.0451 | 0.000 | 0.034 | 0.060 | -0.045 | 0.004 | -0.003 | 0.031 |
| 36.7 | A | -0.0297 0.0021 -0.0011 | 0.025 | 0.000 | 0.000 | 0.000 | 0.001 | -0.002 | 0.008 |
| 38.0 | A | -0.0248 0.0035 0.0067 | 0.016 | 0.000 | 0.001 | 0.001 | -0.004 | -0.002 | 0.006 |
| 38.4 | A | -0.0086 -0.0206 -0.0103 | 0.002 | 0.011 | 0.003 | 0.005 | 0.002 | 0.005 | 0.005 |
| 41.8 | A | 0.0043 0.0079 -0.0066 | 0.000 | 0.001 | 0.001 | -0.001 | -0.001 | 0.001 | 0.001 |
| 42.6 | A | -0.0658 -0.0002 0.0012 | 0.090 | 0.000 | 0.000 | 0.000 | -0.002 | 0.000 | 0.030 |
| 45.4 | A | 0.0036 0.0014 0.0462 | 0.000 | 0.000 | 0.039 | 0.001 | 0.003 | 0.000 | 0.013 |
| 45.7 | A | 0.0087 -0.0006 -0.0017 | 0.001 | 0.000 | 0.000 | 0.000 | 0.000 | 0.000 | 0.000 |
| 47.8 | A | -0.0196 0.0084 0.0015 | 0.006 | 0.001 | 0.000 | 0.000 | 0.000 | -0.003 | 0.003 |
| 48.0 | A | -0.0031 0.0185 -0.0150 | 0.000 | 0.006 | 0.004 | -0.005 | 0.001 | -0.001 | 0.003 |
| 50.9 | A | 0.0058 0.0976 0.0389 | 0.000 | 0.139 | 0.022 | 0.056 | 0.003 | 0.008 | 0.054 |
| 51.8 | A | -0.0006 0.0726 -0.0566 | 0.000 | 0.074 | 0.045 | -0.058 | 0.000 | -0.001 | 0.040 |
| 53.4 | A | -0.0229 -0.0011 -0.0016 | 0.007 | 0.000 | 0.000 | 0.000 | 0.000 | 0.000 | 0.002 |
| 55.5 | A | 0.0091 0.0166 -0.0282 | 0.001 | 0.003 | 0.010 | -0.006 | -0.003 | 0.002 | 0.005 |
| 55.9 | A | 0.0018 0.0273 -0.0162 | 0.000 | 0.009 | 0.003 | -0.005 | 0.000 | 0.001 | 0.004 |
| 57.1 | A | 0.0015 -0.0096 -0.0063 | 0.000 | 0.001 | 0.000 | 0.001 | 0.000 | 0.000 | 0.001 |
| 59.4 | A | 0.0064 -0.0881 -0.0130 | 0.000 | 0.083 | 0.002 | 0.012 | -0.001 | -0.006 | 0.029 |
| 60.0 | A | 0.0574 -0.0018 -0.0025 | 0.035 | 0.000 | 0.000 | 0.000 | -0.002 | -0.001 | 0.012 |
| 61.9 | A | 0.0131 -0.0036 0.0010 | 0.002 | 0.000 | 0.000 | 0.000 | 0.000 | 0.000 | 0.001 |
| 65.1 | A | -0.0164 -0.0187 0.0075 | 0.002 | 0.003 | 0.000 | -0.001 | -0.001 | 0.003 | 0.002 |
| 65.4 | A | -0.0121 0.0060 -0.0195 | 0.001 | 0.000 | 0.003 | -0.001 | 0.002 | -0.001 | 0.002 |
| 65.8 | A | 0.0572 0.0036 0.0024 | 0.029 | 0.000 | 0.000 | 0.000 | 0.001 | 0.002 | 0.010 |
| 66.7 | A | 0.0071 0.0048 -0.0149 | 0.000 | 0.000 | 0.002 | -0.001 | -0.001 | 0.000 | 0.001 |
| 66.9 | A | 0.0114 -0.0138 0.0278 | 0.001 | 0.002 | 0.007 | -0.003 | 0.003 | -0.001 | 0.003 |
| 67.6 | A | 0.0033 -0.0374 -0.0944 | 0.000 | 0.012 | 0.074 | 0.029 | -0.003 | -0.001 | 0.028 |
| 68.0 | A | 0.0405 -0.0049 -0.0175 | 0.013 | 0.000 | 0.002 | 0.001 | -0.006 | -0.002 | 0.005 |
| 70.6 | A | 0.0055 -0.0270 0.0046 | 0.000 | 0.006 | 0.000 | -0.001 | 0.000 | -0.001 | 0.002 |
| 71.6 | A | -0.0069 0.0166 -0.0126 | 0.000 | 0.002 | 0.001 | -0.002 | 0.001 | -0.001 | 0.001 |
| 72.9 | A | 0.0735 -0.0331 -0.0002 | 0.038 | 0.008 | 0.000 | 0.000 | 0.000 | -0.017 | 0.015 |
| 73.1 | A | 0.1570 0.0163 -0.0034 | 0.174 | 0.002 | 0.000 | 0.000 | -0.004 | 0.018 | 0.059 |
| 75.3 | A | -0.0366 -0.0053 0.0183 | 0.009 | 0.000 | 0.002 | -0.001 | -0.004 | 0.001 | 0.004 |
| 76.0 | A | 0.0075 0.0245 0.0760 | 0.000 | 0.004 | 0.038 | 0.012 | 0.004 | 0.001 | 0.014 |
| 82.4 | A | 0.0001 0.0141 0.0646 | 0.000 | 0.001 | 0.023 | 0.005 | 0.000 | 0.000 | 0.008 |
| 85.9 | A | -0.0225 -0.0052 0.0060 | 0.003 | 0.000 | 0.000 | 0.000 | -0.001 | 0.001 | 0.001 |
| 88.3 | A | 0.0946 0.0068 -0.0086 | 0.043 | 0.000 | 0.000 | 0.000 | -0.004 | 0.003 | 0.015 |
| 88.6 | A | 0.0080 -0.0628 0.0600 | 0.000 | 0.019 | 0.017 | -0.018 | 0.002 | -0.002 | 0.012 |
| 92.2 | A | -0.0220 -0.0008 -0.0072 | 0.002 | 0.000 | 0.000 | 0.000 | 0.001 | 0.000 | 0.001 |
| 93.6 | A | -0.0043 -0.0040 -0.0014 | 0.000 | 0.000 | 0.000 | 0.000 | 0.000 | 0.000 | 0.000 |
| 94.8 | A | -0.0012 0.0544 0.0249 | 0.000 | 0.012 | 0.003 | 0.006 | 0.000 | 0.000 | 0.005 |
| 98.3 | A | 0.0029 -0.0441 0.1157 | 0.000 | 0.008 | 0.053 | -0.020 | 0.001 | -0.001 | 0.020 |
| 99.4 | A | -0.0583 -0.0094 0.0215 | 0.013 | 0.000 | 0.002 | -0.001 | -0.005 | 0.002 | 0.005 |
| 104.2 | A | -0.0035 0.0708 -0.0302 | 0.000 | 0.017 | 0.003 | -0.007 | 0.000 | -0.001 | 0.007 |
| 104.9 | A | -0.0281 -0.0005 -0.0079 | 0.003 | 0.000 | 0.000 | 0.000 | 0.001 | 0.000 | 0.001 |
| 107.4 | A | -0.0286 -0.0922 -0.0156 | 0.003 | 0.028 | 0.001 | 0.005 | 0.001 | 0.009 | 0.010 |
| 108.2 | A | -0.0242 -0.1661 -0.0424 | 0.002 | 0.089 | 0.006 | 0.023 | 0.003 | 0.013 | 0.032 |
| 110.0 | A | 0.0933 -0.1588 -0.0861 | 0.027 | 0.079 | 0.023 | 0.043 | -0.025 | -0.046 | 0.043 |
| 112.4 | A | -0.2761 -0.0352 -0.0438 | 0.228 | 0.004 | 0.006 | 0.005 | 0.036 | 0.029 | 0.079 |
| 113.6 | A | -0.0061 -0.0090 0.0319 | 0.000 | 0.000 | 0.003 | -0.001 | -0.001 | 0.000 | 0.001 |
| 114.8 | A | 0.0044 -0.0037 0.0808 | 0.000 | 0.000 | 0.019 | -0.001 | 0.001 | 0.000 | 0.006 |
| 118.7 | A | -0.0219 0.0000 -0.0239 | 0.001 | 0.000 | 0.002 | 0.000 | 0.001 | 0.000 | 0.001 |
| 119.4 | A | 0.1834 -0.0047 -0.0179 | 0.089 | 0.000 | 0.001 | 0.000 | -0.009 | -0.002 | 0.030 |
| 120.9 | A | -0.1837 0.0004 0.0037 | 0.087 | 0.000 | 0.000 | 0.000 | -0.002 | 0.000 | 0.029 |
| 121.5 | A | -0.0404 0.0134 -0.0088 | 0.004 | 0.000 | 0.000 | 0.000 | 0.001 | -0.001 | 0.002 |
| 124.3 | A | 0.1254 0.0574 0.0488 | 0.039 | 0.008 | 0.006 | 0.007 | 0.015 | 0.018 | 0.017 |
| 126.2 | A | 0.0003 0.0151 -0.0538 | 0.000 | 0.001 | 0.007 | -0.002 | 0.000 | 0.000 | 0.002 |
| 126.3 | A | -0.0256 -0.0044 0.1350 | 0.002 | 0.000 | 0.043 | -0.001 | -0.008 | 0.000 | 0.015 |
| 126.7 | A | -0.1656 0.0172 0.0164 | 0.065 | 0.001 | 0.001 | 0.001 | -0.006 | -0.007 | 0.022 |
| 127.5 | A | 0.1866 0.0126 -0.0029 | 0.081 | 0.000 | 0.000 | 0.000 | -0.001 | 0.005 | 0.027 |
| 127.9 | A | -0.0496 0.0295 -0.0339 | 0.006 | 0.002 | 0.003 | -0.002 | 0.004 | -0.003 | 0.003 |
| 132.7 | A | 0.4534 0.0084 -0.0132 | 0.442 | 0.000 | 0.000 | 0.000 | -0.013 | 0.008 | 0.147 |
| 135.3 | A | 0.0763 -0.0981 -0.1426 | 0.012 | 0.020 | 0.042 | 0.029 | -0.022 | -0.015 | 0.025 |
| 136.2 | A | -0.0714 -0.0114 0.0152 | 0.010 | 0.000 | 0.000 | 0.000 | -0.002 | 0.002 | 0.004 |
| 137.2 | A | 0.0332 -0.0079 -0.0281 | 0.002 | 0.000 | 0.002 | 0.000 | -0.002 | -0.001 | 0.001 |
| 138.7 | A | 0.0270 0.0318 0.0369 | 0.001 | 0.002 | 0.003 | 0.002 | 0.002 | 0.002 | 0.002 |
| 139.9 | A | -0.0523 -0.0260 0.0245 | 0.005 | 0.001 | 0.001 | -0.001 | -0.002 | 0.003 | 0.003 |
| 145.1 | A | -0.2834 0.0069 -0.0182 | 0.144 | 0.000 | 0.001 | 0.000 | 0.009 | -0.004 | 0.048 |
| 145.7 | A | -0.0173 -0.0511 0.0578 | 0.001 | 0.005 | 0.006 | -0.005 | -0.002 | 0.002 | 0.004 |
| 147.5 | A | 0.0028 0.0841 -0.0626 | 0.000 | 0.012 | 0.007 | -0.009 | 0.000 | 0.000 | 0.006 |
| 149.6 | A | 0.2340 -0.0250 0.0420 | 0.093 | 0.001 | 0.003 | -0.002 | 0.017 | -0.010 | 0.032 |
| 150.9 | A | 0.0849 0.2183 -0.1598 | 0.012 | 0.079 | 0.042 | -0.058 | -0.023 | 0.031 | 0.045 |
| 151.6 | A | 0.3145 -0.0478 0.0255 | 0.163 | 0.004 | 0.001 | -0.002 | 0.013 | -0.025 | 0.056 |
| 154.5 | A | 0.3119 -0.0152 0.0008 | 0.154 | 0.000 | 0.000 | 0.000 | 0.000 | -0.008 | 0.052 |
| 156.0 | A | 0.0161 0.2293 -0.2606 | 0.000 | 0.082 | 0.106 | -0.093 | -0.007 | 0.006 | 0.063 |
| 159.0 | A | 0.0314 0.0839 0.1527 | 0.001 | 0.011 | 0.035 | 0.019 | 0.007 | 0.004 | 0.016 |
| 160.0 | A | -0.1173 -0.0221 0.1149 | 0.020 | 0.001 | 0.020 | -0.004 | -0.020 | 0.004 | 0.014 |
| 160.7 | A | 0.0767 -0.1293 0.1750 | 0.009 | 0.025 | 0.045 | -0.033 | 0.020 | -0.015 | 0.026 |
| 162.8 | A | -0.1229 -0.0155 0.0474 | 0.022 | 0.000 | 0.003 | -0.001 | -0.008 | 0.003 | 0.008 |
| 163.8 | A | 0.0125 -0.0150 -0.1165 | 0.000 | 0.000 | 0.019 | 0.002 | -0.002 | 0.000 | 0.007 |
| 164.8 | A | -0.3268 0.0012 -0.0140 | 0.149 | 0.000 | 0.000 | 0.000 | 0.006 | -0.001 | 0.050 |
| 166.9 | A | 0.0111 0.2732 -0.3178 | 0.000 | 0.101 | 0.137 | -0.118 | -0.005 | 0.004 | 0.080 |
| 167.8 | A | 0.0014 -0.0148 0.0155 | 0.000 | 0.000 | 0.000 | 0.000 | 0.000 | 0.000 | 0.000 |
| 170.5 | A | -0.1916 -0.0558 0.1883 | 0.048 | 0.004 | 0.046 | -0.014 | -0.047 | 0.014 | 0.033 |
| 170.5 | A | -0.1146 0.0879 -0.2915 | 0.017 | 0.010 | 0.111 | -0.033 | 0.043 | -0.013 | 0.046 |
| 171.1 | A | -0.0529 0.0050 0.0208 | 0.004 | 0.000 | 0.001 | 0.000 | -0.001 | 0.000 | 0.001 |
| 172.7 | A | 0.0191 0.3005 -0.0118 | 0.000 | 0.115 | 0.000 | -0.005 | 0.000 | 0.007 | 0.038 |
| 174.6 | A | 0.0020 0.2426 0.7299 | 0.000 | 0.073 | 0.661 | 0.220 | 0.002 | 0.001 | 0.245 |
| 175.1 | A | -0.0951 0.0003 -0.0386 | 0.011 | 0.000 | 0.002 | 0.000 | 0.005 | 0.000 | 0.004 |
| 177.2 | A | -0.1413 -0.0011 -0.0076 | 0.024 | 0.000 | 0.000 | 0.000 | 0.001 | 0.000 | 0.008 |
| 178.5 | A | 0.0095 -0.1587 0.0674 | 0.000 | 0.030 | 0.005 | -0.013 | 0.001 | -0.002 | 0.012 |
| 178.7 | A | 0.1629 -0.0061 -0.0011 | 0.031 | 0.000 | 0.000 | 0.000 | 0.000 | -0.001 | 0.010 |
| 179.6 | A | -0.0291 0.1857 0.0426 | 0.001 | 0.040 | 0.002 | 0.009 | -0.001 | -0.006 | 0.015 |
| 181.9 | A | 0.3747 0.0799 0.0149 | 0.161 | 0.007 | 0.000 | 0.001 | 0.006 | 0.034 | 0.056 |
| 182.3 | A | 0.0579 -0.3921 -0.0324 | 0.004 | 0.175 | 0.001 | 0.014 | -0.002 | -0.026 | 0.060 |
| 183.4 | A | 0.0060 -0.0391 -0.0180 | 0.000 | 0.002 | 0.000 | 0.001 | 0.000 | 0.000 | 0.001 |
| 184.4 | A | 0.0606 -0.3551 0.1283 | 0.004 | 0.140 | 0.018 | -0.051 | 0.009 | -0.024 | 0.054 |
| 184.9 | A | -0.1731 -0.1240 0.0667 | 0.033 | 0.017 | 0.005 | -0.009 | -0.013 | 0.024 | 0.018 |
| 185.6 | A | -0.0122 0.0871 -0.6941 | 0.000 | 0.008 | 0.529 | -0.066 | 0.009 | -0.001 | 0.179 |
| 187.3 | A | -0.0600 0.0437 0.0527 | 0.004 | 0.002 | 0.003 | 0.002 | -0.003 | -0.003 | 0.003 |
| 187.6 | A | -0.0993 -0.0126 0.0177 | 0.011 | 0.000 | 0.000 | 0.000 | -0.002 | 0.001 | 0.004 |
| 189.7 | A | 0.0709 0.0019 0.0229 | 0.005 | 0.000 | 0.001 | 0.000 | 0.002 | 0.000 | 0.002 |
| 190.6 | A | 0.0165 -0.0145 -0.1740 | 0.000 | 0.000 | 0.032 | 0.003 | -0.003 | 0.000 | 0.011 |
| 192.5 | A | 0.0614 -0.1042 0.1265 | 0.004 | 0.011 | 0.016 | -0.013 | 0.008 | -0.007 | 0.010 |
| 193.1 | A | -0.3735 -0.0275 0.0199 | 0.142 | 0.001 | 0.000 | -0.001 | -0.008 | 0.010 | 0.048 |
| 195.3 | A | -0.0130 0.0219 -0.0398 | 0.000 | 0.000 | 0.002 | -0.001 | 0.001 | 0.000 | 0.001 |
| 200.6 | A | -0.0099 0.1902 -0.2945 | 0.000 | 0.034 | 0.082 | -0.053 | 0.003 | -0.002 | 0.039 |
| 201.1 | A | 0.4841 0.0247 -0.0410 | 0.219 | 0.001 | 0.002 | -0.001 | -0.019 | 0.011 | 0.074 |
| 202.9 | A | -0.0148 0.3312 -0.1749 | 0.000 | 0.101 | 0.028 | -0.053 | 0.002 | -0.005 | 0.043 |
| 204.2 | A | 0.4157 -0.0154 0.0046 | 0.157 | 0.000 | 0.000 | 0.000 | 0.002 | -0.006 | 0.052 |
| 206.2 | A | -0.5207 0.0392 0.0119 | 0.241 | 0.001 | 0.000 | 0.000 | -0.006 | -0.018 | 0.081 |
| 206.4 | A | -0.1683 -0.1567 0.0044 | 0.025 | 0.022 | 0.000 | -0.001 | -0.001 | 0.023 | 0.016 |
| 207.6 | A | -0.3352 -0.0094 0.0185 | 0.099 | 0.000 | 0.000 | 0.000 | -0.005 | 0.003 | 0.033 |
| 209.3 | A | 0.1501 0.4001 -0.3538 | 0.019 | 0.138 | 0.108 | -0.122 | -0.046 | 0.052 | 0.089 |
| 209.6 | A | -0.2499 0.2926 -0.3588 | 0.054 | 0.074 | 0.111 | -0.090 | 0.077 | -0.063 | 0.079 |
| 210.3 | A | -0.0358 0.1919 -0.3742 | 0.001 | 0.031 | 0.120 | -0.061 | 0.011 | -0.006 | 0.051 |
| 211.0 | A | 0.3796 0.0144 -0.0581 | 0.122 | 0.000 | 0.003 | -0.001 | -0.019 | 0.005 | 0.042 |
| 211.9 | A | 0.0652 -0.1424 -0.1802 | 0.004 | 0.017 | 0.027 | 0.022 | -0.010 | -0.008 | 0.016 |
| 212.4 | A | -0.0563 0.3188 -1.0479 | 0.003 | 0.085 | 0.921 | -0.280 | 0.049 | -0.015 | 0.336 |
| 215.7 | A | 0.0124 0.4821 -0.9620 | 0.000 | 0.189 | 0.752 | -0.377 | -0.010 | 0.005 | 0.314 |
| 220.1 | A | -0.3835 -0.0803 0.2255 | 0.115 | 0.005 | 0.040 | -0.014 | -0.068 | 0.024 | 0.053 |
| 222.3 | A | 0.2050 -0.0284 -0.1428 | 0.032 | 0.001 | 0.016 | 0.003 | -0.022 | -0.004 | 0.016 |
| 222.7 | A | 0.1102 0.0619 0.2576 | 0.009 | 0.003 | 0.051 | 0.012 | 0.022 | 0.005 | 0.021 |
| 229.9 | A | 0.1486 -0.0878 -0.1800 | 0.016 | 0.006 | 0.023 | 0.011 | -0.019 | -0.009 | 0.015 |
| 230.6 | A | 0.1165 0.0506 0.1686 | 0.010 | 0.002 | 0.020 | 0.006 | 0.014 | 0.004 | 0.011 |
| 231.3 | A | -0.1576 0.1951 -0.3176 | 0.018 | 0.027 | 0.071 | -0.044 | 0.035 | -0.022 | 0.039 |
| 233.6 | A | 0.7958 0.0328 -0.0632 | 0.439 | 0.001 | 0.003 | -0.001 | -0.035 | 0.018 | 0.148 |
| 239.3 | A | -0.2234 0.0156 0.0785 | 0.033 | 0.000 | 0.004 | 0.001 | -0.012 | -0.002 | 0.012 |
| 241.9 | A | 0.0609 -0.1082 0.4438 | 0.002 | 0.008 | 0.127 | -0.031 | 0.017 | -0.004 | 0.046 |
| 242.7 | A | 0.0916 0.0420 -0.0289 | 0.005 | 0.001 | 0.001 | -0.001 | -0.002 | 0.002 | 0.002 |
| 245.8 | A | 0.2038 -0.0787 0.2078 | 0.026 | 0.004 | 0.027 | -0.010 | 0.027 | -0.010 | 0.019 |
| 247.1 | A | 0.4001 0.0749 -0.0411 | 0.099 | 0.003 | 0.001 | -0.002 | -0.010 | 0.019 | 0.035 |
| 248.5 | A | -0.2385 -0.0233 0.0071 | 0.035 | 0.000 | 0.000 | 0.000 | -0.001 | 0.003 | 0.012 |
| 252.0 | A | -0.0029 0.0462 -0.2011 | 0.000 | 0.001 | 0.024 | -0.006 | 0.000 | 0.000 | 0.008 |
| 255.1 | A | -0.0084 -0.0200 0.0699 | 0.000 | 0.000 | 0.003 | -0.001 | 0.000 | 0.000 | 0.001 |
| 261.9 | A | -0.0019 -0.1367 0.2783 | 0.000 | 0.010 | 0.043 | -0.021 | 0.000 | 0.000 | 0.018 |
| 262.4 | A | 0.0056 0.3290 -0.0050 | 0.000 | 0.059 | 0.000 | -0.001 | 0.000 | 0.001 | 0.020 |
| 265.5 | A | 0.0274 0.5892 0.2395 | 0.000 | 0.186 | 0.031 | 0.076 | 0.004 | 0.009 | 0.072 |
| 265.9 | A | 0.0392 0.3245 0.1401 | 0.001 | 0.056 | 0.011 | 0.024 | 0.003 | 0.007 | 0.023 |
| 270.0 | A | -0.0568 0.4894 0.2257 | 0.002 | 0.124 | 0.026 | 0.057 | -0.007 | -0.014 | 0.051 |
| 270.4 | A | -0.1037 -0.6021 -0.1552 | 0.006 | 0.188 | 0.012 | 0.048 | 0.008 | 0.032 | 0.069 |
| 272.1 | A | 0.0849 -0.7535 -0.1717 | 0.004 | 0.290 | 0.015 | 0.066 | -0.007 | -0.033 | 0.103 |
| 274.3 | A | -0.0065 0.3405 0.0108 | 0.000 | 0.058 | 0.000 | 0.002 | 0.000 | -0.001 | 0.019 |
| 277.2 | A | -0.3453 -0.0096 0.0416 | 0.059 | 0.000 | 0.001 | 0.000 | -0.007 | 0.002 | 0.020 |
| 278.3 | A | -0.5104 0.2658 -0.0466 | 0.127 | 0.035 | 0.001 | -0.006 | 0.012 | -0.066 | 0.054 |
| 279.3 | A | -0.3880 -0.0735 0.0520 | 0.073 | 0.003 | 0.001 | -0.002 | -0.010 | 0.014 | 0.026 |
| 281.2 | A | -0.4733 -0.1924 -0.0587 | 0.107 | 0.018 | 0.002 | 0.005 | 0.013 | 0.044 | 0.042 |
| 283.1 | A | 0.0348 0.4244 -0.0172 | 0.001 | 0.085 | 0.000 | -0.003 | 0.000 | 0.007 | 0.029 |
| 285.3 | A | -0.0511 0.0512 -0.4734 | 0.001 | 0.001 | 0.104 | -0.011 | 0.011 | -0.001 | 0.036 |
| 286.9 | A | -0.5346 0.0121 -0.0422 | 0.131 | 0.000 | 0.001 | 0.000 | 0.010 | -0.003 | 0.044 |
| 290.3 | A | -0.1425 -0.1312 -0.2962 | 0.009 | 0.008 | 0.039 | 0.017 | 0.019 | 0.008 | 0.019 |
| 290.9 | A | -0.2493 0.1614 0.3379 | 0.028 | 0.012 | 0.051 | 0.024 | -0.038 | -0.018 | 0.030 |
| 296.5 | A | 0.4044 0.0293 0.0497 | 0.070 | 0.000 | 0.001 | 0.001 | 0.009 | 0.005 | 0.024 |
| 299.2 | A | -0.0588 0.1633 0.2566 | 0.001 | 0.011 | 0.028 | 0.018 | -0.006 | -0.004 | 0.014 |
| 301.1 | A | -0.0438 0.2222 0.3233 | 0.001 | 0.021 | 0.044 | 0.030 | -0.006 | -0.004 | 0.022 |
| 305.1 | A | -0.0687 0.1091 -0.0242 | 0.002 | 0.005 | 0.000 | -0.001 | 0.001 | -0.003 | 0.002 |
| 306.2 | A | -0.0449 -0.8124 -0.2361 | 0.001 | 0.266 | 0.022 | 0.077 | 0.004 | 0.015 | 0.097 |
| 316.0 | A | 0.0044 -0.0657 -0.0510 | 0.000 | 0.002 | 0.001 | 0.001 | 0.000 | 0.000 | 0.001 |
| 316.7 | A | -0.0011 -0.0913 -0.1802 | 0.000 | 0.003 | 0.012 | 0.006 | 0.000 | 0.000 | 0.005 |
| 317.4 | A | 0.0225 0.0531 0.0889 | 0.000 | 0.001 | 0.003 | 0.002 | 0.001 | 0.000 | 0.001 |
| 323.4 | A | 0.0154 -0.2880 -0.1366 | 0.000 | 0.030 | 0.007 | 0.014 | -0.001 | -0.002 | 0.012 |
| 325.6 | A | -0.0414 0.0325 0.1277 | 0.001 | 0.000 | 0.006 | 0.001 | -0.002 | 0.000 | 0.002 |
| 326.7 | A | -0.0873 -0.0150 -0.0473 | 0.003 | 0.000 | 0.001 | 0.000 | 0.001 | 0.000 | 0.001 |
| 333.3 | A | 0.1603 -0.0135 -0.0060 | 0.009 | 0.000 | 0.000 | 0.000 | 0.000 | -0.001 | 0.003 |
| 340.6 | A | -0.0049 -0.1674 0.0056 | 0.000 | 0.009 | 0.000 | 0.000 | 0.000 | 0.000 | 0.003 |
| 347.3 | A | -0.0576 -0.0018 -0.0021 | 0.001 | 0.000 | 0.000 | 0.000 | 0.000 | 0.000 | 0.000 |
| 349.4 | A | -0.0164 0.0158 0.0044 | 0.000 | 0.000 | 0.000 | 0.000 | 0.000 | 0.000 | 0.000 |
| 357.4 | A | -0.0007 0.4527 0.3353 | 0.000 | 0.061 | 0.033 | 0.045 | 0.000 | 0.000 | 0.031 |
| 370.8 | A | -0.0950 -0.0048 -0.0050 | 0.002 | 0.000 | 0.000 | 0.000 | 0.000 | 0.000 | 0.001 |
| 388.9 | A | 0.0102 0.2680 0.1217 | 0.000 | 0.018 | 0.004 | 0.008 | 0.000 | 0.001 | 0.007 |
| 389.1 | A | 0.0973 -0.0481 -0.0195 | 0.002 | 0.001 | 0.000 | 0.000 | 0.000 | -0.001 | 0.001 |
| 405.1 | A | 0.0119 0.1818 0.0048 | 0.000 | 0.008 | 0.000 | 0.000 | 0.000 | 0.000 | 0.003 |
| 405.4 | A | 0.0277 0.0716 0.0032 | 0.000 | 0.001 | 0.000 | 0.000 | 0.000 | 0.000 | 0.000 |
| 415.4 | A | 0.0130 -0.2759 0.1397 | 0.000 | 0.017 | 0.004 | -0.008 | 0.000 | -0.001 | 0.007 |
| 417.3 | A | 0.0525 0.0088 -0.0033 | 0.001 | 0.000 | 0.000 | 0.000 | 0.000 | 0.000 | 0.000 |
| 425.4 | A | -0.0035 -0.5332 -0.3235 | 0.000 | 0.059 | 0.022 | 0.036 | 0.000 | 0.000 | 0.027 |

In 1 of the 360 displaced cells the energy misses what the forces imply, by 1.8 meV, so the electrons probably settled in another state there. The force constants include those forces, so the modes and all that rests on them are unreliable, and a soft or imaginary one here doesn't show that the structure is unstable.

The modes at 25 cm⁻¹ (A) and 26 cm⁻¹ (A) can't be told from zero, as the noise in the force constants is worth up to 45 cm⁻¹ there.

Since a mode that carries a dipole isn't safely real, the harmonic static permittivity isn't defined. ε∞ and the real modes alone give a mean of 10.35.

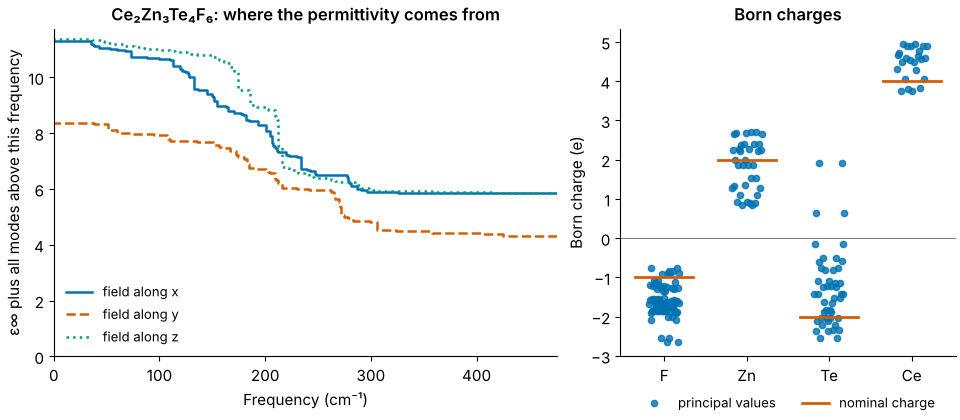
Left: the diagonal entries of the permittivity of polymorph S1 of Ce2Zn3Te4F6, as ε∞ plus what each real polar mode adds, summed from the highest mode down. Modes that aren't safely real are left out, so they don't reach a static value. Right: the three principal values of the Born charge of each site, by element.

### Longitudinal modes

A long longitudinal wave of polarisation carries its own field, which stiffens it. For a wave along the unit vector q, the dynamical matrix gains 4π(e²/4πε₀) (q·p)(q·p)′/(V q·ε∞·q) between any two polar modes. The table has the polar modes' frequencies in cm⁻¹, in order, without that field and for waves along each axis. A row needn't be one mode throughout, since the field mixes them.

| No field | q along x | q along y | q along z |
| --- | --- | --- | --- |
| 25.4 | 25.4 | 25.4 | 25.4 |
| 25.8 | 25.9 | 25.9 | 25.9 |
| 34.8 | 34.9 | 34.8 | 34.8 |
| 35.9 | 35.9 | 36.0 | 36.0 |
| 36.7 | 36.8 | 36.7 | 36.7 |
| 38.0 | 38.0 | 38.0 | 38.0 |
| 38.4 | 38.4 | 38.4 | 38.4 |
| 41.8 | 41.8 | 41.8 | 41.8 |
| 42.6 | 42.7 | 42.6 | 42.6 |
| 45.4 | 45.4 | 45.4 | 45.5 |
| 45.7 | 45.7 | 45.7 | 45.7 |
| 47.8 | 47.8 | 47.8 | 47.8 |
| 48.0 | 48.0 | 48.0 | 48.0 |
| 50.9 | 50.9 | 51.2 | 50.9 |
| 51.8 | 51.8 | 52.1 | 51.9 |
| 53.4 | 53.4 | 53.4 | 53.4 |
| 55.5 | 55.5 | 55.5 | 55.5 |
| 55.9 | 55.9 | 55.9 | 55.9 |
| 57.1 | 57.1 | 57.1 | 57.1 |
| 59.4 | 59.4 | 59.7 | 59.4 |
| 60.0 | 60.0 | 60.0 | 60.0 |
| 61.9 | 61.9 | 61.9 | 61.9 |
| 65.1 | 65.1 | 65.1 | 65.1 |
| 65.4 | 65.4 | 65.4 | 65.4 |
| 65.8 | 65.9 | 65.8 | 65.8 |
| 66.7 | 66.7 | 66.7 | 66.7 |
| 66.9 | 66.9 | 66.9 | 66.9 |
| 67.6 | 67.6 | 67.7 | 67.8 |
| 68.0 | 68.1 | 68.0 | 68.0 |
| 70.6 | 70.6 | 70.6 | 70.6 |
| 71.6 | 71.6 | 71.6 | 71.6 |
| 72.9 | 73.0 | 73.0 | 72.9 |
| 73.1 | 73.8 | 73.2 | 73.1 |
| 75.3 | 75.4 | 75.3 | 75.3 |
| 76.0 | 76.0 | 76.0 | 76.1 |
| 82.4 | 82.4 | 82.4 | 82.5 |
| 85.9 | 85.9 | 85.9 | 85.9 |
| 88.3 | 88.4 | 88.3 | 88.3 |
| 88.6 | 88.6 | 88.7 | 88.7 |
| 92.2 | 92.2 | 92.2 | 92.2 |
| 93.6 | 93.6 | 93.6 | 93.6 |
| 94.8 | 94.8 | 94.9 | 94.8 |
| 98.3 | 98.3 | 98.3 | 98.5 |
| 99.4 | 99.4 | 99.4 | 99.4 |
| 104.2 | 104.2 | 104.3 | 104.2 |
| 104.9 | 104.9 | 104.9 | 104.9 |
| 107.4 | 107.4 | 107.5 | 107.4 |
| 108.2 | 108.3 | 108.7 | 108.3 |
| 110.0 | 110.1 | 110.7 | 110.1 |
| 112.4 | 113.3 | 112.5 | 112.4 |
| 113.6 | 113.6 | 113.6 | 113.6 |
| 114.8 | 114.8 | 114.8 | 114.9 |
| 118.7 | 118.7 | 118.7 | 118.7 |
| 119.4 | 119.7 | 119.4 | 119.4 |
| 120.9 | 121.3 | 120.9 | 120.9 |
| 121.5 | 121.6 | 121.5 | 121.5 |
| 124.3 | 124.4 | 124.3 | 124.3 |
| 126.2 | 126.2 | 126.2 | 126.2 |
| 126.3 | 126.3 | 126.3 | 126.5 |
| 126.7 | 126.9 | 126.7 | 126.7 |
| 127.5 | 127.8 | 127.5 | 127.5 |
| 127.9 | 128.0 | 127.9 | 127.9 |
| 132.7 | 134.8 | 132.7 | 132.7 |
| 135.3 | 135.5 | 135.4 | 135.5 |
| 136.2 | 136.3 | 136.2 | 136.2 |
| 137.2 | 137.3 | 137.2 | 137.3 |
| 138.7 | 138.8 | 138.8 | 138.8 |
| 139.9 | 139.9 | 139.9 | 139.9 |
| 145.1 | 145.7 | 145.1 | 145.1 |
| 145.7 | 145.8 | 145.7 | 145.7 |
| 147.5 | 147.5 | 147.6 | 147.6 |
| 149.6 | 150.0 | 149.6 | 149.6 |
| 150.9 | 150.9 | 151.3 | 151.0 |
| 151.6 | 152.5 | 151.6 | 151.6 |
| 154.5 | 156.0 | 154.5 | 154.5 |
| 156.0 | 156.1 | 156.6 | 156.4 |
| 159.0 | 159.0 | 159.0 | 159.1 |
| 160.0 | 160.1 | 160.0 | 160.0 |
| 160.7 | 160.8 | 160.9 | 160.9 |
| 162.8 | 162.9 | 162.8 | 162.8 |
| 163.8 | 163.8 | 163.8 | 163.8 |
| 164.8 | 166.1 | 164.8 | 164.8 |
| 166.9 | 166.9 | 167.6 | 167.4 |
| 167.8 | 167.8 | 167.8 | 167.8 |
| 170.5 | 170.5 | 170.5 | 170.5 |
| 170.5 | 171.0 | 170.6 | 171.0 |
| 171.1 | 171.2 | 171.1 | 171.1 |
| 172.7 | 172.8 | 173.4 | 172.7 |
| 174.6 | 174.6 | 175.1 | 175.1 |
| 175.1 | 175.1 | 175.3 | 177.2 |
| 177.2 | 177.4 | 177.2 | 177.7 |
| 178.5 | 178.5 | 178.6 | 178.6 |
| 178.7 | 178.9 | 178.7 | 178.7 |
| 179.6 | 179.6 | 179.8 | 179.6 |
| 181.9 | 182.3 | 181.9 | 181.9 |
| 182.3 | 183.0 | 183.2 | 182.3 |
| 183.4 | 183.4 | 183.4 | 183.4 |
| 184.4 | 184.4 | 184.8 | 184.5 |
| 184.9 | 185.2 | 185.5 | 184.9 |
| 185.6 | 185.6 | 187.1 | 187.3 |
| 187.3 | 187.3 | 187.6 | 187.6 |
| 187.6 | 187.7 | 187.7 | 189.0 |
| 189.7 | 189.7 | 189.7 | 189.7 |
| 190.6 | 190.6 | 190.6 | 191.1 |
| 192.5 | 192.5 | 192.7 | 192.7 |
| 193.1 | 194.1 | 193.1 | 193.1 |
| 195.3 | 195.3 | 195.3 | 195.3 |
| 200.6 | 200.6 | 200.8 | 200.9 |
| 201.1 | 202.0 | 201.1 | 201.1 |
| 202.9 | 202.9 | 203.7 | 203.0 |
| 204.2 | 204.8 | 204.2 | 204.2 |
| 206.2 | 206.4 | 206.2 | 206.2 |
| 206.4 | 207.1 | 206.5 | 206.4 |
| 207.6 | 208.8 | 207.6 | 207.6 |
| 209.3 | 209.3 | 209.4 | 209.4 |
| 209.6 | 210.2 | 210.1 | 209.8 |
| 210.3 | 210.4 | 211.0 | 210.6 |
| 211.0 | 211.9 | 211.1 | 211.0 |
| 211.9 | 212.4 | 212.0 | 211.9 |
| 212.4 | 215.2 | 213.6 | 214.3 |
| 215.7 | 215.7 | 219.8 | 219.9 |
| 220.1 | 221.4 | 221.5 | 222.2 |
| 222.3 | 222.6 | 222.4 | 222.5 |
| 222.7 | 223.7 | 223.0 | 229.2 |
| 229.9 | 230.0 | 230.0 | 230.3 |
| 230.6 | 230.6 | 230.6 | 230.9 |
| 231.3 | 231.4 | 232.0 | 233.5 |
| 233.6 | 238.6 | 233.6 | 238.4 |
| 239.3 | 241.6 | 239.3 | 239.5 |
| 241.9 | 242.2 | 242.0 | 242.7 |
| 242.7 | 243.1 | 242.7 | 245.2 |
| 245.8 | 246.0 | 245.8 | 247.1 |
| 247.1 | 248.2 | 247.2 | 248.5 |
| 248.5 | 252.0 | 248.5 | 250.7 |
| 252.0 | 254.5 | 252.0 | 254.8 |
| 255.1 | 255.1 | 255.1 | 256.5 |
| 261.9 | 261.9 | 262.0 | 262.4 |
| 262.4 | 262.4 | 262.7 | 263.4 |
| 265.5 | 265.6 | 265.8 | 265.8 |
| 265.9 | 265.9 | 266.9 | 267.5 |
| 270.0 | 270.0 | 270.1 | 270.3 |
| 270.4 | 270.5 | 271.2 | 271.4 |
| 272.1 | 272.1 | 274.0 | 274.2 |
| 274.3 | 274.3 | 277.2 | 274.4 |
| 277.2 | 277.4 | 277.8 | 277.2 |
| 278.3 | 278.9 | 279.2 | 278.4 |
| 279.3 | 280.2 | 280.6 | 279.3 |
| 281.2 | 283.1 | 281.9 | 281.2 |
| 283.1 | 284.2 | 285.3 | 283.1 |
| 285.3 | 285.3 | 286.9 | 286.8 |
| 286.9 | 289.9 | 289.5 | 287.7 |
| 290.3 | 290.5 | 290.6 | 290.6 |
| 290.9 | 294.2 | 293.8 | 295.4 |
| 296.5 | 299.2 | 296.5 | 296.6 |
| 299.2 | 301.1 | 299.5 | 300.0 |
| 301.1 | 304.9 | 301.6 | 304.5 |
| 305.1 | 306.1 | 305.1 | 305.1 |
| 306.2 | 311.0 | 315.9 | 311.0 |
| 316.0 | 316.0 | 316.6 | 316.1 |
| 316.7 | 316.7 | 317.3 | 317.2 |
| 317.4 | 317.4 | 321.1 | 318.8 |
| 323.4 | 323.5 | 325.6 | 324.0 |
| 325.6 | 325.6 | 326.7 | 326.3 |
| 326.7 | 327.0 | 333.1 | 327.0 |
| 333.3 | 334.0 | 333.6 | 333.3 |
| 340.6 | 340.6 | 342.1 | 340.6 |
| 347.3 | 347.4 | 347.3 | 347.3 |
| 349.4 | 349.4 | 349.4 | 349.4 |
| 357.4 | 357.4 | 363.6 | 359.3 |
| 370.8 | 370.9 | 370.8 | 370.8 |
| 388.9 | 388.9 | 389.1 | 389.1 |
| 389.1 | 389.3 | 390.4 | 389.2 |
| 405.1 | 405.1 | 405.3 | 405.1 |
| 405.4 | 405.4 | 405.8 | 405.4 |
| 415.4 | 415.4 | 416.4 | 415.6 |
| 417.3 | 417.4 | 417.3 | 417.3 |
| 425.4 | 425.4 | 431.0 | 426.6 |

Over all directions the highest polar vibration reaches 434 cm⁻¹, against 425 without the field.

### Error bars

The response was calculated again on the same structure on a mesh of 2×2×1, to see how much rests on the k-points. That run printed:

```
  ε∞ (high-frequency dielectric tensor):
        5.602284     0.000395    -0.001105
        0.000387     4.273514    -0.827818
       -0.001096    -0.827785     5.592553
  Born effective charges Z* (e; rows j = field, columns β = displacement):
    site 0:
        -1.61506   -0.08507   -0.01684
        -0.16700   -1.26144   -0.20267
        -0.03797    0.01057   -1.58955
    site 1:
        -0.77268   -0.13884   -0.12391
        -0.12020   -1.89035   -0.00963
        -0.06303   -0.04048   -2.06404
    site 2:
        -1.74561    0.17757    0.02795
         0.29303   -1.31220   -0.08066
         0.02929    0.13150   -1.53664
    site 3:
        -1.66395    0.16271    0.01527
         0.19111   -1.57107    0.43032
         0.01479    0.14247   -1.23553
    site 4:
        -1.68221   -0.05884   -0.00342
        -0.14463   -1.61848    0.38841
        -0.00067    0.16286   -1.29488
    site 5:
        -1.69855   -0.00815   -0.06058
        -0.11600   -1.31033   -0.18194
        -0.02165    0.02950   -1.61813
    site 6:
        -1.67356   -0.17490   -0.01235
        -0.19893   -1.54723    0.40824
        -0.01717    0.14306   -1.24496
    site 7:
        -1.63975    0.09915    0.02697
         0.17724   -1.25913   -0.18086
         0.04547    0.01548   -1.56297
    site 8:
        -1.70625    0.22089    0.00522
         0.28680   -1.38553   -0.09044
         0.02703    0.13478   -1.64469
    site 9:
        -0.98027    0.25956    0.08907
         0.36461   -2.31086   -0.39232
         0.11098   -0.22569   -1.87700
    site 10:
        -1.79367   -0.10638   -0.03774
        -0.14035   -1.51481    0.15093
        -0.03155    0.15142   -1.55506
    site 11:
        -1.75586   -0.17845   -0.04218
        -0.26712   -1.29940   -0.09648
        -0.03377    0.13668   -1.53365
    site 12:
        -1.79419    0.11294    0.03582
         0.11793   -1.52252    0.17018
         0.04107    0.15067   -1.53607
    site 13:
        -1.71489   -0.22010   -0.01633
        -0.26121   -1.37086   -0.10441
        -0.02824    0.14081   -1.64325
    site 14:
        -0.99665    0.30424    0.21280
         0.37946   -2.42740   -0.06602
         0.23873   -0.51000   -1.72674
    site 15:
        -0.82445   -0.00802   -0.02343
        -0.02908   -1.72532   -0.20205
         0.00641    0.17046   -2.01350
    site 16:
        -0.97859   -0.25959   -0.08473
        -0.37134   -2.31033   -0.39789
        -0.10819   -0.23063   -1.87448
    site 17:
        -1.84974    0.09704    0.11024
         0.09244   -1.42043    0.16868
         0.05331    0.11721   -1.45674
    site 18:
        -0.82617    0.00015    0.04595
         0.04101   -1.72550   -0.20185
         0.00139    0.17266   -2.01441
    site 19:
        -1.72112    0.02185    0.07276
         0.12432   -1.31210   -0.15583
         0.02699    0.03424   -1.59547
    site 20:
        -1.67076    0.03966    0.00741
         0.13970   -1.64302    0.41024
        -0.00066    0.16104   -1.28820
    site 21:
        -0.77589    0.13424    0.14561
         0.11499   -1.88773   -0.01106
         0.04063   -0.04033   -2.05662
    site 22:
        -1.85351   -0.09294   -0.11527
        -0.11706   -1.41313    0.15444
        -0.04047    0.12395   -1.47147
    site 23:
        -1.00029   -0.30933   -0.20962
        -0.37914   -2.42438   -0.06778
        -0.22343   -0.50904   -1.73657
    site 24:
         2.20495    0.39085    0.08264
        -0.03295    1.62935   -0.55570
         0.15102   -0.50257    2.32284
    site 25:
         1.94101    0.48926   -0.05271
         0.02434    1.53089   -0.50388
        -0.02008   -0.14587    2.56931
    site 26:
         2.11791   -0.35974    0.14794
        -0.11118    1.17162   -0.42784
         0.06009   -0.44694    1.79206
    site 27:
         2.30525   -0.17557    0.17926
         0.03273    1.32792   -0.45794
        -0.04120   -0.44582    2.04921
    site 28:
         1.93588    0.25544    0.23157
        -0.05751    0.93947   -0.28212
         0.24821   -0.27568    2.24204
    site 29:
         1.94497   -0.48238    0.05582
        -0.01596    1.53466   -0.50178
         0.02182   -0.14133    2.57420
    site 30:
         2.11815    0.36051   -0.14753
         0.11148    1.17083   -0.42796
        -0.06003   -0.44523    1.79292
    site 31:
         1.96764    0.34053    0.52998
        -0.11300    1.03673   -0.39543
         0.69446   -0.10616    2.16124
    site 32:
         1.93384   -0.25639   -0.23106
         0.05721    0.94067   -0.28386
        -0.24673   -0.27728    2.24068
    site 33:
         1.96675   -0.34106   -0.53050
         0.11323    1.03747   -0.39582
        -0.69543   -0.10725    2.15950
    site 34:
         2.30488    0.17851   -0.18219
        -0.02987    1.32857   -0.45865
         0.03647   -0.44655    2.04909
    site 35:
         2.20114   -0.39545   -0.08776
         0.02808    1.62735   -0.55641
        -0.15573   -0.50342    2.32043
    site 36:
        -0.27280   -0.68196    1.07343
        -0.15083   -0.03086    0.09470
         0.67248   -0.07319   -0.62922
    site 37:
        -2.19535    0.11167    0.22355
         0.01431   -1.29869    0.44179
         0.08339    0.41507   -2.02937
    site 38:
         0.32129    1.06002   -1.74042
         0.58604   -0.31962   -0.34066
        -1.07199   -0.45237   -0.08314
    site 39:
        -2.37366    0.04234    0.40932
        -0.03905   -1.29983    0.61698
         0.22057    0.73359   -1.69212
    site 40:
        -1.46610    0.04858   -0.45968
         0.22798   -0.62352    0.46170
        -0.38903    0.38563   -1.85814
    site 41:
        -1.83400   -0.12801    0.16947
        -0.18443   -0.91149    0.36752
         0.08655    0.16765   -1.63707
    site 42:
        -1.80471    0.06512    0.05434
         0.08471   -1.33273    0.26549
         0.01149    0.28711   -1.88706
    site 43:
        -2.19659   -0.11695   -0.21767
        -0.01753   -1.29963    0.44096
        -0.07711    0.41349   -2.02904
    site 44:
        -1.80241   -0.06418   -0.05340
        -0.08730   -1.33405    0.26739
        -0.01199    0.28884   -1.88896
    site 45:
        -1.84019    0.13281   -0.16417
         0.18322   -0.91344    0.36799
        -0.07961    0.17050   -1.63855
    site 46:
        -1.67052   -0.10608    0.26964
        -0.15877   -1.19602    0.21780
         0.29464    0.20784   -2.13171
    site 47:
        -1.47014   -0.04820    0.45877
        -0.22813   -0.62561    0.46266
         0.38723    0.38497   -1.86118
    site 48:
        -2.37375   -0.04256   -0.40862
         0.03905   -1.29826    0.61589
        -0.21894    0.73318   -1.69143
    site 49:
        -1.66746    0.10670   -0.27464
         0.15597   -1.19892    0.22048
        -0.28790    0.21309   -2.13325
    site 50:
         0.31874   -1.05601    1.73592
        -0.58531   -0.31892   -0.33554
         1.07006   -0.44665   -0.08580
    site 51:
        -0.27611    0.68059   -1.06880
         0.15026   -0.03598    0.09050
        -0.66980   -0.07730   -0.63112
    site 52:
         4.47752   -0.19614   -0.06657
        -0.17096    4.57678   -0.12281
        -0.08954   -0.03028    4.62652
    site 53:
         3.77713    0.06797    0.09878
         0.12107    4.90240    0.34424
         0.01243   -0.10479    4.52355
    site 54:
         4.06327    0.01582    0.04546
         0.12262    4.85990    0.62468
         0.05791   -0.42685    4.63927
    site 55:
         3.87610   -0.28154   -0.13249
        -0.18434    4.78182   -0.26790
         0.00233    0.52050    4.59534
    site 56:
         3.77958   -0.07040   -0.11290
        -0.12928    4.90539    0.34675
        -0.02631   -0.10522    4.52445
    site 57:
         4.47529    0.22029    0.02159
         0.21343    4.56930   -0.11747
         0.04010   -0.01755    4.64313
    site 58:
         3.87947    0.26357    0.12932
         0.18488    4.77945   -0.27894
         0.00656    0.50906    4.60339
    site 59:
         4.06671   -0.01735   -0.03435
        -0.16479    4.85056    0.62362
        -0.04567   -0.42539    4.64855
  Z* charge neutrality: 2.329e-4 e pre-enforcement
```

Its mean ε∞ is 5.1561, and its Born charges differ from the first run's by at most 0.080 e. Our DFT code warns that this run's mesh is coarse for a field.

The mean of ε∞ is 5.34 ± 0.19. Worked out again, it changes by 0.188 with the field's response from the other k-mesh.

By our DFT code's own warning the response is unsettled on its k-mesh, so the true error from the mesh may be several times these bars.

The error bars are numerical, and rounded up. They leave out the functional's own error, which is usually the larger, and all effects of temperature.

```
Our DFT code, HSE06 with spin, ε∞ and the Born charges: 60 atoms (P1 at rest), 2×2×1 k-points, 500 eV, 16.2 min on one NVIDIA GB200 GPU
Our DFT code, HSE06 with spin, ε∞ and the Born charges on the finer mesh: 60 atoms (P1 at rest), 3×2×2 k-points, 500 eV, 43.9 min on one NVIDIA GB200 GPU
```

### Limits

The static value is harmonic, at 0 K and fixed cell shape, and leaves out any conduction by ions or electrons.

## Molecular dynamics of Ce2Zn3Te4F6, polymorph S1

Classical molecular dynamics in a learned interatomic potential, by velocity Verlet with stochastic rescaling of the velocities and of the cell, which sample the constant-temperature, constant-pressure ensemble. It asks whether the structure survives heat, where it melts, and how its atoms move. The nuclei are classical, which overstates the heat capacity and the expansion of light or stiffly bound atoms near room temperature, and understates their motion. The potential has no explicit electrons or spins. The runs last tens of picoseconds in small boxes, so surviving them shows that nothing happens quickly, and says nothing of slow decomposition.

### The box

Relaxed again in the learned potential, the cell has 60 atoms, with a = 7.264, b = 13.079 and c = 14.845 Å, α = 113.3°, β = 90.0° and γ = 90.0°. Its volume is 21.591 Å³ per atom, 0.4% less than in r²SCAN+rVV10. This is the smallest cell with its shortest edges, and all directions below refer to it.

| Atom | Element | x | y | z |
| --- | --- | --- | --- | --- |
| 1 | F | 0.0911 | 0.4562 | 0.1783 |
| 2 | F | 0.8965 | 0.5903 | 0.7191 |
| 3 | F | 0.5997 | 0.5798 | 0.0835 |
| 4 | F | 0.5939 | 0.5524 | 0.5908 |
| 5 | F | 0.2264 | 0.5480 | 0.5896 |
| 6 | F | 0.2281 | 0.5377 | 0.8192 |
| 7 | F | 0.0939 | 0.4476 | 0.4092 |
| 8 | F | 0.5911 | 0.5438 | 0.8217 |
| 9 | F | 0.7205 | 0.4209 | 0.9166 |
| 10 | F | 0.4287 | 0.3458 | 0.7697 |
| 11 | F | 0.2199 | 0.6016 | 0.3522 |
| 12 | F | 0.0997 | 0.4202 | 0.9165 |
| 13 | F | 0.7199 | 0.3984 | 0.6478 |
| 14 | F | 0.2205 | 0.5791 | 0.0834 |
| 15 | F | 0.4308 | 0.3567 | 0.4958 |
| 16 | F | 0.9117 | 0.6083 | 0.9648 |
| 17 | F | 0.9287 | 0.6542 | 0.2303 |
| 18 | F | 0.5979 | 0.5998 | 0.3513 |
| 19 | F | 0.4117 | 0.3917 | 0.0352 |
| 20 | F | 0.7281 | 0.4623 | 0.1808 |
| 21 | F | 0.7264 | 0.4520 | 0.4104 |
| 22 | F | 0.3965 | 0.4097 | 0.2809 |
| 23 | F | 0.0979 | 0.4002 | 0.6487 |
| 24 | F | 0.9308 | 0.6433 | 0.5042 |
| 25 | Zn | 0.5330 | 0.1815 | 0.7204 |
| 26 | Zn | 0.5407 | 0.1948 | 0.4380 |
| 27 | Zn | 0.0313 | 0.1030 | 0.8101 |
| 28 | Zn | 0.0014 | 0.0999 | 0.5272 |
| 29 | Zn | 0.3981 | 0.8875 | 0.7725 |
| 30 | Zn | 0.0407 | 0.8052 | 0.5620 |
| 31 | Zn | 0.5313 | 0.8970 | 0.1899 |
| 32 | Zn | 0.6002 | 0.0697 | 0.9822 |
| 33 | Zn | 0.8981 | 0.1125 | 0.2275 |
| 34 | Zn | 0.1002 | 0.9303 | 0.0178 |
| 35 | Zn | 0.5014 | 0.9001 | 0.4728 |
| 36 | Zn | 0.0330 | 0.8185 | 0.2796 |
| 37 | Te | 0.1026 | 0.8118 | 0.8286 |
| 38 | Te | 0.8737 | 0.8927 | 0.4528 |
| 39 | Te | 0.6246 | 0.8500 | 0.9013 |
| 40 | Te | 0.8877 | 0.8918 | 0.1564 |
| 41 | Te | 0.3766 | 0.0966 | 0.2675 |
| 42 | Te | 0.8780 | 0.2071 | 0.9834 |
| 43 | Te | 0.8862 | 0.2028 | 0.7076 |
| 44 | Te | 0.3737 | 0.1073 | 0.5472 |
| 45 | Te | 0.3862 | 0.7972 | 0.2924 |
| 46 | Te | 0.3780 | 0.7929 | 0.0166 |
| 47 | Te | 0.3938 | 0.7910 | 0.5788 |
| 48 | Te | 0.8766 | 0.9034 | 0.7325 |
| 49 | Te | 0.3877 | 0.1082 | 0.8436 |
| 50 | Te | 0.8938 | 0.2090 | 0.4212 |
| 51 | Te | 0.1246 | 0.1500 | 0.0987 |
| 52 | Te | 0.6026 | 0.1882 | 0.1714 |
| 53 | Ce | 0.4116 | 0.4594 | 0.6730 |
| 54 | Ce | 0.9089 | 0.4773 | 0.8043 |
| 55 | Ce | 0.9101 | 0.5084 | 0.0630 |
| 56 | Ce | 0.4093 | 0.5169 | 0.4438 |
| 57 | Ce | 0.4089 | 0.5227 | 0.1957 |
| 58 | Ce | 0.9116 | 0.5406 | 0.3270 |
| 59 | Ce | 0.9093 | 0.4831 | 0.5562 |
| 60 | Ce | 0.4101 | 0.4916 | 0.9370 |

It was repeated 2×2×1 times, which gives 240 atoms and a box 13.6 Å wide at its narrowest. The time step was 2 fs, set by the lightest atom.

### Heating until it flows

Three independent runs began at 100 K and were heated at 20 K/ps at zero pressure, with the cell free to change size and shape. The first run's table has every element. Each row is a mean over 2 ps. An element's order is the projection of its 20 strongest Bragg amplitudes on those of the crystal at rest, Re Σ F(hkl) F₀(hkl)* / Σ |F₀(hkl)|². Vibration lowers it gently, and melting takes it to 0. Its move is the mean squared shift, in Å², of its atoms' mean positions since two rows before. The order counts as lost from where its mean over the atoms stays under 0.25, which sliding layers or turning groups can bring about too. The box flows from where every element's move stays over 1.5 Å².

| T (K) | Enthalpy (meV/atom) | V (Å³/atom) | F order | Zn order | Te order | Ce order | Mean order | F move | Zn move | Te move | Ce move |
| --- | --- | --- | --- | --- | --- | --- | --- | --- | --- | --- | --- |
| 120 | 0.0 | 21.741 | 0.98 | 0.99 | 0.99 | 0.99 | 0.98 | 0.00 | 0.00 | 0.00 | 0.00 |
| 160 | 12.0 | 21.776 | 0.97 | 0.98 | 0.98 | 0.99 | 0.98 | 0.00 | 0.00 | 0.00 | 0.00 |
| 200 | 20.2 | 21.758 | 0.97 | 0.98 | 0.98 | 0.99 | 0.98 | 0.00 | 0.00 | 0.00 | 0.00 |
| 240 | 32.5 | 21.796 | 0.96 | 0.97 | 0.97 | 0.98 | 0.97 | 0.00 | 0.00 | 0.00 | 0.00 |
| 280 | 43.0 | 21.898 | 0.95 | 0.97 | 0.97 | 0.98 | 0.96 | 0.00 | 0.00 | 0.00 | 0.00 |
| 320 | 54.0 | 21.854 | 0.94 | 0.96 | 0.96 | 0.98 | 0.95 | 0.00 | 0.00 | 0.00 | 0.00 |
| 360 | 60.7 | 21.864 | 0.94 | 0.96 | 0.96 | 0.98 | 0.95 | 0.00 | 0.00 | 0.00 | 0.00 |
| 400 | 77.2 | 21.941 | 0.94 | 0.95 | 0.96 | 0.98 | 0.95 | 0.00 | 0.00 | 0.00 | 0.00 |
| 440 | 84.8 | 22.123 | 0.93 | 0.96 | 0.96 | 0.97 | 0.95 | 0.00 | 0.00 | 0.00 | 0.00 |
| 480 | 95.5 | 21.974 | 0.92 | 0.96 | 0.95 | 0.97 | 0.95 | 0.00 | 0.00 | 0.00 | 0.00 |
| 520 | 111.8 | 22.021 | 0.92 | 0.95 | 0.95 | 0.97 | 0.94 | 0.00 | 0.00 | 0.00 | 0.00 |
| 560 | 116.6 | 22.120 | 0.92 | 0.95 | 0.94 | 0.97 | 0.94 | 0.00 | 0.00 | 0.00 | 0.00 |
| 600 | 122.8 | 22.081 | 0.92 | 0.93 | 0.93 | 0.97 | 0.93 | 0.00 | 0.01 | 0.00 | 0.00 |
| 640 | 139.9 | 21.943 | 0.91 | 0.93 | 0.93 | 0.97 | 0.93 | 0.00 | 0.01 | 0.00 | 0.00 |
| 680 | 154.0 | 22.060 | 0.90 | 0.91 | 0.92 | 0.97 | 0.91 | 0.00 | 0.01 | 0.00 | 0.00 |
| 720 | 171.1 | 22.443 | 0.88 | 0.91 | 0.91 | 0.96 | 0.91 | 0.00 | 0.01 | 0.01 | 0.00 |
| 760 | 180.0 | 22.181 | 0.89 | 0.89 | 0.90 | 0.96 | 0.90 | 0.00 | 0.01 | 0.00 | 0.00 |
| 800 | 185.2 | 22.557 | 0.88 | 0.88 | 0.89 | 0.95 | 0.89 | 0.01 | 0.02 | 0.01 | 0.00 |
| 840 | 188.6 | 22.310 | 0.86 | 0.89 | 0.89 | 0.94 | 0.89 | 0.01 | 0.02 | 0.01 | 0.01 |
| 880 | 209.5 | 22.478 | 0.80 | 0.89 | 0.89 | 0.92 | 0.86 | 0.00 | 0.02 | 0.01 | 0.00 |
| 920 | 216.4 | 22.300 | 0.81 | 0.86 | 0.88 | 0.92 | 0.85 | 0.01 | 0.03 | 0.02 | 0.01 |
| 960 | 230.6 | 22.483 | 0.80 | 0.87 | 0.88 | 0.92 | 0.85 | 0.01 | 0.02 | 0.01 | 0.00 |
| 1000 | 244.7 | 22.496 | 0.83 | 0.84 | 0.87 | 0.94 | 0.86 | 0.01 | 0.04 | 0.02 | 0.01 |
| 1040 | 263.5 | 22.739 | 0.80 | 0.85 | 0.86 | 0.92 | 0.84 | 0.01 | 0.03 | 0.02 | 0.01 |
| 1080 | 260.1 | 22.557 | 0.81 | 0.84 | 0.84 | 0.93 | 0.84 | 0.02 | 0.06 | 0.04 | 0.02 |
| 1120 | 290.4 | 22.970 | 0.81 | 0.78 | 0.81 | 0.93 | 0.82 | 0.01 | 0.22 | 0.19 | 0.01 |
| 1160 | 313.6 | 23.142 | 0.76 | 0.77 | 0.78 | 0.91 | 0.79 | 0.02 | 0.16 | 0.10 | 0.02 |
| 1200 | 320.9 | 22.890 | 0.78 | 0.76 | 0.77 | 0.92 | 0.79 | 0.02 | 0.14 | 0.05 | 0.01 |
| 1240 | 332.0 | 22.816 | 0.76 | 0.73 | 0.76 | 0.91 | 0.77 | 0.02 | 0.45 | 0.12 | 0.02 |
| 1280 | 363.2 | 23.027 | 0.76 | 0.67 | 0.72 | 0.91 | 0.75 | 0.03 | 0.87 | 0.24 | 0.03 |
| 1320 | 375.3 | 23.107 | 0.72 | 0.66 | 0.68 | 0.89 | 0.72 | 0.04 | 0.49 | 0.28 | 0.03 |
| 1360 | 392.3 | 23.344 | 0.68 | 0.64 | 0.63 | 0.88 | 0.69 | 0.07 | 0.70 | 0.43 | 0.07 |
| 1400 | 395.8 | 22.987 | 0.72 | 0.48 | 0.58 | 0.89 | 0.66 | 0.06 | 1.62 | 0.57 | 0.06 |
| 1440 | 420.1 | 23.364 | 0.67 | 0.53 | 0.55 | 0.86 | 0.63 | 0.09 | 1.67 | 0.63 | 0.08 |
| 1480 | 474.1 | 23.980 | 0.40 | 0.35 | 0.50 | 0.72 | 0.46 | 1.32 | 3.43 | 1.07 | 0.25 |
| 1520 | 517.6 | 24.737 | 0.20 | 0.19 | 0.30 | 0.51 | 0.27 | 5.13 | 4.87 | 2.15 | 1.15 |
| 1560 | 542.4 | 25.051 | 0.12 | 0.10 | 0.19 | 0.27 | 0.16 | 7.36 | 7.25 | 4.70 | 2.88 |
| 1600 | 567.5 | 25.704 | 0.08 | 0.06 | 0.11 | 0.15 | 0.09 | 9.35 | 9.69 | 5.18 | 3.77 |
| 1640 | 584.5 | 26.700 | 0.07 | 0.08 | 0.06 | 0.12 | 0.08 | 14.65 | 11.00 | 6.50 | 6.32 |
| 1680 | 595.4 | 26.308 | 0.08 | 0.08 | -0.01 | 0.03 | 0.05 | 12.92 | 11.17 | 6.69 | 6.76 |
| 1720 | 614.5 | 26.328 | 0.07 | 0.13 | 0.04 | 0.04 | 0.07 | 12.16 | 15.10 | 6.13 | 5.94 |
| 1760 | 631.3 | 25.902 | 0.08 | 0.07 | 0.01 | 0.14 | 0.07 | 12.60 | 18.27 | 11.90 | 5.69 |

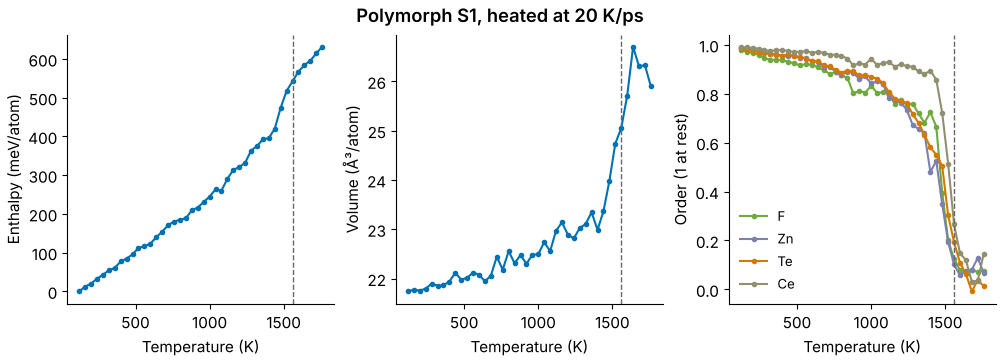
The enthalpy (from the first point), volume and each element's order as polymorph S1 is heated at 20 K/ps in the learned potential. The dashed line, at 1560 K, is where the order's mean over the atoms falls under 0.25 for good.

Heated at 20 K/ps, the crystal lost its order at about 1560 K and flowed from there. A perfect crystal with no surface superheats at this rate, so it would melt below where it flowed.

Another run, with the order's mean over the atoms, and the least move among the elements:

| T (K) | Enthalpy (meV/atom) | V (Å³/atom) | Mean order | Move |
| --- | --- | --- | --- | --- |
| 120 | 0.0 | 21.654 | 0.99 | 0.00 |
| 160 | 8.6 | 21.674 | 0.98 | 0.00 |
| 200 | 19.8 | 21.706 | 0.98 | 0.00 |
| 240 | 28.8 | 21.845 | 0.97 | 0.00 |
| 280 | 39.7 | 21.882 | 0.97 | 0.00 |
| 320 | 50.5 | 21.964 | 0.96 | 0.00 |
| 360 | 62.5 | 22.076 | 0.95 | 0.00 |
| 400 | 71.5 | 21.981 | 0.95 | 0.00 |
| 440 | 79.0 | 21.980 | 0.94 | 0.00 |
| 480 | 96.7 | 22.070 | 0.94 | 0.00 |
| 520 | 111.4 | 22.064 | 0.92 | 0.00 |
| 560 | 120.9 | 22.248 | 0.92 | 0.00 |
| 600 | 125.8 | 22.027 | 0.93 | 0.00 |
| 640 | 137.5 | 22.292 | 0.92 | 0.00 |
| 680 | 159.2 | 22.382 | 0.90 | 0.00 |
| 720 | 171.4 | 22.265 | 0.90 | 0.00 |
| 760 | 180.0 | 22.310 | 0.88 | 0.01 |
| 800 | 186.6 | 22.360 | 0.88 | 0.00 |
| 840 | 193.0 | 22.254 | 0.87 | 0.00 |
| 880 | 212.6 | 22.511 | 0.85 | 0.01 |
| 920 | 222.0 | 22.544 | 0.87 | 0.01 |
| 960 | 221.7 | 22.802 | 0.87 | 0.01 |
| 1000 | 254.3 | 22.797 | 0.84 | 0.01 |
| 1040 | 265.8 | 22.594 | 0.83 | 0.01 |
| 1080 | 280.0 | 22.589 | 0.83 | 0.01 |
| 1120 | 285.2 | 22.571 | 0.83 | 0.01 |
| 1160 | 294.4 | 22.616 | 0.83 | 0.01 |
| 1200 | 305.5 | 22.860 | 0.80 | 0.02 |
| 1240 | 311.5 | 22.910 | 0.79 | 0.03 |
| 1280 | 316.7 | 23.153 | 0.81 | 0.02 |
| 1320 | 361.5 | 23.474 | 0.77 | 0.03 |
| 1360 | 375.8 | 23.609 | 0.69 | 0.10 |
| 1400 | 417.8 | 23.874 | 0.59 | 0.26 |
| 1440 | 463.1 | 24.160 | 0.51 | 0.40 |
| 1480 | 495.4 | 24.580 | 0.33 | 0.78 |
| 1520 | 542.1 | 26.194 | 0.23 | 1.70 |
| 1560 | 570.9 | 26.444 | 0.10 | 3.33 |
| 1600 | 569.8 | 25.660 | 0.07 | 3.66 |
| 1640 | 583.5 | 25.078 | 0.03 | 4.27 |
| 1680 | 595.8 | 25.687 | 0.05 | 5.63 |
| 1720 | 627.2 | 26.701 | 0.07 | 5.73 |

Another run, with the order's mean over the atoms, and the least move among the elements:

| T (K) | Enthalpy (meV/atom) | V (Å³/atom) | Mean order | Move |
| --- | --- | --- | --- | --- |
| 120 | 0.0 | 21.680 | 0.99 | 0.00 |
| 160 | 11.3 | 21.722 | 0.98 | 0.00 |
| 200 | 19.5 | 21.687 | 0.98 | 0.00 |
| 240 | 31.8 | 21.782 | 0.97 | 0.00 |
| 280 | 43.6 | 21.850 | 0.97 | 0.00 |
| 320 | 54.0 | 21.751 | 0.96 | 0.00 |
| 360 | 66.4 | 21.894 | 0.96 | 0.00 |
| 400 | 73.5 | 21.871 | 0.96 | 0.00 |
| 440 | 86.8 | 21.904 | 0.95 | 0.00 |
| 480 | 90.3 | 21.949 | 0.95 | 0.00 |
| 520 | 106.5 | 22.003 | 0.94 | 0.00 |
| 560 | 113.7 | 22.162 | 0.93 | 0.00 |
| 600 | 129.4 | 22.193 | 0.92 | 0.00 |
| 640 | 137.2 | 22.096 | 0.91 | 0.00 |
| 680 | 163.6 | 22.204 | 0.90 | 0.00 |
| 720 | 160.5 | 22.210 | 0.92 | 0.00 |
| 760 | 173.0 | 22.290 | 0.89 | 0.00 |
| 800 | 184.8 | 22.241 | 0.88 | 0.01 |
| 840 | 191.5 | 22.228 | 0.88 | 0.00 |
| 880 | 207.2 | 22.480 | 0.86 | 0.01 |
| 920 | 223.9 | 22.497 | 0.87 | 0.01 |
| 960 | 231.3 | 22.606 | 0.86 | 0.01 |
| 1000 | 238.1 | 22.367 | 0.88 | 0.01 |
| 1040 | 258.9 | 22.225 | 0.84 | 0.01 |
| 1080 | 263.6 | 22.475 | 0.84 | 0.01 |
| 1120 | 276.9 | 22.677 | 0.83 | 0.02 |
| 1160 | 301.1 | 23.008 | 0.81 | 0.03 |
| 1200 | 328.6 | 22.852 | 0.77 | 0.02 |
| 1240 | 352.5 | 22.943 | 0.73 | 0.07 |
| 1280 | 357.5 | 23.020 | 0.68 | 0.05 |
| 1320 | 376.9 | 23.462 | 0.65 | 0.08 |
| 1360 | 393.0 | 23.588 | 0.63 | 0.08 |
| 1400 | 411.0 | 23.606 | 0.65 | 0.14 |
| 1440 | 456.4 | 24.207 | 0.59 | 0.16 |
| 1480 | 466.7 | 24.591 | 0.45 | 0.29 |
| 1520 | 503.5 | 24.553 | 0.28 | 0.90 |
| 1560 | 544.3 | 24.918 | 0.18 | 1.52 |
| 1600 | 582.9 | 25.275 | 0.13 | 2.66 |
| 1640 | 604.5 | 26.101 | 0.12 | 4.36 |
| 1680 | 618.9 | 25.898 | 0.09 | 5.13 |
| 1720 | 595.4 | 25.393 | 0.08 | 7.92 |
| 1760 | 615.0 | 25.880 | 0.05 | 7.94 |
| 1800 | 629.4 | 26.146 | 0.04 | 6.52 |
| 1840 | 653.1 | 26.138 | 0.05 | 7.11 |

Read in the same way, the runs give:

| Run | Order lost (K) | Flows (K) |
| --- | --- | --- |
| 1 | 1560 | 1560 |
| 2 | 1520 | 1520 |
| 3 | 1560 | 1560 |

Over 3 independent heating runs the order was lost at 1547 ± 20 K. That error is the runs' scatter, and leaves out the potential's own. It is the standard error of the mean, or half the step between rows if that is larger.

### The crystal beside its own melt

A second copy of the box was melted, and cooled to 1120 K. That melt and the crystal were each followed there for 8 ps at zero pressure. The enthalpy is from the crystal at rest. Errors are from five blocks, and are doubled, since blocks so short are correlated.

|  | Enthalpy (meV/atom) | V (Å³/atom) |
| --- | --- | --- |
| Crystal | 312.0 ± 2.5 | 22.949 ± 0.079 |
| Melt | 447.6 ± 2.4 | 25.915 ± 0.196 |

So the heat of melting at that temperature is 447.6 − 312.0 = 136 ± 3 meV per atom, and the volume changes by 25.915/22.949 − 1 = 13%. A melt that is thick at that temperature may not have had time to settle, which those errors leave out.

A surface takes away the barrier to melting, so such a melt was stacked on a slab of the crystal 49.5 Å thick, cut across the b axis where that leaves the least dipole. That gave 720 atoms, 78.1 Å long, with two interfaces of 223 Å². Copies settled for 4 ps at each temperature and then ran for 40 ps at zero pressure. Melting takes up heat and freezing gives it out, so the enthalpy shows which side grows. The table has it in meV per atom, from the mean of each run's first three values.

| Time (ps) | 900 K | 1010 K | 1120 K | 1230 K | 1340 K | 1460 K |
| --- | --- | --- | --- | --- | --- | --- |
| 1 | 2.4 | -3.1 | -4.8 | 1.8 | -6.1 | -8.2 |
| 3 | -4.5 | 2.8 | 0.1 | 0.9 | 5.6 | -5.2 |
| 5 | 2.1 | 0.3 | 4.6 | -2.7 | 0.4 | 13.3 |
| 7 | -1.2 | 1.8 | 6.6 | 0.9 | 4.5 | 34.0 |
| 9 | -6.0 | 2.4 | -4.6 | 6.2 | 11.2 | 38.6 |
| 11 | -7.1 | -7.8 | 0.7 | 2.4 | 11.5 | 34.7 |
| 13 | -1.7 | -2.6 | -1.0 | 8.3 | 11.7 | 42.7 |
| 15 | -4.5 | 3.1 | -2.5 | 8.6 | 18.9 | 40.4 |
| 17 | -1.8 | 3.3 | -2.4 | 5.2 | 11.7 | 28.0 |
| 19 | -4.9 | -3.5 | -9.4 | 0.3 | 13.4 | 25.7 |
| 21 | -8.4 | 3.6 | -13.0 | -7.1 | 23.0 | 23.4 |
| 23 | -8.0 | -1.3 | -6.5 | -7.7 | 29.1 | 20.5 |
| 25 | -8.5 | -4.9 | -12.0 | -5.0 | 30.0 | 32.7 |
| 27 | -7.6 | 2.3 | 0.7 | 5.6 | 22.7 | 39.4 |
| 29 | -11.9 | -4.3 | -0.6 | 13.8 | 33.1 | 43.8 |
| 31 | -6.8 | -1.9 | -4.9 | 14.6 | 33.8 | 42.1 |
| 33 | -8.2 | 0.3 | -6.4 | 16.2 | 28.0 | 43.4 |
| 35 | -6.9 | -0.6 | -2.2 | 23.0 | 44.7 | 43.1 |
| 37 | -13.8 | 6.3 | -10.0 | 18.9 | 40.2 | 39.2 |
| 39 | -18.4 | -2.9 | -10.5 | 27.8 | 54.9 | 37.7 |

The mean of the last three values, over the heat of melting of 136 meV per atom, is the run's rise, which is about the share of the box that melted between those times. It misses what melted sooner, so it can be small in a hot run whose slab has gone. Its error is from the scatter between successive values, taken 1.6 times since they are correlated. The table also gives the share of each element's atoms in the slab that ended within 1.5 Å of where they began, and the share of the melt's atoms within 0.7 Å of the crystal's lattice, carried on beyond its faces, at the start and at the end. A run melts if its rise is over 6% and over twice its error. If instead no element kept 30% of its places, its slab counts as gone, by melting while it settled, provided that a colder run melted. Otherwise it has only left its places, as sliding would do too. It grows if half the melt ends on the lattice, or if the enthalpy fell by 6% and the share on the lattice rose by 10 points, since a cold melt also gives out heat by relaxing.

| T (K) | Rise (%) | F kept (%) | Zn kept (%) | Te kept (%) | Ce kept (%) | Melt on the lattice (%) | Verdict |
| --- | --- | --- | --- | --- | --- | --- | --- |
| 900 | -10 ± 3 | 100 | 90 | 95 | 100 | 2 to 4 | steady |
| 1010 | 1 ± 4 | 91 | 84 | 91 | 100 | 6 to 5 | steady |
| 1120 | -6 ± 4 | 100 | 75 | 82 | 100 | 3 to 6 | steady |
| 1230 | 17 ± 3 | 53 | 58 | 70 | 94 | 2 to 2 | melts |
| 1340 | 34 ± 5 | 31 | 20 | 41 | 50 | 2 to 1 | melts |
| 1460 | 30 ± 5 | 0 | 1 | 3 | 0 | 4 to 0 | melts |

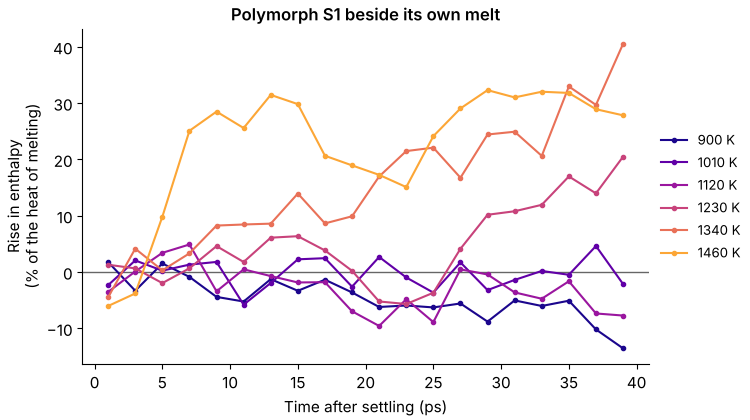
The enthalpy of a box of polymorph S1 and its melt against time, at 6 temperatures, from each run's start and as a share of the heat of melting. A rising line is melting, and a falling one is growth or a relaxing melt. A level line is a slab that neither melts nor grows, or one that has already gone.

Beside its own melt it melted from 1230 K, and at 1120 K did not clearly melt in 40 ps. It was never seen to grow, so the melting point may be well below 1230 K, and below runs in which the slab stood. A complex crystal grows far more slowly than it melts, and a slab this thin can melt a little below the bulk. This is melting to a liquid of the same composition, and a real sample may first split into other compounds, which takes longer than any of these runs.

### Runs at fixed temperatures

Independent runs began from the crystal at rest. Each settled for 10 ps and was measured for 20 ps at zero pressure, and then ran for 20 ps in its mean cell with a weak thermostat, so that the vibrations are undisturbed. The temperatures were chosen from the runs above. The enthalpy is measured from the crystal at rest, and errors are from five blocks.

| T set (K) | T found (K) | Enthalpy (meV/atom) | V (Å³/atom) | a (Å) | b (Å) | c (Å) | α (°) | β (°) | γ (°) |
| --- | --- | --- | --- | --- | --- | --- | --- | --- | --- |
| 300 | 304 | 80.2 ± 1.0 | 21.926 ± 0.021 | 7.290 ± 0.003 | 13.165 ± 0.008 | 14.898 ± 0.011 | 113.05 ± 0.04 | 90.05 ± 0.05 | 89.80 ± 0.14 |
| 500 | 505 | 134.7 ± 0.7 | 22.034 ± 0.050 | 7.299 ± 0.008 | 13.183 ± 0.045 | 14.958 ± 0.026 | 113.26 ± 0.07 | 90.01 ± 0.08 | 89.85 ± 0.31 |
| 700 | 704 | 190.5 ± 1.4 | 22.275 ± 0.019 | 7.315 ± 0.009 | 13.265 ± 0.016 | 14.993 ± 0.019 | 113.24 ± 0.09 | 89.97 ± 0.12 | 89.42 ± 0.16 |
| 925 | 931 | 258.1 ± 1.5 | 22.619 ± 0.048 | 7.332 ± 0.021 | 13.372 ± 0.022 | 15.024 ± 0.025 | 112.83 ± 0.20 | 89.99 ± 0.09 | 89.62 ± 0.17 |
| 1125 | 1104 | 308.5 ± 2.7 | 22.697 ± 0.055 | 7.365 ± 0.009 | 13.407 ± 0.026 | 15.061 ± 0.028 | 113.63 ± 0.20 | 89.72 ± 0.25 | 90.47 ± 0.41 |

A run that is still changing shows a drift. These are successive tenths of each measured stretch, as the enthalpy in meV per atom and V in Å³ per atom.

| Tenth | 300 K | 500 K | 700 K | 925 K | 1125 K |
| --- | --- | --- | --- | --- | --- |
| 1 | 80.5, 21.999 | 133.7, 22.180 | 191.8, 22.211 | 259.7, 22.574 | 320.3, 22.823 |
| 2 | 83.3, 21.928 | 131.8, 22.142 | 189.1, 22.235 | 261.9, 22.372 | 306.5, 22.879 |
| 3 | 81.9, 21.976 | 135.8, 22.134 | 192.9, 22.357 | 262.4, 22.704 | 308.4, 22.483 |
| 4 | 80.3, 21.972 | 136.0, 22.130 | 197.4, 22.186 | 262.4, 22.791 | 305.3, 22.573 |
| 5 | 78.3, 21.826 | 134.3, 22.018 | 195.7, 22.318 | 258.6, 22.612 | 308.9, 22.759 |
| 6 | 76.2, 22.032 | 133.7, 22.016 | 185.8, 22.297 | 251.8, 22.659 | 323.0, 22.763 |
| 7 | 82.9, 21.887 | 136.6, 21.942 | 185.8, 22.414 | 257.9, 22.553 | 306.0, 22.733 |
| 8 | 81.6, 21.931 | 136.3, 21.835 | 193.6, 22.237 | 254.7, 22.556 | 295.7, 22.534 |
| 9 | 78.9, 21.862 | 134.3, 21.924 | 188.4, 22.230 | 252.6, 22.600 | 301.6, 22.604 |
| 10 | 77.6, 21.848 | 134.0, 22.024 | 184.1, 22.261 | 259.1, 22.771 | 309.6, 22.821 |

Straight lines were put through the runs at 300, 500, 700, 925 and 1125 K. They take the two coldest runs, and further ones for as long as the framework stands, no element diffuses and the relaxed frame stays within 3 meV per atom of the coldest's (below). A line's slope is Σ (T − T̄) y / Σ (T − T̄)², where T is the temperature found and Σ (T − T̄)² = 410973 K². With y = ln V, the volume's expansion is 19.425/410973 = 47 ± 5 × 10⁻⁶/K. The same for a, b and c gives 12 ± 2, 25 ± 3 and 13 ± 2 × 10⁻⁶/K. With y the enthalpy in meV, the heat capacity is 117705/410973 = 0.2864 meV/K per atom, or 3.32 ± 0.04 k. The errors are from the blocks' errors, or from the points' scatter about the line where that is larger. These are means over that range with classical nuclei, and a classical harmonic crystal has exactly 3 k.

### Whether it survives

The last frame of each run was relaxed at 0 K, cell and all. A crystal that only vibrated returns to its starting energy, one that gathered defects ends above it, and an end below it is a lower structure or distortion that this box can hold. The framework counts as standing if the order's mean over the atoms is over 0.2 and some element's is over 0.3.

| T (K) | F order | Zn order | Te order | Ce order | Mean order | Relaxed energy (meV/atom) | Relaxed V (Å³/atom) | Atoms off their sites |
| --- | --- | --- | --- | --- | --- | --- | --- | --- |
| 300 | 0.95 | 0.97 | 0.97 | 0.98 | 0.96 | 0.0 | 21.589 | 0 |
| 500 | 0.92 | 0.94 | 0.94 | 0.97 | 0.94 | 0.0 | 21.588 | 0 |
| 700 | 0.87 | 0.91 | 0.91 | 0.95 | 0.90 | 0.0 | 21.587 | 0 |
| 925 | 0.83 | 0.86 | 0.87 | 0.94 | 0.86 | 0.0 | 21.589 | 0 |
| 1125 | 0.81 | 0.78 | 0.79 | 0.94 | 0.82 | 1.9 | 21.593 | 3 Zn, 4 Te |

The framework stood for 50 ps at 300, 500, 700, 925 and 1125 K. Relaxed at 0 K, the last frame from 300, 500, 700 and 925 K returned to the starting structure. That from 1125 K ended 1.9 meV per atom above the starting structure, with 7 atoms more than 0.7 Å from any starting site of their element. No element's own diffusion was resolved while the framework stood.

### Thermal motion

The atoms' paths were followed over the last 40 ps of each run.

The mean squared displacement of F, in Å²:

| Time (ps) | 300 K | 500 K | 700 K | 925 K | 1125 K |
| --- | --- | --- | --- | --- | --- |
| 0.05 | 0.059 | 0.098 | 0.137 | 0.183 | 0.219 |
| 0.10 | 0.067 | 0.119 | 0.176 | 0.249 | 0.312 |
| 0.15 | 0.068 | 0.122 | 0.180 | 0.264 | 0.339 |
| 0.25 | 0.077 | 0.134 | 0.200 | 0.293 | 0.366 |
| 0.45 | 0.088 | 0.152 | 0.243 | 0.353 | 0.428 |
| 0.75 | 0.092 | 0.147 | 0.267 | 0.349 | 0.417 |
| 1.35 | 0.077 | 0.147 | 0.246 | 0.360 | 0.424 |
| 2.30 | 0.078 | 0.132 | 0.213 | 0.302 | 0.377 |
| 4.00 | 0.069 | 0.124 | 0.193 | 0.310 | 0.403 |
| 6.00 | 0.081 | 0.133 | 0.201 | 0.316 | 0.381 |
| 8.00 | 0.073 | 0.130 | 0.218 | 0.323 | 0.402 |
| 10.00 | 0.081 | 0.133 | 0.218 | 0.333 | 0.390 |
| 12.00 | 0.071 | 0.142 | 0.232 | 0.325 | 0.386 |
| 14.00 | 0.080 | 0.136 | 0.228 | 0.343 | 0.400 |
| 16.00 | 0.071 | 0.131 | 0.244 | 0.330 | 0.394 |

The mean squared displacement of Zn, in Å²:

| Time (ps) | 300 K | 500 K | 700 K | 925 K | 1125 K |
| --- | --- | --- | --- | --- | --- |
| 0.05 | 0.024 | 0.042 | 0.056 | 0.078 | 0.092 |
| 0.10 | 0.063 | 0.111 | 0.151 | 0.216 | 0.256 |
| 0.15 | 0.086 | 0.155 | 0.217 | 0.323 | 0.391 |
| 0.25 | 0.135 | 0.244 | 0.343 | 0.525 | 0.640 |
| 0.45 | 0.135 | 0.259 | 0.367 | 0.613 | 0.764 |
| 0.75 | 0.112 | 0.227 | 0.320 | 0.534 | 0.679 |
| 1.35 | 0.101 | 0.257 | 0.313 | 0.543 | 0.691 |
| 2.30 | 0.105 | 0.183 | 0.298 | 0.512 | 0.656 |
| 4.00 | 0.109 | 0.211 | 0.293 | 0.538 | 0.700 |
| 6.00 | 0.114 | 0.242 | 0.325 | 0.588 | 0.700 |
| 8.00 | 0.105 | 0.253 | 0.319 | 0.547 | 0.692 |
| 10.00 | 0.107 | 0.265 | 0.302 | 0.578 | 0.732 |
| 12.00 | 0.115 | 0.246 | 0.287 | 0.563 | 0.760 |
| 14.00 | 0.112 | 0.211 | 0.293 | 0.555 | 0.767 |
| 16.00 | 0.108 | 0.201 | 0.292 | 0.577 | 0.734 |

The mean squared displacement of Te, in Å²:

| Time (ps) | 300 K | 500 K | 700 K | 925 K | 1125 K |
| --- | --- | --- | --- | --- | --- |
| 0.05 | 0.013 | 0.023 | 0.031 | 0.043 | 0.050 |
| 0.10 | 0.040 | 0.068 | 0.093 | 0.131 | 0.154 |
| 0.15 | 0.062 | 0.107 | 0.149 | 0.213 | 0.249 |
| 0.25 | 0.097 | 0.166 | 0.229 | 0.335 | 0.388 |
| 0.45 | 0.111 | 0.199 | 0.273 | 0.425 | 0.488 |
| 0.75 | 0.090 | 0.177 | 0.238 | 0.374 | 0.434 |
| 1.35 | 0.076 | 0.197 | 0.222 | 0.362 | 0.422 |
| 2.30 | 0.079 | 0.128 | 0.209 | 0.327 | 0.393 |
| 4.00 | 0.082 | 0.156 | 0.205 | 0.340 | 0.431 |
| 6.00 | 0.090 | 0.183 | 0.227 | 0.364 | 0.434 |
| 8.00 | 0.080 | 0.203 | 0.232 | 0.360 | 0.443 |
| 10.00 | 0.086 | 0.211 | 0.213 | 0.381 | 0.455 |
| 12.00 | 0.090 | 0.184 | 0.196 | 0.379 | 0.497 |
| 14.00 | 0.089 | 0.150 | 0.210 | 0.359 | 0.475 |
| 16.00 | 0.086 | 0.135 | 0.207 | 0.414 | 0.478 |

The mean squared displacement of Ce, in Å²:

| Time (ps) | 300 K | 500 K | 700 K | 925 K | 1125 K |
| --- | --- | --- | --- | --- | --- |
| 0.05 | 0.012 | 0.020 | 0.027 | 0.036 | 0.043 |
| 0.10 | 0.032 | 0.054 | 0.075 | 0.100 | 0.122 |
| 0.15 | 0.048 | 0.082 | 0.116 | 0.158 | 0.193 |
| 0.25 | 0.065 | 0.113 | 0.166 | 0.238 | 0.288 |
| 0.45 | 0.067 | 0.113 | 0.189 | 0.280 | 0.327 |
| 0.75 | 0.075 | 0.110 | 0.212 | 0.257 | 0.293 |
| 1.35 | 0.054 | 0.111 | 0.191 | 0.274 | 0.310 |
| 2.30 | 0.057 | 0.092 | 0.152 | 0.218 | 0.263 |
| 4.00 | 0.046 | 0.082 | 0.130 | 0.231 | 0.286 |
| 6.00 | 0.061 | 0.085 | 0.138 | 0.227 | 0.258 |
| 8.00 | 0.051 | 0.085 | 0.158 | 0.243 | 0.265 |
| 10.00 | 0.062 | 0.090 | 0.155 | 0.241 | 0.270 |
| 12.00 | 0.048 | 0.092 | 0.164 | 0.255 | 0.258 |
| 14.00 | 0.054 | 0.084 | 0.170 | 0.259 | 0.291 |
| 16.00 | 0.047 | 0.091 | 0.190 | 0.262 | 0.291 |

U is the variance of an atom's position along one direction, for the atoms that kept to one site, with their mean position over each picosecond within 1 Å of it, and B = 8π²U is the thermal factor that diffraction would measure. Their errors are from the scatter among copies of one site, and from how far the run was off its temperature, and are doubled, since the copies don't move independently. The counts and the furthest move compare an atom's mean position in the last picosecond with that in the first, so they leave out vibration and fast turning. D is a sixth of the slope of the mean squared displacement, between a tenth and four tenths of the run. It is resolved if it's over three times its error, from resampling the atoms, and ten atoms went beyond 2 Å, or if it's over twice its error and five went beyond 6 Å. The element then diffuses if two went beyond 6 Å, and otherwise D is an upper limit. Short of that, it changes place if any atom went beyond 2 Å, and strays if over a quarter of its atoms didn't keep to one site. Otherwise it vibrates, off its site if half its atoms ended over 0.5 Å from any.

| T (K) | Element | Atoms | Kept one site | Median from a site (Å) | U (Å²) | B (Å²) | Over 2 Å | Over 6 Å | Furthest (Å) | D (cm²/s) | Verdict |
| --- | --- | --- | --- | --- | --- | --- | --- | --- | --- | --- | --- |
| 300 | F | 96 | 96 | 0.04 | 0.0134 ± 0.0004 | 1.06 ± 0.03 | 0 | 0 | 0.1 | not resolved | vibrates |
| 300 | Zn | 48 | 48 | 0.06 | 0.0180 ± 0.0006 | 1.43 ± 0.05 | 0 | 0 | 0.1 | not resolved | vibrates |
| 300 | Te | 64 | 64 | 0.06 | 0.0139 ± 0.0004 | 1.10 ± 0.03 | 0 | 0 | 0.1 | not resolved | vibrates |
| 300 | Ce | 32 | 32 | 0.04 | 0.0097 ± 0.0004 | 0.76 ± 0.03 | 0 | 0 | 0.1 | not resolved | vibrates |
| 500 | F | 96 | 96 | 0.04 | 0.0231 ± 0.0005 | 1.82 ± 0.04 | 0 | 0 | 0.3 | not resolved | vibrates |
| 500 | Zn | 48 | 48 | 0.09 | 0.0370 ± 0.0011 | 2.92 ± 0.09 | 0 | 0 | 0.3 | not resolved | vibrates |
| 500 | Te | 64 | 64 | 0.08 | 0.0277 ± 0.0007 | 2.19 ± 0.05 | 0 | 0 | 0.2 | not resolved | vibrates |
| 500 | Ce | 32 | 32 | 0.04 | 0.0164 ± 0.0005 | 1.29 ± 0.04 | 0 | 0 | 0.2 | not resolved | vibrates |
| 700 | F | 96 | 96 | 0.14 | 0.0384 ± 0.0006 | 3.03 ± 0.05 | 0 | 0 | 0.2 | not resolved | vibrates |
| 700 | Zn | 48 | 48 | 0.10 | 0.0513 ± 0.0015 | 4.05 ± 0.12 | 0 | 0 | 0.4 | not resolved | vibrates |
| 700 | Te | 64 | 64 | 0.08 | 0.0364 ± 0.0009 | 2.87 ± 0.07 | 0 | 0 | 0.3 | not resolved | vibrates |
| 700 | Ce | 32 | 32 | 0.16 | 0.0286 ± 0.0007 | 2.26 ± 0.05 | 0 | 0 | 0.2 | not resolved | vibrates |
| 925 | F | 96 | 96 | 0.15 | 0.0549 ± 0.0010 | 4.33 ± 0.08 | 0 | 0 | 0.3 | not resolved | vibrates |
| 925 | Zn | 48 | 44 | 0.17 | 0.0810 ± 0.0025 | 6.40 ± 0.19 | 3 | 0 | 2.2 | not resolved | changes place |
| 925 | Te | 64 | 58 | 0.15 | 0.0562 ± 0.0016 | 4.44 ± 0.13 | 0 | 0 | 1.1 | not resolved | vibrates |
| 925 | Ce | 32 | 32 | 0.17 | 0.0402 ± 0.0010 | 3.18 ± 0.08 | 0 | 0 | 0.3 | not resolved | vibrates |
| 1125 | F | 96 | 95 | 0.14 | 0.0667 ± 0.0026 | 5.27 ± 0.21 | 0 | 0 | 0.3 | not resolved | vibrates |
| 1125 | Zn | 48 | 40 | 0.21 | 0.0989 ± 0.0043 | 7.80 ± 0.34 | 1 | 0 | 2.1 | not resolved | changes place |
| 1125 | Te | 64 | 60 | 0.19 | 0.0678 ± 0.0033 | 5.36 ± 0.26 | 1 | 0 | 2.2 | not resolved | changes place |
| 1125 | Ce | 32 | 32 | 0.15 | 0.0471 ± 0.0023 | 3.72 ± 0.18 | 0 | 0 | 0.2 | not resolved | vibrates |

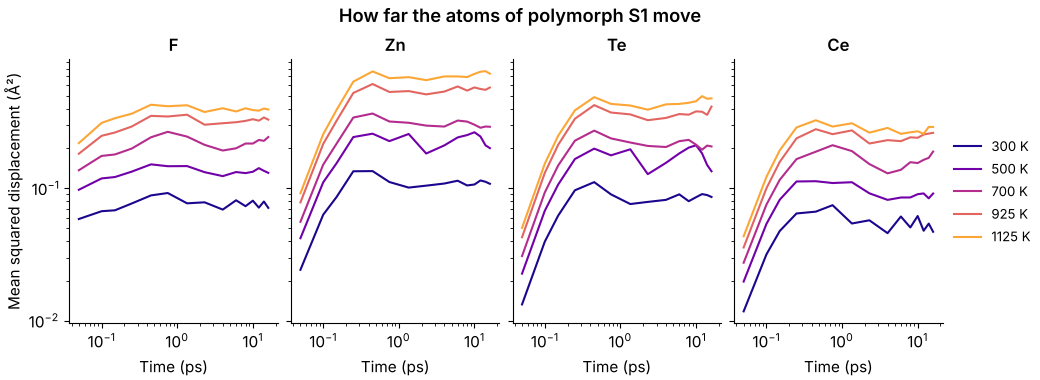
Each element's mean squared displacement against time in polymorph S1, with no defects put in. A level line is bounded motion, such as vibration or a group's turning, and one that keeps rising is hopping, diffusion or the sliding of layers or chains.

### Radial distributions

g(r) is the density of one element's atoms at a distance r from another's, over their mean density. It was gathered in the mean cell in steps of 0.05 Å, and is printed in steps of 0.1 Å from the first that isn't empty.

At 300 K:

| r (Å) | F–F | F–Zn | F–Te | F–Ce | Zn–Zn | Zn–Te | Zn–Ce | Te–Te | Te–Ce | Ce–Ce |
| --- | --- | --- | --- | --- | --- | --- | --- | --- | --- | --- |
| 1.85 | 0 | 0.02 | 0 | 0 | 0 | 0 | 0 | 0 | 0 | 0 |
| 1.95 | 0 | 0.30 | 0 | 0 | 0 | 0 | 0 | 0 | 0 | 0 |
| 2.05 | 0 | 0.93 | 0 | 0 | 0 | 0 | 0 | 0 | 0 | 0 |
| 2.15 | 0 | 1.01 | 0 | 0.40 | 0 | 0 | 0 | 0 | 0 | 0 |
| 2.25 | 0 | 0.54 | 0 | 5.55 | 0 | 0 | 0 | 0 | 0 | 0 |
| 2.35 | 0.04 | 0.20 | 0 | 17.03 | 0 | 0 | 0 | 0 | 0 | 0 |
| 2.45 | 0.76 | 0.09 | 0 | 20.98 | 0 | 0.81 | 0 | 0 | 0 | 0 |
| 2.55 | 3.69 | 0.04 | 0 | 10.85 | 0 | 9.16 | 0 | 0 | 0 | 0 |
| 2.65 | 7.19 | 0.01 | 0 | 3.24 | 0 | 14.79 | 0 | 0.69 | 0 | 0 |
| 2.75 | 6.59 | 0.01 | 0 | 0.61 | 0 | 6.83 | 0 | 2.51 | 0 | 0 |
| 2.85 | 4.40 | 0 | 0.02 | 0.13 | 0 | 1.86 | 0 | 1.01 | 0 | 0 |
| 2.95 | 3.15 | 0 | 0.08 | 0.02 | 0 | 0.42 | 0 | 0.07 | 0 | 0 |
| 3.05 | 2.76 | 0.01 | 0.20 | 0 | 0.02 | 0.11 | 0 | 0 | 0 | 0 |
| 3.15 | 2.05 | 0.01 | 0.29 | 0 | 0.15 | 0.02 | 0 | 0.04 | 0.16 | 0 |
| 3.25 | 1.34 | 0.08 | 0.46 | 0 | 0.32 | 0.02 | 0 | 0.24 | 0.69 | 0 |
| 3.35 | 1.05 | 0.14 | 0.71 | 0 | 0.61 | 0.09 | 0 | 0.55 | 1.23 | 0 |
| 3.45 | 0.85 | 0.28 | 1.14 | 0.02 | 0.68 | 0.20 | 0 | 0.93 | 0.73 | 0 |
| 3.55 | 0.91 | 0.48 | 1.54 | 0.11 | 0.82 | 0.33 | 0 | 0.91 | 0.38 | 0.20 |
| 3.65 | 0.88 | 0.56 | 1.77 | 0.34 | 0.91 | 0.44 | 0.01 | 0.83 | 0.29 | 3.77 |
| 3.75 | 1.00 | 0.59 | 1.64 | 0.75 | 1.45 | 0.61 | 0.11 | 0.54 | 0.24 | 9.76 |
| 3.85 | 0.90 | 0.52 | 1.20 | 1.05 | 2.21 | 0.81 | 0.37 | 0.76 | 0.20 | 4.48 |
| 3.95 | 0.69 | 0.40 | 0.84 | 1.14 | 3.16 | 0.99 | 0.72 | 1.64 | 0.18 | 3.25 |
| 4.05 | 0.42 | 0.34 | 0.69 | 1.04 | 4.32 | 1.09 | 0.99 | 2.67 | 0.16 | 12.28 |
| 4.15 | 0.46 | 0.40 | 0.64 | 0.86 | 4.81 | 1.04 | 1.05 | 3.50 | 0.21 | 12.44 |
| 4.25 | 1.27 | 0.57 | 0.59 | 1.10 | 5.02 | 0.94 | 1.07 | 3.97 | 0.29 | 3.19 |
| 4.35 | 2.45 | 0.76 | 0.58 | 1.98 | 3.61 | 0.87 | 1.01 | 4.03 | 0.33 | 0.25 |
| 4.45 | 3.23 | 0.92 | 0.53 | 2.57 | 2.78 | 1.00 | 0.83 | 3.34 | 0.45 | 0 |
| 4.55 | 3.11 | 0.96 | 0.54 | 2.12 | 2.19 | 1.30 | 0.57 | 2.57 | 0.44 | 0 |
| 4.65 | 2.62 | 0.98 | 0.59 | 0.97 | 1.63 | 1.57 | 0.38 | 1.78 | 0.47 | 0 |
| 4.75 | 1.84 | 0.95 | 0.59 | 0.26 | 1.26 | 1.71 | 0.32 | 1.23 | 0.65 | 0 |
| 4.85 | 1.07 | 0.92 | 0.55 | 0.22 | 0.78 | 1.66 | 0.44 | 0.84 | 0.87 | 0 |
| 4.95 | 0.70 | 0.77 | 0.53 | 0.81 | 0.50 | 1.50 | 0.66 | 0.54 | 1.25 | 0 |
| 5.05 | 0.71 | 0.75 | 0.56 | 1.38 | 0.42 | 1.31 | 0.93 | 0.36 | 1.67 | 0 |
| 5.15 | 0.86 | 0.67 | 0.63 | 1.22 | 0.43 | 1.08 | 0.95 | 0.31 | 2.06 | 0 |
| 5.25 | 1.00 | 0.72 | 0.67 | 1.00 | 0.37 | 0.95 | 0.99 | 0.29 | 2.29 | 0 |
| 5.35 | 0.96 | 0.69 | 0.67 | 1.25 | 0.42 | 0.83 | 0.86 | 0.28 | 2.16 | 0 |
| 5.45 | 0.84 | 0.65 | 0.64 | 1.51 | 0.45 | 0.75 | 0.74 | 0.25 | 1.58 | 0 |
| 5.55 | 0.63 | 0.69 | 0.69 | 1.68 | 0.54 | 0.62 | 0.71 | 0.34 | 1.11 | 0 |
| 5.65 | 0.73 | 0.75 | 0.84 | 1.78 | 0.62 | 0.57 | 0.73 | 0.41 | 0.85 | 0 |
| 5.75 | 0.94 | 0.92 | 1.08 | 1.80 | 0.75 | 0.69 | 0.89 | 0.50 | 0.80 | 0 |
| 5.85 | 1.20 | 1.13 | 1.26 | 1.77 | 0.78 | 0.93 | 1.04 | 0.56 | 0.95 | 0 |
| 5.95 | 1.27 | 1.31 | 1.44 | 1.43 | 0.79 | 1.06 | 1.20 | 0.69 | 1.29 | 0 |

At 500 K:

| r (Å) | F–F | F–Zn | F–Te | F–Ce | Zn–Zn | Zn–Te | Zn–Ce | Te–Te | Te–Ce | Ce–Ce |
| --- | --- | --- | --- | --- | --- | --- | --- | --- | --- | --- |
| 1.85 | 0 | 0.04 | 0 | 0 | 0 | 0 | 0 | 0 | 0 | 0 |
| 1.95 | 0 | 0.42 | 0 | 0 | 0 | 0 | 0 | 0 | 0 | 0 |
| 2.05 | 0 | 0.75 | 0 | 0.03 | 0 | 0 | 0 | 0 | 0 | 0 |
| 2.15 | 0 | 0.76 | 0 | 1.22 | 0 | 0 | 0 | 0 | 0 | 0 |
| 2.25 | 0.01 | 0.49 | 0 | 7.09 | 0 | 0 | 0 | 0 | 0 | 0 |
| 2.35 | 0.24 | 0.26 | 0 | 16.15 | 0 | 0.10 | 0 | 0 | 0 | 0 |
| 2.45 | 1.41 | 0.14 | 0 | 17.23 | 0 | 2.02 | 0 | 0 | 0 | 0 |
| 2.55 | 3.93 | 0.10 | 0 | 10.39 | 0 | 8.78 | 0 | 0.04 | 0 | 0 |
| 2.65 | 5.92 | 0.05 | 0 | 4.40 | 0 | 11.77 | 0 | 0.70 | 0 | 0 |
| 2.75 | 6.12 | 0.03 | 0.01 | 1.68 | 0.01 | 7.45 | 0 | 1.90 | 0 | 0 |
| 2.85 | 4.63 | 0.03 | 0.04 | 0.43 | 0.02 | 2.51 | 0 | 1.25 | 0 | 0 |
| 2.95 | 3.22 | 0.02 | 0.10 | 0.15 | 0.05 | 0.83 | 0 | 0.32 | 0 | 0 |
| 3.05 | 2.60 | 0.03 | 0.20 | 0.04 | 0.06 | 0.35 | 0 | 0.09 | 0.06 | 0 |
| 3.15 | 2.02 | 0.07 | 0.33 | 0.02 | 0.17 | 0.15 | 0 | 0.11 | 0.23 | 0 |
| 3.25 | 1.53 | 0.12 | 0.51 | 0.01 | 0.41 | 0.11 | 0 | 0.29 | 0.62 | 0 |
| 3.35 | 1.22 | 0.20 | 0.81 | 0.04 | 0.50 | 0.15 | 0 | 0.57 | 0.94 | 0 |
| 3.45 | 0.96 | 0.31 | 1.24 | 0.08 | 0.74 | 0.21 | 0 | 0.75 | 0.82 | 0.03 |
| 3.55 | 0.88 | 0.42 | 1.48 | 0.24 | 0.85 | 0.33 | 0 | 0.81 | 0.43 | 0.47 |
| 3.65 | 0.91 | 0.50 | 1.52 | 0.44 | 1.31 | 0.43 | 0.03 | 0.73 | 0.32 | 3.63 |
| 3.75 | 0.89 | 0.49 | 1.39 | 0.59 | 1.82 | 0.61 | 0.21 | 0.77 | 0.25 | 7.63 |
| 3.85 | 0.86 | 0.50 | 1.23 | 0.89 | 2.15 | 0.79 | 0.36 | 1.17 | 0.25 | 5.83 |
| 3.95 | 0.70 | 0.41 | 0.97 | 1.02 | 3.35 | 0.97 | 0.68 | 1.69 | 0.20 | 5.54 |
| 4.05 | 0.60 | 0.44 | 0.76 | 0.96 | 4.02 | 0.94 | 0.94 | 2.59 | 0.15 | 9.62 |
| 4.15 | 0.74 | 0.45 | 0.68 | 1.02 | 4.16 | 1.03 | 0.97 | 3.12 | 0.26 | 10.60 |
| 4.25 | 1.38 | 0.62 | 0.61 | 1.31 | 4.23 | 1.04 | 1.04 | 3.73 | 0.32 | 5.06 |
| 4.35 | 2.25 | 0.69 | 0.60 | 1.77 | 3.59 | 1.00 | 0.81 | 3.62 | 0.36 | 1.01 |
| 4.45 | 2.82 | 0.82 | 0.54 | 2.16 | 2.89 | 1.10 | 0.85 | 3.30 | 0.43 | 0.18 |
| 4.55 | 2.93 | 0.91 | 0.54 | 1.87 | 2.33 | 1.25 | 0.58 | 2.73 | 0.44 | 0 |
| 4.65 | 2.53 | 0.91 | 0.52 | 1.22 | 1.69 | 1.46 | 0.47 | 2.06 | 0.59 | 0 |
| 4.75 | 1.89 | 0.96 | 0.55 | 0.60 | 1.29 | 1.58 | 0.48 | 1.25 | 0.70 | 0 |
| 4.85 | 1.29 | 0.87 | 0.57 | 0.53 | 0.97 | 1.59 | 0.58 | 0.89 | 0.91 | 0 |
| 4.95 | 0.93 | 0.82 | 0.54 | 0.79 | 0.68 | 1.44 | 0.68 | 0.60 | 1.23 | 0 |
| 5.05 | 0.79 | 0.76 | 0.59 | 1.18 | 0.52 | 1.22 | 0.83 | 0.48 | 1.61 | 0 |
| 5.15 | 0.85 | 0.72 | 0.65 | 1.20 | 0.50 | 1.15 | 0.90 | 0.35 | 1.83 | 0 |
| 5.25 | 0.88 | 0.70 | 0.66 | 1.10 | 0.38 | 0.98 | 0.96 | 0.27 | 2.06 | 0 |
| 5.35 | 0.92 | 0.74 | 0.66 | 1.16 | 0.43 | 0.88 | 0.80 | 0.25 | 1.99 | 0 |
| 5.45 | 0.82 | 0.69 | 0.67 | 1.36 | 0.50 | 0.73 | 0.80 | 0.29 | 1.66 | 0 |
| 5.55 | 0.75 | 0.80 | 0.77 | 1.58 | 0.59 | 0.70 | 0.73 | 0.36 | 1.31 | 0 |
| 5.65 | 0.76 | 0.83 | 0.90 | 1.69 | 0.58 | 0.68 | 0.78 | 0.38 | 1.04 | 0 |
| 5.75 | 0.89 | 0.94 | 1.02 | 1.78 | 0.74 | 0.76 | 0.83 | 0.47 | 0.93 | 0 |
| 5.85 | 1.06 | 1.07 | 1.24 | 1.66 | 0.77 | 0.86 | 1.04 | 0.61 | 1.01 | 0 |
| 5.95 | 1.15 | 1.21 | 1.34 | 1.58 | 0.69 | 1.02 | 1.08 | 0.75 | 1.23 | 0 |

At 700 K:

| r (Å) | F–F | F–Zn | F–Te | F–Ce | Zn–Zn | Zn–Te | Zn–Ce | Te–Te | Te–Ce | Ce–Ce |
| --- | --- | --- | --- | --- | --- | --- | --- | --- | --- | --- |
| 1.75 | 0 | 0.01 | 0 | 0 | 0 | 0 | 0 | 0 | 0 | 0 |
| 1.85 | 0 | 0.07 | 0 | 0 | 0 | 0 | 0 | 0 | 0 | 0 |
| 1.95 | 0 | 0.45 | 0 | 0 | 0 | 0 | 0 | 0 | 0 | 0 |
| 2.05 | 0 | 0.70 | 0 | 0.09 | 0 | 0 | 0 | 0 | 0 | 0 |
| 2.15 | 0 | 0.57 | 0 | 1.79 | 0 | 0 | 0 | 0 | 0 | 0 |
| 2.25 | 0.06 | 0.48 | 0 | 8.23 | 0 | 0 | 0 | 0 | 0 | 0 |
| 2.35 | 0.41 | 0.23 | 0 | 15.14 | 0 | 0.17 | 0 | 0 | 0 | 0 |
| 2.45 | 1.74 | 0.17 | 0 | 15.56 | 0 | 2.57 | 0 | 0 | 0 | 0 |
| 2.55 | 3.91 | 0.13 | 0 | 9.86 | 0 | 8.64 | 0 | 0.06 | 0 | 0 |
| 2.65 | 5.43 | 0.07 | 0 | 4.92 | 0.02 | 10.48 | 0 | 0.80 | 0 | 0 |
| 2.75 | 5.76 | 0.05 | 0.01 | 2.15 | 0 | 7.09 | 0 | 1.65 | 0 | 0 |
| 2.85 | 4.44 | 0.05 | 0.04 | 0.89 | 0 | 3.09 | 0 | 1.23 | 0 | 0 |
| 2.95 | 3.42 | 0.05 | 0.10 | 0.31 | 0.03 | 1.26 | 0 | 0.45 | 0 | 0 |
| 3.05 | 2.66 | 0.06 | 0.23 | 0.15 | 0.17 | 0.48 | 0 | 0.16 | 0.04 | 0 |
| 3.15 | 2.10 | 0.06 | 0.34 | 0.06 | 0.28 | 0.26 | 0 | 0.12 | 0.28 | 0 |
| 3.25 | 1.61 | 0.13 | 0.56 | 0.05 | 0.45 | 0.16 | 0 | 0.30 | 0.49 | 0 |
| 3.35 | 1.22 | 0.19 | 0.82 | 0.06 | 0.55 | 0.18 | 0 | 0.57 | 0.72 | 0 |
| 3.45 | 1.07 | 0.29 | 1.09 | 0.12 | 0.87 | 0.21 | 0.01 | 0.66 | 0.78 | 0.12 |
| 3.55 | 1.01 | 0.36 | 1.38 | 0.24 | 1.01 | 0.35 | 0.01 | 0.68 | 0.58 | 0.75 |
| 3.65 | 0.90 | 0.40 | 1.40 | 0.40 | 1.37 | 0.47 | 0.07 | 0.85 | 0.38 | 3.01 |
| 3.75 | 0.87 | 0.45 | 1.32 | 0.64 | 1.76 | 0.65 | 0.21 | 0.92 | 0.28 | 6.95 |
| 3.85 | 0.75 | 0.47 | 1.19 | 0.80 | 2.38 | 0.80 | 0.37 | 1.30 | 0.25 | 6.32 |
| 3.95 | 0.73 | 0.48 | 0.98 | 0.87 | 3.31 | 0.92 | 0.49 | 1.63 | 0.23 | 5.96 |
| 4.05 | 0.69 | 0.45 | 0.87 | 1.01 | 3.91 | 1.01 | 0.75 | 2.48 | 0.20 | 9.10 |
| 4.15 | 0.92 | 0.52 | 0.71 | 1.10 | 3.73 | 1.03 | 0.97 | 3.01 | 0.23 | 9.50 |
| 4.25 | 1.42 | 0.61 | 0.64 | 1.37 | 3.82 | 1.00 | 0.91 | 3.35 | 0.34 | 5.60 |
| 4.35 | 2.22 | 0.66 | 0.57 | 1.77 | 3.47 | 1.03 | 0.84 | 3.66 | 0.32 | 2.12 |
| 4.45 | 2.64 | 0.75 | 0.56 | 1.94 | 2.99 | 1.18 | 0.82 | 3.30 | 0.39 | 0.39 |
| 4.55 | 2.72 | 0.90 | 0.57 | 1.76 | 2.24 | 1.22 | 0.66 | 2.77 | 0.53 | 0.03 |
| 4.65 | 2.44 | 0.89 | 0.55 | 1.24 | 1.77 | 1.40 | 0.61 | 2.10 | 0.57 | 0 |
| 4.75 | 1.88 | 0.88 | 0.56 | 0.80 | 1.45 | 1.51 | 0.57 | 1.43 | 0.66 | 0 |
| 4.85 | 1.41 | 0.87 | 0.55 | 0.63 | 1.05 | 1.55 | 0.61 | 1.02 | 0.92 | 0 |
| 4.95 | 1.03 | 0.79 | 0.59 | 0.88 | 0.77 | 1.42 | 0.62 | 0.66 | 1.14 | 0 |
| 5.05 | 0.94 | 0.79 | 0.57 | 1.08 | 0.59 | 1.25 | 0.78 | 0.48 | 1.44 | 0 |
| 5.15 | 0.87 | 0.71 | 0.59 | 1.18 | 0.53 | 1.14 | 0.83 | 0.39 | 1.73 | 0 |
| 5.25 | 0.84 | 0.72 | 0.69 | 1.15 | 0.51 | 0.93 | 0.84 | 0.29 | 2.02 | 0 |
| 5.35 | 0.86 | 0.74 | 0.65 | 1.12 | 0.49 | 0.87 | 0.86 | 0.29 | 1.81 | 0 |
| 5.45 | 0.82 | 0.74 | 0.72 | 1.29 | 0.55 | 0.84 | 0.79 | 0.34 | 1.71 | 0 |
| 5.55 | 0.82 | 0.79 | 0.80 | 1.48 | 0.60 | 0.74 | 0.75 | 0.35 | 1.42 | 0 |
| 5.65 | 0.84 | 0.84 | 0.92 | 1.69 | 0.60 | 0.72 | 0.78 | 0.39 | 1.23 | 0 |
| 5.75 | 0.93 | 0.94 | 0.99 | 1.78 | 0.72 | 0.76 | 0.89 | 0.51 | 1.06 | 0 |
| 5.85 | 1.06 | 1.03 | 1.12 | 1.71 | 0.67 | 0.88 | 0.95 | 0.55 | 1.07 | 0 |
| 5.95 | 1.09 | 1.08 | 1.24 | 1.59 | 0.69 | 0.99 | 1.01 | 0.70 | 1.16 | 0 |

At 925 K:

| r (Å) | F–F | F–Zn | F–Te | F–Ce | Zn–Zn | Zn–Te | Zn–Ce | Te–Te | Te–Ce | Ce–Ce |
| --- | --- | --- | --- | --- | --- | --- | --- | --- | --- | --- |
| 1.75 | 0 | 0.03 | 0 | 0 | 0 | 0 | 0 | 0 | 0 | 0 |
| 1.85 | 0 | 0.15 | 0 | 0 | 0 | 0 | 0 | 0 | 0 | 0 |
| 1.95 | 0 | 0.42 | 0 | 0 | 0 | 0 | 0 | 0 | 0 | 0 |
| 2.05 | 0 | 0.48 | 0 | 0.26 | 0 | 0 | 0 | 0 | 0 | 0 |
| 2.15 | 0.01 | 0.44 | 0 | 2.68 | 0 | 0 | 0 | 0 | 0 | 0 |
| 2.25 | 0.14 | 0.40 | 0 | 9.05 | 0 | 0.02 | 0 | 0 | 0 | 0 |
| 2.35 | 0.66 | 0.27 | 0 | 14.28 | 0 | 0.52 | 0 | 0 | 0 | 0 |
| 2.45 | 2.00 | 0.17 | 0 | 13.80 | 0 | 3.44 | 0 | 0 | 0 | 0 |
| 2.55 | 3.76 | 0.13 | 0.01 | 9.03 | 0 | 7.89 | 0 | 0.08 | 0 | 0 |
| 2.65 | 4.85 | 0.12 | 0 | 5.24 | 0 | 8.96 | 0 | 0.82 | 0 | 0 |
| 2.75 | 5.14 | 0.10 | 0.02 | 2.75 | 0 | 6.33 | 0 | 1.51 | 0 | 0 |
| 2.85 | 4.69 | 0.08 | 0.07 | 1.25 | 0.08 | 3.64 | 0 | 1.12 | 0 | 0 |
| 2.95 | 3.58 | 0.08 | 0.12 | 0.65 | 0.09 | 1.70 | 0 | 0.53 | 0.01 | 0 |
| 3.05 | 2.77 | 0.08 | 0.23 | 0.32 | 0.24 | 0.89 | 0 | 0.26 | 0.06 | 0 |
| 3.15 | 2.18 | 0.14 | 0.40 | 0.21 | 0.26 | 0.48 | 0.01 | 0.21 | 0.21 | 0 |
| 3.25 | 1.67 | 0.15 | 0.57 | 0.16 | 0.46 | 0.36 | 0 | 0.35 | 0.45 | 0 |
| 3.35 | 1.38 | 0.20 | 0.77 | 0.15 | 0.81 | 0.34 | 0.01 | 0.50 | 0.71 | 0.03 |
| 3.45 | 1.13 | 0.25 | 1.01 | 0.15 | 1.06 | 0.33 | 0.02 | 0.68 | 0.57 | 0.11 |
| 3.55 | 1.00 | 0.32 | 1.19 | 0.28 | 1.22 | 0.35 | 0.04 | 0.78 | 0.51 | 0.97 |
| 3.65 | 0.94 | 0.36 | 1.29 | 0.39 | 2.00 | 0.48 | 0.12 | 0.86 | 0.42 | 3.27 |
| 3.75 | 0.87 | 0.50 | 1.16 | 0.59 | 2.26 | 0.65 | 0.14 | 1.03 | 0.33 | 5.73 |
| 3.85 | 0.85 | 0.42 | 1.14 | 0.73 | 2.44 | 0.77 | 0.33 | 1.48 | 0.32 | 6.45 |
| 3.95 | 0.71 | 0.42 | 1.02 | 0.79 | 2.74 | 0.90 | 0.47 | 1.83 | 0.26 | 6.76 |
| 4.05 | 0.75 | 0.49 | 0.86 | 1.01 | 3.27 | 0.93 | 0.64 | 2.21 | 0.27 | 7.89 |
| 4.15 | 1.09 | 0.58 | 0.79 | 1.23 | 3.26 | 1.07 | 0.80 | 2.86 | 0.26 | 8.67 |
| 4.25 | 1.52 | 0.55 | 0.70 | 1.44 | 3.35 | 1.12 | 0.82 | 3.08 | 0.35 | 5.98 |
| 4.35 | 2.10 | 0.64 | 0.63 | 1.65 | 3.02 | 1.17 | 0.79 | 3.25 | 0.37 | 2.96 |
| 4.45 | 2.52 | 0.71 | 0.60 | 1.72 | 2.79 | 1.14 | 0.77 | 3.02 | 0.37 | 1.07 |
| 4.55 | 2.52 | 0.72 | 0.57 | 1.63 | 2.44 | 1.30 | 0.62 | 2.67 | 0.53 | 0.26 |
| 4.65 | 2.23 | 0.77 | 0.57 | 1.31 | 1.96 | 1.28 | 0.66 | 2.20 | 0.59 | 0.08 |
| 4.75 | 1.91 | 0.83 | 0.55 | 0.97 | 1.48 | 1.28 | 0.64 | 1.68 | 0.75 | 0 |
| 4.85 | 1.46 | 0.81 | 0.58 | 0.84 | 1.24 | 1.39 | 0.70 | 1.22 | 0.83 | 0 |
| 4.95 | 1.22 | 0.81 | 0.59 | 0.94 | 0.94 | 1.37 | 0.72 | 0.83 | 1.10 | 0 |
| 5.05 | 0.97 | 0.85 | 0.57 | 1.05 | 0.84 | 1.20 | 0.74 | 0.63 | 1.32 | 0 |
| 5.15 | 0.95 | 0.76 | 0.64 | 1.14 | 0.76 | 1.10 | 0.80 | 0.48 | 1.57 | 0 |
| 5.25 | 0.87 | 0.80 | 0.64 | 1.18 | 0.58 | 1.02 | 0.82 | 0.41 | 1.71 | 0 |
| 5.35 | 0.90 | 0.75 | 0.67 | 1.22 | 0.65 | 0.94 | 0.77 | 0.36 | 1.68 | 0 |
| 5.45 | 0.84 | 0.79 | 0.73 | 1.30 | 0.58 | 0.90 | 0.84 | 0.31 | 1.58 | 0 |
| 5.55 | 0.85 | 0.79 | 0.79 | 1.42 | 0.59 | 0.78 | 0.73 | 0.38 | 1.52 | 0 |
| 5.65 | 0.89 | 0.84 | 0.90 | 1.59 | 0.57 | 0.79 | 0.81 | 0.41 | 1.33 | 0 |
| 5.75 | 0.93 | 0.89 | 0.98 | 1.68 | 0.64 | 0.86 | 0.85 | 0.43 | 1.18 | 0 |
| 5.85 | 1.00 | 0.99 | 1.05 | 1.70 | 0.60 | 0.93 | 0.88 | 0.60 | 1.21 | 0 |
| 5.95 | 0.99 | 1.06 | 1.18 | 1.65 | 0.72 | 1.03 | 0.90 | 0.73 | 1.18 | 0 |

At 1125 K:

| r (Å) | F–F | F–Zn | F–Te | F–Ce | Zn–Zn | Zn–Te | Zn–Ce | Te–Te | Te–Ce | Ce–Ce |
| --- | --- | --- | --- | --- | --- | --- | --- | --- | --- | --- |
| 1.85 | 0 | 0.14 | 0 | 0 | 0 | 0 | 0 | 0 | 0 | 0 |
| 1.95 | 0 | 0.38 | 0 | 0.01 | 0 | 0 | 0 | 0 | 0 | 0 |
| 2.05 | 0 | 0.48 | 0 | 0.43 | 0 | 0 | 0 | 0 | 0 | 0 |
| 2.15 | 0.05 | 0.49 | 0 | 3.52 | 0 | 0 | 0 | 0 | 0 | 0 |
| 2.25 | 0.26 | 0.31 | 0 | 9.34 | 0 | 0.03 | 0 | 0 | 0 | 0 |
| 2.35 | 0.90 | 0.23 | 0 | 12.89 | 0 | 0.79 | 0 | 0 | 0 | 0 |
| 2.45 | 2.27 | 0.18 | 0 | 12.34 | 0.01 | 4.01 | 0 | 0.01 | 0 | 0 |
| 2.55 | 3.45 | 0.15 | 0 | 9.09 | 0 | 7.39 | 0 | 0.18 | 0 | 0 |
| 2.65 | 4.61 | 0.15 | 0 | 5.43 | 0.03 | 8.18 | 0 | 0.77 | 0 | 0 |
| 2.75 | 4.84 | 0.12 | 0.04 | 2.97 | 0.10 | 6.11 | 0 | 1.23 | 0 | 0 |
| 2.85 | 4.37 | 0.11 | 0.08 | 1.57 | 0.12 | 3.46 | 0 | 1.20 | 0.01 | 0 |
| 2.95 | 3.57 | 0.12 | 0.14 | 0.88 | 0.29 | 1.84 | 0 | 0.70 | 0 | 0 |
| 3.05 | 2.66 | 0.11 | 0.25 | 0.51 | 0.43 | 1.04 | 0 | 0.30 | 0.13 | 0 |
| 3.15 | 2.30 | 0.13 | 0.48 | 0.30 | 0.48 | 0.61 | 0 | 0.30 | 0.29 | 0 |
| 3.25 | 1.76 | 0.17 | 0.67 | 0.22 | 0.65 | 0.48 | 0.01 | 0.41 | 0.47 | 0 |
| 3.35 | 1.43 | 0.22 | 0.86 | 0.23 | 0.91 | 0.45 | 0 | 0.48 | 0.60 | 0.03 |
| 3.45 | 1.18 | 0.25 | 1.02 | 0.28 | 1.15 | 0.41 | 0.02 | 0.57 | 0.57 | 0.27 |
| 3.55 | 1.10 | 0.31 | 1.14 | 0.29 | 1.44 | 0.52 | 0.06 | 0.81 | 0.48 | 1.08 |
| 3.65 | 0.97 | 0.34 | 1.24 | 0.40 | 1.77 | 0.55 | 0.10 | 0.84 | 0.49 | 2.98 |
| 3.75 | 0.89 | 0.41 | 1.19 | 0.52 | 2.22 | 0.66 | 0.23 | 1.12 | 0.34 | 5.23 |
| 3.85 | 0.78 | 0.44 | 1.11 | 0.66 | 2.51 | 0.76 | 0.32 | 1.36 | 0.30 | 6.68 |
| 3.95 | 0.79 | 0.46 | 0.97 | 0.79 | 2.79 | 0.87 | 0.46 | 1.86 | 0.26 | 6.61 |
| 4.05 | 0.90 | 0.50 | 0.84 | 0.90 | 2.98 | 0.87 | 0.64 | 2.24 | 0.27 | 7.25 |
| 4.15 | 1.13 | 0.54 | 0.80 | 1.16 | 3.01 | 1.01 | 0.66 | 2.55 | 0.35 | 8.07 |
| 4.25 | 1.56 | 0.56 | 0.71 | 1.36 | 3.09 | 1.00 | 0.69 | 2.95 | 0.30 | 5.88 |
| 4.35 | 2.00 | 0.62 | 0.63 | 1.57 | 2.78 | 1.11 | 0.79 | 3.12 | 0.39 | 3.49 |
| 4.45 | 2.26 | 0.66 | 0.57 | 1.67 | 2.62 | 1.21 | 0.76 | 2.98 | 0.46 | 1.62 |
| 4.55 | 2.38 | 0.72 | 0.59 | 1.60 | 2.27 | 1.23 | 0.69 | 2.61 | 0.50 | 0.62 |
| 4.65 | 2.23 | 0.79 | 0.56 | 1.35 | 1.96 | 1.30 | 0.78 | 2.24 | 0.66 | 0.18 |
| 4.75 | 1.85 | 0.79 | 0.56 | 1.11 | 1.60 | 1.26 | 0.75 | 1.74 | 0.79 | 0.03 |
| 4.85 | 1.56 | 0.80 | 0.59 | 0.96 | 1.13 | 1.33 | 0.74 | 1.36 | 0.92 | 0.03 |
| 4.95 | 1.23 | 0.85 | 0.59 | 0.90 | 1.03 | 1.25 | 0.80 | 0.99 | 1.17 | 0 |
| 5.05 | 1.07 | 0.72 | 0.58 | 0.98 | 0.89 | 1.26 | 0.78 | 0.62 | 1.42 | 0 |
| 5.15 | 0.98 | 0.75 | 0.66 | 1.19 | 0.78 | 1.11 | 0.76 | 0.52 | 1.49 | 0 |
| 5.25 | 0.87 | 0.79 | 0.69 | 1.14 | 0.77 | 1.03 | 0.77 | 0.42 | 1.63 | 0 |
| 5.35 | 0.85 | 0.82 | 0.71 | 1.18 | 0.62 | 1.01 | 0.74 | 0.36 | 1.58 | 0 |
| 5.45 | 0.84 | 0.85 | 0.73 | 1.28 | 0.65 | 0.92 | 0.78 | 0.31 | 1.55 | 0 |
| 5.55 | 0.83 | 0.86 | 0.84 | 1.37 | 0.73 | 0.90 | 0.77 | 0.37 | 1.51 | 0 |
| 5.65 | 0.88 | 0.90 | 0.92 | 1.53 | 0.64 | 0.81 | 0.71 | 0.39 | 1.31 | 0 |
| 5.75 | 0.97 | 0.97 | 1.00 | 1.62 | 0.67 | 0.86 | 0.81 | 0.47 | 1.28 | 0 |
| 5.85 | 1.01 | 1.01 | 1.06 | 1.75 | 0.74 | 0.93 | 0.90 | 0.65 | 1.18 | 0 |
| 5.95 | 0.98 | 1.04 | 1.16 | 1.67 | 0.66 | 1.02 | 0.90 | 0.77 | 1.15 | 0 |

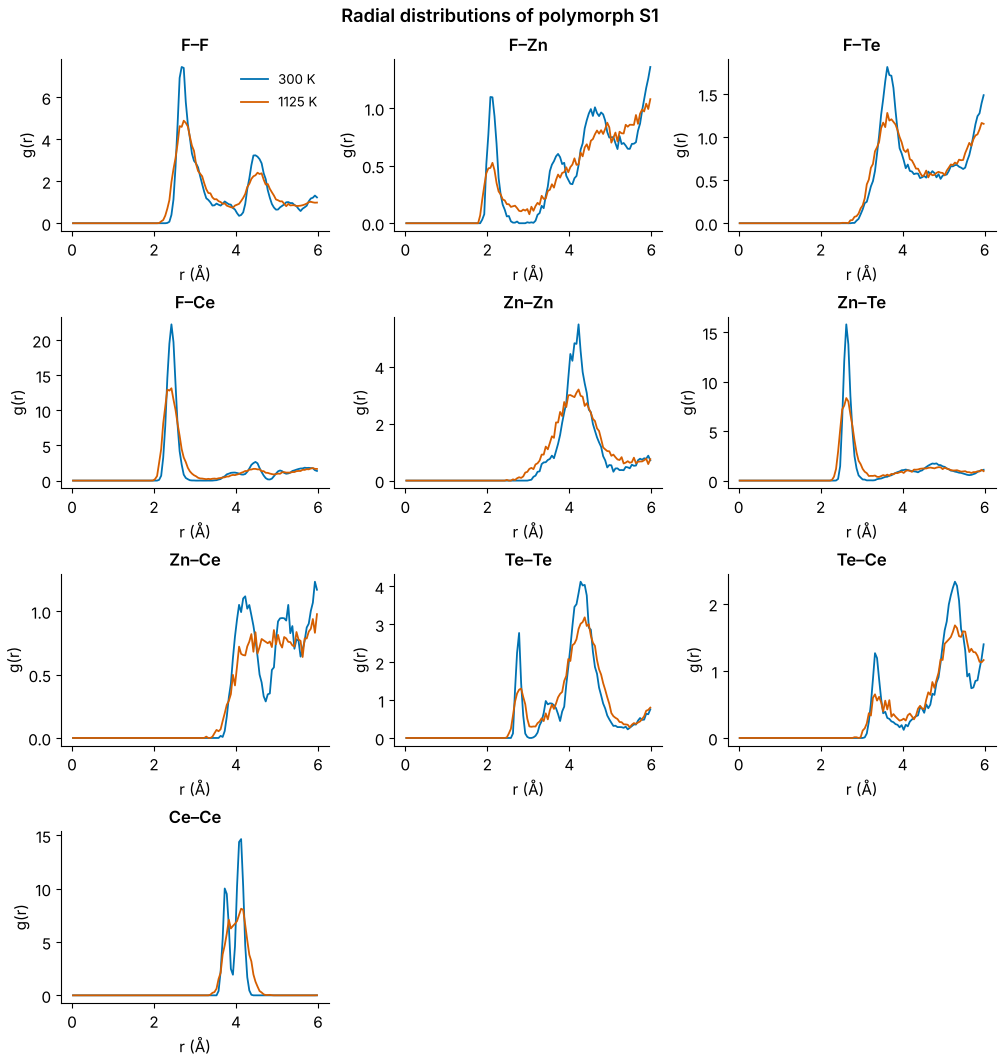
The radial distribution of each pair of elements in polymorph S1, at 300 and 1125 K.

The number of neighbours is the integral of 4πr²ρ g(r) out to the minimum after the first peak, on the finer steps. A peak under 0.8 doesn't count, and a pair is left out unless g(r), smoothed, then falls to under 1 and under 0.6 of the peak within the range gathered.

| T (K) | Pair | Peak (Å) | Height | Minimum (Å) | Of the second round the first | Of the first round the second |
| --- | --- | --- | --- | --- | --- | --- |
| 300 | F–F | 2.68 | 7.4 | 4.10 | 7.85 | 7.85 |
| 500 | F–F | 2.73 | 6.6 | 4.05 | 7.73 | 7.73 |
| 700 | F–F | 2.73 | 6.1 | 4.05 | 7.67 | 7.67 |
| 925 | F–F | 2.68 | 5.3 | 4.00 | 7.51 | 7.51 |
| 1125 | F–F | 2.73 | 4.9 | 3.90 | 7.20 | 7.20 |
| 300 | F–Zn | 2.08 | 1.1 | 2.90 | 0.17 | 0.33 |
| 300 | F–Te | 3.62 | 1.8 | 4.50 | 2.80 | 4.20 |
| 500 | F–Te | 3.58 | 1.5 | 4.65 | 3.06 | 4.59 |
| 700 | F–Te | 3.58 | 1.5 | 4.80 | 3.29 | 4.94 |
| 925 | F–Te | 3.62 | 1.3 | 4.75 | 3.11 | 4.67 |
| 1125 | F–Te | 3.62 | 1.3 | 4.75 | 3.12 | 4.68 |
| 300 | F–Ce | 2.43 | 22.2 | 3.30 | 2.67 | 8.00 |
| 500 | F–Ce | 2.43 | 18.3 | 3.25 | 2.67 | 8.00 |
| 700 | F–Ce | 2.38 | 16.4 | 3.30 | 2.67 | 8.01 |
| 925 | F–Ce | 2.43 | 14.8 | 3.35 | 2.67 | 8.01 |
| 1125 | F–Ce | 2.43 | 13.1 | 3.35 | 2.67 | 8.02 |
| 300 | Zn–Zn | 4.23 | 5.5 | 5.30 | 7.85 | 7.85 |
| 500 | Zn–Zn | 4.23 | 4.4 | 5.30 | 7.86 | 7.86 |
| 700 | Zn–Zn | 4.08 | 4.2 | 5.30 | 7.84 | 7.84 |
| 925 | Zn–Zn | 4.17 | 3.5 | 5.60 | 8.43 | 8.43 |
| 1125 | Zn–Zn | 4.23 | 3.2 | 5.45 | 8.07 | 8.07 |
| 300 | Zn–Te | 2.62 | 15.8 | 3.25 | 3.67 | 2.75 |
| 500 | Zn–Te | 2.62 | 12.7 | 3.25 | 3.67 | 2.76 |
| 700 | Zn–Te | 2.62 | 10.9 | 3.30 | 3.68 | 2.76 |
| 925 | Zn–Te | 2.62 | 9.6 | 3.45 | 3.74 | 2.81 |
| 1125 | Zn–Te | 2.62 | 8.3 | 3.40 | 3.69 | 2.77 |
| 300 | Zn–Ce | 4.23 | 1.1 | 4.75 | 1.00 | 1.50 |
| 500 | Zn–Ce | 4.23 | 1.1 | 4.75 | 0.99 | 1.49 |
| 300 | Te–Te | 2.78 | 2.8 | 3.10 | 0.50 | 0.50 |
| 500 | Te–Te | 2.78 | 2.0 | 3.10 | 0.51 | 0.51 |
| 700 | Te–Te | 2.73 | 1.7 | 3.15 | 0.52 | 0.52 |
| 925 | Te–Te | 2.78 | 1.5 | 3.15 | 0.52 | 0.52 |
| 1125 | Te–Te | 2.83 | 1.3 | 3.15 | 0.53 | 0.53 |
| 300 | Te–Ce | 3.33 | 1.3 | 4.05 | 0.38 | 0.77 |
| 500 | Te–Ce | 3.38 | 1.0 | 4.05 | 0.39 | 0.78 |
| 300 | Ce–Ce | 4.12 | 14.7 | 4.55 | 6.00 | 6.00 |
| 500 | Ce–Ce | 4.12 | 11.8 | 4.65 | 6.00 | 6.00 |
| 700 | Ce–Ce | 4.08 | 10.0 | 4.70 | 6.00 | 6.00 |
| 925 | Ce–Ce | 4.12 | 9.6 | 4.85 | 6.00 | 6.00 |
| 1125 | Ce–Ce | 4.12 | 8.1 | 5.05 | 6.00 | 6.00 |

### Vibrational spectra

Each element's spectrum is the power of the Fourier transform of its velocities, in overlapping windows of 4 ps, with the frequencies corrected for the time step. For comparison the 720 harmonic modes of the same box were found at 0 K by finite displacements, up to 13.1 THz, and none is imaginary beyond 0.3i THz. The difference between the two is from expansion and anharmonic motion.

The spectrum of F in 1/THz, smoothed by a Gaussian of σ = 0.15 THz, up to 14.9 THz and without the empty rows:

| THz | Harmonic | 300 K | 500 K | 700 K | 925 K | 1125 K |
| --- | --- | --- | --- | --- | --- | --- |
| 0.12 | 0.002 | 0.001 | 0.000 | 0.001 | 0.001 | 0.001 |
| 0.38 | 0.002 | 0.004 | 0.001 | 0.005 | 0.004 | 0.004 |
| 0.62 | 0.006 | 0.007 | 0.004 | 0.007 | 0.007 | 0.007 |
| 0.88 | 0.006 | 0.008 | 0.007 | 0.008 | 0.011 | 0.012 |
| 1.12 | 0.009 | 0.010 | 0.013 | 0.012 | 0.016 | 0.017 |
| 1.38 | 0.015 | 0.014 | 0.017 | 0.017 | 0.021 | 0.022 |
| 1.62 | 0.014 | 0.018 | 0.018 | 0.020 | 0.023 | 0.024 |
| 1.88 | 0.018 | 0.021 | 0.020 | 0.021 | 0.021 | 0.023 |
| 2.12 | 0.019 | 0.018 | 0.017 | 0.018 | 0.019 | 0.023 |
| 2.38 | 0.008 | 0.012 | 0.014 | 0.017 | 0.023 | 0.031 |
| 2.62 | 0.009 | 0.017 | 0.021 | 0.023 | 0.033 | 0.041 |
| 2.88 | 0.023 | 0.027 | 0.032 | 0.035 | 0.041 | 0.049 |
| 3.12 | 0.028 | 0.033 | 0.043 | 0.046 | 0.049 | 0.055 |
| 3.38 | 0.038 | 0.040 | 0.053 | 0.053 | 0.057 | 0.061 |
| 3.62 | 0.044 | 0.047 | 0.058 | 0.059 | 0.064 | 0.070 |
| 3.88 | 0.045 | 0.054 | 0.061 | 0.066 | 0.074 | 0.078 |
| 4.12 | 0.055 | 0.060 | 0.063 | 0.072 | 0.079 | 0.083 |
| 4.38 | 0.055 | 0.063 | 0.066 | 0.077 | 0.080 | 0.087 |
| 4.62 | 0.059 | 0.068 | 0.066 | 0.082 | 0.086 | 0.087 |
| 4.88 | 0.064 | 0.073 | 0.070 | 0.086 | 0.091 | 0.085 |
| 5.12 | 0.061 | 0.080 | 0.081 | 0.090 | 0.093 | 0.090 |
| 5.38 | 0.070 | 0.092 | 0.089 | 0.092 | 0.096 | 0.095 |
| 5.62 | 0.099 | 0.088 | 0.090 | 0.096 | 0.100 | 0.097 |
| 5.88 | 0.097 | 0.080 | 0.095 | 0.107 | 0.104 | 0.099 |
| 6.12 | 0.070 | 0.100 | 0.110 | 0.115 | 0.111 | 0.104 |
| 6.38 | 0.120 | 0.129 | 0.127 | 0.122 | 0.118 | 0.112 |
| 6.62 | 0.143 | 0.136 | 0.137 | 0.133 | 0.122 | 0.119 |
| 6.88 | 0.143 | 0.138 | 0.143 | 0.139 | 0.124 | 0.125 |
| 7.12 | 0.152 | 0.147 | 0.146 | 0.139 | 0.127 | 0.132 |
| 7.38 | 0.170 | 0.151 | 0.149 | 0.140 | 0.131 | 0.138 |
| 7.62 | 0.174 | 0.147 | 0.146 | 0.140 | 0.136 | 0.140 |
| 7.88 | 0.149 | 0.141 | 0.141 | 0.147 | 0.140 | 0.139 |
| 8.12 | 0.155 | 0.150 | 0.148 | 0.152 | 0.146 | 0.139 |
| 8.38 | 0.153 | 0.172 | 0.156 | 0.150 | 0.146 | 0.136 |
| 8.62 | 0.193 | 0.171 | 0.153 | 0.143 | 0.138 | 0.134 |
| 8.88 | 0.182 | 0.154 | 0.141 | 0.134 | 0.129 | 0.127 |
| 9.12 | 0.133 | 0.141 | 0.133 | 0.131 | 0.121 | 0.116 |
| 9.38 | 0.134 | 0.140 | 0.131 | 0.126 | 0.112 | 0.110 |
| 9.62 | 0.153 | 0.140 | 0.128 | 0.111 | 0.106 | 0.105 |
| 9.88 | 0.129 | 0.118 | 0.116 | 0.096 | 0.097 | 0.092 |
| 10.12 | 0.121 | 0.098 | 0.097 | 0.086 | 0.085 | 0.079 |
| 10.38 | 0.096 | 0.088 | 0.079 | 0.076 | 0.073 | 0.070 |
| 10.62 | 0.086 | 0.068 | 0.062 | 0.064 | 0.063 | 0.063 |
| 10.88 | 0.053 | 0.050 | 0.051 | 0.057 | 0.057 | 0.058 |
| 11.12 | 0.026 | 0.045 | 0.052 | 0.057 | 0.054 | 0.054 |
| 11.38 | 0.021 | 0.050 | 0.056 | 0.055 | 0.051 | 0.050 |
| 11.62 | 0.019 | 0.057 | 0.056 | 0.050 | 0.049 | 0.045 |
| 11.88 | 0.076 | 0.063 | 0.055 | 0.046 | 0.046 | 0.042 |
| 12.12 | 0.074 | 0.061 | 0.052 | 0.041 | 0.041 | 0.039 |
| 12.38 | 0.086 | 0.049 | 0.043 | 0.035 | 0.035 | 0.036 |
| 12.62 | 0.086 | 0.037 | 0.033 | 0.029 | 0.030 | 0.031 |
| 12.88 | 0.040 | 0.027 | 0.025 | 0.024 | 0.026 | 0.025 |
| 13.12 | 0.014 | 0.019 | 0.021 | 0.020 | 0.023 | 0.022 |
| 13.38 | 0.002 | 0.013 | 0.016 | 0.016 | 0.021 | 0.019 |
| 13.62 | 0.000 | 0.009 | 0.012 | 0.013 | 0.017 | 0.016 |
| 13.88 | 0.000 | 0.007 | 0.010 | 0.011 | 0.014 | 0.013 |
| 14.12 | 0.000 | 0.005 | 0.008 | 0.010 | 0.012 | 0.012 |
| 14.38 | 0.000 | 0.004 | 0.007 | 0.008 | 0.010 | 0.010 |
| 14.62 | 0.000 | 0.004 | 0.006 | 0.007 | 0.009 | 0.010 |
| 14.88 | 0.000 | 0.003 | 0.005 | 0.006 | 0.008 | 0.009 |

The spectrum of Zn in 1/THz, smoothed by a Gaussian of σ = 0.15 THz, up to 14.9 THz and without the empty rows:

| THz | Harmonic | 300 K | 500 K | 700 K | 925 K | 1125 K |
| --- | --- | --- | --- | --- | --- | --- |
| 0.12 | 0.008 | 0.002 | 0.004 | 0.005 | 0.008 | 0.011 |
| 0.38 | 0.007 | 0.008 | 0.016 | 0.017 | 0.031 | 0.037 |
| 0.62 | 0.017 | 0.031 | 0.039 | 0.042 | 0.066 | 0.081 |
| 0.88 | 0.048 | 0.080 | 0.082 | 0.090 | 0.120 | 0.138 |
| 1.12 | 0.120 | 0.146 | 0.150 | 0.156 | 0.195 | 0.205 |
| 1.38 | 0.185 | 0.200 | 0.203 | 0.210 | 0.250 | 0.254 |
| 1.62 | 0.201 | 0.219 | 0.213 | 0.232 | 0.252 | 0.256 |
| 1.88 | 0.190 | 0.213 | 0.206 | 0.226 | 0.211 | 0.222 |
| 2.12 | 0.169 | 0.181 | 0.176 | 0.192 | 0.164 | 0.180 |
| 2.38 | 0.098 | 0.134 | 0.138 | 0.149 | 0.135 | 0.150 |
| 2.62 | 0.092 | 0.117 | 0.122 | 0.119 | 0.118 | 0.127 |
| 2.88 | 0.099 | 0.110 | 0.106 | 0.100 | 0.103 | 0.111 |
| 3.12 | 0.100 | 0.091 | 0.087 | 0.091 | 0.093 | 0.099 |
| 3.38 | 0.085 | 0.077 | 0.079 | 0.089 | 0.096 | 0.095 |
| 3.62 | 0.079 | 0.080 | 0.085 | 0.098 | 0.105 | 0.103 |
| 3.88 | 0.089 | 0.096 | 0.102 | 0.120 | 0.118 | 0.118 |
| 4.12 | 0.093 | 0.120 | 0.126 | 0.143 | 0.138 | 0.133 |
| 4.38 | 0.134 | 0.141 | 0.151 | 0.164 | 0.164 | 0.149 |
| 4.62 | 0.174 | 0.172 | 0.197 | 0.205 | 0.191 | 0.163 |
| 4.88 | 0.175 | 0.253 | 0.259 | 0.233 | 0.205 | 0.170 |
| 5.12 | 0.283 | 0.304 | 0.279 | 0.235 | 0.203 | 0.171 |
| 5.38 | 0.360 | 0.273 | 0.256 | 0.219 | 0.188 | 0.166 |
| 5.62 | 0.358 | 0.210 | 0.215 | 0.186 | 0.168 | 0.154 |
| 5.88 | 0.187 | 0.185 | 0.189 | 0.165 | 0.151 | 0.137 |
| 6.12 | 0.217 | 0.201 | 0.163 | 0.138 | 0.121 | 0.112 |
| 6.38 | 0.273 | 0.147 | 0.106 | 0.091 | 0.084 | 0.085 |
| 6.62 | 0.096 | 0.062 | 0.057 | 0.056 | 0.058 | 0.065 |
| 6.88 | 0.015 | 0.028 | 0.034 | 0.038 | 0.043 | 0.050 |
| 7.12 | 0.009 | 0.019 | 0.024 | 0.028 | 0.033 | 0.038 |
| 7.38 | 0.007 | 0.014 | 0.018 | 0.022 | 0.025 | 0.030 |
| 7.62 | 0.004 | 0.011 | 0.015 | 0.018 | 0.020 | 0.023 |
| 7.88 | 0.003 | 0.010 | 0.013 | 0.014 | 0.017 | 0.020 |
| 8.12 | 0.004 | 0.008 | 0.011 | 0.012 | 0.015 | 0.017 |
| 8.38 | 0.002 | 0.006 | 0.009 | 0.010 | 0.013 | 0.015 |
| 8.62 | 0.002 | 0.005 | 0.007 | 0.009 | 0.011 | 0.013 |
| 8.88 | 0.001 | 0.004 | 0.006 | 0.008 | 0.010 | 0.011 |
| 9.12 | 0.001 | 0.004 | 0.006 | 0.008 | 0.009 | 0.010 |
| 9.38 | 0.001 | 0.004 | 0.006 | 0.007 | 0.008 | 0.009 |
| 9.62 | 0.001 | 0.004 | 0.006 | 0.006 | 0.007 | 0.008 |
| 9.88 | 0.001 | 0.004 | 0.005 | 0.006 | 0.006 | 0.007 |
| 10.12 | 0.001 | 0.003 | 0.005 | 0.005 | 0.005 | 0.006 |
| 10.38 | 0.000 | 0.003 | 0.004 | 0.004 | 0.005 | 0.005 |
| 10.62 | 0.000 | 0.002 | 0.003 | 0.004 | 0.004 | 0.005 |
| 10.88 | 0.000 | 0.002 | 0.003 | 0.003 | 0.004 | 0.004 |
| 11.12 | 0.000 | 0.001 | 0.002 | 0.003 | 0.003 | 0.003 |
| 11.38 | 0.000 | 0.001 | 0.002 | 0.002 | 0.003 | 0.003 |
| 11.62 | 0.000 | 0.001 | 0.002 | 0.002 | 0.002 | 0.002 |
| 11.88 | 0.000 | 0.001 | 0.001 | 0.002 | 0.002 | 0.002 |
| 12.12 | 0.000 | 0.001 | 0.001 | 0.001 | 0.002 | 0.002 |
| 12.38 | 0.000 | 0.001 | 0.001 | 0.001 | 0.001 | 0.002 |
| 12.62 | 0.001 | 0.001 | 0.001 | 0.001 | 0.001 | 0.001 |
| 12.88 | 0.000 | 0.000 | 0.001 | 0.001 | 0.001 | 0.001 |
| 13.12 | 0.000 | 0.000 | 0.001 | 0.001 | 0.001 | 0.001 |
| 13.38 | 0.000 | 0.000 | 0.000 | 0.001 | 0.001 | 0.001 |
| 13.62 | 0.000 | 0.000 | 0.000 | 0.000 | 0.001 | 0.001 |
| 13.88 | 0.000 | 0.000 | 0.000 | 0.000 | 0.001 | 0.001 |
| 14.12 | 0.000 | 0.000 | 0.000 | 0.000 | 0.000 | 0.001 |
| 14.38 | 0.000 | 0.000 | 0.000 | 0.000 | 0.000 | 0.001 |

The spectrum of Te in 1/THz, smoothed by a Gaussian of σ = 0.15 THz, up to 14.9 THz and without the empty rows:

| THz | Harmonic | 300 K | 500 K | 700 K | 925 K | 1125 K |
| --- | --- | --- | --- | --- | --- | --- |
| 0.12 | 0.015 | 0.003 | 0.008 | 0.008 | 0.011 | 0.013 |
| 0.38 | 0.013 | 0.015 | 0.028 | 0.029 | 0.047 | 0.048 |
| 0.62 | 0.036 | 0.058 | 0.069 | 0.070 | 0.100 | 0.107 |
| 0.88 | 0.100 | 0.145 | 0.139 | 0.141 | 0.174 | 0.179 |
| 1.12 | 0.215 | 0.232 | 0.228 | 0.221 | 0.254 | 0.253 |
| 1.38 | 0.286 | 0.283 | 0.284 | 0.272 | 0.300 | 0.298 |
| 1.62 | 0.288 | 0.289 | 0.275 | 0.282 | 0.292 | 0.291 |
| 1.88 | 0.256 | 0.274 | 0.252 | 0.264 | 0.245 | 0.252 |
| 2.12 | 0.239 | 0.242 | 0.217 | 0.228 | 0.202 | 0.218 |
| 2.38 | 0.165 | 0.186 | 0.172 | 0.188 | 0.180 | 0.195 |
| 2.62 | 0.151 | 0.151 | 0.150 | 0.162 | 0.167 | 0.167 |
| 2.88 | 0.137 | 0.138 | 0.138 | 0.150 | 0.158 | 0.159 |
| 3.12 | 0.124 | 0.132 | 0.141 | 0.166 | 0.167 | 0.177 |
| 3.38 | 0.128 | 0.157 | 0.174 | 0.201 | 0.192 | 0.195 |
| 3.62 | 0.207 | 0.209 | 0.206 | 0.210 | 0.194 | 0.189 |
| 3.88 | 0.223 | 0.208 | 0.191 | 0.180 | 0.163 | 0.160 |
| 4.12 | 0.158 | 0.147 | 0.144 | 0.141 | 0.130 | 0.132 |
| 4.38 | 0.104 | 0.099 | 0.108 | 0.114 | 0.115 | 0.123 |
| 4.62 | 0.091 | 0.091 | 0.113 | 0.123 | 0.131 | 0.133 |
| 4.88 | 0.088 | 0.130 | 0.159 | 0.154 | 0.152 | 0.137 |
| 5.12 | 0.165 | 0.182 | 0.195 | 0.171 | 0.155 | 0.125 |
| 5.38 | 0.227 | 0.188 | 0.191 | 0.156 | 0.130 | 0.105 |
| 5.62 | 0.216 | 0.149 | 0.147 | 0.116 | 0.089 | 0.080 |
| 5.88 | 0.136 | 0.101 | 0.092 | 0.075 | 0.061 | 0.057 |
| 6.12 | 0.084 | 0.073 | 0.058 | 0.048 | 0.042 | 0.041 |
| 6.38 | 0.088 | 0.046 | 0.034 | 0.030 | 0.028 | 0.029 |
| 6.62 | 0.030 | 0.019 | 0.018 | 0.018 | 0.019 | 0.022 |
| 6.88 | 0.004 | 0.008 | 0.011 | 0.013 | 0.014 | 0.017 |
| 7.12 | 0.002 | 0.006 | 0.008 | 0.010 | 0.011 | 0.013 |
| 7.38 | 0.002 | 0.004 | 0.006 | 0.007 | 0.009 | 0.010 |
| 7.62 | 0.001 | 0.004 | 0.005 | 0.006 | 0.007 | 0.008 |
| 7.88 | 0.001 | 0.003 | 0.004 | 0.005 | 0.006 | 0.007 |
| 8.12 | 0.001 | 0.003 | 0.004 | 0.004 | 0.005 | 0.006 |
| 8.38 | 0.001 | 0.002 | 0.003 | 0.004 | 0.005 | 0.006 |
| 8.62 | 0.001 | 0.002 | 0.003 | 0.003 | 0.004 | 0.005 |
| 8.88 | 0.000 | 0.002 | 0.002 | 0.003 | 0.004 | 0.004 |
| 9.12 | 0.000 | 0.001 | 0.002 | 0.003 | 0.003 | 0.004 |
| 9.38 | 0.000 | 0.001 | 0.002 | 0.003 | 0.003 | 0.004 |
| 9.62 | 0.000 | 0.001 | 0.002 | 0.003 | 0.003 | 0.003 |
| 9.88 | 0.000 | 0.001 | 0.002 | 0.002 | 0.003 | 0.003 |
| 10.12 | 0.000 | 0.001 | 0.002 | 0.002 | 0.002 | 0.003 |
| 10.38 | 0.000 | 0.001 | 0.002 | 0.002 | 0.002 | 0.002 |
| 10.62 | 0.000 | 0.001 | 0.002 | 0.002 | 0.002 | 0.002 |
| 10.88 | 0.000 | 0.001 | 0.001 | 0.001 | 0.001 | 0.002 |
| 11.12 | 0.000 | 0.001 | 0.001 | 0.001 | 0.001 | 0.001 |
| 11.38 | 0.000 | 0.000 | 0.001 | 0.001 | 0.001 | 0.001 |
| 11.62 | 0.000 | 0.000 | 0.001 | 0.001 | 0.001 | 0.001 |
| 11.88 | 0.000 | 0.000 | 0.000 | 0.000 | 0.001 | 0.001 |
| 12.12 | 0.000 | 0.000 | 0.000 | 0.000 | 0.001 | 0.001 |
| 12.38 | 0.000 | 0.000 | 0.000 | 0.000 | 0.000 | 0.001 |

The spectrum of Ce in 1/THz, smoothed by a Gaussian of σ = 0.15 THz, up to 14.9 THz and without the empty rows:

| THz | Harmonic | 300 K | 500 K | 700 K | 925 K | 1125 K |
| --- | --- | --- | --- | --- | --- | --- |
| 0.12 | 0.016 | 0.005 | 0.002 | 0.008 | 0.008 | 0.007 |
| 0.38 | 0.018 | 0.030 | 0.011 | 0.036 | 0.030 | 0.028 |
| 0.62 | 0.049 | 0.058 | 0.029 | 0.060 | 0.056 | 0.058 |
| 0.88 | 0.049 | 0.069 | 0.059 | 0.073 | 0.098 | 0.100 |
| 1.12 | 0.085 | 0.102 | 0.121 | 0.120 | 0.165 | 0.166 |
| 1.38 | 0.159 | 0.160 | 0.181 | 0.184 | 0.231 | 0.241 |
| 1.62 | 0.181 | 0.228 | 0.236 | 0.240 | 0.269 | 0.272 |
| 1.88 | 0.263 | 0.286 | 0.272 | 0.252 | 0.229 | 0.221 |
| 2.12 | 0.274 | 0.228 | 0.200 | 0.179 | 0.151 | 0.162 |
| 2.38 | 0.103 | 0.119 | 0.121 | 0.125 | 0.135 | 0.164 |
| 2.62 | 0.069 | 0.124 | 0.142 | 0.158 | 0.172 | 0.196 |
| 2.88 | 0.169 | 0.187 | 0.193 | 0.207 | 0.197 | 0.206 |
| 3.12 | 0.207 | 0.213 | 0.241 | 0.227 | 0.193 | 0.184 |
| 3.38 | 0.248 | 0.210 | 0.244 | 0.208 | 0.173 | 0.158 |
| 3.62 | 0.238 | 0.174 | 0.178 | 0.164 | 0.147 | 0.141 |
| 3.88 | 0.140 | 0.124 | 0.123 | 0.129 | 0.134 | 0.126 |
| 4.12 | 0.098 | 0.113 | 0.114 | 0.122 | 0.129 | 0.119 |
| 4.38 | 0.103 | 0.122 | 0.124 | 0.127 | 0.120 | 0.116 |
| 4.62 | 0.132 | 0.124 | 0.124 | 0.121 | 0.112 | 0.108 |
| 4.88 | 0.134 | 0.116 | 0.110 | 0.106 | 0.107 | 0.097 |
| 5.12 | 0.102 | 0.110 | 0.096 | 0.095 | 0.099 | 0.088 |
| 5.38 | 0.099 | 0.102 | 0.084 | 0.087 | 0.089 | 0.083 |
| 5.62 | 0.100 | 0.078 | 0.072 | 0.080 | 0.081 | 0.081 |
| 5.88 | 0.049 | 0.062 | 0.074 | 0.078 | 0.076 | 0.076 |
| 6.12 | 0.043 | 0.074 | 0.078 | 0.078 | 0.077 | 0.074 |
| 6.38 | 0.102 | 0.083 | 0.080 | 0.076 | 0.076 | 0.071 |
| 6.62 | 0.078 | 0.078 | 0.083 | 0.074 | 0.068 | 0.064 |
| 6.88 | 0.057 | 0.078 | 0.075 | 0.068 | 0.057 | 0.061 |
| 7.12 | 0.103 | 0.073 | 0.060 | 0.056 | 0.049 | 0.056 |
| 7.38 | 0.086 | 0.056 | 0.049 | 0.047 | 0.045 | 0.048 |
| 7.62 | 0.053 | 0.042 | 0.042 | 0.041 | 0.041 | 0.041 |
| 7.88 | 0.035 | 0.037 | 0.038 | 0.036 | 0.036 | 0.036 |
| 8.12 | 0.041 | 0.036 | 0.035 | 0.033 | 0.032 | 0.031 |
| 8.38 | 0.031 | 0.033 | 0.032 | 0.030 | 0.029 | 0.027 |
| 8.62 | 0.034 | 0.028 | 0.028 | 0.025 | 0.025 | 0.023 |
| 8.88 | 0.030 | 0.022 | 0.022 | 0.019 | 0.022 | 0.021 |
| 9.12 | 0.016 | 0.017 | 0.018 | 0.018 | 0.020 | 0.020 |
| 9.38 | 0.014 | 0.016 | 0.017 | 0.018 | 0.018 | 0.020 |
| 9.62 | 0.013 | 0.017 | 0.018 | 0.017 | 0.018 | 0.020 |
| 9.88 | 0.016 | 0.017 | 0.019 | 0.017 | 0.018 | 0.019 |
| 10.12 | 0.016 | 0.018 | 0.019 | 0.017 | 0.017 | 0.017 |
| 10.38 | 0.018 | 0.020 | 0.017 | 0.017 | 0.015 | 0.016 |
| 10.62 | 0.022 | 0.016 | 0.013 | 0.014 | 0.013 | 0.014 |
| 10.88 | 0.018 | 0.011 | 0.010 | 0.011 | 0.012 | 0.012 |
| 11.12 | 0.007 | 0.009 | 0.010 | 0.011 | 0.011 | 0.010 |
| 11.38 | 0.005 | 0.009 | 0.010 | 0.010 | 0.010 | 0.010 |
| 11.62 | 0.005 | 0.010 | 0.009 | 0.009 | 0.009 | 0.009 |
| 11.88 | 0.014 | 0.011 | 0.009 | 0.008 | 0.008 | 0.008 |
| 12.12 | 0.012 | 0.010 | 0.008 | 0.007 | 0.008 | 0.007 |
| 12.38 | 0.013 | 0.007 | 0.007 | 0.006 | 0.006 | 0.006 |
| 12.62 | 0.011 | 0.005 | 0.005 | 0.005 | 0.006 | 0.005 |
| 12.88 | 0.003 | 0.003 | 0.004 | 0.004 | 0.005 | 0.004 |
| 13.12 | 0.001 | 0.002 | 0.003 | 0.003 | 0.004 | 0.004 |
| 13.38 | 0.000 | 0.002 | 0.002 | 0.003 | 0.004 | 0.004 |
| 13.62 | 0.000 | 0.002 | 0.002 | 0.002 | 0.003 | 0.003 |
| 13.88 | 0.000 | 0.001 | 0.002 | 0.002 | 0.003 | 0.003 |
| 14.12 | 0.000 | 0.001 | 0.002 | 0.002 | 0.002 | 0.003 |
| 14.38 | 0.000 | 0.001 | 0.001 | 0.002 | 0.002 | 0.002 |
| 14.62 | 0.000 | 0.001 | 0.001 | 0.001 | 0.002 | 0.002 |
| 14.88 | 0.000 | 0.001 | 0.001 | 0.001 | 0.002 | 0.002 |

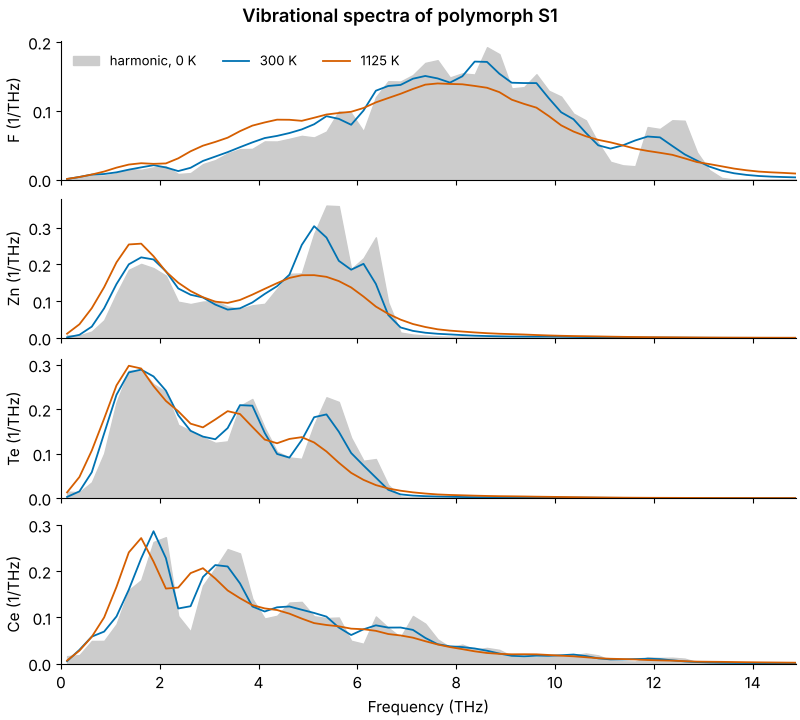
Each element's vibrational spectrum in polymorph S1, from its velocities at 300 and 1125 K, over the harmonic spectrum of the same box at 0 K (grey). Each curve has an area of 1.

Each element's mean frequency is the first moment of its spectrum before smoothing, from 0.2 THz to a quarter above the highest harmonic mode. Broad tails count in it, so it can rise while the peaks fall. The table has it in THz, with the error from the scatter between parts of the run, and its change from the harmonic one.

| Element | Harmonic | 300 K | 500 K | 700 K | 925 K | 1125 K |
| --- | --- | --- | --- | --- | --- | --- |
| F | 7.94 | 7.82 ± 0.03 (−1.5%) | 7.75 ± 0.02 (−2.4%) | 7.61 ± 0.02 (−4.2%) | 7.56 ± 0.01 (−4.8%) | 7.47 ± 0.01 (−6.0%) |
| Zn | 4.18 | 4.00 ± 0.07 (−4.4%) | 3.99 ± 0.03 (−4.6%) | 3.90 ± 0.04 (−6.8%) | 3.79 ± 0.03 (−9.5%) | 3.71 ± 0.04 (−11.3%) |
| Te | 3.31 | 3.20 ± 0.05 (−3.5%) | 3.23 ± 0.01 (−2.4%) | 3.17 ± 0.04 (−4.4%) | 3.06 ± 0.01 (−7.8%) | 3.02 ± 0.02 (−8.8%) |
| Ce | 4.21 | 4.09 ± 0.03 (−2.7%) | 4.10 ± 0.03 (−2.4%) | 4.03 ± 0.03 (−4.2%) | 3.98 ± 0.08 (−5.5%) | 3.95 ± 0.03 (−6.2%) |

In the heating the potential warned, for 23% of the configurations, that its answers are less reliable.

In the runs beside the melt the potential warned, for 87% of the configurations, that its answers are less reliable.

In the runs at fixed temperatures the potential warned, for 6% of the configurations, that its answers are less reliable.

## Ion migration in Ce2Zn3Te4F6, polymorph S1

Barriers to a vacancy's hops by the climbing-image nudged elastic band, and its diffusion by molecular dynamics, in a learned interatomic potential that is given the cell's charge. It asks whether any ion moves easily enough to conduct. Only single vacancies are followed. Interstitials, the cost of making a vacancy, its trapping by dopants, grain boundaries and electronic conduction are left out, and the nuclei are classical. Runs with vacancies were made only for F, which needn't be the most mobile ion. No barrier was checked in DFT.

### The cell

The hops below are between the numbered atoms of the cell as the potential relaxed it.

Relaxed again in the learned potential, the cell has 60 atoms, with a = 7.264, b = 13.079 and c = 14.845 Å, α = 113.3°, β = 90.0° and γ = 90.0°. Its volume is 21.591 Å³ per atom, 0.4% less than in r²SCAN+rVV10. This is the smallest cell with its shortest edges, and all directions below refer to it.

(This table is printed above, under “Molecular dynamics of Ce2Zn3Te4F6, polymorph S1”.)

### Hops of an F vacancy

Taking out one F ion leaves a cell of charge +1, by the nominal charges, and that was given to the potential. The box was 2×1×1 cells, with 120 sites and a width of 12.0 Å. All energies are differences at one charge. In P2_1 the cell's 24 F sites are of 12 kinds, with 154 distinct hops of up to 6.5 Å. The shortest, and any others needed to join the sites, were calculated, 48 in all. A longer hop, or a way through another element's sites, can be easier, so the barriers below are upper bounds in that respect.

For each hop both ends were relaxed, and a band of seven images between them was relaxed with its highest image climbing to the saddle, until no nudged force was over 0.03 eV/Å. Each band follows, with the moving ion's fractional coordinates. Energies are measured from the lowest point of all the bands, which is the vacancy's lowest form and can lie between two sites. A band can settle on a ridge or fail to converge, so those that failed, and those within 0.25 eV of the highest crossing, were tried twice more from other starts. The lowest is kept.

Hop 1 takes the ion from the site of atom 21 in cell [0 0 0] to that of atom 18. At the highest image its neighbours are Ce at 2.27, Ce at 2.30, F at 2.68, F at 2.69, F at 2.80, F at 2.94 Å. The tries that converged had saddles at 0.699, 0.698 and 0.699 eV.

| Path (Å) | x | y | z | Energy (eV) |
| --- | --- | --- | --- | --- |
| 0.00 | 0.712 | 0.494 | 0.414 | 0.430 |
| 0.27 | 0.706 | 0.504 | 0.413 | 0.443 |
| 0.53 | 0.695 | 0.517 | 0.409 | 0.499 |
| 0.78 | 0.682 | 0.529 | 0.404 | 0.579 |
| 1.03 | 0.668 | 0.541 | 0.399 | 0.646 |
| 1.27 | 0.654 | 0.553 | 0.393 | 0.685 |
| 1.51 | 0.640 | 0.563 | 0.387 | 0.698 |
| 1.76 | 0.627 | 0.572 | 0.379 | 0.697 |
| 2.02 | 0.617 | 0.578 | 0.372 | 0.697 |

Hop 2 takes the ion from the site of atom 23 in cell [0 0 0] to that of atom 6. At the highest image its neighbours are Ce at 2.27, Ce at 2.30, F at 2.62, F at 2.69, F at 2.83, F at 2.96 Å. The tries that converged had saddles at 0.705, 0.706 and 0.707 eV.

| Path (Å) | x | y | z | Energy (eV) |
| --- | --- | --- | --- | --- |
| 0.00 | 0.109 | 0.421 | 0.681 | 0.693 |
| 0.34 | 0.118 | 0.427 | 0.693 | 0.696 |
| 0.69 | 0.135 | 0.437 | 0.712 | 0.705 |
| 0.97 | 0.151 | 0.449 | 0.728 | 0.693 |
| 1.26 | 0.168 | 0.462 | 0.744 | 0.644 |
| 1.55 | 0.185 | 0.476 | 0.760 | 0.561 |
| 1.84 | 0.200 | 0.488 | 0.776 | 0.476 |
| 2.14 | 0.212 | 0.500 | 0.789 | 0.431 |
| 2.45 | 0.217 | 0.507 | 0.796 | 0.435 |

Hop 3 takes the ion from the site of atom 20 in cell [−1 0 0] to that of atom 1. At the highest image its neighbours are Ce at 2.29, Ce at 2.36, F at 2.59, F at 3.07, F at 3.23, F at 3.40 Å. The tries that converged had saddles at 0.813, 0.812 and 0.813 eV.

| Path (Å) | x | y | z | Energy (eV) |
| --- | --- | --- | --- | --- |
| 0.00 | -0.242 | 0.469 | 0.189 | 0.703 |
| 0.36 | -0.208 | 0.460 | 0.189 | 0.740 |
| 0.73 | -0.166 | 0.453 | 0.189 | 0.792 |
| 1.11 | -0.119 | 0.448 | 0.189 | 0.812 |
| 1.42 | -0.079 | 0.446 | 0.189 | 0.810 |
| 1.73 | -0.039 | 0.447 | 0.188 | 0.795 |
| 2.04 | -0.001 | 0.451 | 0.187 | 0.762 |
| 2.34 | 0.034 | 0.456 | 0.186 | 0.717 |
| 2.63 | 0.062 | 0.461 | 0.185 | 0.694 |

Hop 4 takes the ion from the site of atom 11 in cell [0 0 0] to that of atom 7. At the highest image its neighbours are Ce at 2.26, Ce at 2.29, F at 2.58, F at 2.59, F at 2.72, F at 2.85 Å. The tries that converged had saddles at 0.686, 0.687 and 0.688 eV.

| Path (Å) | x | y | z | Energy (eV) |
| --- | --- | --- | --- | --- |
| 0.00 | 0.212 | 0.592 | 0.364 | 0.579 |
| 0.43 | 0.204 | 0.585 | 0.372 | 0.591 |
| 0.85 | 0.184 | 0.571 | 0.383 | 0.651 |
| 1.26 | 0.162 | 0.551 | 0.392 | 0.686 |
| 1.56 | 0.145 | 0.536 | 0.398 | 0.656 |
| 1.86 | 0.129 | 0.520 | 0.403 | 0.582 |
| 2.16 | 0.114 | 0.505 | 0.408 | 0.499 |
| 2.48 | 0.104 | 0.490 | 0.411 | 0.462 |
| 2.80 | 0.103 | 0.482 | 0.410 | 0.462 |

Hop 5 takes the ion from the site of atom 13 in cell [0 0 0] to that of atom 2. At the highest image its neighbours are Ce at 2.26, Ce at 2.27, F at 2.40, F at 2.45, F at 2.58, Ce at 3.03 Å. The tries that converged had saddles at 0.589, 0.590 and 0.590 eV.

| Path (Å) | x | y | z | Energy (eV) |
| --- | --- | --- | --- | --- |
| 0.00 | 0.740 | 0.422 | 0.658 | 0.002 |
| 0.38 | 0.745 | 0.436 | 0.665 | 0.028 |
| 0.76 | 0.753 | 0.459 | 0.674 | 0.148 |
| 1.13 | 0.767 | 0.487 | 0.684 | 0.339 |
| 1.51 | 0.787 | 0.513 | 0.694 | 0.514 |
| 1.89 | 0.814 | 0.537 | 0.702 | 0.589 |
| 2.33 | 0.845 | 0.558 | 0.709 | 0.549 |
| 2.78 | 0.868 | 0.572 | 0.714 | 0.489 |
| 3.22 | 0.879 | 0.581 | 0.716 | 0.463 |

Hop 6 takes the ion from the site of atom 19 in cell [0 0 0] to that of atom 3. At the highest image its neighbours are Ce at 2.29, Ce at 2.30, F at 2.53, F at 2.55, F at 2.56, Ce at 3.27 Å. The tries that converged had saddles at 0.579, 0.579 and 0.580 eV.

| Path (Å) | x | y | z | Energy (eV) |
| --- | --- | --- | --- | --- |
| 0.00 | 0.455 | 0.414 | 0.042 | 0.568 |
| 0.43 | 0.487 | 0.431 | 0.047 | 0.579 |
| 0.72 | 0.510 | 0.445 | 0.050 | 0.573 |
| 1.01 | 0.533 | 0.461 | 0.054 | 0.527 |
| 1.31 | 0.551 | 0.481 | 0.059 | 0.440 |
| 1.61 | 0.565 | 0.503 | 0.065 | 0.335 |
| 1.92 | 0.575 | 0.526 | 0.071 | 0.237 |
| 2.22 | 0.581 | 0.546 | 0.076 | 0.177 |
| 2.53 | 0.585 | 0.560 | 0.080 | 0.164 |

Hop 7 takes the ion from the site of atom 7 in cell [0 0 0] to that of atom 5. At the highest image its neighbours are Ce at 2.25, Ce at 2.27, F at 2.68, F at 2.73, F at 2.80, F at 2.89 Å. The tries that converged had saddles at 0.823, 0.823 and 0.822 eV.

| Path (Å) | x | y | z | Energy (eV) |
| --- | --- | --- | --- | --- |
| 0.00 | 0.105 | 0.464 | 0.432 | 0.699 |
| 0.30 | 0.114 | 0.468 | 0.442 | 0.715 |
| 0.59 | 0.128 | 0.472 | 0.457 | 0.761 |
| 0.87 | 0.143 | 0.476 | 0.472 | 0.802 |
| 1.14 | 0.156 | 0.482 | 0.489 | 0.822 |
| 1.51 | 0.174 | 0.493 | 0.511 | 0.789 |
| 1.87 | 0.192 | 0.505 | 0.534 | 0.693 |
| 2.23 | 0.208 | 0.518 | 0.555 | 0.600 |
| 2.59 | 0.216 | 0.529 | 0.567 | 0.580 |

Hop 8 takes the ion from the site of atom 19 in cell [0 0 0] to that of atom 14. At the highest image its neighbours are Ce at 2.29, Ce at 2.29, F at 2.56, F at 2.62, F at 2.67, F at 3.21 Å. The tries that converged had saddles at 0.623, 0.624 and 0.622 eV.

| Path (Å) | x | y | z | Energy (eV) |
| --- | --- | --- | --- | --- |
| 0.00 | 0.363 | 0.415 | 0.042 | 0.622 |
| 0.29 | 0.339 | 0.426 | 0.045 | 0.619 |
| 0.59 | 0.315 | 0.440 | 0.049 | 0.600 |
| 0.90 | 0.290 | 0.456 | 0.053 | 0.535 |
| 1.21 | 0.268 | 0.476 | 0.058 | 0.428 |
| 1.54 | 0.253 | 0.499 | 0.064 | 0.319 |
| 1.86 | 0.243 | 0.523 | 0.070 | 0.226 |
| 2.20 | 0.238 | 0.545 | 0.076 | 0.171 |
| 2.54 | 0.235 | 0.559 | 0.079 | 0.165 |

Hop 9 takes the ion from the site of atom 20 in cell [0 0 0] to that of atom 3. At the highest image its neighbours are Ce at 2.26, Ce at 2.29, F at 2.66, F at 2.67, F at 2.79, F at 2.91 Å. The tries that converged had saddles at 0.826, 0.826 and 0.827 eV.

| Path (Å) | x | y | z | Energy (eV) |
| --- | --- | --- | --- | --- |
| 0.00 | 0.719 | 0.483 | 0.177 | 0.572 |
| 0.37 | 0.717 | 0.488 | 0.177 | 0.569 |
| 0.72 | 0.708 | 0.500 | 0.171 | 0.603 |
| 1.06 | 0.694 | 0.512 | 0.161 | 0.696 |
| 1.38 | 0.678 | 0.524 | 0.150 | 0.786 |
| 1.70 | 0.662 | 0.535 | 0.139 | 0.826 |
| 2.07 | 0.643 | 0.546 | 0.124 | 0.797 |
| 2.46 | 0.623 | 0.553 | 0.107 | 0.727 |
| 2.85 | 0.609 | 0.562 | 0.095 | 0.693 |

Hop 10 takes the ion from the site of atom 24 in cell [−1 0 0] to that of atom 7. At the highest image its neighbours are Ce at 2.32, Ce at 2.35, F at 2.48, F at 2.53, F at 2.57, Ce at 2.97 Å. The tries that converged had saddles at 0.713, 0.715 and 0.712 eV.

| Path (Å) | x | y | z | Energy (eV) |
| --- | --- | --- | --- | --- |
| 0.00 | -0.056 | 0.638 | 0.506 | 0.580 |
| 0.34 | -0.046 | 0.629 | 0.501 | 0.602 |
| 0.67 | -0.033 | 0.616 | 0.495 | 0.645 |
| 0.99 | -0.010 | 0.601 | 0.488 | 0.688 |
| 1.31 | 0.015 | 0.586 | 0.479 | 0.712 |
| 1.76 | 0.046 | 0.559 | 0.465 | 0.680 |
| 2.22 | 0.065 | 0.526 | 0.448 | 0.611 |
| 2.68 | 0.075 | 0.492 | 0.432 | 0.537 |
| 3.15 | 0.081 | 0.470 | 0.421 | 0.516 |

Hop 11 takes the ion from the site of atom 17 in cell [−1 0 0] to that of atom 1. At the highest image its neighbours are Ce at 2.32, Ce at 2.36, F at 2.52, F at 2.56, F at 2.61, Zn at 2.88 Å. The tries that converged had saddles at 0.799, 0.801 and 0.801 eV.

| Path (Å) | x | y | z | Energy (eV) |
| --- | --- | --- | --- | --- |
| 0.00 | -0.055 | 0.649 | 0.227 | 0.704 |
| 0.31 | -0.042 | 0.641 | 0.225 | 0.723 |
| 0.63 | -0.025 | 0.627 | 0.222 | 0.769 |
| 0.96 | -0.001 | 0.612 | 0.219 | 0.799 |
| 1.40 | 0.033 | 0.588 | 0.214 | 0.757 |
| 1.85 | 0.059 | 0.558 | 0.207 | 0.645 |
| 2.29 | 0.072 | 0.525 | 0.199 | 0.550 |
| 2.72 | 0.078 | 0.496 | 0.191 | 0.489 |
| 3.15 | 0.081 | 0.477 | 0.186 | 0.482 |

Hop 12 takes the ion from the site of atom 5 in cell [0 0 0] to that of atom 4. At the highest image its neighbours are Ce at 2.27, Ce at 2.35, F at 2.59, F at 3.05, F at 3.22, F at 3.25 Å. The tries that converged had saddles at 0.768, 0.767 and 0.768 eV.

| Path (Å) | x | y | z | Energy (eV) |
| --- | --- | --- | --- | --- |
| 0.00 | 0.251 | 0.539 | 0.592 | 0.578 |
| 0.34 | 0.280 | 0.544 | 0.598 | 0.613 |
| 0.67 | 0.318 | 0.550 | 0.604 | 0.679 |
| 1.01 | 0.358 | 0.555 | 0.609 | 0.727 |
| 1.35 | 0.401 | 0.557 | 0.612 | 0.754 |
| 1.70 | 0.444 | 0.557 | 0.611 | 0.767 |
| 2.05 | 0.488 | 0.554 | 0.607 | 0.761 |
| 2.41 | 0.529 | 0.549 | 0.601 | 0.727 |
| 2.78 | 0.565 | 0.545 | 0.594 | 0.698 |

Hop 13 takes the ion from the site of atom 9 in cell [0 0 −1] to that of atom 3. At the highest image its neighbours are Ce at 2.26, Ce at 2.27, F at 2.60, F at 2.61, F at 2.81, F at 2.82 Å. The tries that converged had saddles at 0.873, 0.873 and 0.873 eV.

| Path (Å) | x | y | z | Energy (eV) |
| --- | --- | --- | --- | --- |
| 0.00 | 0.714 | 0.437 | -0.073 | 0.569 |
| 0.42 | 0.710 | 0.450 | -0.063 | 0.582 |
| 0.85 | 0.696 | 0.466 | -0.044 | 0.678 |
| 1.26 | 0.677 | 0.485 | -0.021 | 0.816 |
| 1.66 | 0.658 | 0.506 | 0.002 | 0.873 |
| 2.05 | 0.639 | 0.526 | 0.025 | 0.814 |
| 2.44 | 0.621 | 0.541 | 0.046 | 0.706 |
| 2.83 | 0.609 | 0.553 | 0.063 | 0.638 |
| 3.23 | 0.606 | 0.564 | 0.073 | 0.623 |

Hop 14 takes the ion from the site of atom 14 in cell [0 0 0] to that of atom 1. At the highest image its neighbours are Ce at 2.26, Ce at 2.27, F at 2.60, F at 2.61, F at 2.80, F at 2.93 Å. The tries that converged had saddles at 0.949, 0.950 and 0.951 eV.

| Path (Å) | x | y | z | Energy (eV) |
| --- | --- | --- | --- | --- |
| 0.00 | 0.214 | 0.566 | 0.090 | 0.702 |
| 0.35 | 0.210 | 0.556 | 0.093 | 0.715 |
| 0.69 | 0.196 | 0.545 | 0.104 | 0.792 |
| 1.03 | 0.180 | 0.535 | 0.117 | 0.895 |
| 1.37 | 0.162 | 0.522 | 0.129 | 0.949 |
| 1.79 | 0.142 | 0.506 | 0.144 | 0.893 |
| 2.22 | 0.121 | 0.493 | 0.160 | 0.749 |
| 2.65 | 0.105 | 0.481 | 0.172 | 0.642 |
| 3.07 | 0.098 | 0.471 | 0.177 | 0.623 |

Hop 15 takes the ion from the site of atom 11 in cell [0 0 0] to that of atom 1. At the highest image its neighbours are Ce at 2.25, Ce at 2.30, F at 2.59, F at 2.63, F at 2.65, F at 2.92 Å. The tries that converged had saddles at 0.797, 0.798 and 0.795 eV.

| Path (Å) | x | y | z | Energy (eV) |
| --- | --- | --- | --- | --- |
| 0.00 | 0.214 | 0.594 | 0.336 | 0.704 |
| 0.42 | 0.209 | 0.587 | 0.325 | 0.713 |
| 0.83 | 0.191 | 0.574 | 0.304 | 0.765 |
| 1.24 | 0.169 | 0.558 | 0.281 | 0.795 |
| 1.61 | 0.148 | 0.540 | 0.260 | 0.751 |
| 1.98 | 0.128 | 0.522 | 0.240 | 0.636 |
| 2.34 | 0.110 | 0.506 | 0.220 | 0.515 |
| 2.70 | 0.099 | 0.492 | 0.205 | 0.463 |
| 3.05 | 0.098 | 0.484 | 0.199 | 0.463 |

Hop 16 takes the ion from the site of atom 23 in cell [1 0 0] to that of atom 2. At the highest image its neighbours are Ce at 2.25, Ce at 2.26, F at 2.37, F at 2.41, F at 2.53, Ce at 3.02 Å. The tries that converged had saddles at 0.616, 0.616 and 0.616 eV.

| Path (Å) | x | y | z | Energy (eV) |
| --- | --- | --- | --- | --- |
| 0.00 | 1.089 | 0.416 | 0.656 | 0.004 |
| 0.38 | 1.083 | 0.425 | 0.660 | 0.029 |
| 0.76 | 1.072 | 0.447 | 0.669 | 0.149 |
| 1.12 | 1.058 | 0.473 | 0.678 | 0.356 |
| 1.48 | 1.040 | 0.498 | 0.687 | 0.542 |
| 1.84 | 1.017 | 0.522 | 0.696 | 0.616 |
| 2.32 | 0.983 | 0.548 | 0.704 | 0.554 |
| 2.80 | 0.948 | 0.568 | 0.710 | 0.463 |
| 3.30 | 0.922 | 0.582 | 0.714 | 0.431 |

Hop 17 takes the ion from the site of atom 10 in cell [0 0 0] to that of atom 6. At the highest image its neighbours are Ce at 2.30, Ce at 2.33, F at 2.50, F at 2.55, F at 2.56, Ce at 3.10 Å. The tries that converged had saddles at 0.822, 0.822 and 0.822 eV.

| Path (Å) | x | y | z | Energy (eV) |
| --- | --- | --- | --- | --- |
| 0.00 | 0.422 | 0.346 | 0.772 | 0.693 |
| 0.38 | 0.400 | 0.358 | 0.774 | 0.721 |
| 0.76 | 0.371 | 0.373 | 0.777 | 0.755 |
| 1.13 | 0.341 | 0.387 | 0.781 | 0.800 |
| 1.49 | 0.310 | 0.403 | 0.785 | 0.822 |
| 1.95 | 0.275 | 0.427 | 0.791 | 0.751 |
| 2.41 | 0.250 | 0.458 | 0.798 | 0.620 |
| 2.88 | 0.238 | 0.493 | 0.806 | 0.514 |
| 3.35 | 0.235 | 0.521 | 0.814 | 0.480 |

Hop 18 takes the ion from the site of atom 23 in cell [1 0 0] to that of atom 13. At the highest image its neighbours are Ce at 2.26, Ce at 2.34, F at 2.51, Te at 3.00, F at 3.11, F at 3.17 Å. The tries that converged had saddles at 1.066, 1.067 and 1.068 eV.

| Path (Å) | x | y | z | Energy (eV) |
| --- | --- | --- | --- | --- |
| 0.00 | 1.092 | 0.405 | 0.650 | 0.463 |
| 0.53 | 1.077 | 0.407 | 0.651 | 0.493 |
| 1.05 | 1.033 | 0.407 | 0.650 | 0.672 |
| 1.57 | 0.972 | 0.403 | 0.647 | 0.938 |
| 2.09 | 0.906 | 0.400 | 0.646 | 1.066 |
| 2.60 | 0.841 | 0.400 | 0.647 | 0.962 |
| 3.10 | 0.780 | 0.403 | 0.648 | 0.676 |
| 3.59 | 0.738 | 0.405 | 0.650 | 0.468 |
| 4.08 | 0.725 | 0.405 | 0.651 | 0.431 |

Hop 19 takes the ion from the site of atom 14 in cell [0 0 0] to that of atom 3. At the highest image its neighbours are Ce at 2.28, Ce at 2.37, F at 2.53, F at 3.22, F at 3.29, Te at 3.31 Å. The tries that converged had saddles at 1.053, 1.047 and 1.042 eV.

| Path (Å) | x | y | z | Energy (eV) |
| --- | --- | --- | --- | --- |
| 0.00 | 0.229 | 0.576 | 0.082 | 0.570 |
| 0.43 | 0.235 | 0.569 | 0.079 | 0.587 |
| 0.87 | 0.255 | 0.567 | 0.075 | 0.668 |
| 1.32 | 0.300 | 0.571 | 0.072 | 0.847 |
| 1.80 | 0.358 | 0.576 | 0.070 | 0.997 |
| 2.29 | 0.421 | 0.578 | 0.069 | 1.042 |
| 2.98 | 0.505 | 0.573 | 0.072 | 0.923 |
| 3.66 | 0.570 | 0.568 | 0.077 | 0.687 |
| 4.33 | 0.591 | 0.576 | 0.083 | 0.624 |

Hop 20 takes the ion from the site of atom 15 in cell [0 0 0] to that of atom 5. At the highest image its neighbours are Ce at 2.31, Ce at 2.32, F at 2.54, F at 2.54, F at 2.55, Ce at 3.10 Å. The tries that converged had saddles at 0.828, 0.830 and 0.829 eV.

| Path (Å) | x | y | z | Energy (eV) |
| --- | --- | --- | --- | --- |
| 0.00 | 0.428 | 0.356 | 0.493 | 0.703 |
| 0.41 | 0.405 | 0.367 | 0.498 | 0.734 |
| 0.80 | 0.377 | 0.381 | 0.504 | 0.760 |
| 1.19 | 0.345 | 0.395 | 0.511 | 0.800 |
| 1.58 | 0.313 | 0.411 | 0.519 | 0.828 |
| 2.08 | 0.274 | 0.438 | 0.532 | 0.770 |
| 2.58 | 0.250 | 0.473 | 0.550 | 0.652 |
| 3.08 | 0.238 | 0.509 | 0.569 | 0.544 |
| 3.56 | 0.234 | 0.533 | 0.582 | 0.516 |

Hop 21 takes the ion from the site of atom 4 in cell [0 0 0] to that of atom 2. At the highest image its neighbours are Ce at 2.23, F at 2.44, F at 2.72, Ce at 2.87, Ce at 3.02, F at 3.19 Å. The tries that converged had saddles at 0.857, 0.857 and 0.857 eV.

| Path (Å) | x | y | z | Energy (eV) |
| --- | --- | --- | --- | --- |
| 0.00 | 0.611 | 0.560 | 0.594 | 0.002 |
| 0.40 | 0.623 | 0.565 | 0.607 | 0.059 |
| 0.79 | 0.646 | 0.572 | 0.627 | 0.243 |
| 1.20 | 0.679 | 0.578 | 0.647 | 0.486 |
| 1.62 | 0.720 | 0.582 | 0.665 | 0.740 |
| 2.06 | 0.764 | 0.585 | 0.680 | 0.857 |
| 2.51 | 0.811 | 0.586 | 0.695 | 0.760 |
| 2.98 | 0.854 | 0.589 | 0.704 | 0.629 |
| 3.47 | 0.885 | 0.591 | 0.711 | 0.580 |

Hop 22 takes the ion from the site of atom 8 in cell [0 0 0] to that of atom 2. At the highest image its neighbours are Ce at 2.25, F at 2.47, F at 2.60, Ce at 2.64, Ce at 2.96, F at 3.00 Å. The tries that converged had saddles at 0.933, 0.932 and 0.931 eV.

| Path (Å) | x | y | z | Energy (eV) |
| --- | --- | --- | --- | --- |
| 0.00 | 0.605 | 0.549 | 0.825 | 0.002 |
| 0.47 | 0.623 | 0.552 | 0.811 | 0.098 |
| 0.93 | 0.652 | 0.557 | 0.792 | 0.352 |
| 1.39 | 0.686 | 0.560 | 0.774 | 0.626 |
| 1.84 | 0.726 | 0.562 | 0.756 | 0.852 |
| 2.28 | 0.772 | 0.565 | 0.743 | 0.931 |
| 2.80 | 0.822 | 0.576 | 0.736 | 0.851 |
| 3.32 | 0.862 | 0.584 | 0.731 | 0.742 |
| 3.83 | 0.887 | 0.589 | 0.726 | 0.703 |

Hop 23 takes the ion from the site of atom 10 in cell [0 0 0] to that of atom 9. At the highest image its neighbours are Ce at 2.31, Ce at 2.51, F at 2.53, F at 2.75, Zn at 2.85, F at 3.00 Å. The tries that converged had saddles at 0.894, 0.894 and 0.894 eV.

| Path (Å) | x | y | z | Energy (eV) |
| --- | --- | --- | --- | --- |
| 0.00 | 0.421 | 0.346 | 0.776 | 0.625 |
| 0.81 | 0.437 | 0.349 | 0.780 | 0.566 |
| 1.63 | 0.437 | 0.351 | 0.777 | 0.302 |
| 2.45 | 0.490 | 0.358 | 0.789 | 0.409 |
| 3.27 | 0.556 | 0.363 | 0.814 | 0.736 |
| 4.09 | 0.615 | 0.379 | 0.846 | 0.894 |
| 4.68 | 0.649 | 0.392 | 0.873 | 0.806 |
| 5.27 | 0.683 | 0.409 | 0.901 | 0.583 |
| 5.86 | 0.708 | 0.421 | 0.920 | 0.479 |

Hop 24 takes the ion from the site of atom 19 in cell [0 0 1] to that of atom 9. At the highest image its neighbours are Ce at 2.31, Ce at 2.36, F at 2.54, F at 2.67, F at 2.94, F at 3.07 Å. The tries that converged had saddles at 0.623, 0.623 and 0.623 eV.

| Path (Å) | x | y | z | Energy (eV) |
| --- | --- | --- | --- | --- |
| 0.00 | 0.410 | 0.391 | 1.028 | 0.623 |
| 0.64 | 0.424 | 0.394 | 1.026 | 0.594 |
| 1.29 | 0.434 | 0.398 | 1.027 | 0.402 |
| 1.96 | 0.486 | 0.408 | 1.026 | 0.351 |
| 2.63 | 0.541 | 0.407 | 1.012 | 0.558 |
| 3.31 | 0.597 | 0.399 | 0.985 | 0.597 |
| 3.98 | 0.639 | 0.397 | 0.957 | 0.503 |
| 4.65 | 0.675 | 0.405 | 0.933 | 0.314 |
| 5.34 | 0.707 | 0.420 | 0.915 | 0.166 |

Hop 25 takes the ion from the site of atom 15 in cell [0 0 0] to that of atom 13. At the highest image its neighbours are Ce at 2.30, Zn at 2.48, F at 2.54, Ce at 2.61, F at 2.88, F at 3.17 Å. The tries that converged had saddles at 0.782, 0.782 and 0.782 eV.

| Path (Å) | x | y | z | Energy (eV) |
| --- | --- | --- | --- | --- |
| 0.00 | 0.414 | 0.346 | 0.490 | 0.463 |
| 1.01 | 0.432 | 0.356 | 0.506 | 0.565 |
| 2.03 | 0.442 | 0.361 | 0.508 | 0.374 |
| 3.06 | 0.491 | 0.365 | 0.521 | 0.209 |
| 4.07 | 0.550 | 0.356 | 0.545 | 0.629 |
| 5.07 | 0.621 | 0.361 | 0.576 | 0.782 |
| 5.65 | 0.656 | 0.372 | 0.602 | 0.717 |
| 6.23 | 0.689 | 0.386 | 0.630 | 0.584 |
| 6.82 | 0.711 | 0.395 | 0.649 | 0.516 |

Hop 26 takes the ion from the site of atom 19 in cell [0 0 1] to that of atom 12. At the highest image its neighbours are Ce at 2.28, F at 2.46, Ce at 2.64, F at 2.75, F at 2.81, Ce at 3.06 Å. The tries that converged had saddles at 0.652, 0.652 and 0.652 eV.

| Path (Å) | x | y | z | Energy (eV) |
| --- | --- | --- | --- | --- |
| 0.00 | 0.416 | 0.392 | 1.029 | 0.571 |
| 0.83 | 0.395 | 0.395 | 1.025 | 0.565 |
| 1.68 | 0.402 | 0.396 | 1.028 | 0.335 |
| 2.52 | 0.321 | 0.406 | 1.023 | 0.452 |
| 3.35 | 0.248 | 0.401 | 1.000 | 0.652 |
| 3.93 | 0.207 | 0.395 | 0.975 | 0.587 |
| 4.51 | 0.173 | 0.398 | 0.952 | 0.451 |
| 5.11 | 0.141 | 0.407 | 0.929 | 0.270 |
| 5.70 | 0.114 | 0.419 | 0.914 | 0.165 |

Hop 27 takes the ion from the site of atom 5 in cell [1 0 0] to that of atom 2. At the highest image its neighbours are Ce at 2.21, F at 2.42, F at 2.72, Ce at 2.85, Ce at 3.02, Te at 3.07 Å.

| Path (Å) | x | y | z | Energy (eV) |
| --- | --- | --- | --- | --- |
| 0.00 | 1.226 | 0.548 | 0.589 | 0.000 |
| 0.45 | 1.218 | 0.549 | 0.592 | 0.029 |
| 0.92 | 1.194 | 0.558 | 0.611 | 0.236 |
| 1.40 | 1.157 | 0.566 | 0.635 | 0.604 |
| 1.88 | 1.111 | 0.572 | 0.656 | 0.974 |
| 2.37 | 1.060 | 0.575 | 0.675 | 1.145 |
| 2.96 | 0.997 | 0.579 | 0.693 | 0.968 |
| 3.56 | 0.937 | 0.586 | 0.706 | 0.759 |
| 4.16 | 0.893 | 0.592 | 0.715 | 0.704 |

Hop 28 takes the ion from the site of atom 24 in cell [−1 0 0] to that of atom 5. At the highest image its neighbours are Ce at 2.34, F at 2.45, Zn at 2.60, Ce at 2.65, F at 2.89, F at 3.05 Å.

| Path (Å) | x | y | z | Energy (eV) |
| --- | --- | --- | --- | --- |
| 0.00 | -0.082 | 0.646 | 0.506 | 0.697 |
| 0.50 | -0.058 | 0.640 | 0.509 | 0.745 |
| 1.00 | -0.014 | 0.634 | 0.517 | 0.923 |
| 1.49 | 0.033 | 0.627 | 0.529 | 1.152 |
| 1.98 | 0.077 | 0.613 | 0.539 | 1.260 |
| 2.55 | 0.121 | 0.595 | 0.554 | 1.158 |
| 3.11 | 0.161 | 0.575 | 0.570 | 0.935 |
| 3.67 | 0.197 | 0.555 | 0.583 | 0.623 |
| 4.23 | 0.219 | 0.546 | 0.591 | 0.515 |

Hop 29 takes the ion from the site of atom 17 in cell [−1 0 0] to that of atom 11. At the highest image its neighbours are Ce at 2.24, F at 2.54, Ce at 2.61, F at 2.76, Zn at 2.88, F at 3.05 Å. The tries that converged had saddles at 0.940, 0.940 and 0.940 eV.

| Path (Å) | x | y | z | Energy (eV) |
| --- | --- | --- | --- | --- |
| 0.00 | -0.087 | 0.663 | 0.229 | 0.464 |
| 1.39 | -0.068 | 0.653 | 0.238 | 0.572 |
| 2.77 | -0.062 | 0.653 | 0.232 | 0.055 |
| 4.19 | -0.004 | 0.641 | 0.251 | 0.433 |
| 5.63 | 0.097 | 0.631 | 0.292 | 0.940 |
| 6.19 | 0.131 | 0.625 | 0.312 | 0.875 |
| 6.75 | 0.165 | 0.616 | 0.331 | 0.710 |
| 7.31 | 0.196 | 0.606 | 0.349 | 0.527 |
| 7.86 | 0.212 | 0.605 | 0.357 | 0.482 |

Hop 30 takes the ion from the site of atom 16 in cell [−1 0 0] to that of atom 6. At the highest image its neighbours are Ce at 2.26, F at 2.42, F at 2.73, Ce at 2.80, Ce at 2.89, F at 3.11 Å.

| Path (Å) | x | y | z | Energy (eV) |
| --- | --- | --- | --- | --- |
| 0.00 | -0.099 | 0.612 | 0.965 | 0.693 |
| 0.55 | -0.061 | 0.604 | 0.957 | 0.757 |
| 1.11 | -0.005 | 0.594 | 0.944 | 0.965 |
| 1.69 | 0.055 | 0.586 | 0.924 | 1.130 |
| 2.15 | 0.100 | 0.580 | 0.904 | 1.032 |
| 2.62 | 0.139 | 0.570 | 0.880 | 0.812 |
| 3.09 | 0.172 | 0.557 | 0.854 | 0.543 |
| 3.54 | 0.201 | 0.543 | 0.831 | 0.260 |
| 3.99 | 0.220 | 0.537 | 0.816 | 0.166 |

Hop 31 takes the ion from the site of atom 16 in cell [0 0 0] to that of atom 8. At the highest image its neighbours are Ce at 2.28, F at 2.42, F at 2.71, Ce at 2.78, Ce at 2.79, F at 3.04 Å. The tries that converged had saddles at 0.987, 0.994 and 0.989 eV.

| Path (Å) | x | y | z | Energy (eV) |
| --- | --- | --- | --- | --- |
| 0.00 | 0.917 | 0.607 | 0.961 | 0.704 |
| 0.53 | 0.875 | 0.601 | 0.953 | 0.759 |
| 1.05 | 0.823 | 0.592 | 0.943 | 0.902 |
| 1.57 | 0.767 | 0.584 | 0.928 | 0.987 |
| 2.05 | 0.720 | 0.580 | 0.908 | 0.881 |
| 2.53 | 0.681 | 0.575 | 0.885 | 0.695 |
| 3.01 | 0.648 | 0.564 | 0.860 | 0.496 |
| 3.50 | 0.620 | 0.550 | 0.835 | 0.266 |
| 3.99 | 0.600 | 0.544 | 0.819 | 0.165 |

Hop 32 takes the ion from the site of atom 22 in cell [0 0 0] to that of atom 20. At the highest image its neighbours are Ce at 2.26, F at 2.51, Ce at 2.53, F at 2.61, F at 2.73, Ce at 2.90 Å. The tries that converged had saddles at 1.009, 1.136 and 1.135 eV.

| Path (Å) | x | y | z | Energy (eV) |
| --- | --- | --- | --- | --- |
| 0.00 | 0.387 | 0.407 | 0.278 | 0.693 |
| 0.99 | 0.394 | 0.410 | 0.274 | 0.793 |
| 1.98 | 0.410 | 0.415 | 0.274 | 0.723 |
| 2.96 | 0.451 | 0.425 | 0.279 | 0.583 |
| 3.95 | 0.515 | 0.440 | 0.273 | 0.810 |
| 4.94 | 0.601 | 0.451 | 0.254 | 1.009 |
| 5.74 | 0.654 | 0.448 | 0.223 | 0.783 |
| 6.54 | 0.698 | 0.453 | 0.194 | 0.286 |
| 7.34 | 0.728 | 0.463 | 0.179 | 0.002 |

Hop 33 takes the ion from the site of atom 12 in cell [0 0 0] to that of atom 10. At the highest image its neighbours are Ce at 2.29, Ce at 2.49, F at 2.51, F at 2.71, F at 3.05, F at 3.08 Å. The tries that converged had saddles at 0.959, 0.959 and 0.959 eV.

| Path (Å) | x | y | z | Energy (eV) |
| --- | --- | --- | --- | --- |
| 0.00 | 0.109 | 0.423 | 0.921 | 0.482 |
| 0.62 | 0.137 | 0.409 | 0.897 | 0.638 |
| 1.25 | 0.173 | 0.393 | 0.867 | 0.876 |
| 1.87 | 0.208 | 0.383 | 0.839 | 0.959 |
| 2.80 | 0.285 | 0.379 | 0.803 | 0.804 |
| 3.71 | 0.364 | 0.367 | 0.786 | 0.444 |
| 4.62 | 0.428 | 0.348 | 0.775 | 0.266 |
| 5.52 | 0.426 | 0.348 | 0.777 | 0.542 |
| 6.43 | 0.437 | 0.345 | 0.774 | 0.567 |

Hop 34 takes the ion from the site of atom 15 in cell [0 0 0] to that of atom 7. At the highest image its neighbours are Ce at 2.30, F at 2.42, Ce at 2.67, F at 2.79, Ce at 2.86, F at 3.05 Å.

| Path (Å) | x | y | z | Energy (eV) |
| --- | --- | --- | --- | --- |
| 0.00 | 0.441 | 0.357 | 0.494 | 0.580 |
| 0.51 | 0.409 | 0.367 | 0.495 | 0.690 |
| 1.03 | 0.365 | 0.380 | 0.495 | 0.881 |
| 1.55 | 0.313 | 0.391 | 0.492 | 1.095 |
| 2.08 | 0.257 | 0.402 | 0.483 | 1.198 |
| 2.66 | 0.206 | 0.411 | 0.461 | 1.118 |
| 3.24 | 0.164 | 0.425 | 0.440 | 0.943 |
| 3.83 | 0.126 | 0.442 | 0.422 | 0.674 |
| 4.43 | 0.098 | 0.451 | 0.408 | 0.517 |

Hop 35 takes the ion from the site of atom 23 in cell [0 0 0] to that of atom 15. At the highest image its neighbours are Ce at 2.20, F at 2.49, Ce at 3.03, F at 3.08, F at 3.19, Ce at 3.26 Å.

| Path (Å) | x | y | z | Energy (eV) |
| --- | --- | --- | --- | --- |
| 0.00 | 0.104 | 0.399 | 0.651 | 0.517 |
| 0.57 | 0.130 | 0.385 | 0.626 | 0.629 |
| 1.14 | 0.166 | 0.373 | 0.597 | 0.819 |
| 1.70 | 0.213 | 0.367 | 0.570 | 1.022 |
| 2.27 | 0.273 | 0.361 | 0.548 | 1.156 |
| 2.84 | 0.331 | 0.362 | 0.529 | 1.014 |
| 3.42 | 0.385 | 0.359 | 0.511 | 0.711 |
| 4.00 | 0.426 | 0.350 | 0.498 | 0.483 |
| 4.58 | 0.443 | 0.344 | 0.488 | 0.430 |

Hop 36 takes the ion from the site of atom 23 in cell [0 0 0] to that of atom 10. At the highest image its neighbours are Ce at 2.19, F at 2.49, F at 3.00, Ce at 3.03, F at 3.21, Ce at 3.24 Å.

| Path (Å) | x | y | z | Energy (eV) |
| --- | --- | --- | --- | --- |
| 0.00 | 0.102 | 0.399 | 0.644 | 0.482 |
| 0.59 | 0.127 | 0.391 | 0.658 | 0.604 |
| 1.19 | 0.165 | 0.377 | 0.679 | 0.850 |
| 1.80 | 0.213 | 0.367 | 0.702 | 1.070 |
| 2.41 | 0.274 | 0.359 | 0.722 | 1.191 |
| 2.98 | 0.331 | 0.358 | 0.743 | 1.018 |
| 3.55 | 0.385 | 0.354 | 0.759 | 0.708 |
| 4.12 | 0.423 | 0.344 | 0.764 | 0.497 |
| 4.67 | 0.438 | 0.337 | 0.770 | 0.435 |

Hop 37 takes the ion from the site of atom 21 in cell [0 0 0] to that of atom 20. At the highest image its neighbours are Ce at 2.13, F at 2.56, F at 2.90, F at 2.90, F at 2.94, Te at 3.14 Å.

| Path (Å) | x | y | z | Energy (eV) |
| --- | --- | --- | --- | --- |
| 0.00 | 0.730 | 0.464 | 0.412 | 0.694 |
| 0.58 | 0.741 | 0.448 | 0.390 | 0.834 |
| 1.15 | 0.753 | 0.431 | 0.354 | 1.350 |
| 1.69 | 0.771 | 0.418 | 0.318 | 1.777 |
| 2.25 | 0.784 | 0.413 | 0.282 | 1.909 |
| 2.82 | 0.768 | 0.422 | 0.250 | 1.776 |
| 3.38 | 0.748 | 0.437 | 0.224 | 1.326 |
| 3.96 | 0.740 | 0.457 | 0.200 | 0.831 |
| 4.54 | 0.733 | 0.472 | 0.189 | 0.704 |

Hop 38 takes the ion from the site of atom 7 in cell [0 0 0] to that of atom 1. At the highest image its neighbours are Ce at 2.12, F at 2.64, F at 2.81, F at 2.87, F at 2.91, F at 3.52 Å.

| Path (Å) | x | y | z | Energy (eV) |
| --- | --- | --- | --- | --- |
| 0.00 | 0.085 | 0.457 | 0.408 | 0.704 |
| 0.54 | 0.074 | 0.445 | 0.387 | 0.826 |
| 1.08 | 0.058 | 0.430 | 0.353 | 1.274 |
| 1.61 | 0.040 | 0.418 | 0.318 | 1.616 |
| 2.14 | 0.028 | 0.412 | 0.284 | 1.707 |
| 2.70 | 0.041 | 0.420 | 0.252 | 1.598 |
| 3.25 | 0.062 | 0.435 | 0.226 | 1.210 |
| 3.80 | 0.075 | 0.452 | 0.202 | 0.717 |
| 4.36 | 0.082 | 0.466 | 0.187 | 0.580 |

Hop 39 takes the ion from the site of atom 24 in cell [0 0 0] to that of atom 2. At the highest image its neighbours are Ce at 2.11, F at 2.62, F at 2.69, Te at 3.01, Te at 3.26, F at 3.29 Å.

| Path (Å) | x | y | z | Energy (eV) |
| --- | --- | --- | --- | --- |
| 0.00 | 0.932 | 0.641 | 0.504 | 0.002 |
| 0.56 | 0.931 | 0.645 | 0.520 | 0.078 |
| 1.12 | 0.929 | 0.653 | 0.555 | 0.469 |
| 1.68 | 0.921 | 0.653 | 0.588 | 0.942 |
| 2.22 | 0.913 | 0.648 | 0.619 | 1.272 |
| 2.75 | 0.907 | 0.637 | 0.649 | 1.385 |
| 3.32 | 0.903 | 0.618 | 0.676 | 1.192 |
| 3.88 | 0.901 | 0.597 | 0.699 | 0.684 |
| 4.44 | 0.900 | 0.583 | 0.716 | 0.517 |

Hop 40 takes the ion from the site of atom 22 in cell [0 0 0] to that of atom 19. At the highest image its neighbours are Ce at 2.09, F at 2.55, F at 2.74, Te at 2.90, F at 3.30, Te at 3.33 Å.

| Path (Å) | x | y | z | Energy (eV) |
| --- | --- | --- | --- | --- |
| 0.00 | 0.401 | 0.415 | 0.282 | 0.166 |
| 0.70 | 0.395 | 0.410 | 0.262 | 0.282 |
| 1.40 | 0.391 | 0.389 | 0.214 | 1.018 |
| 2.11 | 0.394 | 0.371 | 0.164 | 1.335 |
| 2.64 | 0.400 | 0.365 | 0.129 | 1.202 |
| 3.16 | 0.406 | 0.367 | 0.096 | 0.904 |
| 3.68 | 0.409 | 0.378 | 0.069 | 0.504 |
| 4.19 | 0.412 | 0.390 | 0.045 | 0.069 |
| 4.70 | 0.418 | 0.394 | 0.035 | 0.001 |

Hop 41 takes the ion from the site of atom 12 in cell [0 0 −1] to that of atom 1. At the highest image its neighbours are Ce at 2.15, F at 2.50, F at 2.69, F at 3.09, Te at 3.10, F at 3.12 Å.

| Path (Å) | x | y | z | Energy (eV) |
| --- | --- | --- | --- | --- |
| 0.00 | 0.096 | 0.422 | -0.082 | 0.704 |
| 0.67 | 0.095 | 0.427 | -0.070 | 0.786 |
| 1.35 | 0.100 | 0.423 | -0.040 | 1.159 |
| 2.02 | 0.090 | 0.418 | -0.001 | 1.740 |
| 2.70 | 0.076 | 0.418 | 0.040 | 2.013 |
| 3.39 | 0.089 | 0.431 | 0.086 | 1.725 |
| 4.10 | 0.094 | 0.450 | 0.133 | 1.082 |
| 4.82 | 0.085 | 0.462 | 0.169 | 0.637 |
| 5.55 | 0.086 | 0.457 | 0.179 | 0.572 |

Hop 42 takes the ion from the site of atom 20 in cell [0 0 1] to that of atom 9. At the highest image its neighbours are Ce at 2.15, F at 2.44, F at 2.67, Te at 2.99, F at 3.06, F at 3.10 Å.

| Path (Å) | x | y | z | Energy (eV) |
| --- | --- | --- | --- | --- |
| 0.00 | 0.734 | 0.462 | 1.182 | 0.623 |
| 0.79 | 0.733 | 0.467 | 1.173 | 0.686 |
| 1.58 | 0.728 | 0.459 | 1.142 | 1.067 |
| 2.35 | 0.724 | 0.439 | 1.093 | 1.814 |
| 3.11 | 0.737 | 0.425 | 1.042 | 2.220 |
| 3.84 | 0.724 | 0.424 | 0.997 | 1.863 |
| 4.57 | 0.718 | 0.429 | 0.956 | 1.158 |
| 5.32 | 0.722 | 0.431 | 0.927 | 0.764 |
| 6.07 | 0.723 | 0.424 | 0.918 | 0.693 |

Hop 43 takes the ion from the site of atom 19 in cell [0 0 1] to that of atom 10. At the highest image its neighbours are Ce at 2.10, F at 2.59, F at 2.66, Te at 2.99, Zn at 3.08, F at 3.41 Å.

| Path (Å) | x | y | z | Energy (eV) |
| --- | --- | --- | --- | --- |
| 0.00 | 0.409 | 0.401 | 1.038 | 0.479 |
| 0.55 | 0.411 | 0.391 | 1.021 | 0.576 |
| 1.10 | 0.413 | 0.369 | 0.985 | 1.062 |
| 1.65 | 0.415 | 0.349 | 0.948 | 1.421 |
| 2.21 | 0.417 | 0.334 | 0.908 | 1.553 |
| 2.87 | 0.424 | 0.325 | 0.864 | 1.330 |
| 3.53 | 0.426 | 0.328 | 0.823 | 0.813 |
| 4.21 | 0.426 | 0.342 | 0.789 | 0.331 |
| 4.88 | 0.428 | 0.350 | 0.771 | 0.167 |

Hop 44 takes the ion from the site of atom 18 in cell [0 0 0] to that of atom 4. At the highest image its neighbours are Ce at 2.27, F at 2.34, F at 2.46, Ce at 2.73, Ce at 2.80, Te at 3.11 Å.

| Path (Å) | x | y | z | Energy (eV) |
| --- | --- | --- | --- | --- |
| 0.00 | 0.593 | 0.597 | 0.351 | 0.580 |
| 0.67 | 0.613 | 0.613 | 0.378 | 0.759 |
| 1.33 | 0.641 | 0.621 | 0.414 | 1.206 |
| 1.98 | 0.662 | 0.618 | 0.450 | 1.798 |
| 2.64 | 0.674 | 0.607 | 0.485 | 2.140 |
| 3.38 | 0.664 | 0.595 | 0.525 | 1.773 |
| 4.13 | 0.636 | 0.578 | 0.557 | 1.154 |
| 4.87 | 0.601 | 0.556 | 0.580 | 0.607 |
| 5.62 | 0.582 | 0.549 | 0.592 | 0.431 |

Hop 45 takes the ion from the site of atom 11 in cell [0 0 0] to that of atom 5. At the highest image its neighbours are Zn at 2.11, F at 2.41, Ce at 2.43, F at 2.45, Ce at 2.64, F at 2.69 Å.

| Path (Å) | x | y | z | Energy (eV) |
| --- | --- | --- | --- | --- |
| 0.00 | 0.222 | 0.599 | 0.353 | 0.701 |
| 1.23 | 0.222 | 0.598 | 0.352 | 0.584 |
| 2.45 | 0.194 | 0.615 | 0.382 | 0.654 |
| 3.68 | 0.149 | 0.640 | 0.447 | 1.418 |
| 4.91 | 0.125 | 0.635 | 0.517 | 1.983 |
| 5.95 | 0.147 | 0.624 | 0.561 | 1.909 |
| 7.00 | 0.180 | 0.594 | 0.573 | 1.527 |
| 8.06 | 0.217 | 0.558 | 0.584 | 0.743 |
| 9.12 | 0.233 | 0.543 | 0.588 | 0.463 |

Hop 46 takes the ion from the site of atom 23 in cell [0 0 0] to that of atom 12. At the highest image its neighbours are Ce at 2.27, F at 2.41, F at 2.42, Ce at 2.61, F at 2.64, Ce at 2.86 Å.

| Path (Å) | x | y | z | Energy (eV) |
| --- | --- | --- | --- | --- |
| 0.00 | 0.090 | 0.402 | 0.648 | 0.571 |
| 1.14 | 0.088 | 0.396 | 0.643 | 0.502 |
| 2.26 | 0.120 | 0.381 | 0.665 | 0.490 |
| 3.41 | 0.158 | 0.373 | 0.718 | 1.437 |
| 4.56 | 0.178 | 0.382 | 0.788 | 2.109 |
| 5.32 | 0.163 | 0.381 | 0.827 | 1.807 |
| 6.08 | 0.140 | 0.392 | 0.865 | 1.205 |
| 6.83 | 0.110 | 0.411 | 0.901 | 0.616 |
| 7.57 | 0.090 | 0.425 | 0.919 | 0.432 |

Hop 47 takes the ion from the site of atom 14 in cell [0 0 0] to that of atom 11. At the highest image its neighbours are Zn at 2.04, F at 2.37, Ce at 2.39, F at 2.44, F at 2.53, Ce at 2.57 Å.

| Path (Å) | x | y | z | Energy (eV) |
| --- | --- | --- | --- | --- |
| 0.00 | 0.229 | 0.575 | 0.081 | 0.462 |
| 1.72 | 0.232 | 0.577 | 0.080 | 0.375 |
| 3.44 | 0.201 | 0.604 | 0.102 | 0.278 |
| 5.17 | 0.141 | 0.651 | 0.174 | 1.490 |
| 6.91 | 0.107 | 0.660 | 0.251 | 1.902 |
| 8.46 | 0.140 | 0.657 | 0.305 | 1.610 |
| 10.00 | 0.195 | 0.624 | 0.346 | 0.439 |
| 11.56 | 0.229 | 0.604 | 0.357 | 0.295 |
| 13.10 | 0.227 | 0.601 | 0.353 | 0.623 |

Hop 48 takes the ion from the site of atom 15 in cell [0 0 0] to that of atom 10. At the highest image its neighbours are Ce at 2.09, F at 2.59, F at 2.66, Te at 2.89, Zn at 3.01, Zn at 3.16 Å.

| Path (Å) | x | y | z | Energy (eV) |
| --- | --- | --- | --- | --- |
| 0.00 | 0.432 | 0.360 | 0.491 | 0.479 |
| 0.75 | 0.427 | 0.351 | 0.509 | 0.624 |
| 1.49 | 0.423 | 0.328 | 0.539 | 1.095 |
| 2.22 | 0.418 | 0.316 | 0.579 | 1.648 |
| 2.95 | 0.408 | 0.316 | 0.624 | 1.917 |
| 3.62 | 0.411 | 0.318 | 0.668 | 1.689 |
| 4.28 | 0.419 | 0.326 | 0.710 | 1.172 |
| 4.92 | 0.424 | 0.342 | 0.750 | 0.667 |
| 5.56 | 0.429 | 0.348 | 0.773 | 0.519 |

A hop's forward barrier is its saddle less its start, and its backward one the saddle less its end. The last column is the furthest that any other atom ends from where it began, which is large when the hop rearranges its surroundings.

| Hop | Length (Å) | Start (eV) | Saddle (eV) | End (eV) | Forward (eV) | Back (eV) | Steps | Others move (Å) |
| --- | --- | --- | --- | --- | --- | --- | --- | --- |
| 1 | 2.59 | 0.430 | 0.698 | 0.697 | 0.268 | 0.001 | 41 | 0.36 |
| 2 | 2.63 | 0.693 | 0.705 | 0.435 | 0.012 | 0.271 | 48 | 0.38 |
| 3 | 2.64 | 0.703 | 0.812 | 0.694 | 0.110 | 0.119 | 40 | 0.51 |
| 4 | 2.64 | 0.579 | 0.686 | 0.462 | 0.107 | 0.224 | 59 | 0.31 |
| 5 | 2.64 | 0.002 | 0.589 | 0.463 | 0.586 | 0.126 | 44 | 0.53 |
| 6 | 2.65 | 0.568 | 0.579 | 0.164 | 0.011 | 0.415 | 46 | 0.32 |
| 7 | 2.65 | 0.699 | 0.822 | 0.580 | 0.124 | 0.243 | 54 | 0.52 |
| 8 | 2.66 | 0.622 | 0.622 | 0.165 | 0.000 | 0.457 | 50 | 0.23 |
| 9 | 2.66 | 0.572 | 0.826 | 0.693 | 0.253 | 0.132 | 53 | 0.48 |
| 10 | 2.66 | 0.580 | 0.712 | 0.516 | 0.131 | 0.196 | 53 | 0.58 |
| 11 | 2.67 | 0.704 | 0.799 | 0.482 | 0.095 | 0.317 | 62 | 0.51 |
| 12 | 2.67 | 0.578 | 0.767 | 0.698 | 0.189 | 0.069 | 39 | 0.58 |
| 13 | 2.68 | 0.569 | 0.873 | 0.623 | 0.304 | 0.251 | 51 | 0.46 |
| 14 | 2.69 | 0.702 | 0.949 | 0.623 | 0.247 | 0.326 | 63 | 0.46 |
| 15 | 2.70 | 0.704 | 0.795 | 0.463 | 0.092 | 0.332 | 50 | 0.35 |
| 16 | 2.71 | 0.004 | 0.616 | 0.431 | 0.612 | 0.185 | 59 | 0.54 |
| 17 | 2.74 | 0.693 | 0.822 | 0.480 | 0.129 | 0.342 | 46 | 0.52 |
| 18 | 2.75 | 0.463 | 1.066 | 0.431 | 0.603 | 0.635 | 63 | 0.61 |
| 19 | 2.75 | 0.570 | 1.042 | 0.624 | 0.473 | 0.418 | 84 | 0.63 |
| 20 | 2.77 | 0.703 | 0.828 | 0.516 | 0.125 | 0.312 | 47 | 0.55 |
| 21 | 2.82 | 0.002 | 0.857 | 0.580 | 0.854 | 0.277 | 48 | 0.47 |
| 22 | 2.89 | 0.002 | 0.931 | 0.703 | 0.929 | 0.229 | 57 | 0.48 |
| 23 | 2.92 | 0.625 | 0.894 | 0.479 | 0.269 | 0.415 | 79 | 0.58 |
| 24 | 2.97 | 0.623 | 0.623 | 0.166 | 0.000 | 0.457 | 85 | 0.33 |
| 25 | 2.97 | 0.463 | 0.782 | 0.516 | 0.319 | 0.266 | 124 | 0.58 |
| 26 | 2.98 | 0.571 | 0.652 | 0.165 | 0.081 | 0.487 | 67 | 0.40 |
| 27 | 2.98 | 0.000 | 1.145 | 0.704 | 1.145 | 0.441 | 58 | 0.45 |
| 28 | 3.00 | 0.697 | 1.260 | 0.515 | 0.562 | 0.744 | 49 | 0.63 |
| 29 | 3.03 | 0.464 | 0.940 | 0.482 | 0.476 | 0.458 | 112 | 0.52 |
| 30 | 3.04 | 0.693 | 1.130 | 0.166 | 0.437 | 0.965 | 60 | 0.53 |
| 31 | 3.04 | 0.704 | 0.987 | 0.165 | 0.282 | 0.822 | 45 | 0.33 |
| 32 | 3.05 | 0.693 | 1.009 | 0.002 | 0.316 | 1.007 | 161 | 0.39 |
| 33 | 3.12 | 0.482 | 0.959 | 0.567 | 0.477 | 0.392 | 85 | 0.55 |
| 34 | 3.20 | 0.580 | 1.198 | 0.517 | 0.618 | 0.680 | 49 | 0.60 |
| 35 | 3.21 | 0.517 | 1.156 | 0.430 | 0.639 | 0.726 | 62 | 0.51 |
| 36 | 3.24 | 0.482 | 1.191 | 0.435 | 0.710 | 0.757 | 46 | 0.58 |
| 37 | 3.46 | 0.694 | 1.909 | 0.704 | 1.216 | 1.205 | 41 | 0.75 |
| 38 | 3.47 | 0.704 | 1.707 | 0.580 | 1.003 | 1.126 | 52 | 0.42 |
| 39 | 3.53 | 0.002 | 1.385 | 0.517 | 1.383 | 0.869 | 44 | 0.61 |
| 40 | 3.56 | 0.166 | 1.335 | 0.001 | 1.170 | 1.334 | 63 | 0.43 |
| 41 | 3.73 | 0.704 | 2.013 | 0.572 | 1.309 | 1.441 | 86 | 0.40 |
| 42 | 3.74 | 0.623 | 2.220 | 0.693 | 1.597 | 1.527 | 77 | 0.46 |
| 43 | 3.75 | 0.479 | 1.553 | 0.167 | 1.074 | 1.386 | 61 | 0.58 |
| 44 | 3.84 | 0.580 | 2.140 | 0.431 | 1.560 | 1.709 | 49 | 0.48 |
| 45 | 3.86 | 0.701 | 1.983 | 0.463 | 1.282 | 1.520 | 142 | 0.49 |
| 46 | 3.88 | 0.571 | 2.109 | 0.432 | 1.537 | 1.676 | 99 | 0.50 |
| 47 | 3.88 | 0.462 | 1.902 | 0.623 | 1.440 | 1.280 | 218 | 0.50 |
| 48 | 4.13 | 0.479 | 1.917 | 0.519 | 1.437 | 1.398 | 69 | 0.61 |

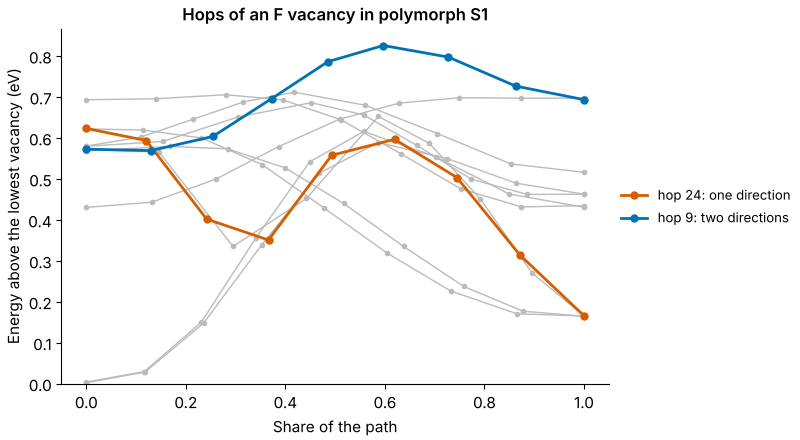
The energy along the ten lowest hops of an F vacancy in polymorph S1, and 1 more that opens a way across, with a point for each image of the band. The coloured ones are those that first open a way across the crystal.

The ends also give a vacancy's energy on each kind of site. Where the lowest and highest differ, the vacancy can relax in more than one way.

| Atoms | Lowest end (eV) | Highest end (eV) |
| --- | --- | --- |
| 2 and 22 | 0.000 | 0.004 |
| 16 and 19 | 0.164 | 0.167 |
| 18 and 23 | 0.430 | 0.435 |
| 11 and 13 | 0.462 | 0.464 |
| 10 and 17 | 0.479 | 0.482 |
| 15 and 24 | 0.515 | 0.519 |
| 3 and 12 | 0.567 | 0.572 |
| 4 and 7 | 0.578 | 0.580 |
| 9 and 14 | 0.622 | 0.625 |
| 6 and 20 | 0.693 | 0.694 |
| 5 and 21 | 0.697 | 0.704 |
| 1 and 8 | 0.702 | 0.704 |

An easy hop may only rattle a vacancy between two sites. So the hops and their copies under the symmetry were added in order of their saddles, until they joined a site to its own image in another cell. That saddle, measured from the lowest vacancy, is the barrier to crossing the crystal.

| Crosses | Barrier (eV) | Set by hop |
| --- | --- | --- |
| along [1 0 0] | 0.623 | 24 |
| within the (0 1 0) planes | 0.826 | 9 |

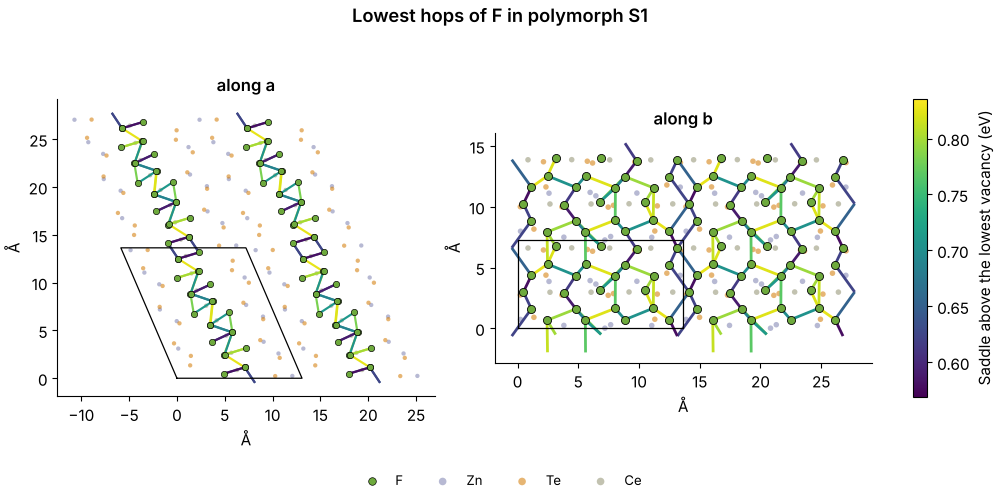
The F sites of polymorph S1 (outlined) and the hops between them whose saddles lie at most 0.83 eV above the lowest vacancy, drawn as straight lines and coloured by that height. They cross the crystal within the (0 1 0) planes. The black outline is the smallest cell (a, b, c = 7.26, 13.08, 14.84 Å; α, β, γ = 113°, 90°, 90°), whose axes needn't be the conventional cell's. Hops that overlap in projection may lie at different depths.

A vacancy's strain and charge reach its images, so the limiting hops were found again in 3×2×2 cells (720 sites, 21.8 Å wide). The largest of the changes in a hop's forward barrier, its backward barrier and its saddle's height above the band's lowest point is taken as the error, or 0.01 eV if it's less.

| Hop | The band's energies in the larger box (eV) | Forward and back there (eV) | In the first box (eV) |
| --- | --- | --- | --- |
| 9 | 0.000, 0.008, 0.065, 0.153, 0.224, 0.252, 0.221, 0.150, 0.129 | 0.252, 0.124 | 0.253, 0.132 |
| 24 | 0.000, -0.028, -0.225, -0.270, -0.074, -0.046, -0.134, -0.318, -0.447 | 0.000, 0.447 | 0.000, 0.457 |

An F vacancy crosses the crystal along [1 0 0] over 0.62 ± 0.01 eV and within the (0 1 0) planes over 0.83 ± 0.01 eV. The error is the change in the limiting hop's own barrier in a larger box,
  though a way in more directions may need an earlier row's hop too, and share its error. It leaves out any change in that hop's height above the lowest vacancy, and the potential's own error. No chain of the hops tried crosses it in the third direction.

With no vacancies put in, no diffusion of F through the framework was resolved in 40 ps at up to 1125 K.

A check of the limiting hop in r²SCAN+rVV10 was tried, and did not finish.

### Hops of a Zn vacancy

Taking out one Zn ion leaves a cell of charge -2, by the nominal charges, and that was given to the potential. The box was 2×1×1 cells, with 120 sites and a width of 12.0 Å. All energies are differences at one charge. In P2_1 the cell's 12 Zn sites are of 6 kinds, with 33 distinct hops of up to 6.5 Å. All were calculated. A longer hop, or a way through another element's sites, can be easier, so the barriers below are upper bounds in that respect.

For each hop both ends were relaxed, and a band of seven images between them was relaxed with its highest image climbing to the saddle, until no nudged force was over 0.03 eV/Å. Each band follows, with the moving ion's fractional coordinates. Energies are measured from the lowest point of all the bands, which is the vacancy's lowest form and can lie between two sites. A band can settle on a ridge or fail to converge, so those that failed, and those within 0.25 eV of the highest crossing, were tried twice more from other starts. The lowest is kept.

Hop 1 takes the ion from the site of atom 34 in cell [1 −1 0] to that of atom 33. At the highest image its neighbours are Te at 2.58, Te at 2.59, Te at 2.96, Te at 3.05, Zn at 3.47, Te at 3.62 Å. The tries that converged had saddles at 0.555, 0.551 and 0.551 eV.

| Path (Å) | x | y | z | Energy (eV) |
| --- | --- | --- | --- | --- |
| 0.00 | 1.068 | -0.053 | 0.039 | 0.443 |
| 0.46 | 1.047 | -0.040 | 0.047 | 0.462 |
| 0.92 | 1.011 | -0.022 | 0.058 | 0.518 |
| 1.38 | 0.976 | -0.003 | 0.075 | 0.551 |
| 1.90 | 0.951 | 0.020 | 0.106 | 0.495 |
| 2.42 | 0.935 | 0.044 | 0.138 | 0.335 |
| 2.94 | 0.925 | 0.067 | 0.169 | 0.179 |
| 3.45 | 0.917 | 0.088 | 0.199 | 0.030 |
| 3.96 | 0.912 | 0.102 | 0.213 | 0.002 |

Hop 2 takes the ion from the site of atom 29 in cell [0 −1 0] to that of atom 27. At the highest image its neighbours are Te at 2.52, Te at 2.63, Te at 2.63, Te at 3.33, Zn at 3.36, Te at 3.49 Å. The tries that converged had saddles at 0.849, 0.851 and 0.850 eV.

| Path (Å) | x | y | z | Energy (eV) |
| --- | --- | --- | --- | --- |
| 0.00 | 0.385 | -0.102 | 0.777 | 0.299 |
| 0.55 | 0.358 | -0.085 | 0.773 | 0.354 |
| 1.10 | 0.311 | -0.066 | 0.762 | 0.499 |
| 1.67 | 0.259 | -0.046 | 0.754 | 0.587 |
| 2.24 | 0.212 | -0.025 | 0.757 | 0.714 |
| 2.81 | 0.160 | 0.001 | 0.775 | 0.849 |
| 3.45 | 0.105 | 0.033 | 0.799 | 0.666 |
| 4.10 | 0.059 | 0.068 | 0.801 | 0.498 |
| 4.73 | 0.039 | 0.092 | 0.803 | 0.442 |

Hop 3 takes the ion from the site of atom 33 in cell [0 0 0] to that of atom 26. At the highest image its neighbours are Te at 2.48, Te at 2.51, Te at 2.80, F at 2.99, Zn at 3.38, F at 3.52 Å. The tries that converged had saddles at 1.029, 1.126 and 1.028 eV.

| Path (Å) | x | y | z | Energy (eV) |
| --- | --- | --- | --- | --- |
| 0.00 | 0.908 | 0.114 | 0.234 | 0.134 |
| 0.88 | 0.862 | 0.093 | 0.252 | 0.308 |
| 1.76 | 0.789 | 0.079 | 0.277 | 0.582 |
| 2.63 | 0.738 | 0.088 | 0.283 | 0.754 |
| 3.51 | 0.680 | 0.128 | 0.315 | 0.918 |
| 4.40 | 0.631 | 0.165 | 0.356 | 1.028 |
| 5.00 | 0.598 | 0.176 | 0.391 | 0.889 |
| 5.60 | 0.570 | 0.186 | 0.419 | 0.559 |
| 6.21 | 0.550 | 0.190 | 0.435 | 0.442 |

Hop 4 takes the ion from the site of atom 28 in cell [1 0 0] to that of atom 26. At the highest image its neighbours are Te at 2.48, Te at 2.57, F at 3.29, Te at 3.29, Te at 3.34, Zn at 3.48 Å. The tries that converged had saddles at 0.835, 0.837 and 0.833 eV.

| Path (Å) | x | y | z | Energy (eV) |
| --- | --- | --- | --- | --- |
| 0.00 | 0.995 | 0.101 | 0.523 | 0.134 |
| 0.58 | 0.945 | 0.099 | 0.519 | 0.202 |
| 1.16 | 0.872 | 0.102 | 0.515 | 0.351 |
| 1.76 | 0.798 | 0.109 | 0.509 | 0.498 |
| 2.37 | 0.738 | 0.123 | 0.498 | 0.678 |
| 2.97 | 0.685 | 0.137 | 0.477 | 0.833 |
| 3.58 | 0.637 | 0.144 | 0.449 | 0.608 |
| 4.18 | 0.592 | 0.165 | 0.437 | 0.419 |
| 4.79 | 0.556 | 0.192 | 0.437 | 0.346 |

Hop 5 takes the ion from the site of atom 35 in cell [0 −1 0] to that of atom 25. At the highest image its neighbours are Te at 2.59, Te at 2.71, Te at 2.88, Te at 2.92, Te at 3.61, Zn at 3.68 Å. The tries that converged had saddles at 0.768, 0.767 and 0.767 eV.

| Path (Å) | x | y | z | Energy (eV) |
| --- | --- | --- | --- | --- |
| 0.00 | 0.493 | -0.088 | 0.479 | 0.134 |
| 0.70 | 0.514 | -0.068 | 0.503 | 0.248 |
| 1.40 | 0.546 | -0.036 | 0.544 | 0.634 |
| 2.10 | 0.571 | -0.001 | 0.587 | 0.767 |
| 2.80 | 0.542 | 0.028 | 0.631 | 0.666 |
| 3.49 | 0.525 | 0.063 | 0.666 | 0.573 |
| 4.17 | 0.538 | 0.108 | 0.687 | 0.528 |
| 4.85 | 0.534 | 0.155 | 0.709 | 0.395 |
| 5.53 | 0.527 | 0.176 | 0.715 | 0.350 |

Hop 6 takes the ion from the site of atom 33 in cell [0 0 1] to that of atom 32. At the highest image its neighbours are Te at 2.50, Te at 2.62, Te at 2.72, Zn at 2.77, Te at 3.04, Zn at 3.24 Å.

| Path (Å) | x | y | z | Energy (eV) |
| --- | --- | --- | --- | --- |
| 0.00 | 0.882 | 0.120 | 1.222 | 0.000 |
| 0.80 | 0.867 | 0.090 | 1.195 | 0.161 |
| 1.59 | 0.840 | 0.055 | 1.147 | 0.628 |
| 2.38 | 0.801 | 0.025 | 1.099 | 0.835 |
| 3.13 | 0.760 | 0.018 | 1.058 | 0.829 |
| 3.88 | 0.727 | 0.039 | 1.031 | 0.761 |
| 4.62 | 0.669 | 0.048 | 1.008 | 0.610 |
| 5.38 | 0.616 | 0.068 | 0.992 | 0.493 |
| 6.16 | 0.604 | 0.086 | 0.997 | 0.442 |

Hop 7 takes the ion from the site of atom 35 in cell [0 −1 0] to that of atom 26. At the highest image its neighbours are Te at 2.56, Te at 2.71, Te at 2.73, Te at 3.15, Zn at 3.42, Te at 3.50 Å. The tries that converged had saddles at 0.915, 0.916 and 0.915 eV.

| Path (Å) | x | y | z | Energy (eV) |
| --- | --- | --- | --- | --- |
| 0.00 | 0.491 | -0.090 | 0.475 | 0.133 |
| 0.51 | 0.506 | -0.075 | 0.471 | 0.192 |
| 1.04 | 0.529 | -0.053 | 0.458 | 0.462 |
| 1.59 | 0.552 | -0.027 | 0.443 | 0.767 |
| 2.14 | 0.574 | 0.001 | 0.430 | 0.915 |
| 2.94 | 0.569 | 0.042 | 0.412 | 0.830 |
| 3.74 | 0.572 | 0.098 | 0.418 | 0.635 |
| 4.55 | 0.558 | 0.156 | 0.429 | 0.449 |
| 5.37 | 0.536 | 0.194 | 0.439 | 0.347 |

Hop 8 takes the ion from the site of atom 36 in cell [0 0 0] to that of atom 31. At the highest image its neighbours are Te at 2.48, Te at 2.57, Te at 2.94, Te at 3.39, Te at 3.56, Zn at 3.73 Å. The tries that converged had saddles at 0.893, 0.888 and 0.888 eV.

| Path (Å) | x | y | z | Energy (eV) |
| --- | --- | --- | --- | --- |
| 0.00 | 0.042 | 0.819 | 0.283 | 0.299 |
| 0.74 | 0.072 | 0.838 | 0.280 | 0.404 |
| 1.47 | 0.117 | 0.872 | 0.276 | 0.677 |
| 2.20 | 0.174 | 0.902 | 0.259 | 0.888 |
| 2.93 | 0.236 | 0.916 | 0.234 | 0.802 |
| 3.66 | 0.304 | 0.919 | 0.213 | 0.718 |
| 4.39 | 0.390 | 0.916 | 0.206 | 0.569 |
| 5.13 | 0.476 | 0.905 | 0.199 | 0.263 |
| 5.87 | 0.530 | 0.887 | 0.192 | 0.134 |

Hop 9 takes the ion from the site of atom 27 in cell [0 0 0] to that of atom 25. At the highest image its neighbours are F at 2.26, Te at 2.51, Te at 2.56, F at 3.02, Te at 3.09, Te at 3.70 Å.

| Path (Å) | x | y | z | Energy (eV) |
| --- | --- | --- | --- | --- |
| 0.00 | 0.054 | 0.106 | 0.811 | 0.134 |
| 0.61 | 0.079 | 0.119 | 0.808 | 0.187 |
| 1.22 | 0.116 | 0.147 | 0.802 | 0.522 |
| 1.82 | 0.161 | 0.173 | 0.788 | 1.037 |
| 2.41 | 0.208 | 0.190 | 0.767 | 1.250 |
| 3.25 | 0.262 | 0.188 | 0.740 | 1.197 |
| 4.08 | 0.354 | 0.181 | 0.731 | 1.042 |
| 4.91 | 0.460 | 0.177 | 0.727 | 0.517 |
| 5.72 | 0.532 | 0.176 | 0.726 | 0.300 |

Hop 10 takes the ion from the site of atom 34 in cell [0 0 0] to that of atom 31. At the highest image its neighbours are Te at 2.56, Te at 2.61, Te at 2.75, Te at 3.08, Zn at 3.13, Te at 3.46 Å. The tries that converged had saddles at 1.001, 1.000 and 0.999 eV.

| Path (Å) | x | y | z | Energy (eV) |
| --- | --- | --- | --- | --- |
| 0.00 | 0.116 | 0.933 | 0.028 | 0.302 |
| 0.65 | 0.134 | 0.950 | 0.044 | 0.350 |
| 1.29 | 0.170 | 0.964 | 0.077 | 0.627 |
| 1.93 | 0.206 | 0.972 | 0.113 | 0.871 |
| 2.58 | 0.240 | 0.963 | 0.144 | 0.999 |
| 3.31 | 0.286 | 0.938 | 0.171 | 0.741 |
| 4.05 | 0.368 | 0.924 | 0.182 | 0.446 |
| 4.80 | 0.456 | 0.910 | 0.183 | 0.132 |
| 5.54 | 0.512 | 0.890 | 0.181 | 0.001 |

Hop 11 takes the ion from the site of atom 30 in cell [0 −1 0] to that of atom 27. At the highest image its neighbours are Te at 2.59, Te at 2.70, Te at 2.79, Zn at 3.23, Te at 3.24, Te at 3.28 Å. The tries that converged had saddles at 0.928, 0.929 and 0.928 eV.

| Path (Å) | x | y | z | Energy (eV) |
| --- | --- | --- | --- | --- |
| 0.00 | 0.024 | -0.191 | 0.571 | 0.302 |
| 0.68 | 0.033 | -0.183 | 0.569 | 0.356 |
| 1.37 | 0.051 | -0.145 | 0.580 | 0.570 |
| 2.07 | 0.049 | -0.098 | 0.605 | 0.758 |
| 2.79 | 0.041 | -0.051 | 0.637 | 0.823 |
| 3.53 | 0.073 | -0.019 | 0.678 | 0.928 |
| 4.41 | 0.061 | 0.025 | 0.732 | 0.740 |
| 5.29 | 0.027 | 0.065 | 0.783 | 0.233 |
| 6.17 | 0.019 | 0.092 | 0.808 | 0.134 |

Hop 12 takes the ion from the site of atom 34 in cell [0 −1 1] to that of atom 32. At the highest image its neighbours are Te at 2.63, Te at 2.71, Te at 2.78, Te at 2.97, Zn at 3.26, Te at 3.32 Å. The tries that converged had saddles at 0.196, 0.194 and 0.194 eV.

| Path (Å) | x | y | z | Energy (eV) |
| --- | --- | --- | --- | --- |
| 0.00 | 0.116 | -0.066 | 1.017 | 0.001 |
| 0.61 | 0.164 | -0.042 | 1.009 | 0.058 |
| 1.22 | 0.223 | -0.020 | 1.004 | 0.157 |
| 1.83 | 0.283 | 0.001 | 1.007 | 0.194 |
| 2.57 | 0.343 | 0.013 | 0.991 | 0.157 |
| 3.30 | 0.398 | 0.041 | 0.993 | 0.057 |
| 4.01 | 0.442 | 0.069 | 1.002 | 0.014 |
| 4.71 | 0.523 | 0.076 | 0.993 | 0.059 |
| 5.42 | 0.586 | 0.065 | 0.980 | 0.001 |

Hop 13 takes the ion from the site of atom 35 in cell [0 0 0] to that of atom 31. At the highest image its neighbours are Te at 2.53, Te at 2.75, Te at 2.84, Te at 3.17, Te at 3.26, Zn at 3.28 Å.

| Path (Å) | x | y | z | Energy (eV) |
| --- | --- | --- | --- | --- |
| 0.00 | 0.489 | 0.891 | 0.462 | 0.301 |
| 0.78 | 0.499 | 0.901 | 0.446 | 0.411 |
| 1.57 | 0.521 | 0.923 | 0.414 | 0.856 |
| 2.35 | 0.540 | 0.944 | 0.377 | 1.236 |
| 3.15 | 0.579 | 0.942 | 0.330 | 1.450 |
| 3.80 | 0.586 | 0.933 | 0.289 | 1.302 |
| 4.46 | 0.564 | 0.919 | 0.250 | 0.863 |
| 5.13 | 0.538 | 0.902 | 0.213 | 0.439 |
| 5.80 | 0.528 | 0.888 | 0.193 | 0.346 |

Hop 14 takes the ion from the site of atom 36 in cell [0 0 0] to that of atom 30. At the highest image its neighbours are F at 2.21, Te at 2.51, Te at 2.55, F at 2.92, Te at 3.18, Zn at 3.25 Å.

| Path (Å) | x | y | z | Energy (eV) |
| --- | --- | --- | --- | --- |
| 0.00 | 0.021 | 0.827 | 0.290 | 0.135 |
| 0.87 | 0.047 | 0.815 | 0.310 | 0.305 |
| 1.74 | 0.089 | 0.791 | 0.346 | 0.880 |
| 2.58 | 0.143 | 0.793 | 0.392 | 1.205 |
| 3.37 | 0.171 | 0.796 | 0.435 | 1.105 |
| 4.15 | 0.161 | 0.800 | 0.460 | 0.969 |
| 4.91 | 0.114 | 0.809 | 0.505 | 0.743 |
| 5.66 | 0.063 | 0.811 | 0.542 | 0.232 |
| 6.42 | 0.035 | 0.811 | 0.559 | 0.135 |

Hop 15 takes the ion from the site of atom 36 in cell [0 0 0] to that of atom 35. At the highest image its neighbours are Te at 2.45, Te at 2.54, Te at 3.07, Zn at 3.23, Zn at 3.46, F at 3.57 Å.

| Path (Å) | x | y | z | Energy (eV) |
| --- | --- | --- | --- | --- |
| 0.00 | 0.047 | 0.817 | 0.278 | 0.349 |
| 0.75 | 0.084 | 0.845 | 0.305 | 0.508 |
| 1.51 | 0.134 | 0.871 | 0.342 | 0.987 |
| 2.27 | 0.192 | 0.890 | 0.385 | 1.331 |
| 2.89 | 0.238 | 0.899 | 0.419 | 1.190 |
| 3.53 | 0.289 | 0.899 | 0.446 | 0.901 |
| 4.17 | 0.360 | 0.901 | 0.459 | 0.583 |
| 4.83 | 0.439 | 0.899 | 0.463 | 0.272 |
| 5.49 | 0.501 | 0.894 | 0.465 | 0.135 |

Hop 16 takes the ion from the site of atom 29 in cell [0 −1 0] to that of atom 25. At the highest image its neighbours are Te at 2.50, Te at 2.57, Te at 3.13, Te at 3.22, Zn at 3.34, Te at 3.58 Å. The tries that converged had saddles at 1.032, 1.032 and 1.032 eV.

| Path (Å) | x | y | z | Energy (eV) |
| --- | --- | --- | --- | --- |
| 0.00 | 0.396 | -0.107 | 0.774 | 0.135 |
| 0.71 | 0.411 | -0.089 | 0.763 | 0.228 |
| 1.42 | 0.419 | -0.067 | 0.744 | 0.503 |
| 2.13 | 0.452 | -0.038 | 0.724 | 0.827 |
| 2.83 | 0.487 | -0.005 | 0.704 | 1.032 |
| 3.55 | 0.505 | 0.033 | 0.690 | 0.865 |
| 4.27 | 0.522 | 0.079 | 0.691 | 0.726 |
| 4.99 | 0.531 | 0.130 | 0.703 | 0.538 |
| 5.71 | 0.529 | 0.176 | 0.716 | 0.442 |

Hop 17 takes the ion from the site of atom 35 in cell [−1 −1 0] to that of atom 28. At the highest image its neighbours are Te at 2.55, Te at 2.62, Te at 2.75, Zn at 3.10, Te at 3.36, Zn at 3.65 Å.

| Path (Å) | x | y | z | Energy (eV) |
| --- | --- | --- | --- | --- |
| 0.00 | -0.481 | -0.103 | 0.471 | 0.349 |
| 0.81 | -0.464 | -0.078 | 0.487 | 0.477 |
| 1.62 | -0.408 | -0.039 | 0.522 | 1.017 |
| 2.43 | -0.334 | 0.006 | 0.543 | 1.233 |
| 3.06 | -0.288 | 0.035 | 0.531 | 1.102 |
| 3.71 | -0.236 | 0.061 | 0.519 | 0.814 |
| 4.36 | -0.160 | 0.073 | 0.517 | 0.649 |
| 5.03 | -0.076 | 0.081 | 0.519 | 0.454 |
| 5.70 | -0.009 | 0.090 | 0.522 | 0.346 |

Hop 18 takes the ion from the site of atom 35 in cell [−1 0 0] to that of atom 30. At the highest image its neighbours are Te at 2.50, Te at 2.53, F at 2.56, Te at 2.91, F at 3.27, Zn at 3.97 Å.

| Path (Å) | x | y | z | Energy (eV) |
| --- | --- | --- | --- | --- |
| 0.00 | -0.476 | 0.902 | 0.469 | 0.134 |
| 0.71 | -0.450 | 0.889 | 0.477 | 0.218 |
| 1.42 | -0.405 | 0.864 | 0.489 | 0.658 |
| 2.15 | -0.350 | 0.844 | 0.515 | 1.302 |
| 2.88 | -0.292 | 0.826 | 0.544 | 1.539 |
| 3.81 | -0.246 | 0.806 | 0.554 | 1.374 |
| 4.73 | -0.158 | 0.809 | 0.558 | 1.185 |
| 5.66 | -0.037 | 0.812 | 0.558 | 0.620 |
| 6.59 | 0.045 | 0.811 | 0.557 | 0.346 |

Hop 19 takes the ion from the site of atom 32 in cell [0 1 −1] to that of atom 31. At the highest image its neighbours are Te at 2.51, Te at 2.52, Te at 3.13, Te at 3.24, Zn at 3.34, Te at 3.37 Å. The tries that converged had saddles at 0.723, 0.723 and 0.723 eV.

| Path (Å) | x | y | z | Energy (eV) |
| --- | --- | --- | --- | --- |
| 0.00 | 0.608 | 1.072 | -0.012 | 0.299 |
| 0.84 | 0.648 | 1.037 | 0.001 | 0.434 |
| 1.69 | 0.653 | 0.996 | 0.025 | 0.723 |
| 2.37 | 0.637 | 0.965 | 0.045 | 0.569 |
| 3.04 | 0.627 | 0.941 | 0.065 | 0.498 |
| 3.71 | 0.591 | 0.947 | 0.105 | 0.517 |
| 4.37 | 0.564 | 0.943 | 0.142 | 0.380 |
| 5.04 | 0.539 | 0.918 | 0.169 | 0.133 |
| 5.72 | 0.523 | 0.900 | 0.186 | 0.000 |

Hop 20 takes the ion from the site of atom 33 in cell [−1 0 0] to that of atom 28. At the highest image its neighbours are Te at 2.47, Te at 2.58, Te at 2.94, Zn at 3.10, Zn at 3.52, Te at 3.62 Å.

| Path (Å) | x | y | z | Energy (eV) |
| --- | --- | --- | --- | --- |
| 0.00 | -0.104 | 0.127 | 0.236 | 0.346 |
| 0.88 | -0.099 | 0.101 | 0.251 | 0.536 |
| 1.75 | -0.107 | 0.072 | 0.277 | 0.930 |
| 2.60 | -0.086 | 0.041 | 0.311 | 1.531 |
| 3.46 | -0.085 | 0.023 | 0.349 | 1.578 |
| 4.31 | -0.060 | 0.037 | 0.396 | 1.605 |
| 5.27 | -0.038 | 0.070 | 0.463 | 1.100 |
| 6.22 | -0.021 | 0.098 | 0.512 | 0.549 |
| 7.18 | -0.013 | 0.107 | 0.529 | 0.441 |

Hop 21 takes the ion from the site of atom 28 in cell [0 0 0] to that of atom 25. At the highest image its neighbours are F at 2.14, Te at 2.47, Te at 2.51, F at 2.94, Zn at 3.18, Te at 3.23 Å.

| Path (Å) | x | y | z | Energy (eV) |
| --- | --- | --- | --- | --- |
| 0.00 | 0.027 | 0.100 | 0.525 | 0.133 |
| 0.99 | 0.072 | 0.132 | 0.560 | 0.448 |
| 1.99 | 0.139 | 0.169 | 0.614 | 1.417 |
| 3.01 | 0.213 | 0.194 | 0.673 | 1.857 |
| 3.74 | 0.250 | 0.190 | 0.697 | 1.651 |
| 4.47 | 0.308 | 0.183 | 0.706 | 1.352 |
| 5.19 | 0.400 | 0.178 | 0.708 | 0.993 |
| 5.91 | 0.487 | 0.174 | 0.709 | 0.480 |
| 6.63 | 0.538 | 0.175 | 0.712 | 0.350 |

Hop 22 takes the ion from the site of atom 36 in cell [0 0 0] to that of atom 34. At the highest image its neighbours are Te at 2.50, Te at 2.64, Te at 2.65, Zn at 2.99, Zn at 3.01, Te at 3.23 Å.

| Path (Å) | x | y | z | Energy (eV) |
| --- | --- | --- | --- | --- |
| 0.00 | 0.018 | 0.823 | 0.281 | 0.002 |
| 0.76 | 0.055 | 0.848 | 0.270 | 0.202 |
| 1.51 | 0.104 | 0.871 | 0.247 | 0.738 |
| 2.24 | 0.154 | 0.886 | 0.215 | 1.167 |
| 2.96 | 0.187 | 0.901 | 0.183 | 1.421 |
| 3.69 | 0.189 | 0.928 | 0.154 | 1.664 |
| 4.58 | 0.166 | 0.947 | 0.112 | 1.204 |
| 5.47 | 0.118 | 0.936 | 0.060 | 0.437 |
| 6.35 | 0.069 | 0.927 | 0.024 | 0.135 |

Hop 23 takes the ion from the site of atom 34 in cell [1 0 0] to that of atom 31. At the highest image its neighbours are Te at 2.52, Te at 2.63, Te at 2.74, Zn at 2.84, Zn at 2.87, Te at 3.34 Å.

| Path (Å) | x | y | z | Energy (eV) |
| --- | --- | --- | --- | --- |
| 0.00 | 1.093 | 0.925 | 0.028 | 0.300 |
| 1.08 | 0.998 | 0.935 | 0.021 | 0.623 |
| 2.15 | 0.897 | 0.955 | 0.025 | 1.388 |
| 3.19 | 0.796 | 0.962 | 0.056 | 1.973 |
| 3.96 | 0.720 | 0.944 | 0.077 | 1.642 |
| 4.72 | 0.663 | 0.941 | 0.112 | 1.270 |
| 5.47 | 0.615 | 0.936 | 0.149 | 0.828 |
| 6.23 | 0.578 | 0.910 | 0.175 | 0.242 |
| 7.00 | 0.547 | 0.894 | 0.193 | 0.001 |

Hop 24 takes the ion from the site of atom 33 in cell [−1 1 0] to that of atom 31. At the highest image its neighbours are Te at 2.59, Te at 2.61, Te at 2.79, Zn at 2.92, Te at 3.12, Zn at 3.48 Å.

| Path (Å) | x | y | z | Energy (eV) |
| --- | --- | --- | --- | --- |
| 0.00 | -0.100 | 1.110 | 0.231 | 0.299 |
| 0.88 | -0.076 | 1.102 | 0.235 | 0.440 |
| 1.77 | -0.050 | 1.081 | 0.249 | 0.800 |
| 2.67 | 0.020 | 1.052 | 0.266 | 1.195 |
| 3.55 | 0.097 | 1.018 | 0.279 | 1.433 |
| 4.61 | 0.197 | 0.973 | 0.242 | 1.285 |
| 5.66 | 0.300 | 0.941 | 0.210 | 1.038 |
| 6.72 | 0.427 | 0.927 | 0.203 | 0.733 |
| 7.77 | 0.518 | 0.903 | 0.194 | 0.442 |

Hop 25 takes the ion from the site of atom 30 in cell [1 0 0] to that of atom 29. At the highest image its neighbours are F at 2.11, F at 2.18, Te at 2.56, Te at 2.57, F at 3.19, Te at 3.47 Å.

| Path (Å) | x | y | z | Energy (eV) |
| --- | --- | --- | --- | --- |
| 0.00 | 1.033 | 0.810 | 0.565 | 0.442 |
| 1.04 | 0.931 | 0.807 | 0.570 | 0.880 |
| 2.09 | 0.796 | 0.799 | 0.573 | 1.437 |
| 3.13 | 0.725 | 0.773 | 0.601 | 1.811 |
| 4.19 | 0.670 | 0.745 | 0.638 | 1.932 |
| 5.16 | 0.614 | 0.785 | 0.690 | 1.527 |
| 6.14 | 0.563 | 0.842 | 0.726 | 0.951 |
| 7.11 | 0.469 | 0.879 | 0.753 | 0.339 |
| 8.08 | 0.398 | 0.890 | 0.767 | 0.134 |

Hop 26 takes the ion from the site of atom 31 in cell [−1 −1 0] to that of atom 28. At the highest image its neighbours are Te at 2.55, Te at 2.64, Te at 2.65, Zn at 2.86, Zn at 3.01, Zn at 3.24 Å.

| Path (Å) | x | y | z | Energy (eV) |
| --- | --- | --- | --- | --- |
| 0.00 | -0.467 | -0.100 | 0.190 | 0.346 |
| 0.94 | -0.422 | -0.075 | 0.229 | 0.655 |
| 1.89 | -0.355 | -0.040 | 0.282 | 1.371 |
| 2.83 | -0.272 | -0.007 | 0.317 | 1.620 |
| 3.76 | -0.173 | 0.000 | 0.345 | 1.738 |
| 4.66 | -0.084 | 0.013 | 0.371 | 1.698 |
| 5.55 | -0.051 | 0.043 | 0.430 | 1.431 |
| 6.43 | -0.031 | 0.076 | 0.489 | 0.565 |
| 7.31 | -0.010 | 0.098 | 0.525 | 0.302 |

Hop 27 takes the ion from the site of atom 30 in cell [0 −1 0] to that of atom 25. At the highest image its neighbours are Te at 2.59, Te at 2.64, Te at 2.66, Zn at 2.85, Zn at 2.93, Zn at 3.10 Å.

| Path (Å) | x | y | z | Energy (eV) |
| --- | --- | --- | --- | --- |
| 0.00 | 0.041 | -0.194 | 0.563 | 0.134 |
| 0.86 | 0.089 | -0.145 | 0.578 | 0.323 |
| 1.74 | 0.146 | -0.088 | 0.601 | 0.813 |
| 2.62 | 0.214 | -0.040 | 0.639 | 1.271 |
| 3.49 | 0.294 | -0.002 | 0.663 | 1.378 |
| 4.40 | 0.395 | 0.025 | 0.669 | 1.156 |
| 5.30 | 0.498 | 0.055 | 0.677 | 0.758 |
| 6.21 | 0.527 | 0.117 | 0.698 | 0.403 |
| 7.12 | 0.527 | 0.179 | 0.719 | 0.134 |

Hop 28 takes the ion from the site of atom 30 in cell [1 −1 0] to that of atom 25. At the highest image its neighbours are Te at 2.59, Te at 2.61, Te at 2.63, Zn at 2.89, Zn at 3.22, Te at 3.36 Å.

| Path (Å) | x | y | z | Energy (eV) |
| --- | --- | --- | --- | --- |
| 0.00 | 1.037 | -0.192 | 0.563 | 0.132 |
| 0.95 | 1.023 | -0.137 | 0.580 | 0.404 |
| 1.89 | 0.971 | -0.078 | 0.602 | 1.156 |
| 2.82 | 0.867 | -0.042 | 0.616 | 1.675 |
| 3.74 | 0.756 | -0.024 | 0.625 | 1.841 |
| 4.64 | 0.673 | 0.015 | 0.646 | 1.595 |
| 5.53 | 0.610 | 0.069 | 0.674 | 0.926 |
| 6.43 | 0.570 | 0.132 | 0.699 | 0.352 |
| 7.33 | 0.533 | 0.183 | 0.719 | 0.132 |

Hop 29 takes the ion from the site of atom 35 in cell [−1 −1 0] to that of atom 27. At the highest image its neighbours are Te at 2.53, Te at 2.54, Te at 2.96, Zn at 3.08, Zn at 3.20, Zn at 3.43 Å.

| Path (Å) | x | y | z | Energy (eV) |
| --- | --- | --- | --- | --- |
| 0.00 | -0.495 | -0.099 | 0.471 | 0.299 |
| 0.90 | -0.477 | -0.090 | 0.488 | 0.435 |
| 1.82 | -0.431 | -0.060 | 0.532 | 1.098 |
| 2.75 | -0.375 | -0.028 | 0.583 | 1.587 |
| 3.68 | -0.311 | -0.034 | 0.626 | 1.828 |
| 4.61 | -0.231 | -0.014 | 0.665 | 1.935 |
| 5.82 | -0.177 | 0.029 | 0.743 | 1.423 |
| 7.03 | -0.057 | 0.063 | 0.783 | 0.706 |
| 8.24 | 0.028 | 0.102 | 0.808 | 0.350 |

Hop 30 takes the ion from the site of atom 35 in cell [0 −1 0] to that of atom 33. At the highest image its neighbours are Zn at 2.68, Te at 2.75, Zn at 2.81, Te at 2.83, Te at 3.02, Te at 3.03 Å.

| Path (Å) | x | y | z | Energy (eV) |
| --- | --- | --- | --- | --- |
| 0.00 | 0.501 | -0.103 | 0.472 | 0.442 |
| 0.83 | 0.529 | -0.080 | 0.453 | 0.679 |
| 1.65 | 0.565 | -0.049 | 0.422 | 1.331 |
| 2.46 | 0.602 | -0.021 | 0.390 | 1.878 |
| 3.26 | 0.666 | -0.010 | 0.357 | 2.110 |
| 4.27 | 0.727 | 0.014 | 0.314 | 1.816 |
| 5.26 | 0.776 | 0.048 | 0.274 | 1.108 |
| 6.25 | 0.851 | 0.079 | 0.247 | 0.626 |
| 7.23 | 0.893 | 0.112 | 0.227 | 0.345 |

Hop 31 takes the ion from the site of atom 33 in cell [−1 0 1] to that of atom 32. At the highest image its neighbours are Te at 2.54, Te at 2.68, Te at 2.76, Zn at 3.00, Te at 3.26, Te at 3.47 Å.

| Path (Å) | x | y | z | Energy (eV) |
| --- | --- | --- | --- | --- |
| 0.00 | -0.095 | 0.112 | 1.226 | 0.002 |
| 1.93 | -0.081 | 0.122 | 1.218 | 0.580 |
| 3.87 | -0.036 | 0.071 | 1.163 | 1.132 |
| 5.82 | 0.083 | -0.010 | 1.057 | 1.446 |
| 7.53 | 0.231 | -0.008 | 1.009 | 1.444 |
| 9.24 | 0.302 | 0.065 | 1.002 | 1.308 |
| 10.97 | 0.400 | 0.071 | 1.003 | 1.071 |
| 12.69 | 0.442 | 0.079 | 1.002 | 0.437 |
| 14.40 | 0.594 | 0.073 | 0.981 | 0.442 |

Hop 32 takes the ion from the site of atom 31 in cell [0 0 1] to that of atom 29. At the highest image its neighbours are Te at 2.50, Te at 2.52, Te at 2.88, Te at 3.03, Te at 3.10, Zn at 3.20 Å.

| Path (Å) | x | y | z | Energy (eV) |
| --- | --- | --- | --- | --- |
| 0.00 | 0.530 | 0.902 | 1.193 | 0.442 |
| 1.16 | 0.530 | 0.946 | 1.179 | 0.866 |
| 2.31 | 0.538 | 0.987 | 1.137 | 1.512 |
| 3.46 | 0.459 | 1.007 | 1.095 | 2.027 |
| 5.20 | 0.343 | 1.009 | 1.053 | 1.768 |
| 6.96 | 0.249 | 0.979 | 0.998 | 1.545 |
| 8.73 | 0.295 | 0.992 | 0.930 | 1.338 |
| 10.48 | 0.361 | 0.946 | 0.850 | 1.099 |
| 12.24 | 0.399 | 0.887 | 0.776 | 0.299 |

Hop 33 takes the ion from the site of atom 32 in cell [0 0 −1] to that of atom 26. At the highest image its neighbours are Te at 2.52, Te at 2.57, Te at 2.63, Zn at 2.72, Zn at 2.80, Te at 3.57 Å.

| Path (Å) | x | y | z | Energy (eV) |
| --- | --- | --- | --- | --- |
| 0.00 | 0.599 | 0.076 | -0.014 | 0.134 |
| 1.42 | 0.680 | 0.027 | 0.028 | 0.636 |
| 2.85 | 0.676 | -0.005 | 0.086 | 1.348 |
| 4.29 | 0.687 | 0.032 | 0.175 | 1.865 |
| 5.42 | 0.728 | 0.050 | 0.239 | 1.551 |
| 6.56 | 0.732 | 0.055 | 0.292 | 1.289 |
| 7.70 | 0.676 | 0.078 | 0.349 | 1.177 |
| 8.82 | 0.602 | 0.135 | 0.404 | 0.354 |
| 9.92 | 0.536 | 0.197 | 0.433 | 0.000 |

A hop's forward barrier is its saddle less its start, and its backward one the saddle less its end. The last column is the furthest that any other atom ends from where it began, which is large when the hop rearranges its surroundings.

| Hop | Length (Å) | Start (eV) | Saddle (eV) | End (eV) | Forward (eV) | Back (eV) | Steps | Others move (Å) |
| --- | --- | --- | --- | --- | --- | --- | --- | --- |
| 1 | 3.42 | 0.443 | 0.551 | 0.002 | 0.108 | 0.548 | 60 | 0.67 |
| 2 | 3.76 | 0.299 | 0.849 | 0.442 | 0.550 | 0.407 | 60 | 0.75 |
| 3 | 3.87 | 0.134 | 1.028 | 0.442 | 0.894 | 0.586 | 139 | 0.67 |
| 4 | 3.97 | 0.134 | 0.833 | 0.346 | 0.699 | 0.487 | 69 | 0.30 |
| 5 | 4.05 | 0.134 | 0.767 | 0.350 | 0.633 | 0.417 | 58 | 0.29 |
| 6 | 4.08 | 0.000 | 0.835 | 0.442 | 0.835 | 0.393 | 64 | 0.90 |
| 7 | 4.10 | 0.133 | 0.915 | 0.347 | 0.781 | 0.568 | 58 | 0.30 |
| 8 | 4.12 | 0.299 | 0.888 | 0.134 | 0.588 | 0.754 | 61 | 0.35 |
| 9 | 4.15 | 0.134 | 1.250 | 0.300 | 1.116 | 0.950 | 96 | 0.41 |
| 10 | 4.17 | 0.302 | 0.999 | 0.001 | 0.698 | 0.998 | 79 | 0.36 |
| 11 | 4.17 | 0.302 | 0.928 | 0.134 | 0.627 | 0.795 | 78 | 0.35 |
| 12 | 4.19 | 0.001 | 0.194 | 0.001 | 0.193 | 0.192 | 63 | 0.47 |
| 13 | 4.19 | 0.301 | 1.450 | 0.346 | 1.149 | 1.104 | 86 | 0.41 |
| 14 | 4.26 | 0.135 | 1.205 | 0.135 | 1.069 | 1.069 | 84 | 0.39 |
| 15 | 4.30 | 0.349 | 1.331 | 0.135 | 0.982 | 1.196 | 45 | 0.28 |
| 16 | 4.32 | 0.135 | 1.032 | 0.442 | 0.897 | 0.590 | 62 | 0.73 |
| 17 | 4.36 | 0.349 | 1.233 | 0.346 | 0.885 | 0.887 | 58 | 0.21 |
| 18 | 4.46 | 0.134 | 1.539 | 0.346 | 1.406 | 1.194 | 246 | 0.33 |
| 19 | 4.51 | 0.299 | 0.723 | 0.000 | 0.424 | 0.723 | 56 | 0.56 |
| 20 | 4.58 | 0.346 | 1.605 | 0.441 | 1.259 | 1.163 | 114 | 0.78 |
| 21 | 4.68 | 0.133 | 1.857 | 0.350 | 1.724 | 1.507 | 90 | 0.30 |
| 22 | 4.69 | 0.002 | 1.664 | 0.135 | 1.662 | 1.529 | 75 | 0.41 |
| 23 | 4.97 | 0.300 | 1.973 | 0.001 | 1.673 | 1.972 | 80 | 0.42 |
| 24 | 5.31 | 0.299 | 1.433 | 0.442 | 1.134 | 0.991 | 399 | 0.68 |
| 25 | 5.48 | 0.442 | 1.932 | 0.134 | 1.490 | 1.798 | 265 | 0.67 |
| 26 | 5.77 | 0.346 | 1.738 | 0.302 | 1.392 | 1.436 | 61 | 0.32 |
| 27 | 5.78 | 0.134 | 1.378 | 0.134 | 1.245 | 1.244 | 41 | 0.30 |
| 28 | 5.85 | 0.132 | 1.841 | 0.132 | 1.708 | 1.708 | 56 | 0.32 |
| 29 | 6.04 | 0.299 | 1.935 | 0.350 | 1.635 | 1.585 | 71 | 0.28 |
| 30 | 6.11 | 0.442 | 2.110 | 0.345 | 1.668 | 1.765 | 103 | 0.76 |
| 31 | 6.16 | 0.002 | 1.446 | 0.442 | 1.444 | 1.004 | 247 | 0.69 |
| 32 | 6.22 | 0.442 | 2.027 | 0.299 | 1.584 | 1.727 | 88 | 0.77 |
| 33 | 6.32 | 0.134 | 1.865 | 0.000 | 1.731 | 1.865 | 74 | 0.57 |

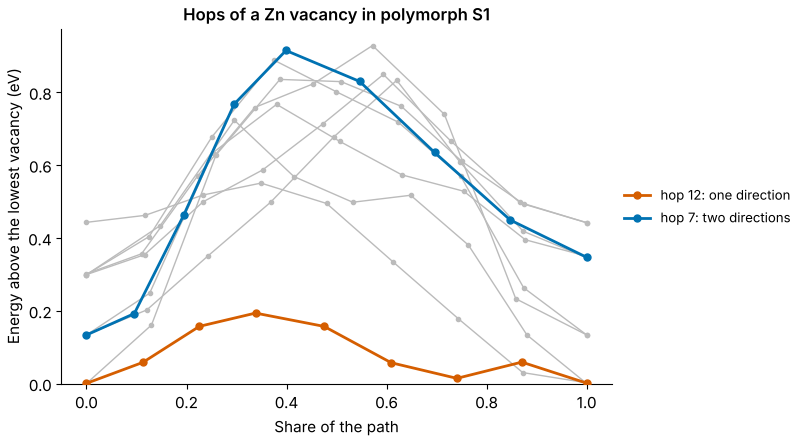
The energy along the ten lowest hops of a Zn vacancy in polymorph S1, with a point for each image of the band. The coloured ones are those that first open a way across the crystal.

The ends also give a vacancy's energy on each kind of site. Where the lowest and highest differ, the vacancy can relax in more than one way.

| Atoms | Lowest end (eV) | Highest end (eV) |
| --- | --- | --- |
| 32 and 34 | 0.000 | 0.002 |
| 26 and 30 | 0.132 | 0.135 |
| 25 and 36 | 0.132 | 0.135 |
| 27 and 31 | 0.299 | 0.302 |
| 28 and 35 | 0.345 | 0.350 |
| 29 and 33 | 0.441 | 0.443 |

An easy hop may only rattle a vacancy between two sites. So the hops and their copies under the symmetry were added in order of their saddles, until they joined a site to its own image in another cell. That saddle, measured from the lowest vacancy, is the barrier to crossing the crystal.

| Crosses | Barrier (eV) | Set by hop |
| --- | --- | --- |
| along [1 0 0] | 0.194 | 12 |
| within the (0 1 0) planes | 0.915 | 7 |

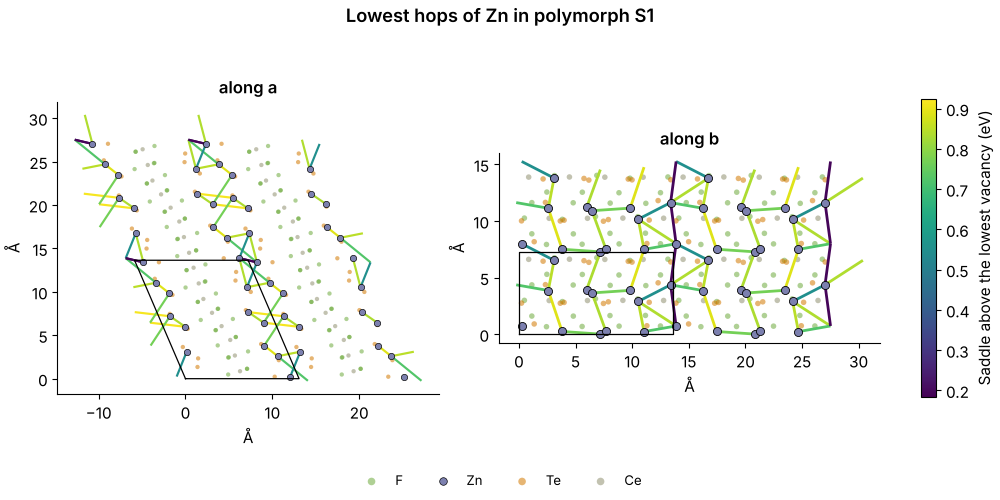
The Zn sites of polymorph S1 (outlined) and the hops between them whose saddles lie at most 0.91 eV above the lowest vacancy, drawn as straight lines and coloured by that height. They cross the crystal within the (0 1 0) planes. The black outline is the smallest cell (a, b, c = 7.26, 13.08, 14.84 Å; α, β, γ = 113°, 90°, 90°), whose axes needn't be the conventional cell's. Hops that overlap in projection may lie at different depths.

A vacancy's strain and charge reach its images, so the limiting hops were found again in 3×2×2 cells (720 sites, 21.8 Å wide). The largest of the changes in a hop's forward barrier, its backward barrier and its saddle's height above the band's lowest point is taken as the error, or 0.01 eV if it's less.

| Hop | The band's energies in the larger box (eV) | Forward and back there (eV) | In the first box (eV) |
| --- | --- | --- | --- |
| 7 | 0.000, 0.066, 0.382, 0.758, 0.966, 0.929, 0.749, 0.484, 0.329 | 0.966, 0.637 | 0.781, 0.568 |
| 12 | 0.000, 0.068, 0.177, 0.226, 0.203, 0.105, 0.080, 0.062, 0.000 | 0.226, 0.227 | 0.193, 0.192 |

In hop 7 the difference between the ends, or the band's dip below its start, changes by over 0.1 eV, so the vacancy relaxed differently in the larger box.

A Zn vacancy crosses the crystal along [1 0 0] over 0.19 ± 0.03 eV and within the (0 1 0) planes over 0.91 ± 0.18 eV. The error is the change in the limiting hop's own barrier in a larger box,
  though a way in more directions may need an earlier row's hop too, and share its error. It leaves out any change in that hop's height above the lowest vacancy, and the potential's own error. No chain of the hops tried crosses it in the third direction.

With no vacancies put in, no diffusion of Zn through the framework was resolved in 40 ps at up to 1125 K.

### Hops of a Te vacancy

Taking out one Te ion leaves a cell of charge +2, by the nominal charges, and that was given to the potential. The box was 2×1×1 cells, with 120 sites and a width of 12.0 Å. All energies are differences at one charge. In P2_1 the cell's 16 Te sites are of 8 kinds, with 60 distinct hops of up to 6.5 Å. The shortest, and any others needed to join the sites, were calculated, 48 in all. A longer hop, or a way through another element's sites, can be easier, so the barriers below are upper bounds in that respect.

For each hop both ends were relaxed, and a band of seven images between them was relaxed with its highest image climbing to the saddle, until no nudged force was over 0.03 eV/Å. Each band follows, with the moving ion's fractional coordinates. Energies are measured from the lowest point of all the bands, which is the vacancy's lowest form and can lie between two sites. A band can settle on a ridge or fail to converge, so those that failed, and those within 0.25 eV of the highest crossing, were tried twice more from other starts. The lowest is kept.

In hop 1 the ends merged: once they were relaxed, no atom differed by 0.5 Å between them. There is then no real hop, since the two sites share one split vacancy, and such a pair counts as joined.

Hop 2 takes the ion from the site of atom 51 in cell [1 0 1] to that of atom 42. At the highest image its neighbours are Zn at 2.60, Zn at 2.67, Te at 3.29, Te at 3.51, F at 3.69, Zn at 4.01 Å. The tries that converged had saddles at 0.897, 0.897 and 0.931 eV.

| Path (Å) | x | y | z | Energy (eV) |
| --- | --- | --- | --- | --- |
| 0.00 | 0.989 | 0.153 | 1.102 | 0.209 |
| 1.23 | 1.009 | 0.138 | 1.050 | 0.613 |
| 2.49 | 1.035 | 0.135 | 1.024 | 0.484 |
| 3.76 | 1.051 | 0.142 | 1.025 | 0.547 |
| 5.02 | 0.998 | 0.138 | 1.013 | 0.368 |
| 6.29 | 1.007 | 0.127 | 1.008 | 0.708 |
| 7.56 | 0.994 | 0.172 | 1.004 | 0.897 |
| 8.21 | 0.946 | 0.204 | 0.999 | 0.851 |
| 8.86 | 0.898 | 0.218 | 0.984 | 0.826 |

Hop 4 takes the ion from the site of atom 52 in cell [0 0 1] to that of atom 42. At the highest image its neighbours are Zn at 2.60, Te at 2.72, F at 3.13, F at 3.37, F at 3.85, Te at 3.85 Å. The tries that converged had saddles at 1.033, 1.033 and 1.032 eV.

| Path (Å) | x | y | z | Energy (eV) |
| --- | --- | --- | --- | --- |
| 0.00 | 0.637 | 0.224 | 1.161 | 0.209 |
| 0.76 | 0.652 | 0.215 | 1.149 | 0.299 |
| 1.52 | 0.667 | 0.209 | 1.138 | 0.386 |
| 2.29 | 0.706 | 0.211 | 1.105 | 0.836 |
| 3.06 | 0.742 | 0.221 | 1.063 | 1.032 |
| 3.64 | 0.770 | 0.215 | 1.032 | 0.893 |
| 4.23 | 0.800 | 0.206 | 1.007 | 0.379 |
| 4.82 | 0.812 | 0.205 | 1.003 | 0.101 |
| 5.40 | 0.817 | 0.206 | 1.002 | 0.001 |

Hop 5 takes the ion from the site of atom 39 in cell [−1 0 0] to that of atom 37. At the highest image its neighbours are Zn at 2.55, Te at 2.73, F at 2.98, F at 3.53, Te at 3.53, F at 3.82 Å. The tries that converged had saddles at 1.338, 1.292 and 1.293 eV.

| Path (Å) | x | y | z | Energy (eV) |
| --- | --- | --- | --- | --- |
| 0.00 | -0.317 | 0.851 | 0.900 | 0.001 |
| 0.92 | -0.302 | 0.856 | 0.900 | 0.423 |
| 1.83 | -0.272 | 0.861 | 0.903 | 0.481 |
| 2.73 | -0.236 | 0.863 | 0.913 | 0.812 |
| 3.64 | -0.194 | 0.823 | 0.900 | 0.955 |
| 4.57 | -0.129 | 0.817 | 0.892 | 1.037 |
| 5.50 | -0.021 | 0.813 | 0.868 | 1.292 |
| 6.13 | 0.038 | 0.817 | 0.854 | 0.990 |
| 6.75 | 0.069 | 0.815 | 0.844 | 0.827 |

Hop 6 takes the ion from the site of atom 39 in cell [0 0 0] to that of atom 37. At the highest image its neighbours are Zn at 2.58, Te at 2.73, F at 3.17, F at 3.41, Ce at 3.51, F at 3.55 Å. The tries that converged had saddles at 0.877, 0.878 and 0.878 eV.

| Path (Å) | x | y | z | Energy (eV) |
| --- | --- | --- | --- | --- |
| 0.00 | 0.572 | 0.842 | 0.881 | 0.001 |
| 1.20 | 0.555 | 0.830 | 0.875 | 0.547 |
| 2.39 | 0.526 | 0.776 | 0.843 | 0.616 |
| 3.58 | 0.445 | 0.758 | 0.821 | 0.877 |
| 4.46 | 0.359 | 0.770 | 0.810 | 0.642 |
| 5.32 | 0.307 | 0.776 | 0.802 | 0.521 |
| 6.18 | 0.287 | 0.780 | 0.806 | 0.705 |
| 7.03 | 0.234 | 0.797 | 0.823 | 0.865 |
| 7.87 | 0.174 | 0.808 | 0.827 | 0.825 |

Hop 7 takes the ion from the site of atom 46 in cell [1 0 0] to that of atom 40. At the highest image its neighbours are Zn at 2.56, Zn at 2.60, F at 3.19, F at 3.41, Te at 3.42, Te at 3.49 Å. The tries that converged had saddles at 2.613, 2.613 and 2.617 eV.

| Path (Å) | x | y | z | Energy (eV) |
| --- | --- | --- | --- | --- |
| 0.00 | 1.375 | 0.796 | 0.018 | 1.601 |
| 0.65 | 1.346 | 0.799 | 0.024 | 1.699 |
| 1.31 | 1.308 | 0.795 | 0.034 | 2.185 |
| 1.98 | 1.256 | 0.793 | 0.051 | 2.613 |
| 3.33 | 1.170 | 0.811 | 0.091 | 2.190 |
| 4.68 | 1.120 | 0.820 | 0.106 | 2.161 |
| 6.02 | 1.044 | 0.879 | 0.146 | 1.804 |
| 7.35 | 0.905 | 0.890 | 0.164 | 0.550 |
| 8.67 | 0.875 | 0.887 | 0.168 | 0.209 |

Hop 8 takes the ion from the site of atom 46 in cell [0 0 0] to that of atom 45. At the highest image its neighbours are Zn at 2.52, Zn at 2.64, F at 3.18, Te at 3.39, Ce at 3.47, Te at 3.48 Å. The tries that converged had saddles at 2.310 and 2.309 eV.

| Path (Å) | x | y | z | Energy (eV) |
| --- | --- | --- | --- | --- |
| 0.00 | 0.379 | 0.795 | 0.019 | 1.288 |
| 0.98 | 0.367 | 0.785 | 0.027 | 1.546 |
| 1.98 | 0.329 | 0.776 | 0.048 | 2.309 |
| 3.23 | 0.299 | 0.774 | 0.087 | 2.016 |
| 4.50 | 0.291 | 0.783 | 0.119 | 1.856 |
| 5.78 | 0.304 | 0.795 | 0.162 | 1.985 |
| 7.07 | 0.351 | 0.789 | 0.225 | 1.592 |
| 8.36 | 0.382 | 0.792 | 0.272 | 0.440 |
| 9.64 | 0.391 | 0.790 | 0.282 | 0.212 |

Hop 9 takes the ion from the site of atom 45 in cell [0 −1 0] to that of atom 41. At the highest image its neighbours are Zn at 2.57, Zn at 2.64, Te at 3.50, Te at 3.52, Zn at 3.58, Zn at 3.61 Å. The tries that converged had saddles at 2.027, 2.021 and 2.024 eV.

| Path (Å) | x | y | z | Energy (eV) |
| --- | --- | --- | --- | --- |
| 0.00 | 0.388 | -0.200 | 0.288 | 0.001 |
| 0.92 | 0.388 | -0.190 | 0.289 | 0.154 |
| 1.85 | 0.385 | -0.174 | 0.290 | 0.365 |
| 2.78 | 0.362 | -0.115 | 0.306 | 0.983 |
| 3.73 | 0.350 | -0.049 | 0.322 | 1.526 |
| 4.69 | 0.345 | 0.001 | 0.314 | 2.021 |
| 5.40 | 0.355 | 0.035 | 0.296 | 1.605 |
| 6.12 | 0.356 | 0.066 | 0.282 | 1.334 |
| 6.85 | 0.363 | 0.089 | 0.277 | 1.289 |

Hop 10 takes the ion from the site of atom 51 in cell [0 0 1] to that of atom 49. At the highest image its neighbours are Zn at 2.69, Te at 2.84, Zn at 2.86, Zn at 2.93, Te at 3.57, Zn at 3.66 Å. The tries that converged had saddles at 2.021, 2.020 and 2.021 eV.

| Path (Å) | x | y | z | Energy (eV) |
| --- | --- | --- | --- | --- |
| 0.00 | 0.140 | 0.148 | 1.096 | 1.604 |
| 1.23 | 0.210 | 0.138 | 1.041 | 1.793 |
| 2.46 | 0.188 | 0.120 | 0.986 | 1.973 |
| 3.69 | 0.225 | 0.083 | 0.958 | 1.900 |
| 4.92 | 0.251 | 0.069 | 0.939 | 2.020 |
| 5.87 | 0.291 | 0.104 | 0.906 | 1.845 |
| 6.82 | 0.331 | 0.122 | 0.879 | 1.264 |
| 7.77 | 0.366 | 0.118 | 0.853 | 0.892 |
| 8.71 | 0.392 | 0.109 | 0.842 | 0.826 |

Hop 11 takes the ion from the site of atom 44 in cell [0 0 0] to that of atom 41. At the highest image its neighbours are Zn at 2.50, Te at 2.76, Zn at 3.27, F at 3.36, Te at 3.42, Zn at 3.79 Å. The tries that converged had saddles at 2.408, 2.811 and 2.408 eV.

| Path (Å) | x | y | z | Energy (eV) |
| --- | --- | --- | --- | --- |
| 0.00 | 0.372 | 0.107 | 0.537 | 0.001 |
| 0.98 | 0.370 | 0.106 | 0.522 | 0.254 |
| 1.96 | 0.356 | 0.090 | 0.475 | 1.517 |
| 2.93 | 0.361 | 0.085 | 0.422 | 1.890 |
| 3.89 | 0.328 | 0.101 | 0.387 | 2.240 |
| 4.86 | 0.293 | 0.124 | 0.350 | 2.317 |
| 5.83 | 0.295 | 0.137 | 0.331 | 2.408 |
| 7.04 | 0.338 | 0.097 | 0.300 | 2.167 |
| 8.26 | 0.373 | 0.093 | 0.272 | 1.753 |

Hop 12 takes the ion from the site of atom 48 in cell [0 0 0] to that of atom 47. At the highest image its neighbours are Zn at 2.64, Te at 2.77, Zn at 2.81, F at 3.24, F at 3.35, F at 3.74 Å. The tries that converged had saddles at 2.145, 2.147 and 2.149 eV.

| Path (Å) | x | y | z | Energy (eV) |
| --- | --- | --- | --- | --- |
| 0.00 | 0.869 | 0.902 | 0.731 | 1.522 |
| 1.41 | 0.805 | 0.881 | 0.712 | 2.001 |
| 2.82 | 0.765 | 0.806 | 0.693 | 2.007 |
| 4.21 | 0.701 | 0.823 | 0.663 | 2.145 |
| 5.13 | 0.637 | 0.829 | 0.649 | 1.717 |
| 6.07 | 0.581 | 0.829 | 0.632 | 1.213 |
| 7.01 | 0.517 | 0.803 | 0.604 | 1.306 |
| 7.96 | 0.439 | 0.796 | 0.591 | 0.665 |
| 8.91 | 0.400 | 0.790 | 0.577 | 0.002 |

Hop 13 takes the ion from the site of atom 49 in cell [0 1 0] to that of atom 39. At the highest image its neighbours are Zn at 2.50, Zn at 2.52, Te at 3.23, Te at 3.88, Zn at 3.98, Te at 3.98 Å.

| Path (Å) | x | y | z | Energy (eV) |
| --- | --- | --- | --- | --- |
| 0.00 | 0.383 | 1.111 | 0.833 | 0.825 |
| 1.09 | 0.384 | 1.107 | 0.838 | 0.932 |
| 2.18 | 0.405 | 1.088 | 0.841 | 1.264 |
| 3.27 | 0.490 | 1.053 | 0.847 | 2.294 |
| 4.36 | 0.529 | 1.003 | 0.878 | 3.231 |
| 5.22 | 0.560 | 0.961 | 0.898 | 2.542 |
| 6.08 | 0.592 | 0.921 | 0.907 | 1.941 |
| 6.96 | 0.609 | 0.883 | 0.907 | 1.669 |
| 7.84 | 0.622 | 0.850 | 0.903 | 1.601 |

Hop 14 takes the ion from the site of atom 45 in cell [0 0 0] to that of atom 38. At the highest image its neighbours are Zn at 2.53, Zn at 2.65, Zn at 2.71, F at 3.37, Te at 3.73, F at 3.74 Å. The tries that converged had saddles at 2.733, 2.731 and 2.731 eV.

| Path (Å) | x | y | z | Energy (eV) |
| --- | --- | --- | --- | --- |
| 0.00 | 0.385 | 0.796 | 0.292 | 1.753 |
| 0.68 | 0.440 | 0.798 | 0.298 | 2.179 |
| 1.37 | 0.516 | 0.797 | 0.303 | 2.568 |
| 2.08 | 0.585 | 0.802 | 0.309 | 2.599 |
| 2.80 | 0.636 | 0.818 | 0.326 | 2.564 |
| 3.53 | 0.684 | 0.844 | 0.348 | 2.652 |
| 4.27 | 0.734 | 0.884 | 0.373 | 2.731 |
| 5.39 | 0.819 | 0.894 | 0.421 | 2.156 |
| 6.52 | 0.884 | 0.894 | 0.453 | 1.289 |

Hop 15 takes the ion from the site of atom 47 in cell [0 0 0] to that of atom 37. At the highest image its neighbours are Zn at 2.52, Te at 2.72, F at 3.21, F at 3.22, Zn at 3.64, F at 3.66 Å. The tries that converged had saddles at 1.783, 1.783 and 1.783 eV.

| Path (Å) | x | y | z | Energy (eV) |
| --- | --- | --- | --- | --- |
| 0.00 | 0.398 | 0.794 | 0.570 | 0.001 |
| 0.88 | 0.382 | 0.793 | 0.575 | 0.180 |
| 1.77 | 0.357 | 0.799 | 0.596 | 0.712 |
| 2.66 | 0.315 | 0.795 | 0.635 | 1.153 |
| 3.55 | 0.272 | 0.780 | 0.672 | 1.318 |
| 4.44 | 0.230 | 0.776 | 0.705 | 1.587 |
| 5.33 | 0.213 | 0.782 | 0.753 | 1.783 |
| 6.19 | 0.167 | 0.794 | 0.789 | 1.600 |
| 7.05 | 0.124 | 0.800 | 0.814 | 1.520 |

Hop 16 takes the ion from the site of atom 46 in cell [0 0 0] to that of atom 40. At the highest image its neighbours are Zn at 2.48, Te at 2.73, F at 3.17, F at 3.35, Te at 3.61, F at 4.01 Å. The tries that converged had saddles at 2.157 and 2.157 eV.

| Path (Å) | x | y | z | Energy (eV) |
| --- | --- | --- | --- | --- |
| 0.00 | 0.394 | 0.797 | 0.021 | 1.601 |
| 1.21 | 0.422 | 0.800 | 0.030 | 1.738 |
| 2.41 | 0.499 | 0.789 | 0.042 | 2.046 |
| 3.60 | 0.628 | 0.809 | 0.086 | 2.157 |
| 4.98 | 0.746 | 0.873 | 0.132 | 1.546 |
| 6.35 | 0.825 | 0.890 | 0.140 | 1.125 |
| 7.72 | 0.882 | 0.895 | 0.154 | 0.474 |
| 9.09 | 0.875 | 0.889 | 0.148 | 0.468 |
| 10.47 | 0.873 | 0.885 | 0.145 | 0.211 |

Hop 18 takes the ion from the site of atom 50 in cell [0 0 0] to that of atom 43. At the highest image its neighbours are Zn at 2.50, Zn at 2.57, F at 2.83, F at 3.18, Zn at 3.25, Ce at 3.49 Å.

| Path (Å) | x | y | z | Energy (eV) |
| --- | --- | --- | --- | --- |
| 0.00 | 0.897 | 0.213 | 0.423 | 1.290 |
| 0.72 | 0.899 | 0.212 | 0.432 | 1.352 |
| 1.44 | 0.890 | 0.209 | 0.446 | 1.610 |
| 2.16 | 0.870 | 0.215 | 0.481 | 2.212 |
| 2.90 | 0.845 | 0.220 | 0.524 | 2.723 |
| 3.64 | 0.816 | 0.218 | 0.559 | 2.972 |
| 5.19 | 0.808 | 0.211 | 0.624 | 2.719 |
| 6.74 | 0.868 | 0.207 | 0.687 | 1.823 |
| 8.30 | 0.885 | 0.209 | 0.707 | 1.522 |

Hop 19 takes the ion from the site of atom 45 in cell [0 −1 0] to that of atom 44. At the highest image its neighbours are Zn at 2.53, Zn at 2.69, Zn at 2.83, Zn at 3.26, Te at 3.53, Zn at 3.73 Å. The tries that converged had saddles at 2.901 and 2.904 eV.

| Path (Å) | x | y | z | Energy (eV) |
| --- | --- | --- | --- | --- |
| 0.00 | 0.379 | -0.202 | 0.289 | 1.753 |
| 1.29 | 0.367 | -0.173 | 0.308 | 2.035 |
| 2.57 | 0.337 | -0.091 | 0.355 | 2.601 |
| 3.86 | 0.353 | -0.026 | 0.401 | 2.901 |
| 4.62 | 0.338 | 0.002 | 0.432 | 2.767 |
| 5.37 | 0.345 | 0.030 | 0.464 | 2.492 |
| 6.12 | 0.362 | 0.063 | 0.506 | 2.015 |
| 6.85 | 0.374 | 0.093 | 0.539 | 1.395 |
| 7.57 | 0.371 | 0.109 | 0.549 | 1.289 |

Hop 21 takes the ion from the site of atom 45 in cell [1 0 0] to that of atom 38. At the highest image its neighbours are Zn at 2.51, Zn at 2.62, Zn at 3.38, Te at 3.48, Zn at 3.61, F at 3.61 Å. The tries that converged had saddles at 2.909, 2.888 and 2.907 eV.

| Path (Å) | x | y | z | Energy (eV) |
| --- | --- | --- | --- | --- |
| 0.00 | 1.399 | 0.795 | 0.293 | 1.753 |
| 1.24 | 1.340 | 0.830 | 0.315 | 2.137 |
| 2.47 | 1.230 | 0.886 | 0.361 | 2.888 |
| 3.21 | 1.181 | 0.881 | 0.388 | 2.677 |
| 3.95 | 1.142 | 0.879 | 0.411 | 2.280 |
| 4.71 | 1.105 | 0.882 | 0.424 | 2.039 |
| 5.49 | 1.018 | 0.886 | 0.436 | 1.953 |
| 6.28 | 0.923 | 0.890 | 0.448 | 1.557 |
| 7.06 | 0.868 | 0.896 | 0.461 | 1.289 |

Hop 22 takes the ion from the site of atom 48 in cell [−1 0 0] to that of atom 47. At the highest image its neighbours are Zn at 2.52, Zn at 2.80, Te at 2.85, Zn at 2.88, Te at 3.78, Te at 3.81 Å. The tries that converged had saddles at 2.316, 2.315 and 2.315 eV.

| Path (Å) | x | y | z | Energy (eV) |
| --- | --- | --- | --- | --- |
| 0.00 | -0.111 | 0.916 | 0.744 | 1.520 |
| 1.01 | -0.049 | 0.908 | 0.722 | 1.745 |
| 2.02 | 0.058 | 0.895 | 0.680 | 1.897 |
| 3.01 | 0.126 | 0.903 | 0.675 | 2.176 |
| 4.01 | 0.197 | 0.906 | 0.662 | 2.315 |
| 5.08 | 0.264 | 0.874 | 0.635 | 2.033 |
| 6.16 | 0.339 | 0.834 | 0.602 | 1.061 |
| 7.25 | 0.385 | 0.805 | 0.581 | 0.244 |
| 8.33 | 0.400 | 0.793 | 0.572 | 0.002 |

Hop 23 takes the ion from the site of atom 50 in cell [0 1 0] to that of atom 38. At the highest image its neighbours are Zn at 2.50, Zn at 2.59, Zn at 2.85, Zn at 3.52, Zn at 3.84, Zn at 3.92 Å. The tries that converged had saddles at 2.790, 2.789 and 2.789 eV.

| Path (Å) | x | y | z | Energy (eV) |
| --- | --- | --- | --- | --- |
| 0.00 | 0.887 | 1.205 | 0.416 | 1.753 |
| 1.28 | 0.891 | 1.189 | 0.409 | 2.112 |
| 2.55 | 0.902 | 1.162 | 0.403 | 2.194 |
| 3.83 | 0.873 | 1.102 | 0.399 | 2.424 |
| 5.11 | 0.822 | 1.034 | 0.419 | 2.789 |
| 5.93 | 0.811 | 0.999 | 0.425 | 2.682 |
| 6.74 | 0.830 | 0.961 | 0.433 | 2.437 |
| 7.56 | 0.860 | 0.922 | 0.448 | 1.811 |
| 8.38 | 0.871 | 0.893 | 0.449 | 1.522 |

Hop 25 takes the ion from the site of atom 40 in cell [0 0 0] to that of atom 38. At the highest image its neighbours are Zn at 2.48, Zn at 2.74, Zn at 2.76, Zn at 3.53, F at 3.60, Te at 3.68 Å. The tries that converged had saddles at 2.951, 2.950 and 2.953 eV.

| Path (Å) | x | y | z | Energy (eV) |
| --- | --- | --- | --- | --- |
| 0.00 | 0.881 | 0.889 | 0.150 | 1.752 |
| 0.81 | 0.886 | 0.899 | 0.168 | 1.857 |
| 1.61 | 0.874 | 0.915 | 0.213 | 2.266 |
| 2.41 | 0.864 | 0.935 | 0.266 | 2.485 |
| 3.21 | 0.864 | 0.948 | 0.301 | 2.706 |
| 4.00 | 0.851 | 0.940 | 0.336 | 2.950 |
| 5.11 | 0.824 | 0.922 | 0.386 | 2.629 |
| 6.23 | 0.860 | 0.901 | 0.432 | 1.795 |
| 7.36 | 0.866 | 0.895 | 0.453 | 1.602 |

Hop 26 takes the ion from the site of atom 47 in cell [0 0 0] to that of atom 38. At the highest image its neighbours are Zn at 2.47, Zn at 2.61, F at 3.14, F at 3.24, Te at 3.42, F at 3.94 Å.

| Path (Å) | x | y | z | Energy (eV) |
| --- | --- | --- | --- | --- |
| 0.00 | 0.390 | 0.790 | 0.582 | 1.753 |
| 0.98 | 0.436 | 0.795 | 0.575 | 2.267 |
| 1.95 | 0.527 | 0.799 | 0.571 | 2.899 |
| 2.91 | 0.608 | 0.812 | 0.555 | 3.586 |
| 3.85 | 0.675 | 0.816 | 0.523 | 3.910 |
| 4.68 | 0.740 | 0.814 | 0.483 | 3.606 |
| 5.50 | 0.804 | 0.828 | 0.453 | 2.687 |
| 6.31 | 0.856 | 0.870 | 0.453 | 1.894 |
| 7.11 | 0.892 | 0.895 | 0.453 | 1.520 |

Hop 27 takes the ion from the site of atom 50 in cell [0 1 0] to that of atom 40. At the highest image its neighbours are Zn at 2.51, Zn at 2.75, Zn at 2.91, Zn at 3.15, Zn at 3.42, Te at 3.60 Å. The tries that converged had saddles at 2.515, 2.522 and 2.515 eV.

| Path (Å) | x | y | z | Energy (eV) |
| --- | --- | --- | --- | --- |
| 0.00 | 0.898 | 1.205 | 0.421 | 1.604 |
| 0.98 | 0.880 | 1.165 | 0.400 | 1.848 |
| 1.97 | 0.848 | 1.096 | 0.364 | 2.313 |
| 2.98 | 0.839 | 1.043 | 0.325 | 2.515 |
| 3.80 | 0.855 | 1.008 | 0.297 | 2.339 |
| 4.62 | 0.868 | 0.981 | 0.270 | 2.144 |
| 5.43 | 0.884 | 0.940 | 0.221 | 2.026 |
| 6.22 | 0.898 | 0.903 | 0.175 | 1.644 |
| 7.00 | 0.900 | 0.877 | 0.149 | 1.521 |

Hop 28 takes the ion from the site of atom 44 in cell [0 1 0] to that of atom 38. At the highest image its neighbours are Zn at 2.54, Zn at 2.58, Zn at 2.79, Zn at 3.47, Te at 3.75, Te at 3.77 Å.

| Path (Å) | x | y | z | Energy (eV) |
| --- | --- | --- | --- | --- |
| 0.00 | 0.363 | 1.116 | 0.551 | 1.754 |
| 0.89 | 0.400 | 1.101 | 0.549 | 1.940 |
| 1.78 | 0.494 | 1.082 | 0.544 | 2.599 |
| 2.68 | 0.597 | 1.055 | 0.538 | 2.970 |
| 3.60 | 0.658 | 1.028 | 0.536 | 3.180 |
| 4.53 | 0.727 | 0.990 | 0.515 | 3.385 |
| 5.79 | 0.813 | 0.939 | 0.460 | 2.702 |
| 7.04 | 0.869 | 0.904 | 0.457 | 2.258 |
| 8.29 | 0.888 | 0.889 | 0.450 | 1.752 |

Hop 29 takes the ion from the site of atom 41 in cell [0 1 0] to that of atom 40. At the highest image its neighbours are Zn at 2.49, Zn at 2.72, Te at 2.74, Zn at 3.02, Te at 3.69, Te at 3.87 Å. The tries that converged had saddles at 2.524, 2.523 and 2.524 eV.

| Path (Å) | x | y | z | Energy (eV) |
| --- | --- | --- | --- | --- |
| 0.00 | 0.362 | 1.126 | 0.280 | 1.605 |
| 0.85 | 0.400 | 1.101 | 0.274 | 1.730 |
| 1.71 | 0.481 | 1.070 | 0.272 | 2.283 |
| 2.57 | 0.579 | 1.042 | 0.266 | 2.523 |
| 3.72 | 0.678 | 1.008 | 0.260 | 2.348 |
| 4.87 | 0.774 | 0.967 | 0.216 | 2.057 |
| 6.02 | 0.860 | 0.927 | 0.185 | 1.231 |
| 7.15 | 0.894 | 0.896 | 0.162 | 0.251 |
| 8.28 | 0.887 | 0.876 | 0.153 | 0.001 |

Hop 30 takes the ion from the site of atom 45 in cell [1 0 0] to that of atom 40. At the highest image its neighbours are Zn at 2.43, Zn at 2.75, Te at 3.27, Te at 3.53, Zn at 3.62, F at 3.93 Å.

| Path (Å) | x | y | z | Energy (eV) |
| --- | --- | --- | --- | --- |
| 0.00 | 1.415 | 0.793 | 0.288 | 1.604 |
| 0.80 | 1.379 | 0.807 | 0.288 | 1.728 |
| 1.60 | 1.325 | 0.846 | 0.293 | 2.317 |
| 2.40 | 1.261 | 0.884 | 0.285 | 3.183 |
| 3.21 | 1.197 | 0.897 | 0.255 | 3.567 |
| 4.24 | 1.112 | 0.903 | 0.219 | 3.015 |
| 5.26 | 1.021 | 0.892 | 0.179 | 2.356 |
| 6.27 | 0.918 | 0.889 | 0.159 | 1.524 |
| 7.27 | 0.878 | 0.892 | 0.147 | 1.289 |

Hop 31 takes the ion from the site of atom 45 in cell [0 0 0] to that of atom 40. At the highest image its neighbours are Zn at 2.52, Zn at 2.65, Zn at 2.76, F at 3.35, Zn at 3.46, Te at 3.54 Å.

| Path (Å) | x | y | z | Energy (eV) |
| --- | --- | --- | --- | --- |
| 0.00 | 0.381 | 0.795 | 0.295 | 1.604 |
| 1.02 | 0.438 | 0.799 | 0.287 | 2.132 |
| 2.05 | 0.541 | 0.801 | 0.278 | 2.791 |
| 3.08 | 0.610 | 0.826 | 0.271 | 2.995 |
| 4.12 | 0.666 | 0.866 | 0.268 | 3.206 |
| 5.08 | 0.731 | 0.895 | 0.252 | 2.961 |
| 6.04 | 0.799 | 0.882 | 0.200 | 2.385 |
| 6.99 | 0.865 | 0.881 | 0.164 | 1.544 |
| 7.96 | 0.913 | 0.889 | 0.154 | 1.289 |

Hop 32 takes the ion from the site of atom 50 in cell [0 0 0] to that of atom 44. At the highest image its neighbours are Zn at 2.48, Zn at 2.69, Zn at 2.73, Te at 3.51, F at 3.81, Te at 3.86 Å.

| Path (Å) | x | y | z | Energy (eV) |
| --- | --- | --- | --- | --- |
| 0.00 | 0.923 | 0.212 | 0.419 | 1.752 |
| 0.89 | 0.874 | 0.197 | 0.422 | 1.911 |
| 1.77 | 0.812 | 0.160 | 0.420 | 2.598 |
| 2.64 | 0.746 | 0.116 | 0.423 | 3.399 |
| 3.50 | 0.685 | 0.104 | 0.453 | 3.586 |
| 4.51 | 0.621 | 0.123 | 0.507 | 3.129 |
| 5.50 | 0.538 | 0.125 | 0.531 | 2.459 |
| 6.47 | 0.425 | 0.114 | 0.546 | 1.944 |
| 7.44 | 0.357 | 0.102 | 0.556 | 1.521 |

Hop 33 takes the ion from the site of atom 51 in cell [0 1 1] to that of atom 37. At the highest image its neighbours are Zn at 2.63, Te at 2.74, Zn at 2.80, Zn at 3.44, Te at 3.49, Te at 3.65 Å.

| Path (Å) | x | y | z | Energy (eV) |
| --- | --- | --- | --- | --- |
| 0.00 | 0.098 | 1.128 | 1.080 | 0.001 |
| 1.14 | 0.104 | 1.081 | 1.052 | 0.169 |
| 2.28 | 0.120 | 1.028 | 1.014 | 0.516 |
| 3.43 | 0.116 | 0.990 | 0.966 | 0.676 |
| 4.58 | 0.108 | 0.940 | 0.927 | 0.540 |
| 5.74 | 0.097 | 0.899 | 0.879 | 0.509 |
| 6.89 | 0.107 | 0.877 | 0.865 | 0.891 |
| 7.58 | 0.119 | 0.845 | 0.848 | 0.838 |
| 8.26 | 0.119 | 0.812 | 0.824 | 0.827 |

Hop 35 takes the ion from the site of atom 52 in cell [0 0 1] to that of atom 49. At the highest image its neighbours are Zn at 2.47, Te at 2.75, Zn at 3.10, F at 3.27, F at 3.39, F at 3.44 Å. The tries that converged had saddles at 2.779 and 2.781 eV.

| Path (Å) | x | y | z | Energy (eV) |
| --- | --- | --- | --- | --- |
| 0.00 | 0.610 | 0.194 | 1.184 | 1.604 |
| 1.34 | 0.605 | 0.182 | 1.141 | 2.055 |
| 2.67 | 0.622 | 0.189 | 1.078 | 2.779 |
| 4.00 | 0.560 | 0.183 | 1.013 | 2.255 |
| 5.31 | 0.542 | 0.172 | 0.969 | 2.123 |
| 6.62 | 0.490 | 0.166 | 0.910 | 1.813 |
| 7.93 | 0.392 | 0.133 | 0.866 | 0.961 |
| 9.25 | 0.377 | 0.101 | 0.831 | 0.169 |
| 10.56 | 0.380 | 0.104 | 0.822 | 0.004 |

Hop 36 takes the ion from the site of atom 47 in cell [0 0 0] to that of atom 39. At the highest image its neighbours are Zn at 2.45, Te at 2.73, F at 3.24, F at 3.33, F at 3.55, Te at 3.68 Å.

| Path (Å) | x | y | z | Energy (eV) |
| --- | --- | --- | --- | --- |
| 0.00 | 0.395 | 0.791 | 0.566 | 0.826 |
| 1.50 | 0.403 | 0.795 | 0.582 | 1.344 |
| 3.00 | 0.514 | 0.806 | 0.610 | 2.125 |
| 4.51 | 0.534 | 0.807 | 0.652 | 2.286 |
| 6.05 | 0.572 | 0.788 | 0.698 | 2.574 |
| 7.60 | 0.616 | 0.787 | 0.772 | 3.128 |
| 8.90 | 0.619 | 0.798 | 0.854 | 2.264 |
| 10.20 | 0.639 | 0.842 | 0.912 | 1.919 |
| 11.50 | 0.640 | 0.851 | 0.918 | 1.520 |

Hop 38 takes the ion from the site of atom 51 in cell [0 1 1] to that of atom 39. At the highest image its neighbours are Te at 2.75, Te at 2.84, Zn at 2.85, Zn at 3.00, Te at 3.76, F at 4.01 Å. The tries that converged had saddles at 1.069 and 1.069 eV.

| Path (Å) | x | y | z | Energy (eV) |
| --- | --- | --- | --- | --- |
| 0.00 | 0.124 | 1.145 | 1.094 | 0.827 |
| 2.69 | 0.109 | 1.106 | 1.073 | 0.460 |
| 5.40 | 0.095 | 1.087 | 1.053 | 0.687 |
| 8.11 | 0.150 | 1.008 | 1.008 | 0.463 |
| 10.82 | 0.174 | 0.994 | 0.998 | 0.461 |
| 13.51 | 0.404 | 0.917 | 0.925 | 0.593 |
| 16.17 | 0.355 | 0.939 | 0.941 | 0.657 |
| 18.82 | 0.484 | 0.872 | 0.902 | 1.069 |
| 21.11 | 0.621 | 0.836 | 0.894 | 0.825 |

Hop 40 takes the ion from the site of atom 42 in cell [0 1 −1] to that of atom 40. At the highest image its neighbours are Zn at 2.47, Zn at 2.72, Te at 2.76, Te at 3.43, Zn at 3.47, Te at 3.47 Å.

| Path (Å) | x | y | z | Energy (eV) |
| --- | --- | --- | --- | --- |
| 0.00 | 0.878 | 1.207 | -0.019 | 1.602 |
| 1.67 | 0.879 | 1.115 | -0.034 | 2.958 |
| 3.35 | 0.948 | 1.063 | -0.010 | 3.148 |
| 5.03 | 0.945 | 1.020 | 0.056 | 3.618 |
| 6.24 | 0.922 | 0.987 | 0.096 | 3.454 |
| 7.45 | 0.890 | 0.948 | 0.135 | 2.997 |
| 8.65 | 0.895 | 0.916 | 0.164 | 0.920 |
| 9.87 | 0.898 | 0.892 | 0.166 | 0.360 |
| 11.09 | 0.903 | 0.885 | 0.165 | 0.210 |

Hop 41 takes the ion from the site of atom 41 in cell [0 1 0] to that of atom 38. At the highest image its neighbours are Zn at 2.50, Zn at 2.69, Te at 2.70, Zn at 3.44, Te at 3.65, Te at 3.77 Å.

| Path (Å) | x | y | z | Energy (eV) |
| --- | --- | --- | --- | --- |
| 0.00 | 0.374 | 1.098 | 0.267 | 1.753 |
| 1.19 | 0.374 | 1.061 | 0.276 | 2.440 |
| 2.38 | 0.373 | 1.013 | 0.291 | 2.946 |
| 3.56 | 0.499 | 0.981 | 0.312 | 3.652 |
| 4.91 | 0.618 | 0.948 | 0.337 | 3.321 |
| 6.25 | 0.683 | 0.922 | 0.353 | 3.029 |
| 7.57 | 0.774 | 0.936 | 0.401 | 2.372 |
| 8.88 | 0.847 | 0.907 | 0.444 | 0.535 |
| 10.17 | 0.875 | 0.892 | 0.454 | 0.002 |

Hop 45 takes the ion from the site of atom 48 in cell [0 0 0] to that of atom 37. At the highest image its neighbours are Te at 2.77, Te at 2.79, Zn at 2.87, F at 3.30, F at 3.31, Te at 3.48 Å.

| Path (Å) | x | y | z | Energy (eV) |
| --- | --- | --- | --- | --- |
| 0.00 | 0.879 | 0.891 | 0.734 | 0.000 |
| 1.98 | 0.794 | 0.863 | 0.708 | 0.927 |
| 3.96 | 0.673 | 0.810 | 0.741 | 1.544 |
| 6.13 | 0.633 | 0.797 | 0.790 | 1.197 |
| 8.32 | 0.523 | 0.775 | 0.838 | 0.923 |
| 10.49 | 0.461 | 0.769 | 0.831 | 0.902 |
| 12.67 | 0.423 | 0.770 | 0.822 | 0.790 |
| 14.86 | 0.211 | 0.793 | 0.848 | 0.741 |
| 17.04 | 0.118 | 0.811 | 0.836 | 0.003 |

Hop 46 takes the ion from the site of atom 47 in cell [0 −1 0] to that of atom 43. At the highest image its neighbours are Zn at 2.58, Zn at 2.66, Zn at 2.66, Te at 3.20, Zn at 3.51, Te at 3.60 Å.

| Path (Å) | x | y | z | Energy (eV) |
| --- | --- | --- | --- | --- |
| 0.00 | 0.394 | -0.209 | 0.581 | 1.289 |
| 1.47 | 0.405 | -0.175 | 0.595 | 1.798 |
| 2.93 | 0.516 | -0.127 | 0.622 | 3.517 |
| 4.39 | 0.593 | -0.028 | 0.659 | 4.067 |
| 5.85 | 0.670 | 0.025 | 0.666 | 4.268 |
| 7.20 | 0.760 | 0.084 | 0.680 | 3.820 |
| 8.53 | 0.835 | 0.156 | 0.695 | 2.612 |
| 9.88 | 0.879 | 0.197 | 0.707 | 1.708 |
| 11.22 | 0.894 | 0.206 | 0.709 | 1.523 |

A hop's forward barrier is its saddle less its start, and its backward one the saddle less its end. The last column is the furthest that any other atom ends from where it began, which is large when the hop rearranges its surroundings.

| Hop | Length (Å) | Start (eV) | Saddle (eV) | End (eV) | Forward (eV) | Back (eV) | Steps | Others move (Å) |
| --- | --- | --- | --- | --- | --- | --- | --- | --- |
| 1 | 2.74 | 0.001 | ends merged | 0.001 |  |  |  | 0.06 |
| 2 | 2.78 | 0.209 | 0.897 | 0.826 | 0.688 | 0.070 | 140 | 1.84 |
| 3 | 3.39 | did not converge |  |  |  |  |  |  |
| 4 | 3.52 | 0.209 | 1.032 | 0.001 | 0.824 | 1.031 | 97 | 1.17 |
| 5 | 3.61 | 0.001 | 1.292 | 0.827 | 1.292 | 0.465 | 70 | 1.79 |
| 6 | 3.92 | 0.001 | 0.877 | 0.825 | 0.876 | 0.053 | 83 | 1.82 |
| 7 | 4.07 | 1.601 | 2.613 | 0.209 | 1.012 | 2.404 | 135 | 1.62 |
| 8 | 4.07 | 1.288 | 2.309 | 0.212 | 1.021 | 2.097 | 152 | 1.37 |
| 9 | 4.08 | 0.001 | 2.021 | 1.289 | 2.020 | 0.732 | 144 | 1.57 |
| 10 | 4.08 | 1.604 | 2.020 | 0.826 | 0.416 | 1.195 | 129 | 1.77 |
| 11 | 4.10 | 0.001 | 2.408 | 1.753 | 2.407 | 0.655 | 304 | 1.68 |
| 12 | 4.12 | 1.522 | 2.145 | 0.002 | 0.623 | 2.143 | 326 | 1.73 |
| 13 | 4.17 | 0.825 | 3.231 | 1.601 | 2.406 | 1.630 | 68 | 2.13 |
| 14 | 4.17 | 1.753 | 2.731 | 1.289 | 0.978 | 1.442 | 71 | 1.12 |
| 15 | 4.18 | 0.001 | 1.783 | 1.520 | 1.783 | 0.264 | 72 | 1.07 |
| 16 | 4.19 | 1.601 | 2.157 | 0.211 | 0.556 | 1.946 | 99 | 1.25 |
| 17 | 4.24 | did not converge |  |  |  |  |  |  |
| 18 | 4.29 | 1.290 | 2.972 | 1.522 | 1.681 | 1.450 | 279 | 1.12 |
| 19 | 4.32 | 1.753 | 2.901 | 1.289 | 1.148 | 1.612 | 390 | 1.07 |
| 20 | 4.32 | did not converge |  |  |  |  |  |  |
| 21 | 4.33 | 1.753 | 2.888 | 1.289 | 1.135 | 1.599 | 137 | 1.31 |
| 22 | 4.34 | 1.520 | 2.315 | 0.002 | 0.794 | 2.313 | 97 | 1.77 |
| 23 | 4.35 | 1.753 | 2.789 | 1.522 | 1.036 | 1.268 | 153 | 1.11 |
| 24 | 4.36 | did not converge |  |  |  |  |  |  |
| 25 | 4.40 | 1.752 | 2.950 | 1.602 | 1.198 | 1.348 | 94 | 1.05 |
| 26 | 4.40 | 1.753 | 3.910 | 1.520 | 2.157 | 2.390 | 79 | 1.16 |
| 27 | 4.45 | 1.604 | 2.515 | 1.521 | 0.911 | 0.994 | 129 | 1.16 |
| 28 | 4.46 | 1.754 | 3.385 | 1.752 | 1.631 | 1.632 | 84 | 1.22 |
| 29 | 4.49 | 1.605 | 2.523 | 0.001 | 0.919 | 2.523 | 102 | 1.82 |
| 30 | 4.55 | 1.604 | 3.567 | 1.289 | 1.963 | 2.278 | 76 | 1.39 |
| 31 | 4.57 | 1.604 | 3.206 | 1.289 | 1.602 | 1.917 | 89 | 1.15 |
| 32 | 4.64 | 1.752 | 3.586 | 1.521 | 1.833 | 2.065 | 92 | 1.45 |
| 33 | 4.65 | 0.001 | 0.891 | 0.827 | 0.890 | 0.064 | 126 | 1.36 |
| 34 | 4.71 | did not converge |  |  |  |  |  |  |
| 35 | 4.81 | 1.604 | 2.779 | 0.004 | 1.175 | 2.775 | 186 | 1.22 |
| 36 | 4.84 | 0.826 | 3.128 | 1.520 | 2.302 | 1.608 | 216 | 1.84 |
| 37 | 5.03 | did not converge |  |  |  |  |  |  |
| 38 | 5.30 | 0.827 | 1.069 | 0.825 | 0.242 | 0.244 | 285 | 1.89 |
| 39 | 5.42 | did not converge |  |  |  |  |  |  |
| 40 | 5.66 | 1.602 | 3.618 | 0.210 | 2.016 | 3.408 | 120 | 1.59 |
| 41 | 5.79 | 1.753 | 3.652 | 0.002 | 1.899 | 3.650 | 123 | 1.75 |
| 42 | 5.81 | did not converge |  |  |  |  |  |  |
| 43 | 5.87 | did not converge |  |  |  |  |  |  |
| 44 | 6.01 | did not converge |  |  |  |  |  |  |
| 45 | 6.04 | 0.000 | 1.544 | 0.003 | 1.544 | 1.541 | 377 | 1.87 |
| 46 | 6.11 | 1.289 | 4.268 | 1.523 | 2.979 | 2.745 | 128 | 1.07 |
| 47 | 6.14 | did not converge |  |  |  |  |  |  |
| 48 | 6.15 | did not converge |  |  |  |  |  |  |

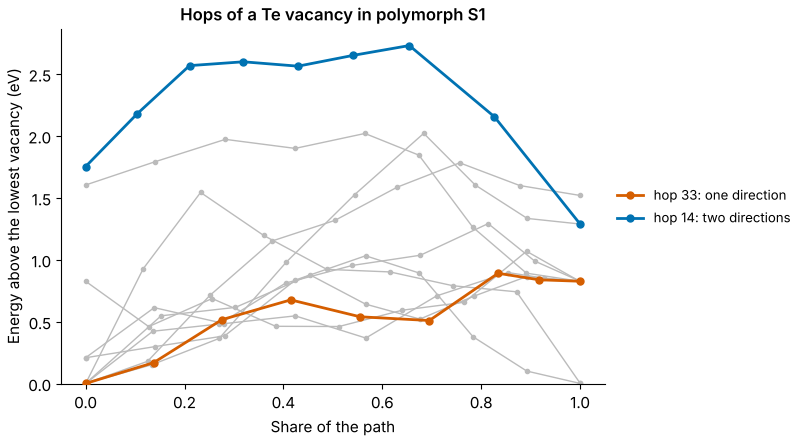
The energy along the ten lowest hops of a Te vacancy in polymorph S1, and 1 more that opens a way across, with a point for each image of the band. Those whose ends merged are left out. The coloured ones are those that first open a way across the crystal.

The ends also give a vacancy's energy on each kind of site. Where the lowest and highest differ, the vacancy can relax in more than one way.

| Atoms | Lowest end (eV) | Highest end (eV) |
| --- | --- | --- |
| 37 and 52 | 0.000 | 0.004 |
| 41 and 48 | 0.001 | 0.003 |
| 42 and 46 | 0.209 | 0.212 |
| 39 and 51 | 0.825 | 0.827 |
| 43 and 45 | 1.288 | 1.290 |
| 47 and 50 | 1.520 | 1.523 |
| 40 and 49 | 1.601 | 1.605 |
| 38 and 44 | 1.752 | 1.754 |

An easy hop may only rattle a vacancy between two sites. So the hops and their copies under the symmetry were added in order of their saddles, until they joined a site to its own image in another cell. That saddle, measured from the lowest vacancy, is the barrier to crossing the crystal.

| Crosses | Barrier (eV) | Set by hop |
| --- | --- | --- |
| along [1 0 0] | 0.891 | 33 |
| within the (0 1 0) planes | 2.731 | 14 |

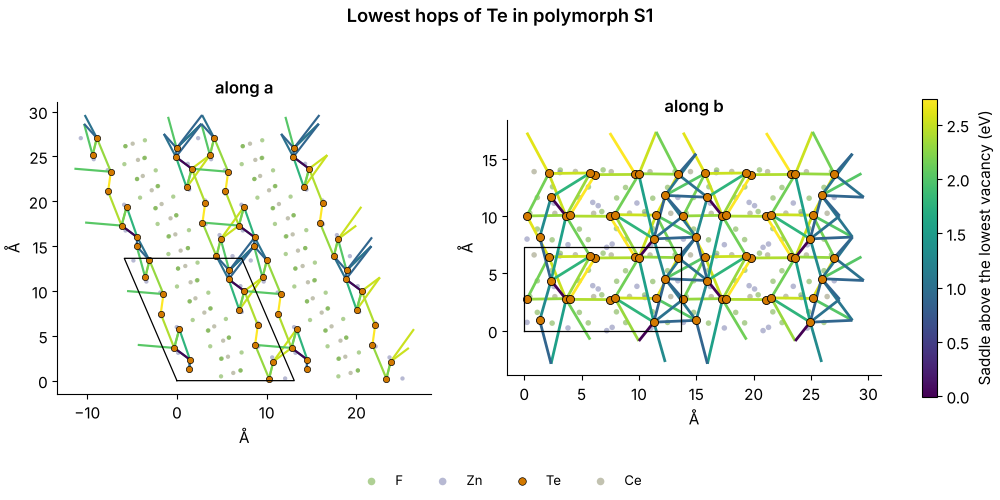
The Te sites of polymorph S1 (outlined) and the hops between them whose saddles lie at most 2.73 eV above the lowest vacancy, drawn as straight lines and coloured by that height. They cross the crystal within the (0 1 0) planes. The black outline is the smallest cell (a, b, c = 7.26, 13.08, 14.84 Å; α, β, γ = 113°, 90°, 90°), whose axes needn't be the conventional cell's. Hops that overlap in projection may lie at different depths. Some lines join two sites that share one split vacancy.

A vacancy's strain and charge reach its images, so the limiting hops were found again in 3×2×2 cells (720 sites, 21.8 Å wide). The largest of the changes in a hop's forward barrier, its backward barrier and its saddle's height above the band's lowest point is taken as the error, or 0.01 eV if it's less.

| Hop | The band's energies in the larger box (eV) | Forward and back there (eV) | In the first box (eV) |
| --- | --- | --- | --- |
| 14 | 0.000, 0.544, 0.848, 0.785, 0.868, 0.944, 0.626, -0.362, -0.541 | 0.944, 1.485 | 0.978, 1.442 |
| 33 | 0.000, 0.070, 0.313, 0.798, 0.930, 1.246, 1.087, 0.871, 0.868 | 1.246, 0.378 | 0.890, 0.064 |

A Te vacancy crosses the crystal along [1 0 0] over 0.89 ± 0.36 eV and within the (0 1 0) planes over 2.73 ± 0.04 eV. The error is the change in the limiting hop's own barrier in a larger box,
  though a way in more directions may need an earlier row's hop too, and share its error. It leaves out any change in that hop's height above the lowest vacancy, and the potential's own error. No chain of the hops tried crosses it in the third direction. Of the 48 bands, 12 did not converge and are left out, so an easier way may exist.

With no vacancies put in, no diffusion of Te through the framework was resolved in 40 ps at up to 1125 K.

### Diffusion of F with vacancies

A perfect crystal this small has no vacancies, so 2 of its 96 F ions were taken out, the first at random and the rest far from it, and the cell was given a charge of +2. That stands for a doped sample whose dopants don't trap the vacancies. Each run had the lattice of the perfect crystal at its temperature, settled for 10 ps and was followed for 120 ps. D is a sixth of the slope of the mean squared displacement, between a tenth and four tenths of the run, with an error from resampling the ions. A hop is a move of over 1.8 Å in 2 ps. A run counts if under a tenth of the other atoms ended over 2 Å from where they began, and either D is over three times its error with ten ions beyond 2 Å, or over twice its error with five beyond 6 Å.

| Time (ps) | 810 K (Å²) | 890 K (Å²) | 970 K (Å²) | 1050 K (Å²) | 1120 K (Å²) |
| --- | --- | --- | --- | --- | --- |
| 0.1 | 0.216 | 0.240 | 0.265 | 0.305 | 0.320 |
| 0.2 | 0.249 | 0.282 | 0.316 | 0.369 | 0.389 |
| 0.3 | 0.282 | 0.317 | 0.358 | 0.418 | 0.440 |
| 0.6 | 0.322 | 0.357 | 0.422 | 0.499 | 0.513 |
| 1.1 | 0.332 | 0.377 | 0.448 | 0.538 | 0.545 |
| 2.0 | 0.282 | 0.321 | 0.378 | 0.506 | 0.537 |
| 3.6 | 0.322 | 0.390 | 0.454 | 0.653 | 0.662 |
| 6.6 | 0.316 | 0.413 | 0.453 | 0.748 | 0.811 |
| 12.0 | 0.354 | 0.520 | 0.538 | 1.015 | 1.140 |
| 18.0 | 0.376 | 0.607 | 0.588 | 1.248 | 1.358 |
| 24.0 | 0.402 | 0.728 | 0.647 | 1.485 | 1.548 |
| 30.0 | 0.381 | 0.831 | 0.716 | 1.683 | 1.800 |
| 36.0 | 0.361 | 0.871 | 0.758 | 1.923 | 1.999 |
| 42.0 | 0.371 | 0.999 | 0.831 | 2.121 | 2.099 |
| 48.0 | 0.417 | 1.050 | 0.915 | 2.277 | 2.263 |

The Nernst–Einstein conductivity is σ = n q² D / kT, which takes the ions to move independently. The second conductivity uses the displacement of all the ions together over 5 ps, which includes their correlations but is noisier, and counts hops that are later undone. Where under two ions went beyond 6 Å, the motion may be only local, and both are upper limits.

| T (K) | Hops | Ions beyond 2 Å | Beyond 6 Å | Other atoms moved (%) | D (cm²/s) | Principal values of D (cm²/s) | σ, independent (S/cm) | σ, together (S/cm) |
| --- | --- | --- | --- | --- | --- | --- | --- | --- |
| 810 | 15 | 2 | 0 | 0 | not resolved |  |  |  |
| 890 | 25 | 19 | 0 | 0 | at most 2.49e-7 ± 6.88e-8 | 3.21e-7, 2.42e-7, 1.84e-7 | 9.07e-3 | 5.53e-2 ± 1.14e-2 |
| 970 | 18 | 18 | 0 | 0 | at most 1.71e-7 ± 5.08e-8 | 2.41e-7, 1.89e-7, 8.44e-8 | 5.70e-3 | 9.96e-2 ± 1.93e-2 |
| 1050 | 75 | 40 | 2 | 0 | 5.93e-7 ± 1.23e-7 | 9.51e-7, 4.92e-7, 3.35e-7 | 1.81e-2 | 9.14e-2 ± 1.32e-2 |
| 1120 | 54 | 44 | 1 | 0 | at most 5.26e-7 ± 9.92e-8 | 8.32e-7, 3.92e-7, 3.53e-7 | 1.50e-2 | 1.39e-1 ± 3.34e-2 |

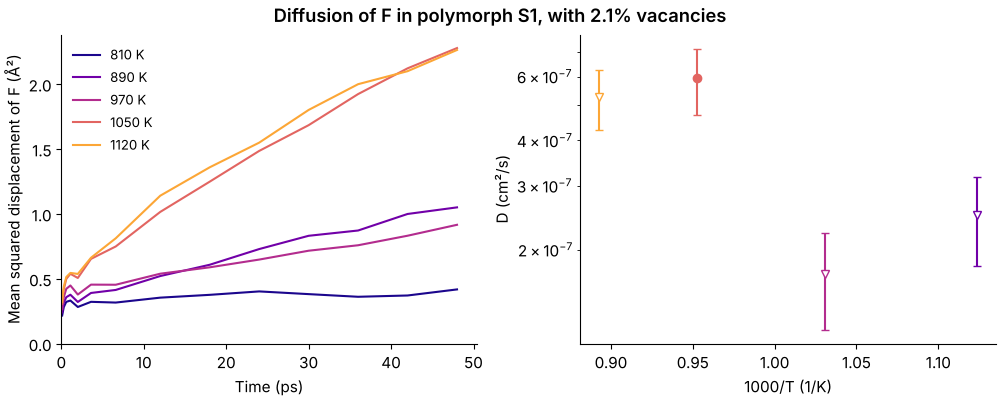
The mean squared displacement of F in polymorph S1 with 2.1% of its sites empty, and its diffusion coefficient against inverse temperature in the runs with a resolved D and an intact framework. Open triangles are upper limits, from runs in which under two ions went 6 Å, and no line is fitted to them.

At 1120 K the slope is 0.03155 Å²/ps, so D = 0.03155/6 Å²/ps = 5.26 × 10⁻⁷ cm²/s. There n = 94/5458 Å³ = 1.72 × 10²² cm⁻³, q = e and kT = 0.0965 eV. So σ = 1.72 × 10²² × 1.602 × 10⁻¹⁹ × 5.26 × 10⁻⁷ / 0.0965 = 1.50 × 10⁻² S/cm.

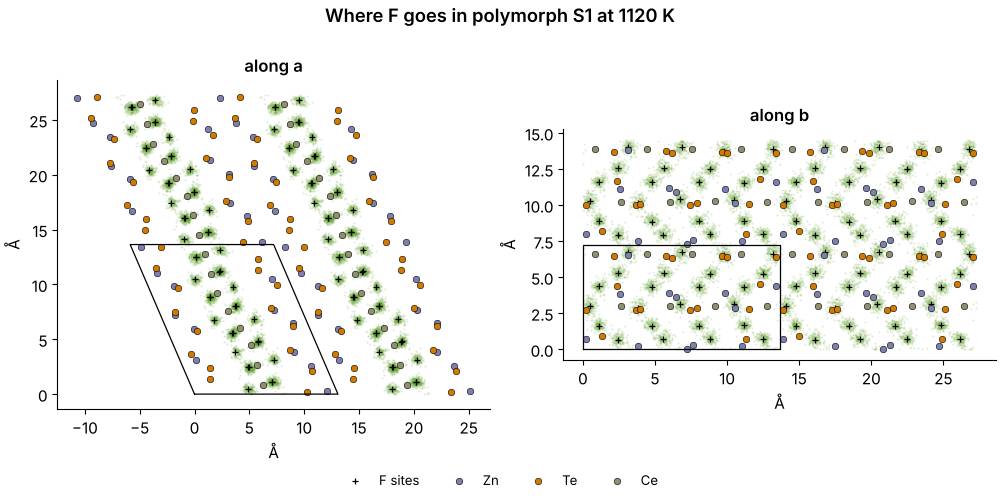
The positions that F took in polymorph S1 at 1120 K (small dots), from 40 frames folded into one cell and repeated. Crosses are its sites at rest, and circles the other atoms.

With 2 vacancies on 96 F sites (2.1%), F has a D of at most 5.3 × 10⁻⁷ cm²/s at 1120 K, which by Nernst and Einstein is a conductivity of at most 1.5 × 10⁻² S/cm. Under three of the runs that count showed ions travelling beyond 6 Å, which is too few for an activation energy. The number of vacancies was chosen and not calculated, and an undoped crystal would usually have far fewer and conduct less.

In the bands of Zn and Te taken together the potential warned, for 50% of the configurations, that its answers are less reliable.

In the runs with vacancies the potential warned, for 30% of the configurations, that its answers are less reliable.

Te has a bond to Te at 8 of its 16 sites, so the cell's charge, taken from its nominal one, needn't be that of a vacancy there.
